# Simulated properties of In2Ni3Si3, polymorph S3 (part 1 of 3)

The nominal charges in In2Ni3Si3 are In +3, Ni +2 and Si -4. A structure search gave the polymorphs and their orderings their names. “The learned potential” is the interatomic potential of that search. PET-MAD and PET-OMat are open learned potentials, and are named wherever they're used. Our DFT code, like VASP, is a plane-wave DFT code. These logs supplement a report on the compound, whose other calculations supply the inputs that aren't derived here.

S3, an ordered state, as partly relaxed in r²SCAN+rVV10 with no U, in fractional coordinates:
P1; a 3.753, b 4.750, c 54.648, α 88.1, β 88.1, γ 90.0
In 0.614 0.955 0.232
In 0.107 0.495 0.246
In 0.943 0.294 0.579
In 0.995 0.946 0.475
In 0.020 0.765 0.423
In 0.209 0.163 0.035
In 0.702 0.681 0.053
In 0.510 0.317 0.443
In 0.855 0.569 0.756
In 0.348 0.110 0.771
In 0.482 0.529 0.501
In 0.236 0.659 0.001
In 0.259 0.408 0.949
In 0.968 0.112 0.527
In 0.453 0.742 0.559
In 0.752 0.949 0.965
Si 0.570 0.417 0.321
Si 0.152 0.034 0.157
Si 0.640 0.565 0.180
Si 0.082 0.885 0.298
Si 0.592 0.175 0.277
Si 0.129 0.275 0.201
Si 0.165 0.575 0.129
Si 0.556 0.874 0.349
Si 0.045 0.399 0.373
Si 0.677 0.053 0.105
Si 0.188 0.337 0.083
Si 0.534 0.114 0.395
Si 0.810 0.034 0.846
Si 0.392 0.645 0.681
Si 0.881 0.178 0.705
Si 0.322 0.503 0.822
Si 0.833 0.793 0.801
Si 0.370 0.888 0.725
Si 0.406 0.187 0.653
Si 0.796 0.492 0.874
Si 0.285 0.018 0.897
Si 0.918 0.661 0.629
Si 0.429 0.945 0.608
Si 0.774 0.734 0.919
Ni 0.084 0.377 0.293
Ni 0.637 0.073 0.184
Ni 0.063 0.644 0.335
Ni 0.063 0.144 0.335
Ni 0.130 0.756 0.199
Ni 0.591 0.694 0.278
Ni 0.678 0.540 0.102
Ni 0.043 0.913 0.376
Ni 0.659 0.806 0.143
Ni 0.659 0.306 0.143
Ni 0.537 0.596 0.390
Ni 0.186 0.854 0.087
Ni 0.324 0.995 0.818
Ni 0.878 0.686 0.709
Ni 0.303 0.262 0.859
Ni 0.303 0.762 0.859
Ni 0.371 0.369 0.724
Ni 0.832 0.311 0.803
Ni 0.920 0.147 0.626
Ni 0.283 0.530 0.901
Ni 0.899 0.417 0.667
Ni 0.899 0.917 0.667
Ni 0.776 0.216 0.915
Ni 0.426 0.463 0.612
In has 0 to 3 Si at 2.71–3.45 Å (uncounted ones from 3.41); Ni has 5 or 6 Si at 2.28–2.65 Å; Si–Si contacts of 2.57–2.58 Å.
By those neighbours, the In polyhedra share corners and edges with one another and form isolated groups and chains; the Ni polyhedra share corners, edges and faces with one another and form sheets. All the bonds between cations and anions together form isolated groups and sheets.

A calculation below may use another cell or other axes, or relax the structure again.

## Magnetism of In2Ni3Si3, polymorph S3

These runs look for the magnetic ground state. They fix a Hubbard U, try several fillings of the open shells, and go on to compare spin orders where there are any to compare.

Starting structure, polymorph S3, from a relaxation in r²SCAN+rVV10 that didn't meet its tolerances
atoms  volume (Å³ an atom)
64     15.204

Our DFT code, linear response in r²SCAN+U, polymorph S3, in a first state, with U in = Ni 4.0 eV, cell repeated 1×1×1
Crystal: 64 atoms, lattice volume = 973.030 Å³
Ni (atom 24 and its equivalents): n₀ = 9.0130, χ₀ = -0.2990 eV⁻¹, χ = -0.0709 eV⁻¹, U = 10.766 eV
Ni (atom 25 and its equivalents): n₀ = 9.0149, χ₀ = -0.2999 eV⁻¹, χ = -0.0708 eV⁻¹, U = 10.788 eV
Ni (atom 26 and its equivalents): n₀ = 9.0137, χ₀ = -0.2801 eV⁻¹, χ = -0.0698 eV⁻¹, U = 10.768 eV
Ni (atom 27 and its equivalents): n₀ = 9.0160, χ₀ = -0.3094 eV⁻¹, χ = -0.0729 eV⁻¹, U = 10.493 eV
Ni (atom 28 and its equivalents): n₀ = 9.0531, χ₀ = -0.3095 eV⁻¹, χ = -0.0725 eV⁻¹, U = 10.568 eV
Ni (atom 29 and its equivalents): n₀ = 9.0545, χ₀ = -0.3051 eV⁻¹, χ = -0.0723 eV⁻¹, U = 10.561 eV
Ni (atom 30 and its equivalents): n₀ = 9.0136, χ₀ = -0.3068 eV⁻¹, χ = -0.0719 eV⁻¹, U = 10.662 eV
Ni (atom 31 and its equivalents): n₀ = 9.0151, χ₀ = -0.3034 eV⁻¹, χ = -0.0714 eV⁻¹, U = 10.713 eV
(the other sites' lines are left out, though they count in each element's mean)

Our DFT code, linear response in r²SCAN+U, polymorph S3, in the lowest state of the search below, with U in = Ni 10.61 eV, cell repeated 1×1×1
Crystal: 64 atoms, lattice volume = 973.030 Å³
Ni (atom 24 and its equivalents): n₀ = 8.8075, χ₀ = -0.1133 eV⁻¹, χ = -0.0548 eV⁻¹, U = 9.437 eV
Ni (atom 25 and its equivalents): n₀ = 8.7976, χ₀ = -0.1071 eV⁻¹, χ = -0.0519 eV⁻¹, U = 9.913 eV
Ni (atom 26 and its equivalents): n₀ = 9.1776, χ₀ = -0.1887 eV⁻¹, χ = -0.0576 eV⁻¹, U = 12.063 eV
Ni (atom 27 and its equivalents): n₀ = 8.7762, χ₀ = -0.0913 eV⁻¹, χ = -0.0455 eV⁻¹, U = 11.011 eV
Ni (atom 28 and its equivalents): n₀ = 8.7765, χ₀ = -0.0745 eV⁻¹, χ = -0.0389 eV⁻¹, U = 12.317 eV
Ni (atom 29 and its equivalents): n₀ = 8.7661, χ₀ = -0.0772 eV⁻¹, χ = -0.0396 eV⁻¹, U = 12.307 eV
Ni (atom 30 and its equivalents): n₀ = 8.8204, χ₀ = -0.1212 eV⁻¹, χ = -0.0578 eV⁻¹, U = 9.052 eV
Ni (atom 31 and its equivalents): n₀ = 8.7999, χ₀ = -0.1137 eV⁻¹, χ = -0.0547 eV⁻¹, U = 9.477 eV
(the other sites' lines are left out, though they count in each element's mean)



Occupation-matrix control in r²SCAN+U, polymorph S3, Ni with 9 electrons on many of the cell's many Ni ions, over which the whole cell's energy is shared, while the others start as they last ended: 5 of 5 starts converged (the shell has 5 high-spin fillings), and the lowest 5 are listed
start                                  above lowest (eV an ion)  gap (eV)  moments (μB)
↑ z2 xz yz x2-y2 xy, ↓ xz yz x2-y2 xy  0.0000                    0.00      Si |m| 0.00 to 0.15 Ni |m| 0.01 to 0.95
↑ z2 xz yz x2-y2 xy, ↓ z2 xz yz xy     0.0010                    0.00      Si |m| 0.00 to 0.15 Ni |m| 0.01 to 0.95
↑ z2 xz yz x2-y2 xy, ↓ z2 xz yz x2-y2  0.0058                    0.00      Si |m| 0.00 to 0.14 Ni |m| 0.01 to 0.95
↑ z2 xz yz x2-y2 xy, ↓ z2 yz x2-y2 xy  0.0072                    0.00      Si |m| 0.00 to 0.16 Ni |m| 0.04 to 0.93
↑ z2 xz yz x2-y2 xy, ↓ z2 xz x2-y2 xy  0.0072                    0.00      Si |m| 0.00 to 0.16 Ni |m| 0.04 to 0.93

Occupation-matrix control in r²SCAN+U, polymorph S3, Ni with 8 electrons on one of the cell's many Ni ions, over which the whole cell's energy is shared, while the others start as they last ended: 12 of 12 starts converged (the shell has 10 high-spin fillings), and the lowest 10 are listed
start                               above lowest (eV an ion)  gap (eV)  moments (μB)
↑ z2 xz yz x2-y2 xy, ↓ z2 yz xy     0.0000                    0.00      Si |m| 0.00 to 0.13 Ni |m| 0.01 to 0.95
↑ z2 yz x2-y2 xy, ↓ z2 yz x2-y2 xy  0.0000                    0.00      Si |m| 0.00 to 0.13 Ni |m| 0.01 to 0.95
↑ z2 xz yz x2-y2 xy, ↓ z2 xz yz     0.0004                    0.00      Si |m| 0.00 to 0.13 Ni |m| 0.01 to 0.95
↑ z2 xz yz x2-y2 xy, ↓ z2 x2-y2 xy  0.0005                    0.00      Si |m| 0.00 to 0.13 Ni |m| 0.01 to 0.95
↑ z2 xz yz x2-y2 xy, ↓ z2 yz x2-y2  0.2211                    0.00      Si |m| 0.01 to 0.12 Ni |m| 0.76 to 0.94
↑ z2 xz yz x2-y2 xy, ↓ z2 xz xy     0.2211                    0.00      Si |m| 0.01 to 0.12 Ni |m| 0.76 to 0.94
↑ z2 xz yz x2-y2 xy, ↓ xz x2-y2 xy  0.2211                    0.00      Si |m| 0.01 to 0.12 Ni |m| 0.76 to 0.94
↑ z2 xz yz x2-y2 xy, ↓ xz yz x2-y2  0.2211                    0.00      Si |m| 0.01 to 0.12 Ni |m| 0.76 to 0.94
↑ z2 xz yz x2-y2 xy, ↓ xz yz xy     0.2211                    0.00      Si |m| 0.01 to 0.12 Ni |m| 0.76 to 0.94
↑ z2 xz yz x2-y2 xy, ↓ yz x2-y2 xy  0.2238                    0.00      Si |m| 0.01 to 0.12 Ni |m| 0.76 to 0.94

Our DFT code, U-ramping in r²SCAN+U, polymorph S3 (some columns)
ramp step   1: up U = 0.0000 eV  F+E_penalty+E_count = -245432.54662075 eV  (n_scf = 41, accepted)
ramp step   2: up U = 0.2500 eV  F+E_penalty+E_count = -245429.68364038 eV  (n_scf = 29, accepted)
ramp step   3: up U = 0.5000 eV  F+E_penalty+E_count = -245426.83782147 eV  (n_scf = 25, accepted)
ramp step   4: up U = 1.0000 eV  F+E_penalty+E_count = -245421.19754201 eV  (n_scf = 29, accepted)
ramp step   5: up U = 1.5000 eV  F+E_penalty+E_count = -245415.62551574 eV  (n_scf = 30, accepted)
ramp step   6: up U = 2.2500 eV  F+E_penalty+E_count = -245407.39481418 eV  (n_scf = 26, accepted)
ramp step   7: up U = 3.0000 eV  F+E_penalty+E_count = -245399.31597125 eV  (n_scf = 28, accepted)
ramp step   8: up U = 3.7500 eV  F+E_penalty+E_count = -245391.38784139 eV  (n_scf = 20, accepted)
ramp step   9: up U = 4.5000 eV  F+E_penalty+E_count = -245383.60920260 eV  (n_scf = 20, accepted)
ramp step  10: up U = 5.2500 eV  F+E_penalty+E_count = -245375.97876771 eV  (n_scf = 19, accepted)
ramp step  11: up U = 6.0000 eV  F+E_penalty+E_count = -245368.49519461 eV  (n_scf = 19, accepted)
ramp step  12: up U = 6.7500 eV  F+E_penalty+E_count = -245361.15709492 eV  (n_scf = 19, accepted)
ramp step  13: up U = 7.5000 eV  F+E_penalty+E_count = -245353.96304098 eV  (n_scf = 19, accepted)
ramp step  14: up U = 8.2500 eV  F+E_penalty+E_count = -245346.91157077 eV  (n_scf = 18, accepted)
(the later steps, up to the full U, are left out; the next table has where the ramp ended)

The routes to the ground state at that U, polymorph S3. Each is named for its start, which the run is free to leave. The fillings tried have the nominal charge's count of electrons, or one within an electron of it. Where none of them beat the state that the search began with, an element's lowest filling is that state's
route                          E (eV)         gap (eV)  moments (μB)
lowest of all                  -245327.25396  0.0       Si |m| 0.00 to 0.15 Ni |m| 0.01 to 0.95
each element's lowest filling  -245327.25396  0.0       Si |m| 0.00 to 0.15 Ni |m| 0.01 to 0.95
Our code's search              -245325.62469  0.0       Ni |m| 0.00 to 0.00
U-ramping                      -245325.62469  0.0       Ni |m| 0.00 to 0.00

Unlike fillings after relaxation of the cell and atoms in r²SCAN+U+D4, polymorph S3. The spin orders are calculated on filling 2
state      atoms  volume (Å³ an atom)  space group  E (eV)         gap (eV)  moments (μB)
filling 1  64     18.0                 P1           -245351.66269  0.0       Ni |m| 0.00 to 0.98
filling 2  64     18.174               P1           -245352.34469  0.0       Ni |m| 0.02 to 0.99
filling 3  64     18.121               P1           -245352.18528  0.0       Ni |m| 0.01 to 0.99

The same in HSE06+D4, polymorph S3
state      E (eV)         gap (eV)  moments (μB)
filling 2  -245026.86528  0.0       Ni |m| 0.02 to 0.99
filling 3  -245026.8744   0.0       Ni |m| 0.01 to 1.00
filling 1  -245028.2662   0.0       Ni |m| 0.06 to 0.99

The primitive cell to which the supercells and wavevectors below refer, and its spins, polymorph S3
a =   3.9903   0.0236   0.1396  (Å; length 3.993)
b =   0.0309   4.7316   0.0826  (Å; length 4.732)
c =   4.0110   2.7987  61.7959  (Å; length 61.989)
element  fractional position   moment (μB)
Ni       0.3705 0.4009 0.3016  +0.98
Ni       0.4984 0.9917 0.1774  +0.98
Ni       0.1937 0.7168 0.3333  +0.96
Ni       0.1756 0.2037 0.3464  +0.96
Ni       0.9866 0.7433 0.1983  +0.97
Ni       0.9030 0.6515 0.2797  +0.97
Ni       0.3667 0.5264 0.0975  +0.98
Ni       0.0310 0.8926 0.3806  +0.98
Ni       0.4168 0.7021 0.1438  +0.97
Ni       0.4308 0.2121 0.1323  +0.96
Ni       0.4962 0.6608 0.4001  +0.97
Ni       0.8823 0.7684 0.0778  +0.98
Ni       0.9653 0.7682 0.7008  +0.99
Ni       0.2187 0.1337 0.8657  +0.97
Ni       0.2123 0.6335 0.8692  +0.96
Ni       0.4578 0.5195 0.7226  +0.97
Ni       0.3407 0.4220 0.8038  +0.98
Ni       0.9804 0.2778 0.6246  +0.96
Ni       0.1272 0.3482 0.9061  +0.98
Ni       0.9029 0.4375 0.6703  +0.96
Ni       0.9207 0.9492 0.6571  +0.96
Ni       0.6044 0.0950 0.9244  +0.97
Ni       0.5028 0.4850 0.6045  +0.97

The order that is called the lowest from here on, polymorph S3
ududduuddudududddddduud in 100/010/001
By total energy a primitive cell, a run in another supercell lies below it, because the two supercells' parallel starts differ by more than its lead over that run. That can come from their k-meshes, or from a parallel start trapped in a higher state, which would flatter its supercell's orders, so this order may not be the lowest.

The lowest order after its own relaxation in r²SCAN+U+D4, polymorph S3
state         atoms  volume (Å³ an atom)  space group  E (eV)         gap (eV)  moments (μB)
lowest order  64     18.201               P1           -245352.36469  0.0       Ni |m| 0.01 to 0.99

On the structure relaxed in HSE06+D4, polymorph S3 (64 atoms, P1, 14.775 Å³ an atom). The gaps are between the points of a coarse k-mesh, and so are upper limits
method and order        E (eV)         gap (eV)  net moment (μB)  moments (μB)
HSE06+D4, lowest order  -245051.34668  0.0       -0.22            Ni |m| 0.00 to 0.02
runs in which some moments turned over or changed size, to under a third, and which so ended in another state than they started in: that relaxation

Our DFT code, HSE06+D4, polymorph S3: the lowest order once more, with slower mixing, since none of the final hybrid runs ended in it. It is on the structure that r²SCAN+U+D4 relaxed, at 500 eV and on a 3×3×1 k-mesh
Crystal: 64 atoms, lattice volume = 1164.888 Å³
Magnetization: -4.0000 μB (366.0000 up, 370.0000 down)
Absolute magnetization: 21.0982 μB (∫|ρ↑−ρ↓|, with the PAW one-centre terms)
E sigma→0 (E₀):  -245026.196940 eV
gap on that mesh (eV): 0.000
element  moment in r²SCAN+U (μB)  in HSE06 (μB)
Ni       +0.97                    +0.77
Ni       -0.98                    -0.84
Ni       +0.97                    +0.87
Ni       -0.97                    +0.28
Ni       -0.97                    -0.89
Ni       +0.97                    +0.88
Ni       +0.98                    +0.91
Ni       -0.98                    -0.85
Ni       -0.97                    -0.80
Ni       +0.97                    +0.64
Ni       -0.97                    -0.83
Ni       +0.97                    +0.07
Ni       -0.98                    -0.80
Ni       +0.99                    +0.84
Ni       -0.98                    -0.69
Ni       -0.97                    -0.90
Ni       -0.97                    -0.90
Ni       -0.97                    -0.79
Ni       -0.98                    -0.94
Ni       -0.96                    -0.81
Ni       +0.98                    -0.10
Ni       +0.97                    +0.82
Ni       -0.97                    -0.83
runs in which some moments turned over or changed size, to under a third, and which so ended in another state than they started in: this one

### Limits

An order is the lowest only among the collinear ones that were tried, and on the one state of the open shells that they started from. Any temperature is for classical spins with fitted couplings. For an open f shell that isn't half filled, those leave out the shell's large anisotropy, and the temperature is no prediction.

## Charges and bonding of In2Ni3Si3 in polymorph S3

It is one ordered structure, in space group P1.

Bader's analysis divides space at the surfaces across which the electron density has no gradient, so that each nucleus has a basin. The basins were found in the density of all electrons, rebuilt from the projector-augmented waves, with the weights of Yu and Trinkle in critic2. The smooth valence density was then added up in them, since a grid can't resolve the cusps at the nuclei.

The cell has 64 atoms, and these vectors in Å, which fix the axes x, y and z and all fractional coordinates: a₁ = (3.7527, 0.0000, 0.0001); a₂ = (0.0010, 4.7502, -0.0002); a₃ = (1.8531, 1.8425, 54.5853). The density is that of r²SCAN+rVV10 in VASP at 600 eV, on a 9×7×1 mesh of k-points, and is tabulated on a grid of 64×80×960 points.

```
       N       E                     dE             d eps       ncg     rms          rms(c)
DAV:   1    -0.907985696330E+03   -0.90799E+03   -0.90076E+01 53820   0.146E+02    0.269E+01
DAV:   2    -0.934694280857E+03   -0.26709E+02   -0.20516E+02 41340   0.392E+02    0.869E+01
DAV:   3    -0.893138897389E+03    0.41555E+02   -0.21310E+02 37605   0.319E+02    0.353E+01
DAV:   4    -0.885684909985E+03    0.74540E+01   -0.58398E+01 46800   0.154E+02    0.213E+01
DAV:   5    -0.881808717258E+03    0.38762E+01   -0.13650E+01 41925   0.106E+02    0.139E+01
DAV:   6    -0.880883203821E+03    0.92551E+00   -0.66134E+00 50640   0.465E+01    0.846E+00
DAV:   7    -0.880462924792E+03    0.42028E+00   -0.16368E+00 48990   0.261E+01    0.532E+00
DAV:   8    -0.880399464860E+03    0.63460E-01   -0.16807E+00 50625   0.303E+01    0.450E+00
DAV:   9    -0.880333656810E+03    0.65808E-01   -0.11520E+00 45060   0.283E+01    0.238E+00
DAV:  10    -0.880331010110E+03    0.26467E-02   -0.46047E-01 50445   0.172E+01    0.214E+00
DAV:  11    -0.880293543104E+03    0.37467E-01   -0.16316E-01 39600   0.121E+01    0.563E-01
DAV:  12    -0.880300355077E+03   -0.68120E-02   -0.76695E-02 53715   0.318E+00    0.645E-01
DAV:  13    -0.880298962228E+03    0.13928E-02   -0.14651E-02 42075   0.297E+00    0.461E-01
DAV:  14    -0.880298132642E+03    0.82959E-03   -0.78551E-03 53100   0.186E+00    0.232E-01
DAV:  15    -0.880298441762E+03   -0.30912E-03   -0.45446E-03 41700   0.200E+00    0.246E-01
DAV:  16    -0.880298050819E+03    0.39094E-03   -0.29155E-03 47775   0.136E+00    0.692E-02
DAV:  17    -0.880298129691E+03   -0.78873E-04   -0.91175E-04 44475   0.455E-01    0.942E-02
DAV:  18    -0.880298011571E+03    0.11812E-03   -0.25198E-04 30480   0.458E-01    0.287E-02
DAV:  19    -0.880297987296E+03    0.24275E-04   -0.12963E-04 29640   0.185E-01    0.213E-02
DAV:  20    -0.880297992715E+03   -0.54193E-05   -0.71231E-05 25170   0.205E-01
   1 F= -.88029799E+03 E0= -.88025140E+03  d E =-.931810E-01
```

This is critic2's table, with the atoms in order of atomic number. Volumes are in bohr³, each of 0.14818 Å³. The last column has the valence electrons in each basin, and the columns cp, ncp and mult, which label the sites, aren't used. Nor are Pop and Lap, the sums of the whole density and its Laplacian, which the cusps spoil.

```
* Integrated atomic properties
# Integrable properties 1 to 4
# Id   cp   ncp   Name  Z   mult     Volume            Pop             Lap          electrons
  1    1    1      Si   14  --   8.23513197E+01  1.33092258E+01 -5.58831990E-02  3.51299501E+00
  2    2    2      Si   14  --   8.24466900E+01  1.33826079E+01  3.93119417E-02  3.51645774E+00
  3    3    3      Si   14  --   8.34583563E+01  1.39028223E+01 -2.30656132E-01  3.48594206E+00
  4    4    4      Si   14  --   8.32943640E+01  1.34366196E+01 -1.77687291E-01  3.48336514E+00
  5    5    5      Si   14  --   9.44741022E+01  1.39637233E+01 -3.77205213E-01  3.84543607E+00
  6    6    6      Si   14  --   9.46695533E+01  1.41532433E+01 -3.46905878E-01  3.85167271E+00
  7    7    7      Si   14  --   8.18313321E+01  1.33680520E+01 -8.20879211E-02  3.50577135E+00
  8    8    8      Si   14  --   8.17795028E+01  1.35093917E+01 -8.49479901E-02  3.50814713E+00
  9    9    9      Si   14  --   8.22460639E+01  1.36658858E+01 -8.64665920E-02  3.45148326E+00
  10   10   10     Si   14  --   8.32881980E+01  1.33937457E+01 -1.53658628E-01  3.47363137E+00
  11   11   11     Si   14  --   1.00028812E+02  1.46826822E+01  2.47234183E-01  3.89469574E+00
  12   12   12     Si   14  --   1.01061338E+02  1.40109061E+01  1.16863971E-01  3.88847813E+00
  13   13   13     Si   14  --   8.24793517E+01  1.34824474E+01 -3.65476122E-03  3.51756620E+00
  14   14   14     Si   14  --   8.24064968E+01  1.34434476E+01  4.96283284E-03  3.51337489E+00
  15   15   15     Si   14  --   8.33150069E+01  1.33282378E+01 -7.07340927E-02  3.48318995E+00
  16   16   16     Si   14  --   8.33632610E+01  1.34920793E+01 -3.07345622E-01  3.48372170E+00
  17   17   17     Si   14  --   9.46120540E+01  1.37555323E+01  1.94208209E-01  3.85083538E+00
  18   18   18     Si   14  --   9.44837478E+01  1.37753234E+01 -2.21677687E-01  3.84643672E+00
  19   19   19     Si   14  --   8.18511533E+01  1.40844293E+01 -9.77747570E-02  3.50839194E+00
  20   20   20     Si   14  --   8.16969691E+01  1.33995443E+01 -1.80646978E-02  3.50457530E+00
  21   21   21     Si   14  --   8.30421420E+01  1.33326182E+01  1.13815715E-01  3.46687943E+00
  22   22   22     Si   14  --   8.23647874E+01  1.35430365E+01  1.15217949E-01  3.45317536E+00
  23   23   23     Si   14  --   1.01083334E+02  1.36902076E+01  4.40068127E-01  3.88950669E+00
  24   24   24     Si   14  --   9.95003842E+01  1.38152630E+01  9.49323486E-02  3.90950045E+00
  25   25   25     Ni   28  --   7.74688652E+01  2.78570220E+01  3.56888200E-01  1.85426657E+01
  26   26   26     Ni   28  --   7.74289232E+01  2.97241054E+01  1.38384068E-01  1.85400837E+01
  27   27   27     Ni   28  --   7.79765758E+01  2.77497339E+01  7.82696970E-02  1.86117342E+01
  28   28   28     Ni   28  --   7.68277230E+01  2.73622934E+01 -1.55579438E-01  1.83356262E+01
  29   29   29     Ni   28  --   8.76747428E+01  2.72736975E+01  1.55507054E-01  1.84940862E+01
  30   30   30     Ni   28  --   8.76942966E+01  2.79225843E+01  1.61817983E-01  1.84964706E+01
  31   31   31     Ni   28  --   7.79585223E+01  2.74515917E+01  3.97529977E-01  1.85268875E+01
  32   32   32     Ni   28  --   7.77199960E+01  2.91939299E+01  2.36339440E-01  1.85445006E+01
  33   33   33     Ni   28  --   7.79404698E+01  2.80460849E+01 -1.08494772E-01  1.86037496E+01
  34   34   34     Ni   28  --   7.68258775E+01  2.76295001E+01 -2.70636208E-02  1.83375870E+01
  35   35   35     Ni   28  --   8.86169330E+01  2.75894627E+01 -1.30345434E-01  1.85328904E+01
  36   36   36     Ni   28  --   8.96970187E+01  2.91699273E+01 -5.26509557E-01  1.85085504E+01
  37   37   37     Ni   28  --   7.74237290E+01  2.79691617E+01 -9.92606868E-02  1.85421570E+01
  38   38   38     Ni   28  --   7.74722248E+01  2.83138890E+01  3.34070701E-01  1.85422569E+01
  39   39   39     Ni   28  --   7.80146399E+01  2.87129853E+01 -5.15824943E-02  1.86104161E+01
  40   40   40     Ni   28  --   7.68438371E+01  2.83986217E+01  1.22851859E-01  1.83326237E+01
  41   41   41     Ni   28  --   8.76619345E+01  2.77310379E+01  8.70859481E-02  1.84956863E+01
  42   42   42     Ni   28  --   8.77143585E+01  2.81776169E+01 -3.83403843E-01  1.84956767E+01
  43   43   43     Ni   28  --   7.77459498E+01  2.86501298E+01  2.67134942E-02  1.85431495E+01
  44   44   44     Ni   28  --   7.78196631E+01  2.75604833E+01  2.10872832E-01  1.85315879E+01
  45   45   45     Ni   28  --   7.80907794E+01  2.73987605E+01  3.98788453E-02  1.86143310E+01
  46   46   46     Ni   28  --   7.68341886E+01  2.70846398E+01 -1.19755493E-01  1.83325853E+01
  47   47   47     Ni   28  --   8.90964529E+01  2.79845553E+01 -1.79062212E-02  1.85098690E+01
  48   48   48     Ni   28  --   8.86149500E+01  2.82346326E+01 -3.74445278E-01  1.85309164E+01
  49   49   49     In   49  --   1.28610199E+02  4.69695294E+01  3.87306729E-01  1.26364236E+01
  50   50   50     In   49  --   1.28649233E+02  4.70934883E+01  9.09579060E-02  1.26376140E+01
  51   51   51     In   49  --   1.45350225E+02  4.70326807E+01 -2.71885866E-02  1.27515639E+01
  52   52   52     In   49  --   1.75042284E+02  4.72790847E+01 -1.75583434E-01  1.29580869E+01
  53   53   53     In   49  --   1.45203387E+02  4.71736732E+01 -2.93337374E-03  1.27509555E+01
  54   54   54     In   49  --   1.79243272E+02  4.74597778E+01  5.81105584E-02  1.29250737E+01
  55   55   55     In   49  --   1.49930462E+02  4.72552596E+01  6.76668377E-02  1.27476020E+01
  56   56   56     In   49  --   1.69582697E+02  4.73853506E+01 -5.11526392E-02  1.29305462E+01
  57   57   57     In   49  --   1.28619670E+02  4.69800858E+01 -6.17705766E-02  1.26369393E+01
  58   58   58     In   49  --   1.28643274E+02  4.74058771E+01  3.36407547E-01  1.26372271E+01
  59   59   59     In   49  --   1.82652431E+02  4.87020520E+01  1.94387755E-01  1.29393021E+01
  60   60   60     In   49  --   1.86239185E+02  5.11682578E+01  3.33073157E-01  1.28837758E+01
  61   61   61     In   49  --   1.51110652E+02  4.70890423E+01 -2.71806531E-01  1.27569688E+01
  62   62   62     In   49  --   1.75066134E+02  5.03830990E+01  1.82661946E-01  1.29577463E+01
  63   63   63     In   49  --   1.69556965E+02  4.86622073E+01 -1.00731438E-01  1.29303190E+01
  64   64   64     In   49  --   1.74535093E+02  5.05193383E+01 -3.63133931E-01  1.29185393E+01
------------------------------------------------------------------------------------------------
  Sum                            6.56632613E+03  1.76966632E+03 -1.16680554E-11  7.36000001E+02
```

critic2 took 12.6 s, reading the grids included, with 16 threads (AMD EPYC).

The basins hold 736.000 of the cell's 736 valence electrons, and fill 973.03 of its 973.03 Å³. An atom's charge is the valence count that the calculation gives it, less the electrons N in its basin. Its radius is that of a sphere of the basin's volume.

| Site | Atoms | Fractional position | Valence | N | Charge (e) | Volume (Å³) | Radius (Å) |
| --- | --- | --- | --- | --- | --- | --- | --- |
| In1 | 1 | 0.614 0.955 0.232 | 13 | 12.636 | +0.364 | 19.06 | 1.66 |
| In2 | 1 | 0.107 0.495 0.246 | 13 | 12.638 | +0.362 | 19.06 | 1.66 |
| In3 | 1 | 0.943 0.294 0.579 | 13 | 12.752 | +0.248 | 21.54 | 1.73 |
| In4 | 1 | 0.995 0.946 0.475 | 13 | 12.958 | +0.042 | 25.94 | 1.84 |
| In5 | 1 | 0.020 0.765 0.423 | 13 | 12.751 | +0.249 | 21.52 | 1.73 |
| In6 | 1 | 0.209 0.163 0.035 | 13 | 12.925 | +0.075 | 26.56 | 1.85 |
| In7 | 1 | 0.702 0.681 0.053 | 13 | 12.748 | +0.252 | 22.22 | 1.74 |
| In8 | 1 | 0.510 0.317 0.443 | 13 | 12.931 | +0.069 | 25.13 | 1.82 |
| In9 | 1 | 0.855 0.569 0.756 | 13 | 12.637 | +0.363 | 19.06 | 1.66 |
| In10 | 1 | 0.348 0.110 0.771 | 13 | 12.637 | +0.363 | 19.06 | 1.66 |
| In11 | 1 | 0.482 0.529 0.501 | 13 | 12.939 | +0.061 | 27.07 | 1.86 |
| In12 | 1 | 0.236 0.659 0.001 | 13 | 12.884 | +0.116 | 27.60 | 1.87 |
| In13 | 1 | 0.259 0.408 0.949 | 13 | 12.757 | +0.243 | 22.39 | 1.75 |
| In14 | 1 | 0.968 0.112 0.527 | 13 | 12.958 | +0.042 | 25.94 | 1.84 |
| In15 | 1 | 0.453 0.742 0.559 | 13 | 12.930 | +0.070 | 25.13 | 1.82 |
| In16 | 1 | 0.752 0.949 0.965 | 13 | 12.918 | +0.082 | 25.86 | 1.83 |
| Si1 | 1 | 0.570 0.417 0.321 | 4 | 3.513 | +0.487 | 12.20 | 1.43 |
| Si2 | 1 | 0.152 0.034 0.157 | 4 | 3.517 | +0.483 | 12.22 | 1.43 |
| Si3 | 1 | 0.640 0.565 0.180 | 4 | 3.486 | +0.514 | 12.37 | 1.43 |
| Si4 | 1 | 0.082 0.885 0.298 | 4 | 3.483 | +0.517 | 12.34 | 1.43 |
| Si5 | 1 | 0.592 0.175 0.277 | 4 | 3.845 | +0.155 | 14.00 | 1.50 |
| Si6 | 1 | 0.129 0.275 0.201 | 4 | 3.852 | +0.148 | 14.03 | 1.50 |
| Si7 | 1 | 0.165 0.575 0.129 | 4 | 3.506 | +0.494 | 12.13 | 1.43 |
| Si8 | 1 | 0.556 0.874 0.349 | 4 | 3.508 | +0.492 | 12.12 | 1.42 |
| Si9 | 1 | 0.045 0.399 0.373 | 4 | 3.451 | +0.549 | 12.19 | 1.43 |
| Si10 | 1 | 0.677 0.053 0.105 | 4 | 3.474 | +0.526 | 12.34 | 1.43 |
| Si11 | 1 | 0.188 0.337 0.083 | 4 | 3.895 | +0.105 | 14.82 | 1.52 |
| Si12 | 1 | 0.534 0.114 0.395 | 4 | 3.889 | +0.111 | 14.98 | 1.53 |
| Si13 | 1 | 0.810 0.034 0.846 | 4 | 3.518 | +0.482 | 12.22 | 1.43 |
| Si14 | 1 | 0.392 0.645 0.681 | 4 | 3.513 | +0.487 | 12.21 | 1.43 |
| Si15 | 1 | 0.881 0.178 0.705 | 4 | 3.483 | +0.517 | 12.35 | 1.43 |
| Si16 | 1 | 0.322 0.503 0.822 | 4 | 3.484 | +0.516 | 12.35 | 1.43 |
| Si17 | 1 | 0.833 0.793 0.801 | 4 | 3.851 | +0.149 | 14.02 | 1.50 |
| Si18 | 1 | 0.370 0.888 0.725 | 4 | 3.846 | +0.154 | 14.00 | 1.50 |
| Si19 | 1 | 0.406 0.187 0.653 | 4 | 3.508 | +0.492 | 12.13 | 1.43 |
| Si20 | 1 | 0.796 0.492 0.874 | 4 | 3.505 | +0.495 | 12.11 | 1.42 |
| Si21 | 1 | 0.285 0.018 0.897 | 4 | 3.467 | +0.533 | 12.31 | 1.43 |
| Si22 | 1 | 0.918 0.661 0.629 | 4 | 3.453 | +0.547 | 12.21 | 1.43 |
| Si23 | 1 | 0.429 0.945 0.608 | 4 | 3.889 | +0.111 | 14.98 | 1.53 |
| Si24 | 1 | 0.774 0.734 0.919 | 4 | 3.909 | +0.091 | 14.74 | 1.52 |
| Ni1 | 1 | 0.084 0.377 0.293 | 18 | 18.543 | -0.543 | 11.48 | 1.40 |
| Ni2 | 1 | 0.637 0.073 0.184 | 18 | 18.540 | -0.540 | 11.47 | 1.40 |
| Ni3 | 1 | 0.063 0.644 0.335 | 18 | 18.612 | -0.612 | 11.55 | 1.40 |
| Ni4 | 1 | 0.063 0.144 0.335 | 18 | 18.336 | -0.336 | 11.38 | 1.40 |
| Ni5 | 1 | 0.130 0.756 0.199 | 18 | 18.494 | -0.494 | 12.99 | 1.46 |
| Ni6 | 1 | 0.591 0.694 0.278 | 18 | 18.497 | -0.497 | 12.99 | 1.46 |
| Ni7 | 1 | 0.678 0.540 0.102 | 18 | 18.527 | -0.527 | 11.55 | 1.40 |
| Ni8 | 1 | 0.043 0.913 0.376 | 18 | 18.544 | -0.544 | 11.52 | 1.40 |
| Ni9 | 1 | 0.659 0.806 0.143 | 18 | 18.604 | -0.604 | 11.55 | 1.40 |
| Ni10 | 1 | 0.659 0.306 0.143 | 18 | 18.338 | -0.338 | 11.38 | 1.40 |
| Ni11 | 1 | 0.537 0.596 0.390 | 18 | 18.533 | -0.533 | 13.13 | 1.46 |
| Ni12 | 1 | 0.186 0.854 0.087 | 18 | 18.509 | -0.509 | 13.29 | 1.47 |
| Ni13 | 1 | 0.324 0.995 0.818 | 18 | 18.542 | -0.542 | 11.47 | 1.40 |
| Ni14 | 1 | 0.878 0.686 0.709 | 18 | 18.542 | -0.542 | 11.48 | 1.40 |
| Ni15 | 1 | 0.303 0.262 0.859 | 18 | 18.610 | -0.610 | 11.56 | 1.40 |
| Ni16 | 1 | 0.303 0.762 0.859 | 18 | 18.333 | -0.333 | 11.39 | 1.40 |
| Ni17 | 1 | 0.371 0.369 0.724 | 18 | 18.496 | -0.496 | 12.99 | 1.46 |
| Ni18 | 1 | 0.832 0.311 0.803 | 18 | 18.496 | -0.496 | 13.00 | 1.46 |
| Ni19 | 1 | 0.920 0.147 0.626 | 18 | 18.543 | -0.543 | 11.52 | 1.40 |
| Ni20 | 1 | 0.283 0.530 0.901 | 18 | 18.532 | -0.532 | 11.53 | 1.40 |
| Ni21 | 1 | 0.899 0.417 0.667 | 18 | 18.614 | -0.614 | 11.57 | 1.40 |
| Ni22 | 1 | 0.899 0.917 0.667 | 18 | 18.333 | -0.333 | 11.39 | 1.40 |
| Ni23 | 1 | 0.776 0.216 0.915 | 18 | 18.510 | -0.510 | 13.20 | 1.47 |
| Ni24 | 1 | 0.426 0.463 0.612 | 18 | 18.531 | -0.531 | 13.13 | 1.46 |

For an error bar the charges were found again in r²SCAN with lighter settings: 500 eV, a 6×5×1 mesh, a grid of 54×72×768 points and no rVV10.

```
* Integrated atomic properties
# Integrable properties 1 to 4
# Id   cp   ncp   Name  Z   mult     Volume            Pop             Lap          electrons
  1    1    1      Si   14  --   8.28326382E+01  1.34965825E+01  1.62446099E-01  3.54321195E+00
  2    2    2      Si   14  --   8.28612278E+01  1.33836945E+01  6.95408063E-03  3.54367439E+00
  3    3    3      Si   14  --   8.44561992E+01  1.31772740E+01 -1.83466734E-02  3.52765788E+00
  4    4    4      Si   14  --   8.42639181E+01  1.31543006E+01  1.64625038E-01  3.52316620E+00
  5    5    5      Si   14  --   9.55219675E+01  1.36406129E+01  1.34766470E+00  3.88691738E+00
  6    6    6      Si   14  --   9.57289261E+01  1.37886210E+01  1.83466194E-01  3.89347298E+00
  7    7    7      Si   14  --   8.23256897E+01  1.35838290E+01  3.42895592E-02  3.53523192E+00
  8    8    8      Si   14  --   8.23118898E+01  1.46318586E+01  2.33479517E-01  3.54028121E+00
  9    9    9      Si   14  --   8.33803441E+01  1.32992174E+01  2.12250382E-01  3.49939948E+00
  10   10   10     Si   14  --   8.44138383E+01  1.31771112E+01  5.95055849E-01  3.52069051E+00
  11   11   11     Si   14  --   1.00749035E+02  1.42202274E+01  2.01255121E-01  3.92779322E+00
  12   12   12     Si   14  --   1.01880995E+02  1.44394059E+01  1.09132498E-01  3.92152421E+00
  13   13   13     Si   14  --   8.29366661E+01  1.32542384E+01 -1.25852930E-02  3.54702980E+00
  14   14   14     Si   14  --   8.28737843E+01  1.35677688E+01 -7.28057976E-02  3.54288144E+00
  15   15   15     Si   14  --   8.42815495E+01  1.34502153E+01 -3.48774380E-02  3.52247880E+00
  16   16   16     Si   14  --   8.43358038E+01  1.33670368E+01  1.11842633E-01  3.52386092E+00
  17   17   17     Si   14  --   9.56685715E+01  1.46478188E+01 -4.18821059E-01  3.89260438E+00
  18   18   18     Si   14  --   9.55188784E+01  1.52339344E+01 -2.42918105E-01  3.88743128E+00
  19   19   19     Si   14  --   8.23914579E+01  1.32811789E+01 -6.06041553E-02  3.54086293E+00
  20   20   20     Si   14  --   8.21763554E+01  1.36441309E+01  2.68479355E-02  3.53366917E+00
  21   21   21     Si   14  --   8.41931253E+01  1.34212877E+01  1.02518648E-01  3.51400655E+00
  22   22   22     Si   14  --   8.35071755E+01  1.31128582E+01 -5.43908659E-02  3.50123806E+00
  23   23   23     Si   14  --   1.01932309E+02  1.39137307E+01  4.72744304E-01  3.92391791E+00
  24   24   24     Si   14  --   1.00442824E+02  1.38433810E+01  5.00072941E-02  3.94888971E+00
  25   25   25     Ni   28  --   7.66378299E+01  2.72314978E+01 -5.45380370E-01  1.85015589E+01
  26   26   26     Ni   28  --   7.66362910E+01  2.70962180E+01 -4.47066436E-01  1.85007832E+01
  27   27   27     Ni   28  --   7.71774484E+01  2.71729070E+01 -4.23270731E-01  1.85732784E+01
  28   28   28     Ni   28  --   7.63236105E+01  2.70985845E+01 -1.50921815E-01  1.83078711E+01
  29   29   29     Ni   28  --   8.74411558E+01  2.81020693E+01  4.43033101E-01  1.84761628E+01
  30   30   30     Ni   28  --   8.74867427E+01  3.05026227E+01 -9.84337140E-01  1.84797658E+01
  31   31   31     Ni   28  --   7.72344157E+01  2.86307725E+01 -6.66770483E-01  1.84891344E+01
  32   32   32     Ni   28  --   7.69302789E+01  2.80708151E+01 -4.36247150E-01  1.85039812E+01
  33   33   33     Ni   28  --   7.71379579E+01  2.72485789E+01 -1.11925128E-01  1.85653014E+01
  34   34   34     Ni   28  --   7.62822464E+01  2.75006208E+01 -3.62336797E-02  1.83084449E+01
  35   35   35     Ni   28  --   8.82830187E+01  2.79655996E+01  1.20836651E-01  1.85090826E+01
  36   36   36     Ni   28  --   8.94602568E+01  2.80161293E+01  5.00235684E-01  1.84875731E+01
  37   37   37     Ni   28  --   7.66217243E+01  2.73347330E+01 -3.07518426E-01  1.85023393E+01
  38   38   38     Ni   28  --   7.66721077E+01  2.71455425E+01  1.92566389E-03  1.85026362E+01
  39   39   39     Ni   28  --   7.72126205E+01  2.86582962E+01 -7.20350010E-02  1.85715485E+01
  40   40   40     Ni   28  --   7.63010805E+01  2.83265155E+01 -1.73366883E-01  1.83035621E+01
  41   41   41     Ni   28  --   8.74195328E+01  2.82118620E+01  7.56106602E-01  1.84782435E+01
  42   42   42     Ni   28  --   8.74650308E+01  2.72137436E+01  6.51087294E-01  1.84771741E+01
  43   43   43     Ni   28  --   7.69789747E+01  2.70760202E+01 -1.66000344E-01  1.85040303E+01
  44   44   44     Ni   28  --   7.70846309E+01  2.76902040E+01 -4.04869961E-01  1.84938426E+01
  45   45   45     Ni   28  --   7.72816323E+01  2.75992760E+01  1.00382266E-03  1.85753067E+01
  46   46   46     Ni   28  --   7.63241138E+01  2.69950607E+01  9.90902199E-02  1.83044985E+01
  47   47   47     Ni   28  --   8.87675826E+01  2.74074794E+01  2.06948495E-01  1.84865322E+01
  48   48   48     Ni   28  --   8.82452573E+01  2.89884408E+01 -3.82327608E-01  1.85053299E+01
  49   49   49     In   49  --   1.27804154E+02  4.87214049E+01 -1.38753560E-01  1.26162715E+01
  50   50   50     In   49  --   1.27855728E+02  4.76463843E+01 -6.50760043E-03  1.26179012E+01
  51   51   51     In   49  --   1.44978848E+02  4.82450706E+01 -2.01933869E-01  1.27415580E+01
  52   52   52     In   49  --   1.74582444E+02  4.71274083E+01  3.81724379E-01  1.29535875E+01
  53   53   53     In   49  --   1.44835655E+02  5.09684830E+01  1.11735599E-02  1.27412243E+01
  54   54   54     In   49  --   1.80209467E+02  4.79637379E+01 -4.12605324E-01  1.29322536E+01
  55   55   55     In   49  --   1.49487080E+02  4.78936936E+01 -2.67783912E-01  1.27370800E+01
  56   56   56     In   49  --   1.69409945E+02  4.74840252E+01 -1.04083031E-01  1.29256520E+01
  57   57   57     In   49  --   1.27805326E+02  4.70782540E+01 -1.48936423E-01  1.26166312E+01
  58   58   58     In   49  --   1.27914084E+02  4.83811049E+01 -1.89495106E-01  1.26197549E+01
  59   59   59     In   49  --   1.83207661E+02  5.47822665E+01  6.43835766E-01  1.29447566E+01
  60   60   60     In   49  --   1.84468678E+02  4.72523842E+01 -2.49889513E-01  1.28655004E+01
  61   61   61     In   49  --   1.50922520E+02  4.81502846E+01  5.00586310E-01  1.27441092E+01
  62   62   62     In   49  --   1.74598906E+02  5.02424785E+01 -5.59737401E-01  1.29531793E+01
  63   63   63     In   49  --   1.69385989E+02  4.66735918E+01  9.24793739E-02  1.29254110E+01
  64   64   64     In   49  --   1.74468939E+02  4.68030851E+01  7.86995070E-02  1.29152511E+01
------------------------------------------------------------------------------------------------
  Sum                            6.56632613E+03  1.77142756E+03  5.02711761E-12  7.35999996E+02
```

critic2 took 13.6 s, reading the grids included, with 16 threads (AMD EPYC).

The error bar is the size of the change in each element's mean. It covers the settings, but neither the functional nor the choice of how to divide space.

| Element | First run (e) | Lighter settings (e) | ± |
| --- | --- | --- | --- |
| In | +0.188 | +0.197 | 0.009 |
| Si | +0.381 | +0.344 | 0.037 |
| Ni | -0.507 | -0.475 | 0.031 |

Hirshfeld's rule divides space otherwise. It shares the density at each point among the atoms in proportion to their free, neutral densities, and usually gives smaller charges. Here it was applied to the smooth valence density of the first run.

```
* Integrated atomic properties
# Integrable properties 1 to 4
# Id   cp   ncp   Name  Z   mult     Volume            Pop             Lap          electrons
  1    1    1      Si   14  --   8.61487763E+01  1.36295468E+01  1.95210671E+00  3.89996180E+00
  2    2    2      Si   14  --   8.61893043E+01  1.37004358E+01  1.96603955E+00  3.90092557E+00
  3    3    3      Si   14  --   8.91881681E+01  1.42816332E+01  1.89339284E+00  3.92746577E+00
  4    4    4      Si   14  --   8.90988451E+01  1.38188368E+01  1.88271804E+00  3.92845541E+00
  5    5    5      Si   14  --   9.37561339E+01  1.40760901E+01  1.57533984E+00  4.00373374E+00
  6    6    6      Si   14  --   9.38332922E+01  1.42595792E+01  1.58528789E+00  4.00376026E+00
  7    7    7      Si   14  --   8.58765565E+01  1.36980712E+01  1.99918230E+00  3.90390957E+00
  8    8    8      Si   14  --   8.57635663E+01  1.38377115E+01  2.00476824E+00  3.90453543E+00
  9    9    9      Si   14  --   8.89365209E+01  1.40853753E+01  1.93313998E+00  3.93528079E+00
  10   10   10     Si   14  --   8.95362323E+01  1.37907195E+01  1.90996898E+00  3.93423489E+00
  11   11   11     Si   14  --   9.80627226E+01  1.47492533E+01  1.46407857E+00  4.00444109E+00
  12   12   12     Si   14  --   9.84130725E+01  1.40833546E+01  1.45634874E+00  4.00453735E+00
  13   13   13     Si   14  --   8.61805229E+01  1.37990784E+01  1.97055976E+00  3.90085744E+00
  14   14   14     Si   14  --   8.62014634E+01  1.37633305E+01  1.95296440E+00  3.89985346E+00
  15   15   15     Si   14  --   8.91210066E+01  1.37106163E+01  1.87906725E+00  3.92837326E+00
  16   16   16     Si   14  --   8.91529872E+01  1.38735629E+01  1.89339666E+00  3.92803771E+00
  17   17   17     Si   14  --   9.37789487E+01  1.38627379E+01  1.57221967E+00  4.00384202E+00
  18   18   18     Si   14  --   9.37438270E+01  1.38866964E+01  1.57531243E+00  4.00372873E+00
  19   19   19     Si   14  --   8.58337855E+01  1.44123440E+01  2.00161527E+00  3.90430499E+00
  20   20   20     Si   14  --   8.57788927E+01  1.37309287E+01  2.01086623E+00  3.90415822E+00
  21   21   21     Si   14  --   8.93325607E+01  1.37354632E+01  1.91068035E+00  3.93358147E+00
  22   22   22     Si   14  --   8.90153101E+01  1.39606852E+01  1.92779406E+00  3.93498579E+00
  23   23   23     Si   14  --   9.84192659E+01  1.37617152E+01  1.45236923E+00  4.00460086E+00
  24   24   24     Si   14  --   9.70516777E+01  1.38730588E+01  1.46755572E+00  4.01064702E+00
  25   25   25     Ni   28  --   7.35531973E+01  2.74823005E+01 -1.84346246E+00  1.80998530E+01
  26   26   26     Ni   28  --   7.35682618E+01  2.93522706E+01 -1.90344437E+00  1.81002562E+01
  27   27   27     Ni   28  --   7.21015669E+01  2.72992146E+01 -2.05336337E+00  1.80898541E+01
  28   28   28     Ni   28  --   7.49635596E+01  2.71739785E+01 -1.72299619E+00  1.80894288E+01
  29   29   29     Ni   28  --   8.29830816E+01  2.69825480E+01 -1.57779882E+00  1.81418927E+01
  30   30   30     Ni   28  --   8.29585942E+01  2.76288680E+01 -1.59970244E+00  1.81416082E+01
  31   31   31     Ni   28  --   7.41782800E+01  2.70922363E+01 -1.80074088E+00  1.81017819E+01
  32   32   32     Ni   28  --   7.37309104E+01  2.88177510E+01 -1.86973954E+00  1.81013994E+01
  33   33   33     Ni   28  --   7.21758556E+01  2.76027918E+01 -2.05127705E+00  1.80894976E+01
  34   34   34     Ni   28  --   7.49406060E+01  2.74391415E+01 -1.72968487E+00  1.80892403E+01
  35   35   35     Ni   28  --   8.34273174E+01  2.72537373E+01 -1.64965181E+00  1.81356882E+01
  36   36   36     Ni   28  --   8.46465372E+01  2.88554616E+01 -1.67402409E+00  1.81344415E+01
  37   37   37     Ni   28  --   7.35381279E+01  2.75952830E+01 -1.84170354E+00  1.81002001E+01
  38   38   38     Ni   28  --   7.35698251E+01  2.79397641E+01 -1.85704808E+00  1.81000767E+01
  39   39   39     Ni   28  --   7.21365974E+01  2.82632001E+01 -2.07861527E+00  1.80894160E+01
  40   40   40     Ni   28  --   7.50177571E+01  2.82124701E+01 -1.74590132E+00  1.80888147E+01
  41   41   41     Ni   28  --   8.29471737E+01  2.74380220E+01 -1.59274890E+00  1.81415531E+01
  42   42   42     Ni   28  --   8.29786326E+01  2.78843025E+01 -1.60708370E+00  1.81413002E+01
  43   43   43     Ni   28  --   7.37770244E+01  2.82752893E+01 -1.84782552E+00  1.81014780E+01
  44   44   44     Ni   28  --   7.39798820E+01  2.71953981E+01 -1.80825541E+00  1.81004098E+01
  45   45   45     Ni   28  --   7.21575771E+01  2.69460071E+01 -2.04763267E+00  1.80901968E+01
  46   46   46     Ni   28  --   7.50279002E+01  2.68991744E+01 -1.71411255E+00  1.80894308E+01
  47   47   47     Ni   28  --   8.41070297E+01  2.76677724E+01 -1.65136237E+00  1.81329125E+01
  48   48   48     Ni   28  --   8.34691929E+01  2.79007468E+01 -1.66536554E+00  1.81356794E+01
  49   49   49     In   49  --   1.32292127E+02  4.71459908E+01 -5.28216058E-02  1.28321486E+01
  50   50   50     In   49  --   1.32290713E+02  4.72689417E+01 -5.52128098E-02  1.28323887E+01
  51   51   51     In   49  --   1.47748949E+02  4.71551979E+01  1.74321024E-02  1.28885762E+01
  52   52   52     In   49  --   1.77153390E+02  4.73139337E+01  2.60491222E-02  1.29928349E+01
  53   53   53     In   49  --   1.47628820E+02  4.72965061E+01  1.61970978E-02  1.28883597E+01
  54   54   54     In   49  --   1.78730876E+02  4.74930439E+01 -7.02637966E-02  1.29597911E+01
  55   55   55     In   49  --   1.52619242E+02  4.73826973E+01  2.28794588E-02  1.28877364E+01
  56   56   56     In   49  --   1.69092545E+02  4.74154085E+01 -6.22459317E-02  1.29621999E+01
  57   57   57     In   49  --   1.32288505E+02  4.71561973E+01 -5.21561285E-02  1.28323484E+01
  58   58   58     In   49  --   1.32301125E+02  4.75816426E+01 -5.48889353E-02  1.28321809E+01
  59   59   59     In   49  --   1.84552654E+02  4.87427319E+01  1.86549011E-02  1.29800313E+01
  60   60   60     In   49  --   1.91386118E+02  5.12539441E+01  5.07998183E-02  1.29693798E+01
  61   61   61     In   49  --   1.53569862E+02  4.72108669E+01  4.00077842E-03  1.28910020E+01
  62   62   62     In   49  --   1.77199921E+02  5.04182483E+01  2.23337420E-02  1.29927931E+01
  63   63   63     In   49  --   1.69090551E+02  4.86924781E+01 -6.12005243E-02  1.29621995E+01
  64   64   64     In   49  --   1.74032808E+02  5.05599396E+01 -7.27892368E-02  1.29614082E+01
------------------------------------------------------------------------------------------------
  Sum                            6.56632613E+03  1.76966632E+03  4.24620894E-11  7.36000001E+02
```

critic2 took 30.0 s, reading the grids included, with 16 threads (AMD EPYC).

| Element | Valence | Mean N | Hirshfeld charge (e) | Bader charge (e) |
| --- | --- | --- | --- | --- |
| In | 13 | 12.917 | +0.083 | +0.188 |
| Si | 4 | 3.946 | +0.054 | +0.381 |
| Ni | 18 | 18.109 | -0.109 | -0.507 |

The nominal charges are oxidation states that were assumed with the composition, and not calculated, so they need not be this structure's. Against them the mean Bader charges are In +0.19 for +3 (6%), Si +0.38 for -4 (the opposite sign) and Ni -0.51 for +2 (the opposite sign).

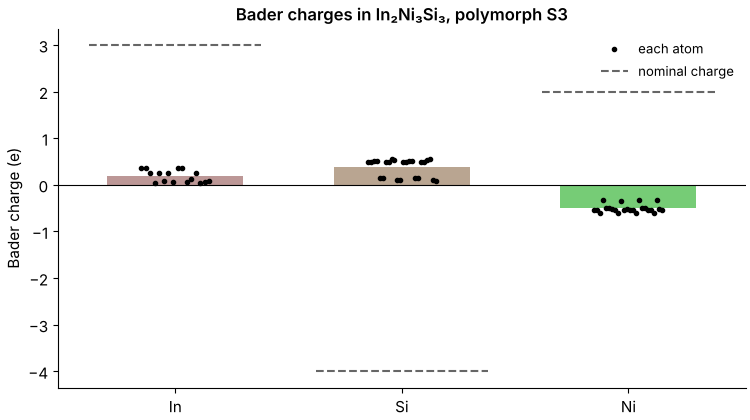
The Bader charge of each atom (dots) and each element's mean (bars), with the assumed nominal charges (dashed).

Neighbours are pairs with no third atom in the sphere that they span, and within 1.2 times either atom's nearest distance, with each distance scaled by the two covalent radii. A contact with under a fifth of the density of the densest one between the same elements is left out, as is one whose line dips twice. Along each pair's straight line the density of all electrons was interpolated, and its least value found. That lies close to the bond critical point of an unbent bond. It is low where closed shells touch, and higher where electrons are shared. Its place divides the distance into two radii.

| Pair | Distance (Å) | In the cell | Least density (e/Å³) | First radius (Å) | Second radius (Å) |
| --- | --- | --- | --- | --- | --- |
| Si18–Ni17 | 2.281 | 1 | 0.506 | 1.07 | 1.21 |
| Si5–Ni6 | 2.282 | 1 | 0.505 | 1.07 | 1.21 |
| Si17–Ni18 | 2.284 | 1 | 0.504 | 1.07 | 1.21 |
| Si6–Ni5 | 2.285 | 1 | 0.503 | 1.07 | 1.21 |
| Si12–Ni11 | 2.294 | 1 | 0.499 | 1.10 | 1.19 |
| Si23–Ni24 | 2.295 | 1 | 0.498 | 1.10 | 1.19 |
| Si24–Ni23 | 2.295 | 1 | 0.497 | 1.10 | 1.19 |
| Si11–Ni12 | 2.301 | 1 | 0.493 | 1.10 | 1.20 |
| Si1–Ni3 | 2.307 | 2 | 0.479 | 1.08 | 1.22 |
| Si14–Ni21 | 2.308 | 2 | 0.479 | 1.10 | 1.21 |
| Si2–Ni9 | 2.309 | 1 | 0.478 | 1.11 | 1.20 |
| Si13–Ni15 | 2.309 | 2 | 0.478 | 1.11 | 1.20 |
| Si15–Ni21 | 2.309 | 1 | 0.474 | 1.09 | 1.22 |
| Si2–Ni9 | 2.310 | 1 | 0.478 | 1.11 | 1.20 |
| Si5–Ni1 | 2.310 | 1 | 0.484 | 1.09 | 1.22 |
| Si22–Ni19 | 2.310 | 1 | 0.480 | 1.06 | 1.25 |
| Si4–Ni3 | 2.311 | 1 | 0.473 | 1.09 | 1.22 |
| Si5–Ni1 | 2.311 | 1 | 0.483 | 1.09 | 1.22 |
| Si9–Ni8 | 2.311 | 1 | 0.480 | 1.06 | 1.25 |
| Si18–Ni14 | 2.311 | 2 | 0.483 | 1.09 | 1.22 |
| Si17–Ni13 | 2.312 | 1 | 0.482 | 1.09 | 1.23 |
| Si6–Ni2 | 2.313 | 2 | 0.482 | 1.09 | 1.23 |
| Si7–Ni9 | 2.313 | 1 | 0.473 | 1.09 | 1.23 |
| Si9–Ni11 | 2.313 | 1 | 0.491 | 1.09 | 1.23 |
| Si17–Ni13 | 2.313 | 1 | 0.482 | 1.09 | 1.23 |
| Si7–Ni9 | 2.314 | 1 | 0.473 | 1.09 | 1.23 |
| Si9–Ni11 | 2.314 | 1 | 0.490 | 1.09 | 1.23 |
| Si16–Ni15 | 2.314 | 1 | 0.470 | 1.09 | 1.23 |
| Si20–Ni15 | 2.314 | 1 | 0.473 | 1.09 | 1.23 |
| Si8–Ni3 | 2.315 | 1 | 0.472 | 1.09 | 1.23 |
| Si20–Ni15 | 2.315 | 1 | 0.472 | 1.09 | 1.23 |
| Si22–Ni24 | 2.315 | 2 | 0.489 | 1.09 | 1.23 |
| Si8–Ni3 | 2.316 | 1 | 0.471 | 1.09 | 1.23 |
| Si3–Ni9 | 2.317 | 1 | 0.468 | 1.09 | 1.23 |
| Si10–Ni7 | 2.317 | 1 | 0.475 | 1.09 | 1.23 |
| Si19–Ni21 | 2.317 | 2 | 0.471 | 1.09 | 1.23 |
| Si21–Ni23 | 2.317 | 1 | 0.487 | 1.09 | 1.23 |
| Si21–Ni23 | 2.318 | 1 | 0.487 | 1.09 | 1.23 |
| Si10–Ni12 | 2.319 | 1 | 0.486 | 1.09 | 1.23 |
| Si21–Ni20 | 2.319 | 1 | 0.475 | 1.09 | 1.23 |
| Si10–Ni12 | 2.320 | 1 | 0.485 | 1.09 | 1.23 |
| Si22–Ni21 | 2.324 | 1 | 0.461 | 1.09 | 1.23 |
| Si21–Ni15 | 2.326 | 1 | 0.460 | 1.09 | 1.23 |
| Si9–Ni3 | 2.327 | 1 | 0.459 | 1.09 | 1.23 |
| Si10–Ni9 | 2.333 | 1 | 0.455 | 1.12 | 1.21 |
| Si4–Ni1 | 2.341 | 1 | 0.461 | 1.10 | 1.24 |
| Si15–Ni14 | 2.341 | 1 | 0.461 | 1.10 | 1.24 |
| Si16–Ni13 | 2.342 | 1 | 0.460 | 1.10 | 1.24 |
| Si3–Ni2 | 2.343 | 1 | 0.459 | 1.10 | 1.24 |
| Si12–Ni8 | 2.343 | 1 | 0.461 | 1.10 | 1.24 |
| Si23–Ni19 | 2.343 | 1 | 0.461 | 1.10 | 1.24 |
| Si12–Ni8 | 2.344 | 1 | 0.461 | 1.10 | 1.24 |
| Si23–Ni19 | 2.344 | 1 | 0.461 | 1.10 | 1.24 |
| Si16–Ni18 | 2.346 | 1 | 0.469 | 1.10 | 1.24 |
| Si24–Ni20 | 2.346 | 2 | 0.459 | 1.13 | 1.22 |
| Si16–Ni18 | 2.347 | 1 | 0.468 | 1.10 | 1.24 |
| Si3–Ni5 | 2.348 | 2 | 0.468 | 1.10 | 1.24 |
| Si4–Ni6 | 2.348 | 2 | 0.468 | 1.10 | 1.24 |
| Si15–Ni17 | 2.348 | 1 | 0.468 | 1.10 | 1.24 |
| Si11–Ni7 | 2.349 | 1 | 0.458 | 1.13 | 1.22 |
| Si15–Ni17 | 2.349 | 1 | 0.467 | 1.10 | 1.24 |
| Si11–Ni7 | 2.350 | 1 | 0.458 | 1.13 | 1.22 |
| Si2–Ni10 | 2.382 | 1 | 0.432 | 1.17 | 1.21 |
| Si13–Ni16 | 2.383 | 1 | 0.431 | 1.17 | 1.22 |
| Si1–Ni4 | 2.385 | 1 | 0.430 | 1.17 | 1.22 |
| Si2–Ni10 | 2.385 | 1 | 0.430 | 1.17 | 1.22 |
| Si7–Ni10 | 2.385 | 1 | 0.430 | 1.17 | 1.22 |
| Si14–Ni22 | 2.385 | 1 | 0.430 | 1.17 | 1.22 |
| Si1–Ni4 | 2.386 | 1 | 0.429 | 1.17 | 1.22 |
| Si13–Ni16 | 2.387 | 1 | 0.429 | 1.17 | 1.22 |
| Si14–Ni22 | 2.387 | 1 | 0.429 | 1.17 | 1.22 |
| Si7–Ni10 | 2.388 | 1 | 0.428 | 1.17 | 1.22 |
| Si19–Ni22 | 2.389 | 2 | 0.428 | 1.17 | 1.22 |
| Si20–Ni16 | 2.389 | 1 | 0.428 | 1.17 | 1.22 |
| Si8–Ni4 | 2.390 | 2 | 0.427 | 1.17 | 1.22 |
| Si20–Ni16 | 2.391 | 1 | 0.426 | 1.17 | 1.22 |
| Si7–Ni7 | 2.398 | 1 | 0.412 | 1.15 | 1.25 |
| Si20–Ni20 | 2.398 | 1 | 0.412 | 1.15 | 1.25 |
| Si7–Ni7 | 2.401 | 1 | 0.410 | 1.15 | 1.25 |
| Si20–Ni20 | 2.401 | 1 | 0.410 | 1.15 | 1.25 |
| Si8–Ni8 | 2.402 | 1 | 0.409 | 1.15 | 1.25 |
| Si8–Ni8 | 2.403 | 1 | 0.408 | 1.15 | 1.25 |
| Si19–Ni19 | 2.404 | 2 | 0.408 | 1.15 | 1.25 |
| Si3–Ni10 | 2.414 | 1 | 0.421 | 1.18 | 1.23 |
| Si4–Ni4 | 2.415 | 1 | 0.421 | 1.18 | 1.23 |
| Si16–Ni16 | 2.416 | 1 | 0.420 | 1.18 | 1.23 |
| Si13–Ni13 | 2.417 | 1 | 0.401 | 1.16 | 1.26 |
| Si2–Ni2 | 2.418 | 1 | 0.401 | 1.16 | 1.26 |
| Si15–Ni22 | 2.418 | 1 | 0.419 | 1.21 | 1.21 |
| Si1–Ni1 | 2.420 | 1 | 0.400 | 1.16 | 1.26 |
| Si2–Ni2 | 2.421 | 1 | 0.399 | 1.16 | 1.26 |
| Si14–Ni14 | 2.421 | 1 | 0.399 | 1.16 | 1.26 |
| Si1–Ni1 | 2.422 | 1 | 0.398 | 1.16 | 1.26 |
| Si13–Ni13 | 2.422 | 1 | 0.398 | 1.16 | 1.26 |
| Si14–Ni14 | 2.423 | 1 | 0.398 | 1.16 | 1.26 |
| Si9–Ni4 | 2.427 | 1 | 0.413 | 1.21 | 1.21 |
| Si3–Ni2 | 2.428 | 1 | 0.383 | 1.21 | 1.21 |
| Si16–Ni13 | 2.429 | 1 | 0.383 | 1.21 | 1.21 |
| Si4–Ni1 | 2.430 | 1 | 0.382 | 1.22 | 1.22 |
| Si15–Ni14 | 2.431 | 1 | 0.382 | 1.22 | 1.22 |
| Si22–Ni22 | 2.433 | 1 | 0.410 | 1.22 | 1.22 |
| Si10–Ni10 | 2.435 | 1 | 0.408 | 1.22 | 1.22 |
| Si21–Ni16 | 2.438 | 1 | 0.407 | 1.22 | 1.22 |
| Si21–Ni20 | 2.446 | 1 | 0.375 | 1.22 | 1.22 |
| Si10–Ni7 | 2.447 | 1 | 0.374 | 1.22 | 1.22 |
| Si9–Ni8 | 2.456 | 1 | 0.369 | 1.23 | 1.23 |
| Si22–Ni19 | 2.457 | 1 | 0.369 | 1.23 | 1.23 |
| Si6–Ni5 | 2.468 | 1 | 0.367 | 1.23 | 1.23 |
| Si17–Ni18 | 2.469 | 1 | 0.366 | 1.23 | 1.23 |
| Si5–Ni6 | 2.471 | 1 | 0.365 | 1.24 | 1.24 |
| Si11–Ni12 | 2.472 | 1 | 0.367 | 1.24 | 1.24 |
| Si18–Ni17 | 2.472 | 1 | 0.365 | 1.24 | 1.24 |
| Si24–Ni23 | 2.477 | 1 | 0.364 | 1.24 | 1.24 |
| Si23–Ni24 | 2.481 | 1 | 0.361 | 1.24 | 1.24 |
| Si12–Ni11 | 2.482 | 1 | 0.360 | 1.24 | 1.24 |
| Si19–Ni24 | 2.547 | 1 | 0.328 | 1.22 | 1.32 |
| Si8–Ni11 | 2.550 | 1 | 0.326 | 1.22 | 1.33 |
| Si20–Ni23 | 2.555 | 1 | 0.324 | 1.23 | 1.33 |
| Si7–Ni12 | 2.574 | 1 | 0.315 | 1.24 | 1.34 |
| Si14–Ni17 | 2.642 | 1 | 0.287 | 1.29 | 1.35 |
| Si13–Ni18 | 2.643 | 1 | 0.287 | 1.30 | 1.35 |
| Si1–Ni6 | 2.646 | 1 | 0.285 | 1.30 | 1.35 |
| Si2–Ni5 | 2.646 | 1 | 0.285 | 1.30 | 1.35 |
| Si15–Si18 | 2.570 | 1 | 0.385 | 1.26 | 1.31 |
| Si4–Si5 | 2.571 | 1 | 0.384 | 1.26 | 1.31 |
| Si15–Si18 | 2.571 | 1 | 0.384 | 1.26 | 1.31 |
| Si16–Si17 | 2.571 | 1 | 0.384 | 1.26 | 1.31 |
| Si4–Si5 | 2.572 | 1 | 0.384 | 1.26 | 1.31 |
| Si16–Si17 | 2.572 | 1 | 0.384 | 1.26 | 1.31 |
| Si3–Si6 | 2.573 | 1 | 0.383 | 1.26 | 1.31 |
| Si3–Si6 | 2.574 | 1 | 0.383 | 1.26 | 1.31 |
| Si21–Si24 | 2.575 | 1 | 0.382 | 1.29 | 1.29 |
| Si21–Si24 | 2.576 | 1 | 0.381 | 1.29 | 1.29 |
| Si10–Si11 | 2.579 | 2 | 0.380 | 1.29 | 1.29 |
| Si22–Si23 | 2.580 | 1 | 0.380 | 1.29 | 1.29 |
| Si12–Si9 | 2.581 | 1 | 0.379 | 1.29 | 1.29 |
| Si22–Si23 | 2.581 | 1 | 0.380 | 1.29 | 1.29 |
| Si12–Si9 | 2.582 | 1 | 0.379 | 1.29 | 1.29 |
| Ni15–Ni16 | 2.373 | 1 | 0.403 | 1.19 | 1.19 |
| Ni3–Ni4 | 2.375 | 1 | 0.403 | 1.19 | 1.19 |
| Ni10–Ni9 | 2.375 | 2 | 0.402 | 1.19 | 1.19 |
| Ni21–Ni22 | 2.375 | 1 | 0.402 | 1.19 | 1.19 |
| Ni3–Ni4 | 2.376 | 1 | 0.402 | 1.19 | 1.19 |
| Ni21–Ni22 | 2.376 | 1 | 0.402 | 1.19 | 1.19 |
| Ni15–Ni16 | 2.377 | 1 | 0.401 | 1.19 | 1.19 |
| Ni10–Ni2 | 2.480 | 1 | 0.339 | 1.24 | 1.24 |
| Ni13–Ni16 | 2.481 | 1 | 0.338 | 1.24 | 1.24 |
| Ni16–Ni20 | 2.481 | 1 | 0.340 | 1.24 | 1.24 |
| Ni14–Ni22 | 2.482 | 1 | 0.338 | 1.24 | 1.24 |
| Ni1–Ni4 | 2.483 | 1 | 0.338 | 1.24 | 1.24 |
| Ni19–Ni22 | 2.484 | 1 | 0.338 | 1.24 | 1.24 |
| Ni4–Ni8 | 2.485 | 1 | 0.338 | 1.24 | 1.24 |
| Ni10–Ni7 | 2.485 | 1 | 0.339 | 1.24 | 1.24 |
| Ni19–Ni24 | 2.499 | 1 | 0.333 | 1.25 | 1.25 |
| Ni20–Ni23 | 2.499 | 1 | 0.332 | 1.25 | 1.25 |
| Ni19–Ni24 | 2.500 | 1 | 0.333 | 1.25 | 1.25 |
| Ni11–Ni8 | 2.501 | 2 | 0.332 | 1.25 | 1.25 |
| Ni12–Ni7 | 2.501 | 1 | 0.331 | 1.25 | 1.25 |
| Ni20–Ni23 | 2.501 | 1 | 0.331 | 1.25 | 1.25 |
| Ni12–Ni7 | 2.503 | 1 | 0.330 | 1.25 | 1.25 |
| Ni2–Ni5 | 2.526 | 1 | 0.321 | 1.26 | 1.26 |
| Ni13–Ni18 | 2.526 | 2 | 0.321 | 1.26 | 1.26 |
| Ni14–Ni17 | 2.526 | 1 | 0.321 | 1.26 | 1.26 |
| Ni1–Ni6 | 2.527 | 1 | 0.320 | 1.26 | 1.26 |
| Ni2–Ni5 | 2.527 | 1 | 0.320 | 1.26 | 1.26 |
| Ni14–Ni17 | 2.528 | 1 | 0.320 | 1.26 | 1.26 |
| Ni1–Ni6 | 2.529 | 1 | 0.320 | 1.26 | 1.26 |
| Ni7–Ni9 | 2.607 | 1 | 0.295 | 1.28 | 1.33 |
| Ni15–Ni20 | 2.619 | 1 | 0.291 | 1.34 | 1.28 |
| Ni3–Ni8 | 2.626 | 1 | 0.288 | 1.34 | 1.29 |
| Ni19–Ni21 | 2.633 | 1 | 0.286 | 1.29 | 1.34 |
| Ni1–Ni3 | 2.640 | 1 | 0.285 | 1.29 | 1.35 |
| Ni13–Ni15 | 2.641 | 1 | 0.285 | 1.29 | 1.35 |
| Ni2–Ni9 | 2.643 | 1 | 0.284 | 1.30 | 1.35 |
| Ni14–Ni21 | 2.645 | 1 | 0.283 | 1.30 | 1.35 |
| In2–Si6 | 2.708 | 1 | 0.333 | 1.38 | 1.33 |
| In1–Si5 | 2.710 | 1 | 0.333 | 1.38 | 1.33 |
| In10–Si18 | 2.711 | 1 | 0.332 | 1.38 | 1.33 |
| In9–Si17 | 2.714 | 1 | 0.331 | 1.38 | 1.33 |
| In16–Si24 | 2.773 | 1 | 0.299 | 1.39 | 1.39 |
| In6–Si11 | 2.783 | 1 | 0.296 | 1.39 | 1.39 |
| In8–Si12 | 2.840 | 1 | 0.271 | 1.42 | 1.42 |
| In15–Si23 | 2.841 | 1 | 0.271 | 1.42 | 1.42 |
| In10–Si17 | 2.899 | 1 | 0.244 | 1.45 | 1.45 |
| In10–Si17 | 2.900 | 1 | 0.244 | 1.45 | 1.45 |
| In1–Si6 | 2.902 | 2 | 0.243 | 1.45 | 1.45 |
| In9–Si18 | 2.902 | 2 | 0.243 | 1.45 | 1.45 |
| In2–Si5 | 2.905 | 1 | 0.242 | 1.45 | 1.45 |
| In2–Si5 | 2.906 | 1 | 0.242 | 1.45 | 1.45 |
| In13–Si24 | 2.917 | 2 | 0.232 | 1.46 | 1.46 |
| In3–Si23 | 2.932 | 2 | 0.232 | 1.44 | 1.50 |
| In5–Si12 | 2.933 | 2 | 0.232 | 1.44 | 1.50 |
| In7–Si11 | 2.955 | 1 | 0.221 | 1.48 | 1.48 |
| In7–Si11 | 2.957 | 1 | 0.220 | 1.48 | 1.48 |
| In9–Ni14 | 2.621 | 1 | 0.311 | 1.34 | 1.28 |
| In2–Ni1 | 2.623 | 1 | 0.310 | 1.34 | 1.29 |
| In10–Ni13 | 2.625 | 1 | 0.309 | 1.34 | 1.29 |
| In1–Ni2 | 2.626 | 1 | 0.308 | 1.34 | 1.29 |
| In5–Ni8 | 2.647 | 1 | 0.295 | 1.35 | 1.30 |
| In3–Ni19 | 2.648 | 1 | 0.295 | 1.35 | 1.30 |
| In13–Ni20 | 2.700 | 1 | 0.273 | 1.38 | 1.32 |
| In7–Ni7 | 2.717 | 1 | 0.264 | 1.39 | 1.33 |
| In1–Ni5 | 2.757 | 1 | 0.249 | 1.43 | 1.32 |
| In2–Ni6 | 2.757 | 2 | 0.249 | 1.43 | 1.32 |
| In1–Ni5 | 2.758 | 1 | 0.249 | 1.43 | 1.32 |
| In5–Ni11 | 2.761 | 2 | 0.242 | 1.44 | 1.33 |
| In9–Ni17 | 2.761 | 1 | 0.248 | 1.44 | 1.33 |
| In9–Ni17 | 2.762 | 1 | 0.248 | 1.44 | 1.33 |
| In3–Ni24 | 2.764 | 2 | 0.241 | 1.44 | 1.33 |
| In10–Ni18 | 2.764 | 1 | 0.247 | 1.44 | 1.33 |
| In10–Ni18 | 2.765 | 1 | 0.247 | 1.44 | 1.33 |
| In10–Ni17 | 2.793 | 1 | 0.249 | 1.45 | 1.34 |
| In9–Ni18 | 2.796 | 1 | 0.248 | 1.45 | 1.34 |
| In1–Ni6 | 2.800 | 1 | 0.247 | 1.46 | 1.34 |
| In2–Ni5 | 2.801 | 1 | 0.246 | 1.46 | 1.34 |
| In7–Ni12 | 2.801 | 1 | 0.227 | 1.43 | 1.37 |
| In7–Ni12 | 2.803 | 1 | 0.226 | 1.43 | 1.37 |
| In13–Ni23 | 2.838 | 1 | 0.216 | 1.45 | 1.39 |
| In13–Ni23 | 2.840 | 1 | 0.216 | 1.45 | 1.39 |
| In16–Ni23 | 3.012 | 1 | 0.184 | 1.57 | 1.45 |
| In15–Ni24 | 3.136 | 1 | 0.161 | 1.63 | 1.51 |
| In8–Ni11 | 3.139 | 1 | 0.161 | 1.63 | 1.51 |
| In6–Ni12 | 3.172 | 1 | 0.156 | 1.65 | 1.52 |
| In4–In5 | 2.948 | 1 | 0.241 | 1.47 | 1.47 |
| In12–In6 | 2.949 | 1 | 0.248 | 1.47 | 1.47 |
| In14–In3 | 2.951 | 1 | 0.240 | 1.48 | 1.48 |
| In10–In9 | 2.965 | 1 | 0.227 | 1.48 | 1.48 |
| In10–In9 | 2.966 | 1 | 0.226 | 1.48 | 1.48 |
| In1–In2 | 2.968 | 1 | 0.225 | 1.48 | 1.48 |
| In1–In2 | 2.969 | 1 | 0.225 | 1.48 | 1.48 |
| In13–In16 | 2.985 | 1 | 0.221 | 1.49 | 1.49 |
| In13–In16 | 2.987 | 1 | 0.220 | 1.49 | 1.49 |
| In15–In3 | 3.001 | 1 | 0.215 | 1.50 | 1.50 |
| In5–In8 | 3.002 | 2 | 0.215 | 1.50 | 1.50 |
| In15–In3 | 3.002 | 1 | 0.215 | 1.50 | 1.50 |
| In12–In16 | 3.006 | 1 | 0.216 | 1.50 | 1.50 |
| In12–In16 | 3.013 | 1 | 0.213 | 1.51 | 1.51 |
| In14–In4 | 3.014 | 1 | 0.214 | 1.51 | 1.51 |
| In11–In14 | 3.054 | 1 | 0.204 | 1.53 | 1.53 |
| In11–In4 | 3.054 | 1 | 0.204 | 1.53 | 1.53 |
| In11–In4 | 3.055 | 1 | 0.204 | 1.53 | 1.53 |
| In11–In14 | 3.055 | 1 | 0.204 | 1.53 | 1.53 |
| In14–In15 | 3.071 | 2 | 0.196 | 1.54 | 1.54 |
| In4–In8 | 3.072 | 2 | 0.195 | 1.54 | 1.54 |
| In12–In6 | 3.075 | 1 | 0.200 | 1.51 | 1.57 |
| In6–In7 | 3.087 | 1 | 0.188 | 1.54 | 1.54 |
| In6–In7 | 3.096 | 1 | 0.185 | 1.55 | 1.55 |
| In12–In13 | 3.112 | 1 | 0.187 | 1.52 | 1.59 |
| In6–In7 | 3.266 | 1 | 0.149 | 1.63 | 1.63 |
| In6–In7 | 3.276 | 1 | 0.146 | 1.64 | 1.64 |
| In1–In2 | 3.298 | 1 | 0.150 | 1.65 | 1.65 |
| In1–In2 | 3.300 | 1 | 0.150 | 1.65 | 1.65 |
| In10–In9 | 3.300 | 2 | 0.150 | 1.65 | 1.65 |
| In13–In16 | 3.323 | 1 | 0.140 | 1.66 | 1.66 |
| In13–In16 | 3.326 | 1 | 0.139 | 1.66 | 1.66 |
| In11–In8 | 3.365 | 1 | 0.130 | 1.65 | 1.72 |
| In11–In15 | 3.370 | 1 | 0.129 | 1.65 | 1.72 |
| In12–In7 | 3.383 | 1 | 0.123 | 1.69 | 1.69 |
| In12–In7 | 3.415 | 1 | 0.118 | 1.71 | 1.71 |
| In15–In3 | 3.418 | 1 | 0.123 | 1.71 | 1.71 |
| In15–In3 | 3.419 | 1 | 0.123 | 1.71 | 1.71 |
| In5–In8 | 3.420 | 1 | 0.122 | 1.71 | 1.71 |
| In5–In8 | 3.421 | 1 | 0.122 | 1.71 | 1.71 |

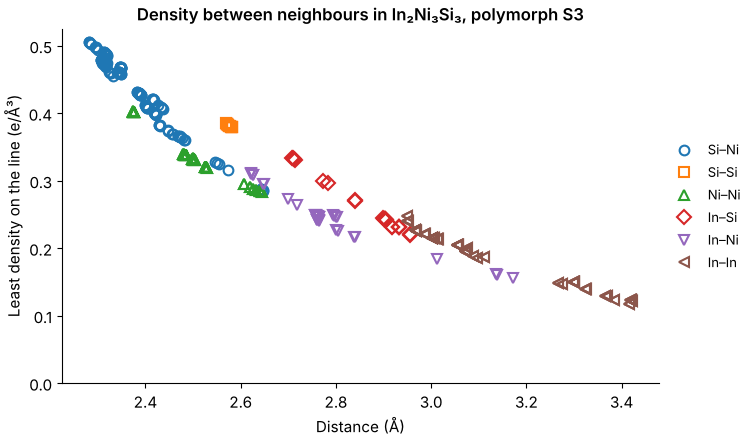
The least electron density on the straight line between each pair of neighbours, against their distance.

This is the density in e/Å³ along the densest contact of each pair of elements, against the share of the way from the first atom to the second.

| Share | Si–Ni, 2.28 Å | Si–Si, 2.57 Å | Ni–Ni, 2.37 Å | In–Si, 2.71 Å | In–Ni, 2.62 Å | In–In, 2.95 Å |
| --- | --- | --- | --- | --- | --- | --- |
| 0.15 | 11.9 | 7.13 | 24.1 | 20 | 21.1 | 16.9 |
| 0.20 | 3.17 | 1.7 | 9.78 | 9.38 | 10.5 | 6.74 |
| 0.25 | 1.08 | 0.659 | 3.76 | 3.64 | 4.25 | 2.41 |
| 0.30 | 0.637 | 0.477 | 1.6 | 1.48 | 1.73 | 0.976 |
| 0.35 | 0.548 | 0.432 | 0.83 | 0.727 | 0.814 | 0.501 |
| 0.40 | 0.522 | 0.406 | 0.54 | 0.458 | 0.475 | 0.33 |
| 0.45 | 0.508 | 0.39 | 0.431 | 0.361 | 0.35 | 0.264 |
| 0.50 | 0.509 | 0.385 | 0.403 | 0.334 | 0.312 | 0.248 |
| 0.55 | 0.55 | 0.394 | 0.43 | 0.341 | 0.323 | 0.265 |
| 0.60 | 0.681 | 0.414 | 0.537 | 0.366 | 0.387 | 0.331 |
| 0.65 | 1.03 | 0.444 | 0.827 | 0.403 | 0.565 | 0.503 |
| 0.70 | 1.97 | 0.49 | 1.6 | 0.451 | 1.04 | 0.977 |
| 0.75 | 4.51 | 0.67 | 3.76 | 0.577 | 2.4 | 2.41 |
| 0.80 | 11.3 | 1.7 | 9.75 | 1.31 | 6.59 | 6.74 |
| 0.85 | 26.1 | 7.13 | 24 | 5.59 | 18.5 | 16.9 |

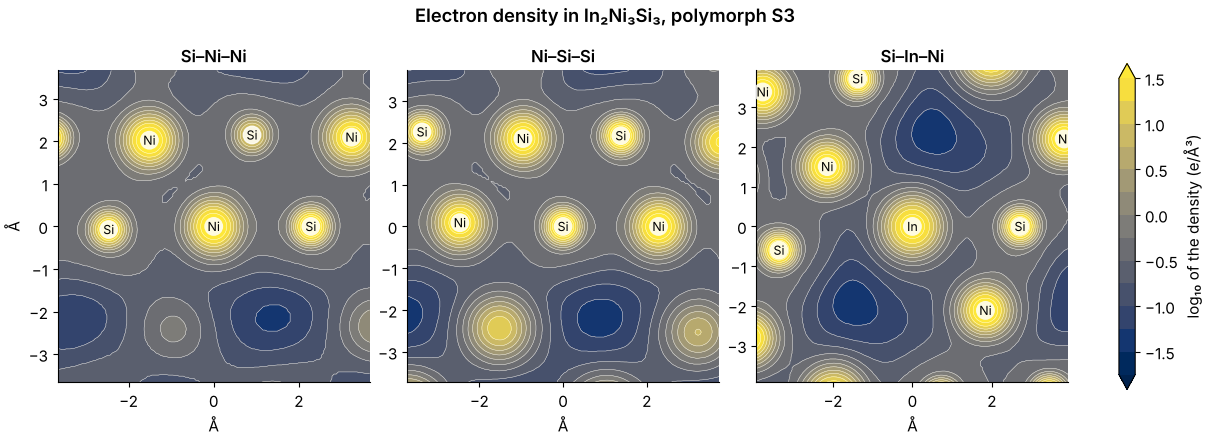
The density of all electrons in planes through Si–Ni–Ni, Ni–Si–Si and Si–In–Ni, with contours a quarter of a decade apart. Atoms within 0.35 Å of a plane are labelled.

The electron localisation function, ELF, is near 1 where electrons pair, 0.5 in a uniform gas, and near 0 between closed shells. It was found from the smooth valence orbitals on a grid of 24×28×336 points, so it is only qualitative near a nucleus, and means nothing inside the cores. These are its values along the same lines.

| Share | Si–Ni | Si–Si | Ni–Ni | In–Si | In–Ni | In–In |
| --- | --- | --- | --- | --- | --- | --- |
| 0.25 | 0.57 | 0.53 | 0.35 | 0.17 | 0.15 | 0.22 |
| 0.30 | 0.69 | 0.64 | 0.24 | 0.25 | 0.23 | 0.27 |
| 0.35 | 0.74 | 0.70 | 0.18 | 0.26 | 0.24 | 0.26 |
| 0.40 | 0.73 | 0.71 | 0.18 | 0.26 | 0.21 | 0.29 |
| 0.45 | 0.66 | 0.71 | 0.23 | 0.37 | 0.22 | 0.41 |
| 0.50 | 0.51 | 0.70 | 0.26 | 0.56 | 0.27 | 0.47 |
| 0.55 | 0.34 | 0.71 | 0.23 | 0.69 | 0.27 | 0.42 |
| 0.60 | 0.22 | 0.72 | 0.18 | 0.76 | 0.21 | 0.30 |
| 0.65 | 0.20 | 0.71 | 0.18 | 0.79 | 0.18 | 0.26 |
| 0.70 | 0.27 | 0.65 | 0.24 | 0.76 | 0.22 | 0.27 |
| 0.75 | 0.37 | 0.54 | 0.35 | 0.66 | 0.31 | 0.22 |

| Pair | Mean ELF where the density is least |
| --- | --- |
| Si–Ni | 0.55 |
| Si–Si | 0.70 |
| Ni–Ni | 0.25 |
| In–Si | 0.45 |
| In–Ni | 0.27 |
| In–In | 0.35 |

Only the outer shell of Si counts in this ELF, which raises it beside that element even where a bond is ionic. A high value there doesn't show covalent bonding.

Its maxima above 0.6 that lie over 0.45 Å from every nucleus mark bonding pairs, lone pairs, or the closed outer shell of an anion or a cation. One this close to a heavy atom can lie inside its core. In a void with almost no density the function is unreliable. Those over 0.5 Å beyond the nearest atom's covalent radius aren't listed. This is the highest beside each site.

| Nearest site | ELF | Fractional position | Distance (Å) | Next nearest | Its distance (Å) |
| --- | --- | --- | --- | --- | --- |
| Si24 | 0.83 | 0.750 0.786 0.935 | 0.90 | In16 | 1.88 |
| Si12 | 0.82 | 0.542 0.143 0.411 | 0.90 | In8 | 1.97 |
| Si11 | 0.82 | 0.208 0.321 0.065 | 0.97 | In6 | 1.85 |
| Si23 | 0.82 | 0.458 0.929 0.589 | 1.01 | In15 | 1.89 |
| Si3 | 0.80 | 0.667 0.571 0.164 | 0.90 | Ni9 | 1.58 |
| Si15 | 0.80 | 0.875 0.179 0.688 | 0.93 | Ni21 | 1.57 |
| Si4 | 0.79 | 0.083 0.893 0.312 | 0.82 | Ni3 | 1.68 |
| Si22 | 0.79 | 0.917 0.679 0.646 | 0.90 | Ni22 | 1.66 |
| Si9 | 0.79 | 0.042 0.393 0.357 | 0.85 | Ni3 | 1.67 |
| Si21 | 0.79 | 0.292 0.000 0.881 | 0.89 | Ni16 | 1.67 |
| Si16 | 0.79 | 0.333 0.500 0.839 | 0.95 | Ni15 | 1.55 |
| Si6 | 0.79 | 0.125 0.321 0.217 | 0.92 | In2 | 1.81 |
| Si10 | 0.79 | 0.667 0.071 0.122 | 0.94 | Ni10 | 1.62 |
| Si5 | 0.79 | 0.583 0.143 0.259 | 0.99 | In1 | 1.77 |
| Si18 | 0.78 | 0.375 0.964 0.741 | 0.94 | In10 | 1.77 |
| Si17 | 0.78 | 0.833 0.750 0.783 | 1.03 | In9 | 1.72 |
| Si7 | 0.74 | 0.000 0.464 0.134 | 0.85 | Ni10 | 1.54 |
| Si20 | 0.74 | 0.958 0.607 0.869 | 0.84 | Ni16 | 1.56 |
| Si1 | 0.74 | 0.750 0.321 0.327 | 0.88 | Ni4 | 1.50 |
| Si2 | 0.74 | 0.333 0.143 0.152 | 0.88 | Ni10 | 1.50 |
| Si8 | 0.74 | 0.708 0.000 0.342 | 0.89 | Ni4 | 1.53 |
| Si19 | 0.74 | 0.250 0.071 0.658 | 0.83 | Ni22 | 1.57 |
| Si13 | 0.74 | 0.000 0.964 0.851 | 0.85 | Ni16 | 1.55 |
| Si14 | 0.74 | 0.208 0.571 0.676 | 0.84 | Ni21 | 1.47 |

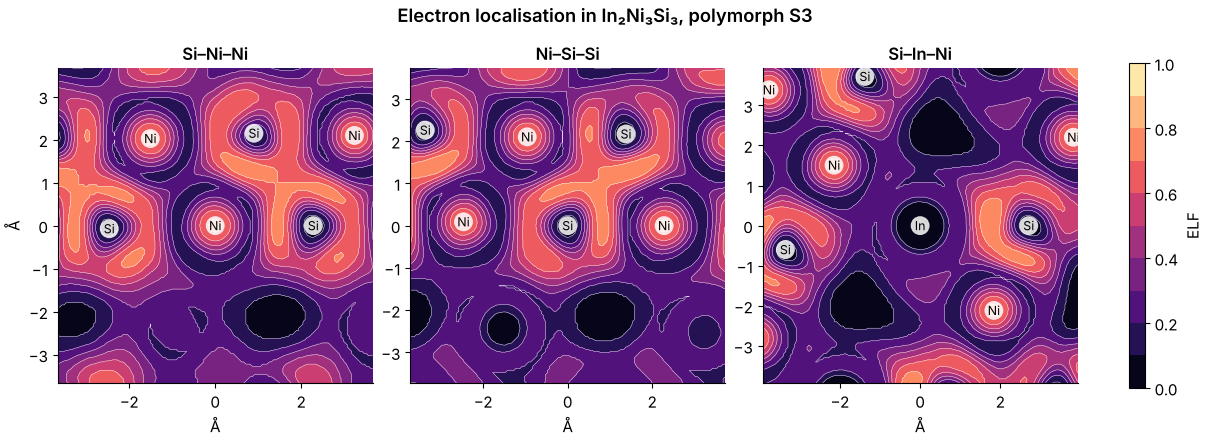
The electron localisation function of the valence electrons in planes through Si–Ni–Ni, Ni–Si–Si and Si–In–Ni. Atoms within 0.35 Å of a plane are labelled, and values inside their cores mean nothing. Any specks or ragged edges where the density is low are numerical noise.

VASP averages an electron's electrostatic energy in the smooth density over a small sphere round each nucleus. Between atoms of one element, a lower energy tends to bind the core electrons more tightly. It isn't a core level, which also feels exchange and correlation, and the true shape of the atom's own shells inside its sphere. So calculated core levels can split by more or less. These are VASP's values in eV, with the atoms in order of atomic number.

```
 average (electrostatic) potential at core
       1 -84.8461       2 -84.8395       3 -84.7162       4 -84.7056       5 -84.8544
       6 -84.8580       7 -84.7825       8 -84.7910       9 -84.5991      10 -84.5778
      11 -84.6316      12 -84.6480      13 -84.8403      14 -84.8466      15 -84.7063
      16 -84.7143      17 -84.8638      18 -84.8582      19 -84.7909      20 -84.7850
      21 -84.5712      22 -84.5991      23 -84.6463      24 -84.5945      25 -85.9132
      26 -85.9081      27 -85.7978      28 -85.5643      29 -85.5542      30 -85.5544
      31 -85.7473      32 -85.7968      33 -85.7963      34 -85.5732      35 -85.4530
      36 -85.3923      37 -85.9137      38 -85.9103      39 -85.7993      40 -85.5685
      41 -85.5559      42 -85.5614      43 -85.7934      44 -85.7679      45 -85.7953
      46 -85.5600      47 -85.3954      48 -85.4506      49 -76.3531      50 -76.3522
      51 -76.1402      52 -76.1230      53 -76.1430      54 -76.0291      55 -76.0367
      56 -76.0519      57 -76.3576      58 -76.3605      59 -76.0507      60 -76.0714
      61 -76.0608      62 -76.1225      63 -76.0509      64 -75.9875
```

| Site | Energy at the core (eV) | Below the element's mean (eV) | Madelung potential of the Bader charges (V) | Of the nominal charges (V) |
| --- | --- | --- | --- | --- |
| In1 | -76.353 | +0.21 | -2.48 | -178.67 |
| In2 | -76.352 | +0.21 | -2.49 | -166.46 |
| In3 | -76.140 | 0.00 | -0.28 | +273.22 |
| In4 | -76.123 | -0.02 | +5.62 | +429.21 |
| In5 | -76.143 | 0.00 | -0.17 | +272.71 |
| In6 | -76.029 | -0.11 | +3.61 | +7.66 |
| In7 | -76.037 | -0.11 | +0.20 | -30.70 |
| In8 | -76.052 | -0.09 | +3.64 | +346.45 |
| In9 | -76.358 | +0.21 | -2.95 | -165.43 |
| In10 | -76.361 | +0.22 | -2.96 | -177.52 |
| In11 | -76.051 | -0.09 | +5.78 | +449.49 |
| In12 | -76.071 | -0.07 | +4.51 | +42.34 |
| In13 | -76.061 | -0.08 | -0.13 | -29.26 |
| In14 | -76.123 | -0.02 | +5.57 | +429.40 |
| In15 | -76.051 | -0.09 | +3.53 | +346.62 |
| In16 | -75.987 | -0.16 | +3.13 | +6.20 |
| Si1 | -84.846 | +0.11 | -8.29 | -56.29 |
| Si2 | -84.840 | +0.10 | -8.07 | -193.28 |
| Si3 | -84.716 | -0.02 | -7.50 | -187.88 |
| Si4 | -84.706 | -0.03 | -7.66 | -90.10 |
| Si5 | -84.854 | +0.12 | -2.67 | -102.90 |
| Si6 | -84.858 | +0.12 | -2.54 | -165.83 |
| Si7 | -84.782 | +0.05 | -8.24 | -170.30 |
| Si8 | -84.791 | +0.05 | -8.52 | +13.55 |
| Si9 | -84.599 | -0.14 | -8.21 | +95.72 |
| Si10 | -84.578 | -0.16 | -7.69 | -126.70 |
| Si11 | -84.632 | -0.10 | -2.01 | -68.94 |
| Si12 | -84.648 | -0.09 | -2.38 | +190.00 |
| Si13 | -84.840 | +0.10 | -8.68 | -191.76 |
| Si14 | -84.847 | +0.11 | -8.60 | -55.69 |
| Si15 | -84.706 | -0.03 | -8.02 | -89.38 |
| Si16 | -84.714 | -0.02 | -8.11 | -186.45 |
| Si17 | -84.864 | +0.13 | -3.10 | -164.61 |
| Si18 | -84.858 | +0.12 | -3.06 | -102.03 |
| Si19 | -84.791 | +0.05 | -8.78 | +14.10 |
| Si20 | -84.785 | +0.05 | -8.89 | -168.49 |
| Si21 | -84.571 | -0.16 | -8.39 | -125.14 |
| Si22 | -84.599 | -0.14 | -8.42 | +96.18 |
| Si23 | -84.646 | -0.09 | -2.55 | +190.39 |
| Si24 | -84.594 | -0.14 | -2.48 | -67.36 |
| Ni1 | -85.913 | +0.24 | +2.51 | -150.35 |
| Ni2 | -85.908 | +0.24 | +2.60 | -241.31 |
| Ni3 | -85.798 | +0.13 | +2.56 | -86.62 |
| Ni4 | -85.564 | -0.11 | -0.04 | -85.72 |
| Ni5 | -85.554 | -0.12 | +3.31 | -220.49 |
| Ni6 | -85.554 | -0.12 | +3.26 | -154.78 |
| Ni7 | -85.747 | +0.08 | +2.34 | -175.31 |
| Ni8 | -85.797 | +0.13 | +2.20 | +54.08 |
| Ni9 | -85.796 | +0.12 | +2.70 | -246.60 |
| Ni10 | -85.573 | -0.10 | +0.20 | -245.57 |
| Ni11 | -85.453 | -0.22 | +3.25 | +115.83 |
| Ni12 | -85.392 | -0.28 | +3.33 | -134.63 |
| Ni13 | -85.914 | +0.24 | +2.03 | -239.91 |
| Ni14 | -85.910 | +0.24 | +2.15 | -149.59 |
| Ni15 | -85.799 | +0.13 | +2.16 | -245.17 |
| Ni16 | -85.569 | -0.10 | -0.47 | -243.89 |
| Ni17 | -85.556 | -0.12 | +2.86 | -153.93 |
| Ni18 | -85.561 | -0.11 | +2.77 | -219.28 |
| Ni19 | -85.793 | +0.12 | +1.98 | +54.61 |
| Ni20 | -85.768 | +0.10 | +1.75 | -173.34 |
| Ni21 | -85.795 | +0.12 | +2.30 | -86.06 |
| Ni22 | -85.560 | -0.11 | -0.36 | -85.09 |
| Ni23 | -85.395 | -0.28 | +2.73 | -133.22 |
| Ni24 | -85.451 | -0.22 | +3.03 | +116.29 |

The Madelung potentials are Ewald sums over point charges at the other nuclei. A higher one binds electrons more tightly, but it leaves out the atom's own charge and the shapes of its neighbours, so it need not follow small shifts. Their energy, E = ½ Σ qV, is -0.77 eV per atom with the Bader charges and 48.11 with the nominal ones.

## Vibrations at the zone centre, in DFT: polymorph S3 of In2Ni3Si3

### The relaxed cell

Frequencies are curvatures of the energy at its minimum, and a low one moves a lot with a small error in the structure. So the cell and the atoms were relaxed again with the settings that give the forces: r²SCAN+rVV10 in our DFT code, with projector-augmented waves up to 500 eV and a mesh of 9×8×1 k-points through Γ. All the runs here are without spin polarisation or spin–orbit coupling, so what follows holds for the unpolarised crystal only. Our DFT code's steps follow, between which the energy can also shift slightly as the basis follows the cell. The aim was forces under 0.004 eV/Å and stresses under 0.01 GPa.

| Step | Energy above the lowest (meV/atom) | Largest force component (eV/Å) | Pressure (GPa) |
| --- | --- | --- | --- |
| 1 | 0.571 | 0.0963 | -0.085 |
| 2 | 0.143 | 0.0531 | 0.027 |
| 3 | 0.029 | 0.0184 | -0.007 |
| 4 | 0.004 | 0.0067 | -0.010 |
| 5 | 0.000 | 0.0017 | -0.003 |
| 6 | 0.000 | 0.0009 | 0.001 |

The volume went from 15.204 to 15.196 Å³ per atom. The total energy at rest is -3833.8763 eV per atom, which compares only with runs of the same build and settings. The space group is P1 and the point group 1. The primitive cell that it returned, averaged over that symmetry, has these vectors, as rows in Å. They fix the Cartesian axes x, y and z of every tensor below:

```
 3.7684  -0.0005   0.0007
 0.0003   4.7225  -0.0009
 1.8731   1.8191  54.6492
```

| Atom | Fractional coordinates in the primitive cell |
| --- | --- |
| Si1 | 0.57135 0.41078 0.32165 |
| Si2 | 0.15413 0.04245 0.15625 |
| Si3 | 0.64215 0.56825 0.18034 |
| Si4 | 0.08340 0.88446 0.29758 |
| Si5 | 0.59380 0.17724 0.27676 |
| Si6 | 0.13177 0.27480 0.20118 |
| Si7 | 0.16784 0.57670 0.12881 |
| Si8 | 0.55760 0.87530 0.34917 |
| Si9 | 0.04576 0.39791 0.37287 |
| Si10 | 0.67989 0.05559 0.10482 |
| Si11 | 0.19067 0.34412 0.08322 |
| Si12 | 0.53481 0.11009 0.39475 |
| Si13 | 0.80831 0.02204 0.84576 |
| Si14 | 0.39095 0.65317 0.68047 |
| Si15 | 0.87892 0.17956 0.70452 |
| Si16 | 0.32027 0.49608 0.82172 |
| Si17 | 0.83066 0.78904 0.80088 |
| Si18 | 0.36853 0.88676 0.72534 |
| Si19 | 0.40470 0.18867 0.65293 |
| Si20 | 0.79454 0.48591 0.87334 |
| Si21 | 0.28260 0.01076 0.89713 |
| Si22 | 0.91660 0.66612 0.62924 |
| Si23 | 0.42752 0.95386 0.60734 |
| Si24 | 0.77189 0.72220 0.91862 |
| Ni1 | 0.08534 0.37846 0.29368 |
| Ni2 | 0.64024 0.07359 0.18424 |
| Ni3 | 0.06456 0.64236 0.33516 |
| Ni4 | 0.06476 0.14232 0.33496 |
| Ni5 | 0.13245 0.75779 0.19973 |
| Ni6 | 0.59304 0.69440 0.27831 |
| Ni7 | 0.68141 0.54459 0.10174 |
| Ni8 | 0.04400 0.90985 0.37636 |
| Ni9 | 0.66090 0.81025 0.14264 |
| Ni10 | 0.66077 0.31027 0.14305 |
| Ni11 | 0.53711 0.59443 0.39017 |
| Ni12 | 0.18861 0.85854 0.08737 |
| Ni13 | 0.32220 0.99017 0.81781 |
| Ni14 | 0.87699 0.68559 0.70842 |
| Ni15 | 0.30156 0.25421 0.85935 |
| Ni16 | 0.30160 0.75396 0.85908 |
| Ni17 | 0.36928 0.36956 0.72379 |
| Ni18 | 0.82990 0.30589 0.80246 |
| Ni19 | 0.91833 0.15408 0.62574 |
| Ni20 | 0.28098 0.52075 0.90047 |
| Ni21 | 0.89771 0.42164 0.66694 |
| Ni22 | 0.89758 0.92169 0.66714 |
| Ni23 | 0.77389 0.20666 0.91459 |
| Ni24 | 0.42523 0.46952 0.61195 |
| In1 | 0.61648 0.95604 0.23161 |
| In2 | 0.10901 0.49657 0.24637 |
| In3 | 0.94197 0.29918 0.57850 |
| In4 | 0.99433 0.94791 0.47465 |
| In5 | 0.02038 0.76511 0.42361 |
| In6 | 0.21530 0.16831 0.03527 |
| In7 | 0.70574 0.68743 0.05302 |
| In8 | 0.51061 0.31573 0.44285 |
| In9 | 0.85332 0.56726 0.75575 |
| In10 | 0.34592 0.10820 0.77047 |
| In11 | 0.48098 0.53193 0.50104 |
| In12 | 0.22993 0.66706 0.00131 |
| In13 | 0.25648 0.40071 0.94934 |
| In14 | 0.96767 0.11621 0.52746 |
| In15 | 0.45161 0.74864 0.55925 |
| In16 | 0.74853 0.93808 0.96489 |

Within 0.02 Å the structure has the symmetry Cm, so a line or a tensor's entry that only P1 allows may be a remnant of the relaxation.

On the 9×8×1 k-mesh, r²SCAN+rVV10 gives this structure no gap. The levels are filled as a metal's, with a Gaussian smearing of 0.1 eV, and the frequencies can depend on both that width and the mesh. The response to an electric field wasn't calculated, as that is done here only for gaps above 0.3 eV.

### Displaced cells and force constants

Each atom that symmetry doesn't relate to an earlier one was moved by 0.015 Å, in as many directions as its site's symmetry needs, and in both senses unless symmetry turns one into the other. That takes 384 cells, where there would be 384 without symmetry. Our DFT code returned these energies in eV (at zero smearing) and forces along x, y and z in eV/Å, with the shifts in Å:

```
at rest; energy -245368.080618
Si1 -0.00003 0.00002 -0.00013
Si2 0.00006 -0.00017 0.00012
Si3 -0.00003 -0.00026 -0.00007
Si4 0.00001 0.00011 -0.00007
Si5 -0.00005 0.00010 0.00013
Si6 0.00006 -0.00001 -0.00005
Si7 0.00008 0.00071 -0.00055
Si8 -0.00004 -0.00010 0.00007
Si9 -0.00001 -0.00005 0.00010
Si10 -0.00014 -0.00015 -0.00027
Si11 0.00010 0.00000 -0.00034
Si12 -0.00001 0.00003 0.00009
Si13 -0.00005 0.00014 -0.00009
Si14 0.00004 -0.00009 0.00015
Si15 -0.00001 -0.00008 0.00004
Si16 0.00003 0.00012 0.00003
Si17 -0.00008 0.00004 0.00010
Si18 0.00004 -0.00010 -0.00011
Si19 0.00003 0.00013 -0.00009
Si20 -0.00001 -0.00026 0.00010
Si21 0.00012 0.00016 0.00062
Si22 0.00001 0.00011 -0.00007
Si23 0.00000 -0.00003 -0.00015
Si24 -0.00005 -0.00011 -0.00031
Ni1 -0.00008 0.00000 0.00001
Ni2 0.00010 -0.00001 0.00004
Ni3 -0.00005 0.00000 0.00003
Ni4 0.00014 0.00004 -0.00007
Ni5 0.00001 0.00023 0.00008
Ni6 0.00001 -0.00014 0.00002
Ni7 0.00000 0.00010 0.00010
Ni8 0.00000 -0.00004 -0.00010
Ni9 0.00005 0.00016 0.00028
Ni10 -0.00028 0.00005 0.00018
Ni11 -0.00003 0.00018 -0.00009
Ni12 0.00002 -0.00024 0.00067
Ni13 -0.00013 -0.00002 -0.00006
Ni14 0.00007 0.00001 0.00000
Ni15 -0.00003 -0.00008 -0.00004
Ni16 0.00032 0.00006 -0.00004
Ni17 0.00000 0.00019 0.00004
Ni18 -0.00001 -0.00019 -0.00013
Ni19 0.00001 0.00000 0.00008
Ni20 -0.00012 -0.00003 0.00008
Ni21 0.00003 0.00002 -0.00005
Ni22 -0.00010 -0.00002 0.00011
Ni23 -0.00010 0.00020 -0.00049
Ni24 0.00004 -0.00021 0.00012
In1 -0.00001 -0.00006 -0.00008
In2 0.00000 0.00005 -0.00002
In3 -0.00002 -0.00012 0.00007
In4 -0.00001 0.00008 0.00010
In5 0.00002 0.00012 -0.00002
In6 0.00006 -0.00002 0.00067
In7 -0.00013 0.00017 0.00046
In8 0.00003 -0.00022 -0.00026
In9 0.00001 -0.00009 -0.00002
In10 0.00002 0.00009 0.00007
In11 0.00000 -0.00002 0.00001
In12 0.00010 -0.00059 -0.00090
In13 0.00012 0.00014 -0.00001
In14 0.00000 -0.00010 -0.00017
In15 -0.00002 0.00024 0.00029
In16 -0.00008 -0.00019 -0.00021

Si1 moved by 0.01500 0.00000 0.00000; energy -245368.079097
Si1 -0.20267 -0.00032 -0.00091
Si2 0.00002 -0.00017 0.00012
Si3 -0.00004 -0.00026 -0.00007
Si4 0.00476 0.00012 -0.00015
Si5 0.00315 0.00007 0.00012
Si6 0.00039 -0.00003 -0.00004
Si7 0.00008 0.00070 -0.00055
Si8 0.01954 -0.00015 0.00020
Si9 0.00091 -0.00005 0.00014
Si10 -0.00014 -0.00014 -0.00027
Si11 0.00009 0.00001 -0.00034
Si12 0.00124 0.00002 0.00007
Si13 -0.00006 0.00014 -0.00009
Si14 0.00004 -0.00010 0.00014
Si15 -0.00004 -0.00008 0.00004
Si16 0.00003 0.00012 0.00003
Si17 -0.00007 0.00004 0.00011
Si18 0.00005 -0.00011 -0.00011
Si19 0.00001 0.00014 -0.00009
Si20 -0.00002 -0.00026 0.00011
Si21 0.00012 0.00015 0.00062
Si22 0.00003 0.00011 -0.00007
Si23 -0.00004 -0.00003 -0.00015
Si24 -0.00006 -0.00011 -0.00031
Ni1 0.03357 -0.00012 -0.00128
Ni2 0.00014 0.00000 0.00003
Ni3 0.08194 0.00192 0.00134
Ni4 0.05257 -0.00136 0.00073
Ni5 0.00001 0.00023 0.00008
Ni6 0.00183 -0.00013 -0.00004
Ni7 0.00000 0.00010 0.00011
Ni8 0.00087 -0.00002 -0.00009
Ni9 0.00006 0.00016 0.00027
Ni10 -0.00023 0.00005 0.00018
Ni11 0.00062 0.00017 -0.00012
Ni12 0.00004 -0.00024 0.00067
Ni13 -0.00011 -0.00002 -0.00006
Ni14 0.00007 0.00001 0.00000
Ni15 -0.00003 -0.00008 -0.00004
Ni16 0.00033 0.00006 -0.00005
Ni17 0.00002 0.00019 0.00004
Ni18 -0.00001 -0.00019 -0.00014
Ni19 0.00002 0.00000 0.00008
Ni20 -0.00013 -0.00002 0.00008
Ni21 0.00005 0.00001 -0.00006
Ni22 -0.00011 -0.00002 0.00012
Ni23 -0.00009 0.00020 -0.00049
Ni24 0.00006 -0.00021 0.00012
In1 0.00009 -0.00005 -0.00007
In2 0.00047 0.00004 -0.00004
In3 -0.00002 -0.00012 0.00008
In4 0.00008 0.00008 0.00010
In5 0.00056 0.00012 -0.00003
In6 0.00008 -0.00002 0.00067
In7 -0.00014 0.00017 0.00046
In8 -0.00006 -0.00021 -0.00025
In9 0.00002 -0.00009 -0.00002
In10 0.00001 0.00009 0.00007
In11 -0.00004 -0.00002 0.00001
In12 0.00010 -0.00058 -0.00089
In13 0.00012 0.00014 -0.00002
In14 0.00001 -0.00010 -0.00018
In15 -0.00002 0.00024 0.00030
In16 -0.00008 -0.00020 -0.00021

Si1 moved by -0.01500 0.00000 0.00000; energy -245368.079102
Si1 0.20260 -0.00012 -0.00083
Si2 0.00009 -0.00018 0.00012
Si3 -0.00001 -0.00026 -0.00008
Si4 -0.00473 0.00012 -0.00014
Si5 -0.00325 0.00007 0.00014
Si6 -0.00027 -0.00002 -0.00006
Si7 0.00008 0.00072 -0.00055
Si8 -0.01961 -0.00016 0.00020
Si9 -0.00092 -0.00005 0.00015
Si10 -0.00014 -0.00015 -0.00026
Si11 0.00011 0.00000 -0.00033
Si12 -0.00126 0.00002 0.00007
Si13 -0.00004 0.00014 -0.00009
Si14 0.00003 -0.00008 0.00015
Si15 0.00001 -0.00008 0.00004
Si16 0.00002 0.00012 0.00003
Si17 -0.00009 0.00005 0.00009
Si18 0.00004 -0.00009 -0.00011
Si19 0.00005 0.00012 -0.00009
Si20 -0.00001 -0.00026 0.00010
Si21 0.00011 0.00016 0.00061
Si22 -0.00001 0.00011 -0.00007
Si23 0.00004 -0.00003 -0.00017
Si24 -0.00003 -0.00012 -0.00031
Ni1 -0.03374 -0.00012 -0.00131
Ni2 0.00006 -0.00001 0.00003
Ni3 -0.08204 0.00182 0.00124
Ni4 -0.05230 -0.00146 0.00077
Ni5 0.00001 0.00023 0.00008
Ni6 -0.00181 -0.00014 -0.00005
Ni7 0.00000 0.00011 0.00009
Ni8 -0.00088 -0.00002 -0.00013
Ni9 0.00004 0.00016 0.00028
Ni10 -0.00033 0.00006 0.00019
Ni11 -0.00068 0.00016 -0.00011
Ni12 0.00000 -0.00024 0.00067
Ni13 -0.00014 -0.00002 -0.00007
Ni14 0.00007 0.00002 0.00000
Ni15 -0.00003 -0.00008 -0.00004
Ni16 0.00031 0.00005 -0.00004
Ni17 -0.00002 0.00019 0.00004
Ni18 0.00000 -0.00018 -0.00012
Ni19 0.00001 0.00001 0.00008
Ni20 -0.00012 -0.00003 0.00009
Ni21 0.00001 0.00002 -0.00005
Ni22 -0.00009 -0.00003 0.00012
Ni23 -0.00011 0.00020 -0.00049
Ni24 0.00002 -0.00020 0.00013
In1 -0.00011 -0.00007 -0.00007
In2 -0.00048 0.00005 -0.00004
In3 -0.00001 -0.00012 0.00007
In4 -0.00009 0.00009 0.00010
In5 -0.00052 0.00012 -0.00001
In6 0.00004 -0.00003 0.00067
In7 -0.00013 0.00018 0.00046
In8 0.00011 -0.00022 -0.00025
In9 0.00000 -0.00009 -0.00001
In10 0.00003 0.00009 0.00006
In11 0.00004 -0.00002 0.00001
In12 0.00010 -0.00059 -0.00090
In13 0.00011 0.00014 0.00000
In14 -0.00001 -0.00012 -0.00018
In15 -0.00003 0.00025 0.00029
In16 -0.00008 -0.00019 -0.00022

Si1 moved by 0.00000 0.01500 0.00000; energy -245368.080004
Si1 -0.00015 -0.08761 -0.03115
Si2 0.00006 -0.00019 0.00023
Si3 -0.00004 -0.00019 -0.00033
Si4 0.00001 0.01082 0.00015
Si5 -0.00006 0.00353 0.00702
Si6 0.00006 -0.00029 -0.00055
Si7 0.00008 0.00074 -0.00068
Si8 -0.00004 0.02049 0.00867
Si9 -0.00001 -0.00177 0.00054
Si10 -0.00013 -0.00012 -0.00036
Si11 0.00011 0.00014 -0.00042
Si12 -0.00001 0.00009 0.00086
Si13 -0.00004 0.00012 -0.00008
Si14 0.00003 0.00001 0.00017
Si15 -0.00001 -0.00012 0.00005
Si16 0.00002 0.00014 0.00003
Si17 -0.00008 0.00003 0.00006
Si18 0.00005 -0.00009 -0.00012
Si19 0.00003 0.00010 -0.00013
Si20 -0.00001 -0.00025 0.00011
Si21 0.00011 0.00012 0.00061
Si22 0.00001 0.00007 0.00000
Si23 -0.00001 -0.00007 -0.00019
Si24 -0.00005 -0.00006 -0.00026
Ni1 -0.00007 0.00242 -0.00115
Ni2 0.00010 -0.00008 -0.00048
Ni3 0.00000 0.02933 0.01649
Ni4 0.00021 0.02511 -0.00872
Ni5 0.00002 0.00029 0.00123
Ni6 -0.00001 -0.00214 0.00689
Ni7 0.00000 0.00009 0.00014
Ni8 -0.00001 -0.00026 -0.00006
Ni9 0.00005 0.00017 0.00009
Ni10 -0.00028 -0.00010 0.00038
Ni11 -0.00003 0.00062 0.00049
Ni12 0.00001 -0.00033 0.00073
Ni13 -0.00013 0.00000 -0.00008
Ni14 0.00007 -0.00002 0.00012
Ni15 -0.00003 -0.00010 -0.00006
Ni16 0.00031 0.00006 -0.00003
Ni17 0.00001 0.00020 0.00001
Ni18 -0.00001 -0.00019 -0.00011
Ni19 0.00001 0.00004 0.00014
Ni20 -0.00012 -0.00004 0.00007
Ni21 0.00003 -0.00002 -0.00004
Ni22 -0.00010 0.00004 0.00007
Ni23 -0.00010 0.00020 -0.00050
Ni24 0.00004 -0.00018 0.00004
In1 -0.00001 0.00132 0.00039
In2 -0.00001 -0.00137 0.00012
In3 -0.00002 -0.00010 0.00018
In4 -0.00001 0.00031 -0.00030
In5 0.00002 0.00008 -0.00041
In6 0.00006 0.00002 0.00063
In7 -0.00013 0.00010 0.00041
In8 0.00003 -0.00044 -0.00020
In9 0.00000 -0.00006 -0.00002
In10 0.00002 0.00007 0.00009
In11 0.00000 -0.00005 -0.00011
In12 0.00010 -0.00058 -0.00081
In13 0.00011 0.00015 -0.00003
In14 0.00000 -0.00017 -0.00007
In15 -0.00002 0.00021 0.00048
In16 -0.00008 -0.00021 -0.00022

Si1 moved by 0.00000 -0.01500 0.00000; energy -245368.079916
Si1 0.00009 0.08763 0.02878
Si2 0.00005 -0.00016 0.00002
Si3 -0.00002 -0.00033 0.00019
Si4 0.00002 -0.01059 -0.00053
Si5 -0.00005 -0.00336 -0.00687
Si6 0.00006 0.00026 0.00046
Si7 0.00009 0.00067 -0.00044
Si8 -0.00004 -0.02044 -0.00756
Si9 0.00000 0.00161 -0.00030
Si10 -0.00014 -0.00017 -0.00018
Si11 0.00009 -0.00013 -0.00025
Si12 -0.00001 0.00006 -0.00070
Si13 -0.00005 0.00016 -0.00010
Si14 0.00004 -0.00020 0.00013
Si15 -0.00002 -0.00004 0.00003
Si16 0.00003 0.00009 0.00003
Si17 -0.00008 0.00005 0.00014
Si18 0.00004 -0.00010 -0.00009
Si19 0.00004 0.00017 -0.00005
Si20 -0.00002 -0.00028 0.00009
Si21 0.00012 0.00020 0.00063
Si22 0.00000 0.00015 -0.00014
Si23 0.00001 0.00000 -0.00012
Si24 -0.00004 -0.00016 -0.00035
Ni1 -0.00010 -0.00250 0.00128
Ni2 0.00010 0.00007 0.00053
Ni3 -0.00010 -0.02890 -0.01574
Ni4 0.00006 -0.02570 0.00928
Ni5 -0.00001 0.00017 -0.00108
Ni6 0.00003 0.00197 -0.00696
Ni7 0.00000 0.00011 0.00007
Ni8 0.00000 0.00018 -0.00014
Ni9 0.00005 0.00016 0.00046
Ni10 -0.00028 0.00021 -0.00001
Ni11 -0.00003 -0.00027 -0.00062
Ni12 0.00004 -0.00014 0.00061
Ni13 -0.00013 -0.00004 -0.00005
Ni14 0.00007 0.00005 -0.00011
Ni15 -0.00004 -0.00006 -0.00002
Ni16 0.00032 0.00006 -0.00005
Ni17 -0.00001 0.00018 0.00007
Ni18 0.00000 -0.00018 -0.00016
Ni19 0.00001 -0.00003 0.00003
Ni20 -0.00012 -0.00001 0.00010
Ni21 0.00003 0.00006 -0.00007
Ni22 -0.00011 -0.00009 0.00016
Ni23 -0.00010 0.00020 -0.00048
Ni24 0.00004 -0.00023 0.00022
In1 -0.00001 -0.00146 -0.00054
In2 0.00000 0.00145 -0.00016
In3 -0.00001 -0.00014 -0.00004
In4 -0.00001 -0.00013 0.00049
In5 0.00001 0.00015 0.00037
In6 0.00006 -0.00007 0.00071
In7 -0.00013 0.00025 0.00051
In8 0.00002 0.00000 -0.00031
In9 0.00001 -0.00012 -0.00001
In10 0.00001 0.00011 0.00005
In11 0.00000 0.00000 0.00013
In12 0.00010 -0.00060 -0.00098
In13 0.00012 0.00013 0.00001
In14 0.00000 -0.00003 -0.00028
In15 -0.00002 0.00027 0.00010
In16 -0.00008 -0.00018 -0.00021

Si1 moved by 0.00051 0.00050 0.01498; energy -245368.079862
Si1 -0.00705 -0.03290 -0.09100
Si2 0.00006 -0.00013 0.00082
Si3 -0.00003 -0.00020 0.00053
Si4 0.00017 0.00311 -0.00725
Si5 0.00006 0.00938 0.02291
Si6 0.00008 -0.00027 -0.00038
Si7 0.00009 0.00076 -0.00071
Si8 0.00064 0.00913 0.00690
Si9 0.00003 0.00012 0.01108
Si10 -0.00014 -0.00023 -0.00027
Si11 0.00012 0.00010 -0.00015
Si12 0.00004 -0.00077 0.00163
Si13 -0.00004 0.00017 -0.00015
Si14 0.00003 -0.00008 0.00018
Si15 -0.00001 -0.00004 -0.00003
Si16 0.00003 0.00007 0.00004
Si17 -0.00006 0.00003 0.00011
Si18 0.00004 -0.00014 -0.00002
Si19 0.00003 0.00018 0.00004
Si20 -0.00002 -0.00027 0.00014
Si21 0.00012 0.00018 0.00061
Si22 0.00001 0.00009 -0.00004
Si23 0.00000 0.00002 -0.00026
Si24 -0.00005 -0.00014 -0.00029
Ni1 0.00099 0.00501 0.02347
Ni2 0.00011 -0.00009 -0.00124
Ni3 0.00288 0.01481 0.01313
Ni4 0.00198 -0.00758 0.01372
Ni5 0.00000 0.00024 -0.00078
Ni6 0.00006 -0.00011 -0.00150
Ni7 0.00000 0.00014 0.00013
Ni8 0.00004 -0.00112 0.00302
Ni9 0.00005 0.00020 -0.00002
Ni10 -0.00028 -0.00011 0.00000
Ni11 -0.00001 0.00000 0.00067
Ni12 0.00002 -0.00037 0.00058
Ni13 -0.00012 -0.00003 -0.00002
Ni14 0.00007 0.00011 -0.00008
Ni15 -0.00003 -0.00010 -0.00001
Ni16 0.00032 0.00007 -0.00006
Ni17 -0.00001 0.00020 0.00008
Ni18 -0.00001 -0.00020 -0.00015
Ni19 0.00001 -0.00002 0.00002
Ni20 -0.00012 -0.00001 0.00005
Ni21 0.00003 -0.00010 -0.00023
Ni22 -0.00010 0.00002 0.00008
Ni23 -0.00009 0.00022 -0.00047
Ni24 0.00004 -0.00024 0.00005
In1 0.00000 0.00127 0.00153
In2 0.00000 -0.00025 0.00306
In3 -0.00002 -0.00007 0.00012
In4 0.00000 -0.00011 -0.00032
In5 0.00003 0.00025 0.00082
In6 0.00007 -0.00007 0.00063
In7 -0.00015 0.00013 0.00072
In8 0.00002 0.00014 -0.00036
In9 0.00001 -0.00010 0.00005
In10 0.00001 0.00011 0.00001
In11 0.00000 0.00000 -0.00009
In12 0.00010 -0.00051 -0.00093
In13 0.00012 0.00019 -0.00001
In14 -0.00001 -0.00011 -0.00031
In15 -0.00002 0.00028 0.00036
In16 -0.00008 -0.00024 -0.00018

Si1 moved by -0.00051 -0.00050 -0.01498; energy -245368.079965
Si1 0.00688 0.03284 0.09365
Si2 0.00006 -0.00023 -0.00052
Si3 -0.00002 -0.00033 -0.00064
Si4 -0.00015 -0.00295 0.00733
Si5 -0.00017 -0.00974 -0.02355
Si6 0.00004 0.00025 0.00031
Si7 0.00008 0.00065 -0.00041
Si8 -0.00070 -0.00879 -0.00670
Si9 -0.00004 -0.00030 -0.01072
Si10 -0.00013 -0.00006 -0.00028
Si11 0.00008 -0.00009 -0.00053
Si12 -0.00005 0.00080 -0.00149
Si13 -0.00005 0.00012 -0.00002
Si14 0.00004 -0.00010 0.00010
Si15 -0.00001 -0.00012 0.00010
Si16 0.00003 0.00017 0.00002
Si17 -0.00010 0.00005 0.00009
Si18 0.00004 -0.00006 -0.00019
Si19 0.00004 0.00008 -0.00022
Si20 -0.00001 -0.00026 0.00007
Si21 0.00012 0.00014 0.00062
Si22 0.00001 0.00014 -0.00010
Si23 0.00000 -0.00009 -0.00004
Si24 -0.00004 -0.00008 -0.00033
Ni1 -0.00135 -0.00525 -0.02478
Ni2 0.00010 0.00009 0.00125
Ni3 -0.00280 -0.01453 -0.01332
Ni4 -0.00160 0.00753 -0.01393
Ni5 0.00001 0.00022 0.00090
Ni6 -0.00004 0.00023 0.00072
Ni7 0.00001 0.00006 0.00009
Ni8 -0.00004 0.00101 -0.00302
Ni9 0.00005 0.00014 0.00057
Ni10 -0.00028 0.00022 0.00034
Ni11 -0.00005 0.00036 -0.00080
Ni12 0.00002 -0.00011 0.00075
Ni13 -0.00013 -0.00001 -0.00010
Ni14 0.00007 -0.00007 0.00009
Ni15 -0.00004 -0.00006 -0.00007
Ni16 0.00032 0.00004 -0.00002
Ni17 0.00001 0.00017 0.00000
Ni18 0.00000 -0.00017 -0.00012
Ni19 0.00001 0.00002 0.00014
Ni20 -0.00012 -0.00004 0.00011
Ni21 0.00003 0.00013 0.00012
Ni22 -0.00010 -0.00007 0.00015
Ni23 -0.00011 0.00018 -0.00052
Ni24 0.00003 -0.00017 0.00021
In1 -0.00002 -0.00142 -0.00171
In2 -0.00001 0.00035 -0.00320
In3 -0.00002 -0.00017 0.00003
In4 -0.00001 0.00027 0.00050
In5 0.00001 -0.00002 -0.00091
In6 0.00005 0.00002 0.00071
In7 -0.00012 0.00022 0.00021
In8 0.00003 -0.00056 -0.00016
In9 0.00001 -0.00007 -0.00008
In10 0.00002 0.00007 0.00013
In11 0.00000 -0.00005 0.00011
In12 0.00010 -0.00066 -0.00086
In13 0.00012 0.00009 -0.00001
In14 0.00001 -0.00009 -0.00003
In15 -0.00003 0.00020 0.00021
In16 -0.00008 -0.00015 -0.00025

Si2 moved by 0.01500 0.00000 0.00000; energy -245368.079100
Si1 -0.00007 0.00003 -0.00013
Si2 -0.20191 0.00010 0.00089
Si3 0.00461 -0.00028 0.00000
Si4 -0.00004 0.00011 -0.00007
Si5 0.00037 0.00010 0.00014
Si6 0.00327 0.00001 -0.00006
Si7 0.01966 0.00075 -0.00069
Si8 -0.00005 -0.00011 0.00007
Si9 -0.00002 -0.00005 0.00010
Si10 0.00107 -0.00015 -0.00030
Si11 0.00106 0.00002 -0.00031
Si12 0.00000 0.00003 0.00009
Si13 -0.00003 0.00014 -0.00009
Si14 0.00002 -0.00008 0.00015
Si15 -0.00001 -0.00009 0.00004
Si16 0.00002 0.00012 0.00003
Si17 -0.00009 0.00004 0.00009
Si18 0.00004 -0.00010 -0.00010
Si19 0.00003 0.00012 -0.00009
Si20 -0.00001 -0.00026 0.00010
Si21 0.00010 0.00016 0.00061
Si22 0.00001 0.00011 -0.00007
Si23 0.00001 -0.00003 -0.00015
Si24 -0.00003 -0.00012 -0.00030
Ni1 0.00000 0.00000 0.00002
Ni2 0.03360 0.00011 0.00130
Ni3 -0.00006 0.00000 0.00003
Ni4 0.00020 0.00004 -0.00008
Ni5 0.00186 0.00022 0.00014
Ni6 0.00000 -0.00014 0.00001
Ni7 0.00092 0.00008 0.00011
Ni8 -0.00004 -0.00005 -0.00010
Ni9 0.08023 -0.00170 -0.00096
Ni10 0.05357 0.00150 -0.00063
Ni11 0.00001 0.00018 -0.00009
Ni12 0.00074 -0.00023 0.00069
Ni13 -0.00012 -0.00002 -0.00007
Ni14 0.00008 0.00002 -0.00001
Ni15 -0.00002 -0.00007 -0.00003
Ni16 0.00030 0.00005 -0.00004
Ni17 0.00000 0.00019 0.00004
Ni18 0.00001 -0.00019 -0.00013
Ni19 0.00001 0.00000 0.00008
Ni20 -0.00012 -0.00003 0.00009
Ni21 0.00003 0.00002 -0.00005
Ni22 -0.00010 -0.00003 0.00011
Ni23 -0.00010 0.00020 -0.00049
Ni24 0.00004 -0.00020 0.00012
In1 0.00052 -0.00007 -0.00006
In2 0.00006 0.00005 -0.00002
In3 -0.00002 -0.00013 0.00008
In4 -0.00002 0.00008 0.00009
In5 0.00003 0.00012 -0.00002
In6 0.00008 -0.00003 0.00066
In7 0.00015 0.00018 0.00045
In8 0.00004 -0.00022 -0.00026
In9 -0.00001 -0.00009 -0.00001
In10 0.00003 0.00009 0.00007
In11 0.00002 -0.00002 0.00001
In12 0.00007 -0.00058 -0.00090
In13 0.00010 0.00014 -0.00001
In14 0.00001 -0.00010 -0.00017
In15 -0.00003 0.00025 0.00029
In16 -0.00008 -0.00019 -0.00023

Si2 moved by -0.01500 0.00000 0.00000; energy -245368.079110
Si1 0.00000 0.00002 -0.00013
Si2 0.20203 -0.00005 0.00082
Si3 -0.00467 -0.00026 0.00000
Si4 0.00007 0.00012 -0.00008
Si5 -0.00047 0.00011 0.00012
Si6 -0.00315 0.00003 -0.00003
Si7 -0.01949 0.00077 -0.00070
Si8 -0.00003 -0.00010 0.00006
Si9 0.00000 -0.00006 0.00010
Si10 -0.00135 -0.00014 -0.00031
Si11 -0.00086 0.00000 -0.00033
Si12 -0.00002 0.00003 0.00009
Si13 -0.00006 0.00014 -0.00008
Si14 0.00005 -0.00010 0.00014
Si15 -0.00002 -0.00007 0.00004
Si16 0.00004 0.00012 0.00003
Si17 -0.00007 0.00004 0.00011
Si18 0.00004 -0.00010 -0.00011
Si19 0.00004 0.00013 -0.00009
Si20 -0.00001 -0.00026 0.00011
Si21 0.00013 0.00015 0.00063
Si22 0.00001 0.00012 -0.00007
Si23 -0.00001 -0.00004 -0.00015
Si24 -0.00006 -0.00010 -0.00032
Ni1 -0.00017 0.00000 0.00001
Ni2 -0.03340 0.00012 0.00141
Ni3 -0.00004 0.00001 0.00004
Ni4 0.00008 0.00003 -0.00007
Ni5 -0.00184 0.00022 0.00014
Ni6 0.00001 -0.00014 0.00002
Ni7 -0.00091 0.00008 0.00011
Ni8 0.00003 -0.00004 -0.00010
Ni9 -0.08013 -0.00165 -0.00096
Ni10 -0.05413 0.00154 -0.00068
Ni11 -0.00007 0.00017 -0.00009
Ni12 -0.00070 -0.00022 0.00070
Ni13 -0.00013 -0.00001 -0.00006
Ni14 0.00006 0.00001 0.00001
Ni15 -0.00005 -0.00009 -0.00004
Ni16 0.00034 0.00007 -0.00004
Ni17 0.00001 0.00018 0.00004
Ni18 -0.00002 -0.00019 -0.00013
Ni19 0.00001 0.00000 0.00008
Ni20 -0.00013 -0.00003 0.00008
Ni21 0.00002 0.00002 -0.00006
Ni22 -0.00011 -0.00002 0.00012
Ni23 -0.00010 0.00020 -0.00049
Ni24 0.00003 -0.00021 0.00013
In1 -0.00054 -0.00007 -0.00005
In2 -0.00007 0.00003 -0.00004
In3 -0.00001 -0.00011 0.00007
In4 0.00000 0.00008 0.00010
In5 0.00002 0.00011 -0.00003
In6 0.00003 -0.00002 0.00067
In7 -0.00042 0.00017 0.00046
In8 0.00001 -0.00022 -0.00026
In9 0.00003 -0.00009 -0.00002
In10 -0.00001 0.00009 0.00007
In11 -0.00001 -0.00002 0.00001
In12 0.00013 -0.00059 -0.00090
In13 0.00013 0.00014 -0.00001
In14 -0.00001 -0.00010 -0.00018
In15 -0.00001 0.00024 0.00029
In16 -0.00007 -0.00020 -0.00020

Si2 moved by 0.00000 0.01500 0.00000; energy -245368.079967
Si1 -0.00003 0.00001 -0.00009
Si2 0.00011 -0.08722 -0.02995
Si3 -0.00003 0.01030 0.00037
Si4 0.00001 0.00015 -0.00025
Si5 -0.00004 -0.00029 -0.00023
Si6 0.00008 0.00376 0.00698
Si7 0.00009 0.02026 0.00786
Si8 -0.00003 -0.00011 -0.00011
Si9 -0.00001 -0.00004 0.00007
Si10 -0.00014 -0.00165 -0.00005
Si11 0.00009 -0.00033 0.00039
Si12 -0.00003 0.00016 -0.00005
Si13 -0.00005 0.00013 -0.00006
Si14 0.00004 -0.00013 0.00018
Si15 -0.00001 -0.00003 0.00002
Si16 0.00003 0.00010 0.00005
Si17 -0.00009 0.00003 0.00005
Si18 0.00003 -0.00012 -0.00007
Si19 0.00004 0.00015 -0.00006
Si20 -0.00002 -0.00022 0.00009
Si21 0.00012 0.00015 0.00077
Si22 0.00000 0.00011 -0.00011
Si23 0.00001 0.00001 -0.00013
Si24 -0.00004 -0.00029 -0.00038
Ni1 -0.00008 -0.00012 -0.00052
Ni2 0.00009 0.00201 -0.00118
Ni3 -0.00006 -0.00002 -0.00010
Ni4 0.00014 -0.00005 0.00005
Ni5 -0.00002 -0.00227 0.00766
Ni6 0.00001 0.00002 0.00101
Ni7 0.00000 -0.00020 0.00037
Ni8 0.00000 0.00001 0.00010
Ni9 0.00003 0.02950 0.01562
Ni10 -0.00029 0.02624 -0.00918
Ni11 -0.00004 0.00007 -0.00004
Ni12 0.00003 0.00036 0.00120
Ni13 -0.00013 -0.00007 0.00002
Ni14 0.00006 0.00004 -0.00008
Ni15 -0.00003 -0.00007 -0.00002
Ni16 0.00032 0.00006 -0.00009
Ni17 0.00000 0.00020 0.00008
Ni18 0.00000 -0.00017 -0.00013
Ni19 0.00001 -0.00005 0.00009
Ni20 -0.00012 0.00003 0.00000
Ni21 0.00003 0.00002 -0.00012
Ni22 -0.00010 -0.00003 0.00011
Ni23 -0.00011 0.00023 -0.00058
Ni24 0.00003 -0.00021 0.00013
In1 -0.00002 -0.00155 0.00015
In2 0.00000 0.00133 0.00053
In3 -0.00001 -0.00011 0.00005
In4 -0.00002 0.00015 0.00015
In5 0.00003 0.00004 -0.00013
In6 0.00005 0.00004 0.00065
In7 -0.00012 0.00009 -0.00048
In8 0.00003 -0.00014 -0.00022
In9 0.00002 -0.00011 0.00004
In10 0.00001 0.00010 0.00006
In11 0.00000 -0.00004 -0.00004
In12 0.00009 -0.00040 -0.00061
In13 0.00011 0.00024 0.00008
In14 0.00002 -0.00005 -0.00018
In15 -0.00003 0.00021 0.00029
In16 -0.00008 -0.00020 -0.00006

Si2 moved by 0.00000 -0.01500 0.00000; energy -245368.079968
Si1 -0.00004 0.00004 -0.00018
Si2 0.00000 0.08662 0.03232
Si3 -0.00003 -0.01079 -0.00028
Si4 0.00002 0.00008 0.00010
Si5 -0.00006 0.00050 0.00048
Si6 0.00004 -0.00372 -0.00692
Si7 0.00008 -0.01886 -0.01002
Si8 -0.00004 -0.00010 0.00027
Si9 -0.00001 -0.00006 0.00014
Si10 -0.00013 0.00140 -0.00050
Si11 0.00011 0.00027 -0.00107
Si12 0.00001 -0.00010 0.00023
Si13 -0.00004 0.00014 -0.00011
Si14 0.00003 -0.00005 0.00011
Si15 -0.00001 -0.00013 0.00006
Si16 0.00002 0.00013 0.00002
Si17 -0.00007 0.00005 0.00015
Si18 0.00005 -0.00008 -0.00014
Si19 0.00003 0.00011 -0.00011
Si20 -0.00001 -0.00031 0.00011
Si21 0.00011 0.00017 0.00047
Si22 0.00001 0.00012 -0.00003
Si23 -0.00001 -0.00008 -0.00018
Si24 -0.00005 0.00007 -0.00024
Ni1 -0.00009 0.00011 0.00055
Ni2 0.00011 -0.00192 0.00112
Ni3 -0.00005 0.00003 0.00016
Ni4 0.00014 0.00012 -0.00020
Ni5 0.00004 0.00265 -0.00740
Ni6 0.00000 -0.00030 -0.00097
Ni7 0.00001 0.00038 -0.00019
Ni8 -0.00001 -0.00009 -0.00031
Ni9 0.00008 -0.02962 -0.01574
Ni10 -0.00028 -0.02549 0.00883
Ni11 -0.00002 0.00028 -0.00015
Ni12 0.00001 -0.00085 0.00010
Ni13 -0.00012 0.00003 -0.00014
Ni14 0.00008 -0.00001 0.00008
Ni15 -0.00004 -0.00009 -0.00005
Ni16 0.00032 0.00005 0.00001
Ni17 0.00000 0.00017 0.00000
Ni18 -0.00001 -0.00020 -0.00014
Ni19 0.00001 0.00005 0.00008
Ni20 -0.00012 -0.00009 0.00018
Ni21 0.00003 0.00002 0.00001
Ni22 -0.00010 -0.00002 0.00011
Ni23 -0.00010 0.00017 -0.00040
Ni24 0.00004 -0.00020 0.00012
In1 0.00000 0.00144 -0.00029
In2 -0.00001 -0.00123 -0.00059
In3 -0.00002 -0.00013 0.00009
In4 0.00001 0.00002 0.00004
In5 0.00002 0.00020 0.00009
In6 0.00006 -0.00009 0.00070
In7 -0.00014 0.00026 0.00141
In8 0.00002 -0.00030 -0.00030
In9 0.00000 -0.00007 -0.00008
In10 0.00001 0.00008 0.00009
In11 0.00000 0.00000 0.00006
In12 0.00011 -0.00077 -0.00119
In13 0.00012 0.00004 -0.00010
In14 -0.00001 -0.00014 -0.00016
In15 -0.00002 0.00027 0.00029
In16 -0.00007 -0.00019 -0.00036

Si2 moved by 0.00051 0.00050 0.01498; energy -245368.080006
Si1 -0.00004 0.00014 0.00050
Si2 -0.00675 -0.03412 -0.09305
Si3 0.00012 0.00298 -0.00740
Si4 0.00002 0.00021 0.00050
Si5 -0.00004 -0.00018 -0.00042
Si6 0.00018 0.00978 0.02371
Si7 0.00075 0.01030 0.00505
Si8 -0.00003 -0.00014 0.00016
Si9 -0.00001 -0.00012 0.00015
Si10 -0.00009 -0.00007 0.01056
Si11 0.00012 -0.00053 0.00114
Si12 0.00000 0.00016 0.00033
Si13 -0.00005 0.00008 -0.00001
Si14 0.00004 -0.00005 0.00007
Si15 -0.00001 -0.00013 0.00004
Si16 0.00003 0.00024 -0.00001
Si17 -0.00009 -0.00001 0.00013
Si18 0.00005 -0.00007 -0.00011
Si19 0.00004 0.00006 -0.00011
Si20 -0.00001 -0.00024 0.00018
Si21 0.00012 0.00015 0.00057
Si22 0.00001 0.00013 -0.00007
Si23 -0.00001 0.00000 -0.00011
Si24 -0.00005 -0.00004 -0.00043
Ni1 -0.00008 -0.00007 -0.00113
Ni2 0.00128 0.00521 0.02427
Ni3 -0.00006 -0.00005 -0.00036
Ni4 0.00014 -0.00014 -0.00028
Ni5 0.00007 0.00028 -0.00089
Ni6 0.00000 -0.00021 -0.00073
Ni7 0.00003 -0.00113 0.00349
Ni8 -0.00001 0.00010 -0.00022
Ni9 0.00271 0.01460 0.01372
Ni10 0.00152 -0.00748 0.01414
Ni11 -0.00002 0.00009 -0.00018
Ni12 0.00004 -0.00036 0.00149
Ni13 -0.00013 0.00003 -0.00021
Ni14 0.00007 -0.00003 0.00011
Ni15 -0.00003 -0.00013 -0.00026
Ni16 0.00032 0.00003 0.00002
Ni17 0.00001 0.00021 0.00000
Ni18 0.00000 -0.00017 -0.00011
Ni19 0.00002 0.00001 0.00009
Ni20 -0.00012 -0.00001 0.00004
Ni21 0.00003 0.00001 0.00000
Ni22 -0.00010 -0.00001 0.00013
Ni23 -0.00010 0.00014 -0.00033
Ni24 0.00003 -0.00019 0.00012
In1 0.00001 -0.00045 0.00318
In2 0.00000 0.00142 0.00169
In3 -0.00001 -0.00017 0.00007
In4 -0.00001 0.00009 0.00007
In5 0.00001 0.00014 0.00016
In6 0.00006 0.00018 0.00076
In7 -0.00011 0.00042 0.00099
In8 0.00003 -0.00029 -0.00034
In9 0.00001 -0.00004 -0.00007
In10 0.00002 0.00004 0.00016
In11 0.00000 -0.00005 0.00010
In12 0.00010 -0.00074 -0.00098
In13 0.00012 0.00029 -0.00009
In14 0.00001 -0.00006 -0.00018
In15 -0.00002 0.00025 0.00028
In16 -0.00009 -0.00028 -0.00012

Si2 moved by -0.00051 -0.00050 -0.01498; energy -245368.079835
Si1 -0.00003 -0.00008 -0.00083
Si2 0.00698 0.03390 0.09034
Si3 -0.00017 -0.00343 0.00702
Si4 0.00001 0.00001 -0.00068
Si5 -0.00006 0.00038 0.00065
Si6 -0.00006 -0.00927 -0.02290
Si7 -0.00059 -0.00947 -0.00617
Si8 -0.00004 -0.00006 -0.00001
Si9 -0.00001 0.00002 0.00007
Si10 -0.00019 -0.00014 -0.01124
Si11 0.00007 0.00057 -0.00177
Si12 -0.00002 -0.00011 -0.00016
Si13 -0.00005 0.00020 -0.00017
Si14 0.00003 -0.00013 0.00022
Si15 -0.00001 -0.00003 0.00004
Si16 0.00002 0.00000 0.00007
Si17 -0.00006 0.00009 0.00007
Si18 0.00004 -0.00012 -0.00010
Si19 0.00003 0.00020 -0.00007
Si20 -0.00001 -0.00028 0.00003
Si21 0.00011 0.00016 0.00067
Si22 0.00001 0.00009 -0.00007
Si23 0.00001 -0.00006 -0.00020
Si24 -0.00004 -0.00019 -0.00019
Ni1 -0.00009 0.00006 0.00122
Ni2 -0.00089 -0.00500 -0.02291
Ni3 -0.00005 0.00004 0.00044
Ni4 0.00014 0.00022 0.00015
Ni5 -0.00005 -0.00018 0.00186
Ni6 0.00002 -0.00007 0.00080
Ni7 -0.00003 0.00137 -0.00352
Ni8 0.00000 -0.00018 0.00001
Ni9 -0.00279 -0.01452 -0.01290
Ni10 -0.00219 0.00768 -0.01369
Ni11 -0.00004 0.00027 0.00000
Ni12 0.00000 -0.00012 -0.00019
Ni13 -0.00012 -0.00007 0.00009
Ni14 0.00007 0.00006 -0.00010
Ni15 -0.00003 -0.00004 0.00018
Ni16 0.00031 0.00009 -0.00011
Ni17 0.00000 0.00016 0.00009
Ni18 -0.00001 -0.00021 -0.00016
Ni19 0.00000 -0.00001 0.00008
Ni20 -0.00012 -0.00004 0.00012
Ni21 0.00003 0.00002 -0.00011
Ni22 -0.00010 -0.00004 0.00010
Ni23 -0.00010 0.00026 -0.00066
Ni24 0.00004 -0.00022 0.00013
In1 -0.00003 0.00031 -0.00326
In2 -0.00001 -0.00130 -0.00173
In3 -0.00002 -0.00007 0.00007
In4 -0.00001 0.00008 0.00012
In5 0.00003 0.00010 -0.00022
In6 0.00005 -0.00021 0.00059
In7 -0.00015 -0.00008 0.00000
In8 0.00002 -0.00014 -0.00018
In9 0.00001 -0.00013 0.00004
In10 0.00001 0.00014 -0.00002
In11 0.00000 0.00001 -0.00008
In12 0.00010 -0.00045 -0.00079
In13 0.00011 0.00001 0.00007
In14 0.00000 -0.00014 -0.00017
In15 -0.00002 0.00023 0.00030
In16 -0.00007 -0.00013 -0.00029

Si3 moved by 0.01500 0.00000 0.00000; energy -245368.079795
Si1 -0.00005 0.00001 -0.00013
Si2 0.00470 -0.00014 0.00016
Si3 -0.10995 -0.00065 -0.00248
Si4 -0.00004 0.00012 -0.00007
Si5 -0.00037 0.00010 0.00013
Si6 0.03787 -0.00089 0.00060
Si7 0.00105 0.00070 -0.00055
Si8 -0.00003 -0.00009 0.00008
Si9 0.00003 -0.00006 0.00010
Si10 -0.00023 -0.00015 -0.00024
Si11 0.00017 0.00000 -0.00034
Si12 -0.00002 0.00003 0.00009
Si13 -0.00004 0.00014 -0.00009
Si14 0.00004 -0.00009 0.00015
Si15 -0.00002 -0.00008 0.00004
Si16 0.00005 0.00012 0.00004
Si17 -0.00005 0.00005 0.00010
Si18 0.00006 -0.00010 -0.00011
Si19 0.00003 0.00012 -0.00009
Si20 0.00000 -0.00026 0.00011
Si21 0.00012 0.00015 0.00062
Si22 0.00001 0.00011 -0.00007
Si23 -0.00001 -0.00003 -0.00016
Si24 -0.00008 -0.00011 -0.00031
Ni1 -0.00009 0.00000 0.00001
Ni2 -0.00638 0.00013 0.00007
Ni3 -0.00012 -0.00001 0.00003
Ni4 0.00014 0.00004 -0.00007
Ni5 0.05873 0.00132 0.00143
Ni6 0.00061 -0.00014 0.00001
Ni7 0.00202 0.00010 0.00015
Ni8 0.00002 -0.00004 -0.00010
Ni9 0.00215 0.00013 0.00046
Ni10 0.00696 0.00008 0.00027
Ni11 -0.00005 0.00018 -0.00009
Ni12 -0.00004 -0.00023 0.00066
Ni13 -0.00012 -0.00002 -0.00006
Ni14 0.00006 0.00001 0.00001
Ni15 -0.00005 -0.00009 -0.00004
Ni16 0.00035 0.00006 -0.00004
Ni17 0.00001 0.00019 0.00004
Ni18 -0.00005 -0.00018 -0.00013
Ni19 0.00002 0.00000 0.00008
Ni20 -0.00015 -0.00002 0.00007
Ni21 0.00003 0.00002 -0.00006
Ni22 -0.00011 -0.00002 0.00011
Ni23 -0.00006 0.00020 -0.00049
Ni24 0.00003 -0.00021 0.00013
In1 0.00228 -0.00002 -0.00011
In2 0.00071 0.00003 -0.00001
In3 -0.00001 -0.00012 0.00007
In4 0.00000 0.00009 0.00010
In5 -0.00001 0.00012 -0.00002
In6 0.00003 -0.00002 0.00068
In7 -0.00026 0.00017 0.00045
In8 0.00005 -0.00023 -0.00025
In9 0.00002 -0.00009 -0.00002
In10 0.00000 0.00009 0.00007
In11 0.00000 -0.00002 0.00001
In12 0.00009 -0.00058 -0.00091
In13 0.00014 0.00015 -0.00001
In14 0.00000 -0.00011 -0.00017
In15 -0.00003 0.00024 0.00029
In16 -0.00010 -0.00021 -0.00020

Si3 moved by -0.01500 0.00000 0.00000; energy -245368.079791
Si1 -0.00002 0.00003 -0.00012
Si2 -0.00458 -0.00014 0.00018
Si3 0.10990 -0.00063 -0.00240
Si4 0.00007 0.00011 -0.00007
Si5 0.00027 0.00011 0.00013
Si6 -0.03775 -0.00092 0.00061
Si7 -0.00088 0.00071 -0.00057
Si8 -0.00004 -0.00011 0.00006
Si9 -0.00004 -0.00005 0.00010
Si10 -0.00004 -0.00016 -0.00023
Si11 0.00003 0.00000 -0.00034
Si12 0.00000 0.00003 0.00008
Si13 -0.00005 0.00014 -0.00008
Si14 0.00003 -0.00009 0.00014
Si15 -0.00001 -0.00009 0.00004
Si16 0.00001 0.00012 0.00003
Si17 -0.00011 0.00004 0.00010
Si18 0.00003 -0.00010 -0.00010
Si19 0.00003 0.00013 -0.00009
Si20 -0.00003 -0.00026 0.00010
Si21 0.00011 0.00016 0.00061
Si22 0.00001 0.00011 -0.00007
Si23 0.00000 -0.00003 -0.00015
Si24 -0.00001 -0.00011 -0.00031
Ni1 -0.00008 0.00000 0.00000
Ni2 0.00658 0.00014 0.00007
Ni3 0.00001 0.00001 0.00003
Ni4 0.00013 0.00003 -0.00007
Ni5 -0.05872 0.00130 0.00136
Ni6 -0.00059 -0.00014 0.00002
Ni7 -0.00202 0.00011 0.00013
Ni8 -0.00003 -0.00005 -0.00009
Ni9 -0.00204 0.00013 0.00045
Ni10 -0.00753 0.00009 0.00028
Ni11 -0.00001 0.00018 -0.00008
Ni12 0.00008 -0.00024 0.00067
Ni13 -0.00013 -0.00002 -0.00007
Ni14 0.00008 0.00002 0.00000
Ni15 -0.00002 -0.00008 -0.00004
Ni16 0.00029 0.00005 -0.00004
Ni17 0.00000 0.00019 0.00004
Ni18 0.00004 -0.00019 -0.00013
Ni19 0.00000 0.00000 0.00008
Ni20 -0.00009 -0.00003 0.00009
Ni21 0.00003 0.00002 -0.00005
Ni22 -0.00010 -0.00003 0.00011
Ni23 -0.00014 0.00020 -0.00049
Ni24 0.00004 -0.00021 0.00012
In1 -0.00230 -0.00003 -0.00011
In2 -0.00071 0.00004 0.00000
In3 -0.00002 -0.00012 0.00007
In4 -0.00002 0.00008 0.00009
In5 0.00005 0.00012 -0.00002
In6 0.00009 -0.00002 0.00067
In7 -0.00001 0.00017 0.00046
In8 0.00000 -0.00021 -0.00026
In9 0.00000 -0.00009 -0.00002
In10 0.00003 0.00009 0.00007
In11 0.00000 -0.00003 0.00001
In12 0.00011 -0.00059 -0.00090
In13 0.00010 0.00013 -0.00001
In14 0.00001 -0.00009 -0.00017
In15 -0.00002 0.00024 0.00029
In16 -0.00005 -0.00018 -0.00023

Si3 moved by 0.00000 0.01500 0.00000; energy -245368.079338
Si1 -0.00004 0.00010 -0.00006
Si2 0.00005 0.01041 0.00294
Si3 -0.00007 -0.17244 0.00190
Si4 0.00002 -0.00004 -0.00003
Si5 -0.00006 0.00032 0.00118
Si6 0.00008 0.02264 -0.01894
Si7 0.00008 -0.00106 -0.00037
Si8 -0.00003 -0.00015 0.00018
Si9 -0.00002 -0.00007 0.00006
Si10 -0.00013 0.00361 -0.00220
Si11 0.00010 0.00006 -0.00034
Si12 0.00000 -0.00004 0.00023
Si13 -0.00004 0.00015 -0.00002
Si14 0.00003 -0.00006 0.00009
Si15 -0.00001 -0.00013 0.00006
Si16 0.00002 0.00014 0.00008
Si17 -0.00008 0.00003 0.00012
Si18 0.00005 -0.00008 -0.00011
Si19 0.00003 0.00010 -0.00008
Si20 -0.00001 -0.00029 0.00006
Si21 0.00012 0.00014 0.00060
Si22 0.00001 0.00013 -0.00002
Si23 -0.00001 -0.00005 -0.00019
Si24 -0.00004 -0.00003 -0.00028
Ni1 -0.00009 0.00019 0.00051
Ni2 0.00010 0.08277 0.00129
Ni3 -0.00005 -0.00005 0.00018
Ni4 0.00014 0.00020 -0.00028
Ni5 0.00004 0.02218 0.02137
Ni6 0.00001 0.00016 -0.00032
Ni7 0.00000 0.00154 0.00020
Ni8 -0.00001 -0.00003 -0.00016
Ni9 0.00005 0.01187 -0.02202
Ni10 -0.00029 0.01227 0.01196
Ni11 -0.00003 0.00026 -0.00014
Ni12 0.00001 -0.00040 0.00080
Ni13 -0.00013 0.00003 -0.00015
Ni14 0.00007 -0.00002 0.00011
Ni15 -0.00004 -0.00010 -0.00005
Ni16 0.00032 0.00007 -0.00001
Ni17 0.00000 0.00021 -0.00001
Ni18 -0.00001 -0.00019 -0.00016
Ni19 0.00001 0.00002 0.00008
Ni20 -0.00012 -0.00008 0.00015
Ni21 0.00003 0.00002 0.00000
Ni22 -0.00010 -0.00001 0.00009
Ni23 -0.00010 0.00018 -0.00056
Ni24 0.00004 -0.00020 0.00011
In1 -0.00001 0.00627 0.00128
In2 0.00000 -0.00011 0.00051
In3 -0.00002 -0.00013 0.00007
In4 -0.00001 0.00006 0.00013
In5 0.00002 0.00014 0.00002
In6 0.00007 0.00012 0.00058
In7 -0.00014 0.00027 0.00070
In8 0.00002 -0.00026 -0.00025
In9 0.00000 -0.00007 -0.00006
In10 0.00002 0.00008 0.00008
In11 0.00000 -0.00001 0.00004
In12 0.00011 -0.00063 -0.00089
In13 0.00012 0.00010 -0.00012
In14 0.00000 -0.00016 -0.00015
In15 -0.00002 0.00026 0.00029
In16 -0.00008 -0.00019 -0.00008

Si3 moved by 0.00000 -0.01500 0.00000; energy -245368.079304
Si1 -0.00003 -0.00005 -0.00018
Si2 0.00007 -0.01068 -0.00278
Si3 0.00002 0.17372 -0.00260
Si4 0.00001 0.00027 -0.00012
Si5 -0.00004 -0.00013 -0.00091
Si6 0.00004 -0.02288 0.01942
Si7 0.00009 0.00241 -0.00066
Si8 -0.00004 -0.00005 -0.00005
Si9 0.00000 -0.00003 0.00014
Si10 -0.00014 -0.00389 0.00162
Si11 0.00009 -0.00006 -0.00034
Si12 -0.00002 0.00010 -0.00005
Si13 -0.00005 0.00014 -0.00015
Si14 0.00004 -0.00012 0.00020
Si15 -0.00001 -0.00003 0.00002
Si16 0.00003 0.00010 -0.00001
Si17 -0.00008 0.00005 0.00008
Si18 0.00004 -0.00011 -0.00010
Si19 0.00004 0.00015 -0.00010
Si20 -0.00002 -0.00024 0.00015
Si21 0.00012 0.00018 0.00064
Si22 0.00001 0.00009 -0.00012
Si23 0.00000 -0.00001 -0.00012
Si24 -0.00005 -0.00019 -0.00033
Ni1 -0.00008 -0.00018 -0.00051
Ni2 0.00010 -0.08424 -0.00048
Ni3 -0.00005 0.00005 -0.00012
Ni4 0.00013 -0.00013 0.00014
Ni5 -0.00003 -0.02155 -0.02054
Ni6 0.00001 -0.00046 0.00037
Ni7 0.00000 -0.00133 0.00007
Ni8 0.00000 -0.00005 -0.00003
Ni9 0.00006 -0.01154 0.02177
Ni10 -0.00028 -0.01243 -0.01236
Ni11 -0.00003 0.00010 -0.00004
Ni12 0.00003 -0.00007 0.00055
Ni13 -0.00012 -0.00006 0.00002
Ni14 0.00007 0.00005 -0.00010
Ni15 -0.00003 -0.00006 -0.00002
Ni16 0.00032 0.00005 -0.00007
Ni17 0.00000 0.00016 0.00009
Ni18 0.00000 -0.00018 -0.00011
Ni19 0.00001 -0.00002 0.00008
Ni20 -0.00012 0.00003 0.00002
Ni21 0.00003 0.00002 -0.00011
Ni22 -0.00010 -0.00004 0.00013
Ni23 -0.00010 0.00022 -0.00042
Ni24 0.00003 -0.00021 0.00014
In1 -0.00002 -0.00644 -0.00131
In2 -0.00001 0.00021 -0.00056
In3 -0.00001 -0.00011 0.00007
In4 -0.00001 0.00011 0.00006
In5 0.00002 0.00010 -0.00006
In6 0.00005 -0.00017 0.00075
In7 -0.00013 0.00007 0.00020
In8 0.00003 -0.00017 -0.00026
In9 0.00002 -0.00010 0.00003
In10 0.00001 0.00010 0.00006
In11 0.00000 -0.00004 -0.00002
In12 0.00010 -0.00054 -0.00091
In13 0.00011 0.00018 0.00010
In14 0.00001 -0.00005 -0.00020
In15 -0.00002 0.00022 0.00030
In16 -0.00008 -0.00021 -0.00034

Si3 moved by 0.00051 0.00050 0.01498; energy -245368.079484
Si1 -0.00003 -0.00023 0.00046
Si2 0.00022 0.00052 -0.00691
Si3 -0.00397 -0.00423 -0.14841
Si4 0.00001 0.00020 0.00009
Si5 -0.00006 0.00043 0.00274
Si6 0.00139 -0.01370 0.01420
Si7 0.00012 0.00134 0.00996
Si8 -0.00003 -0.00011 0.00007
Si9 0.00000 -0.00015 -0.00002
Si10 -0.00015 -0.00196 0.01013
Si11 0.00010 0.00040 0.00077
Si12 -0.00001 0.00023 0.00018
Si13 -0.00005 0.00014 -0.00007
Si14 0.00004 -0.00009 0.00016
Si15 -0.00001 -0.00006 -0.00001
Si16 0.00003 0.00016 -0.00002
Si17 -0.00007 0.00006 0.00006
Si18 0.00003 -0.00008 -0.00011
Si19 0.00004 0.00012 -0.00007
Si20 -0.00002 -0.00029 0.00023
Si21 0.00012 0.00021 0.00049
Si22 0.00001 0.00012 -0.00010
Si23 0.00000 0.00000 -0.00015
Si24 -0.00005 -0.00013 -0.00034
Ni1 -0.00008 -0.00068 -0.00072
Ni2 -0.00011 0.00360 0.00680
Ni3 -0.00006 0.00002 0.00002
Ni4 0.00013 0.00019 -0.00072
Ni5 0.00213 0.02037 0.02836
Ni6 0.00004 0.00017 -0.00124
Ni7 0.00008 -0.00021 0.00209
Ni8 -0.00001 -0.00012 0.00019
Ni9 0.00014 -0.01756 0.04413
Ni10 -0.00003 0.01113 0.02310
Ni11 -0.00003 0.00012 -0.00028
Ni12 0.00003 0.00022 0.00002
Ni13 -0.00012 -0.00007 -0.00010
Ni14 0.00007 0.00003 -0.00002
Ni15 -0.00003 -0.00006 -0.00016
Ni16 0.00032 0.00001 -0.00003
Ni17 0.00000 0.00017 0.00009
Ni18 -0.00001 -0.00020 -0.00006
Ni19 0.00001 0.00003 0.00000
Ni20 -0.00012 0.00007 -0.00013
Ni21 0.00003 0.00003 -0.00011
Ni22 -0.00010 -0.00008 0.00016
Ni23 -0.00010 0.00024 -0.00024
Ni24 0.00003 -0.00022 0.00020
In1 0.00006 0.00175 0.00880
In2 0.00002 -0.00120 0.00584
In3 -0.00002 -0.00016 0.00004
In4 0.00000 0.00004 0.00000
In5 0.00001 0.00017 0.00013
In6 0.00005 -0.00001 0.00085
In7 -0.00014 -0.00004 0.00077
In8 0.00003 -0.00029 -0.00027
In9 0.00002 -0.00006 -0.00001
In10 0.00001 0.00006 0.00009
In11 0.00000 -0.00002 0.00001
In12 0.00010 -0.00065 -0.00073
In13 0.00012 0.00020 0.00001
In14 0.00000 -0.00003 -0.00011
In15 -0.00002 0.00028 0.00025
In16 -0.00008 -0.00010 -0.00036

Si3 moved by -0.00051 -0.00050 -0.01498; energy -245368.079489
Si1 -0.00004 0.00028 -0.00073
Si2 -0.00010 -0.00083 0.00733
Si3 0.00359 0.00283 0.15332
Si4 0.00002 0.00003 -0.00025
Si5 -0.00004 -0.00023 -0.00245
Si6 -0.00118 0.01324 -0.01440
Si7 0.00005 0.00007 -0.01118
Si8 -0.00004 -0.00010 0.00006
Si9 -0.00001 0.00005 0.00023
Si10 -0.00013 0.00169 -0.01097
Si11 0.00010 -0.00037 -0.00143
Si12 -0.00001 -0.00017 -0.00001
Si13 -0.00004 0.00015 -0.00011
Si14 0.00003 -0.00009 0.00013
Si15 -0.00002 -0.00010 0.00009
Si16 0.00003 0.00007 0.00009
Si17 -0.00008 0.00002 0.00014
Si18 0.00005 -0.00012 -0.00011
Si19 0.00003 0.00014 -0.00010
Si20 0.00000 -0.00024 -0.00002
Si21 0.00011 0.00011 0.00074
Si22 0.00001 0.00010 -0.00004
Si23 0.00000 -0.00007 -0.00015
Si24 -0.00004 -0.00010 -0.00027
Ni1 -0.00009 0.00066 0.00082
Ni2 0.00031 -0.00349 -0.00712
Ni3 -0.00005 -0.00002 0.00006
Ni4 0.00014 -0.00011 0.00058
Ni5 -0.00192 -0.01922 -0.02778
Ni6 -0.00002 -0.00045 0.00127
Ni7 -0.00007 0.00040 -0.00190
Ni8 0.00000 0.00004 -0.00038
Ni9 -0.00001 0.01974 -0.04665
Ni10 -0.00052 -0.01247 -0.02483
Ni11 -0.00003 0.00024 0.00011
Ni12 0.00001 -0.00072 0.00134
Ni13 -0.00013 0.00003 -0.00002
Ni14 0.00007 0.00000 0.00003
Ni15 -0.00004 -0.00011 0.00009
Ni16 0.00032 0.00010 -0.00005
Ni17 0.00000 0.00020 -0.00001
Ni18 -0.00001 -0.00017 -0.00020
Ni19 0.00001 -0.00002 0.00016
Ni20 -0.00013 -0.00012 0.00028
Ni21 0.00003 0.00000 0.00000
Ni22 -0.00010 0.00003 0.00007
Ni23 -0.00011 0.00016 -0.00074
Ni24 0.00004 -0.00019 0.00005
In1 -0.00008 -0.00179 -0.00885
In2 -0.00003 0.00126 -0.00574
In3 -0.00001 -0.00007 0.00011
In4 -0.00002 0.00012 0.00019
In5 0.00003 0.00007 -0.00018
In6 0.00007 -0.00004 0.00049
In7 -0.00013 0.00039 0.00019
In8 0.00002 -0.00015 -0.00025
In9 0.00000 -0.00011 -0.00002
In10 0.00002 0.00012 0.00005
In11 0.00001 -0.00003 0.00001
In12 0.00010 -0.00053 -0.00108
In13 0.00011 0.00009 -0.00003
In14 0.00001 -0.00017 -0.00024
In15 -0.00003 0.00020 0.00033
In16 -0.00007 -0.00029 -0.00006

Si4 moved by 0.01500 0.00000 0.00000; energy -245368.079782
Si1 0.00471 -0.00001 -0.00019
Si2 0.00001 -0.00018 0.00012
Si3 -0.00009 -0.00026 -0.00007
Si4 -0.11091 0.00048 0.00228
Si5 0.03815 0.00100 -0.00052
Si6 -0.00020 -0.00002 -0.00005
Si7 0.00010 0.00071 -0.00055
Si8 0.00107 -0.00010 0.00008
Si9 0.00017 -0.00004 0.00006
Si10 -0.00014 -0.00015 -0.00026
Si11 0.00011 0.00000 -0.00034
Si12 -0.00008 0.00003 0.00010
Si13 -0.00004 0.00014 -0.00009
Si14 0.00002 -0.00008 0.00015
Si15 0.00002 -0.00008 0.00003
Si16 0.00003 0.00012 0.00004
Si17 -0.00009 0.00005 0.00009
Si18 0.00004 -0.00010 -0.00011
Si19 0.00005 0.00012 -0.00009
Si20 -0.00001 -0.00026 0.00010
Si21 0.00011 0.00016 0.00062
Si22 0.00000 0.00011 -0.00007
Si23 0.00001 -0.00003 -0.00016
Si24 -0.00004 -0.00011 -0.00031
Ni1 -0.00652 -0.00014 -0.00003
Ni2 0.00013 -0.00001 0.00004
Ni3 0.00160 0.00005 -0.00016
Ni4 0.00746 -0.00001 -0.00016
Ni5 0.00061 0.00023 0.00008
Ni6 0.05957 -0.00122 -0.00128
Ni7 0.00001 0.00011 0.00010
Ni8 0.00194 -0.00005 -0.00015
Ni9 -0.00004 0.00016 0.00028
Ni10 -0.00024 0.00006 0.00018
Ni11 -0.00018 0.00018 -0.00008
Ni12 -0.00002 -0.00023 0.00066
Ni13 -0.00013 -0.00002 -0.00007
Ni14 0.00007 0.00001 0.00001
Ni15 -0.00003 -0.00008 -0.00004
Ni16 0.00031 0.00005 -0.00004
Ni17 -0.00001 0.00019 0.00004
Ni18 0.00001 -0.00019 -0.00013
Ni19 0.00001 0.00001 0.00008
Ni20 -0.00012 -0.00003 0.00009
Ni21 0.00001 0.00002 -0.00005
Ni22 -0.00008 -0.00002 0.00011
Ni23 -0.00011 0.00020 -0.00049
Ni24 0.00005 -0.00021 0.00013
In1 0.00067 -0.00006 -0.00009
In2 0.00224 0.00001 0.00001
In3 -0.00003 -0.00012 0.00007
In4 -0.00006 0.00009 0.00010
In5 -0.00023 0.00013 -0.00002
In6 0.00007 -0.00002 0.00067
In7 -0.00015 0.00018 0.00046
In8 0.00007 -0.00022 -0.00026
In9 0.00000 -0.00008 -0.00001
In10 0.00002 0.00009 0.00007
In11 0.00004 -0.00002 0.00001
In12 0.00010 -0.00059 -0.00091
In13 0.00011 0.00014 0.00000
In14 -0.00006 -0.00011 -0.00017
In15 -0.00002 0.00025 0.00029
In16 -0.00007 -0.00020 -0.00021

Si4 moved by -0.01500 0.00000 0.00000; energy -245368.079789
Si1 -0.00478 0.00000 -0.00018
Si2 0.00011 -0.00016 0.00011
Si3 0.00003 -0.00027 -0.00007
Si4 0.11094 0.00050 0.00233
Si5 -0.03825 0.00100 -0.00053
Si6 0.00032 -0.00002 -0.00005
Si7 0.00007 0.00070 -0.00056
Si8 -0.00114 -0.00009 0.00008
Si9 -0.00019 -0.00004 0.00006
Si10 -0.00014 -0.00014 -0.00027
Si11 0.00009 0.00000 -0.00033
Si12 0.00006 0.00003 0.00009
Si13 -0.00005 0.00015 -0.00008
Si14 0.00005 -0.00010 0.00015
Si15 -0.00005 -0.00008 0.00004
Si16 0.00003 0.00012 0.00003
Si17 -0.00007 0.00003 0.00011
Si18 0.00005 -0.00010 -0.00011
Si19 0.00002 0.00013 -0.00009
Si20 -0.00001 -0.00027 0.00011
Si21 0.00012 0.00015 0.00062
Si22 0.00002 0.00011 -0.00007
Si23 -0.00002 -0.00003 -0.00015
Si24 -0.00006 -0.00011 -0.00031
Ni1 0.00635 -0.00015 -0.00001
Ni2 0.00007 -0.00001 0.00004
Ni3 -0.00170 0.00003 -0.00013
Ni4 -0.00718 0.00003 -0.00017
Ni5 -0.00060 0.00023 0.00009
Ni6 -0.05956 -0.00124 -0.00134
Ni7 -0.00001 0.00010 0.00010
Ni8 -0.00195 -0.00004 -0.00013
Ni9 0.00014 0.00017 0.00028
Ni10 -0.00033 0.00005 0.00019
Ni11 0.00012 0.00017 -0.00009
Ni12 0.00006 -0.00024 0.00067
Ni13 -0.00012 -0.00002 -0.00006
Ni14 0.00007 0.00002 0.00000
Ni15 -0.00004 -0.00008 -0.00004
Ni16 0.00032 0.00006 -0.00005
Ni17 0.00001 0.00019 0.00004
Ni18 -0.00002 -0.00019 -0.00014
Ni19 0.00002 0.00000 0.00008
Ni20 -0.00012 -0.00002 0.00008
Ni21 0.00005 0.00001 -0.00006
Ni22 -0.00013 -0.00002 0.00012
Ni23 -0.00010 0.00020 -0.00049
Ni24 0.00002 -0.00021 0.00012
In1 -0.00069 -0.00005 -0.00010
In2 -0.00225 0.00001 0.00001
In3 0.00000 -0.00012 0.00008
In4 0.00005 0.00007 0.00010
In5 0.00027 0.00012 -0.00002
In6 0.00005 -0.00003 0.00067
In7 -0.00011 0.00017 0.00045
In8 -0.00002 -0.00022 -0.00027
In9 0.00002 -0.00009 -0.00002
In10 0.00001 0.00009 0.00007
In11 -0.00003 -0.00002 0.00001
In12 0.00010 -0.00058 -0.00089
In13 0.00012 0.00014 -0.00002
In14 0.00006 -0.00009 -0.00018
In15 -0.00003 0.00024 0.00030
In16 -0.00009 -0.00019 -0.00021

Si4 moved by 0.00000 0.01500 0.00000; energy -245368.079305
Si1 -0.00003 0.01069 0.00259
Si2 0.00005 -0.00014 0.00021
Si3 -0.00003 -0.00042 0.00002
Si4 -0.00003 -0.17477 0.00411
Si5 -0.00003 0.02329 -0.01923
Si6 0.00006 0.00016 0.00116
Si7 0.00009 0.00066 -0.00047
Si8 -0.00004 -0.00188 0.00035
Si9 -0.00001 0.00380 -0.00190
Si10 -0.00014 -0.00017 -0.00024
Si11 0.00009 -0.00004 -0.00019
Si12 -0.00001 -0.00009 0.00011
Si13 -0.00005 0.00018 -0.00013
Si14 0.00003 -0.00013 0.00018
Si15 -0.00001 -0.00002 0.00003
Si16 0.00003 0.00007 0.00006
Si17 -0.00007 0.00005 0.00012
Si18 0.00004 -0.00013 -0.00007
Si19 0.00004 0.00015 -0.00010
Si20 -0.00002 -0.00031 0.00011
Si21 0.00012 0.00020 0.00065
Si22 0.00001 0.00009 -0.00014
Si23 0.00001 0.00001 -0.00023
Si24 -0.00005 -0.00012 -0.00033
Ni1 -0.00008 0.08417 0.00018
Ni2 0.00010 0.00011 0.00047
Ni3 -0.00005 0.01223 -0.02227
Ni4 0.00014 0.01217 0.01168
Ni5 0.00000 0.00058 -0.00041
Ni6 0.00003 0.02196 0.02081
Ni7 0.00000 0.00018 0.00010
Ni8 0.00000 0.00141 0.00015
Ni9 0.00006 0.00017 0.00046
Ni10 -0.00028 0.00018 -0.00009
Ni11 -0.00003 0.00010 0.00015
Ni12 0.00004 -0.00018 0.00056
Ni13 -0.00013 -0.00006 0.00000
Ni14 0.00007 0.00003 -0.00009
Ni15 -0.00003 -0.00007 -0.00001
Ni16 0.00032 0.00006 -0.00007
Ni17 0.00000 0.00021 0.00006
Ni18 0.00000 -0.00017 -0.00018
Ni19 0.00001 -0.00001 0.00021
Ni20 -0.00011 0.00000 0.00008
Ni21 0.00003 -0.00001 -0.00010
Ni22 -0.00010 -0.00003 0.00016
Ni23 -0.00010 0.00022 -0.00049
Ni24 0.00004 -0.00022 0.00018
In1 -0.00002 -0.00029 0.00049
In2 0.00000 0.00638 0.00141
In3 -0.00002 -0.00009 0.00011
In4 -0.00001 0.00004 0.00030
In5 0.00003 0.00034 -0.00010
In6 0.00006 -0.00006 0.00068
In7 -0.00013 0.00020 0.00046
In8 0.00002 -0.00014 -0.00034
In9 0.00001 -0.00012 0.00002
In10 0.00001 0.00010 0.00005
In11 0.00000 0.00003 -0.00010
In12 0.00010 -0.00061 -0.00091
In13 0.00012 0.00011 0.00002
In14 0.00000 -0.00013 -0.00038
In15 -0.00002 0.00025 0.00034
In16 -0.00008 -0.00016 -0.00023

Si4 moved by 0.00000 -0.01500 0.00000; energy -245368.079322
Si1 -0.00004 -0.01073 -0.00277
Si2 0.00006 -0.00021 0.00002
Si3 -0.00003 -0.00011 -0.00016
Si4 0.00005 0.17312 -0.00370
Si5 -0.00007 -0.02289 0.01892
Si6 0.00006 -0.00018 -0.00126
Si7 0.00008 0.00076 -0.00063
Si8 -0.00004 0.00175 -0.00028
Si9 -0.00001 -0.00391 0.00215
Si10 -0.00014 -0.00012 -0.00029
Si11 0.00011 0.00005 -0.00048
Si12 0.00000 0.00017 0.00008
Si13 -0.00004 0.00011 -0.00004
Si14 0.00004 -0.00005 0.00011
Si15 -0.00002 -0.00014 0.00005
Si16 0.00003 0.00017 0.00001
Si17 -0.00008 0.00003 0.00009
Si18 0.00005 -0.00007 -0.00015
Si19 0.00003 0.00011 -0.00007
Si20 0.00000 -0.00022 0.00010
Si21 0.00012 0.00011 0.00058
Si22 0.00001 0.00013 0.00000
Si23 -0.00001 -0.00007 -0.00008
Si24 -0.00004 -0.00010 -0.00029
Ni1 -0.00009 -0.08262 -0.00090
Ni2 0.00010 -0.00013 -0.00038
Ni3 -0.00006 -0.01223 0.02316
Ni4 0.00013 -0.01185 -0.01108
Ni5 0.00001 -0.00010 0.00056
Ni6 -0.00001 -0.02240 -0.02145
Ni7 0.00001 0.00002 0.00010
Ni8 -0.00001 -0.00149 -0.00040
Ni9 0.00005 0.00016 0.00010
Ni10 -0.00028 -0.00007 0.00044
Ni11 -0.00003 0.00026 -0.00034
Ni12 0.00001 -0.00029 0.00078
Ni13 -0.00013 0.00003 -0.00013
Ni14 0.00007 -0.00001 0.00009
Ni15 -0.00003 -0.00009 -0.00006
Ni16 0.00032 0.00005 -0.00001
Ni17 0.00001 0.00016 0.00002
Ni18 -0.00001 -0.00021 -0.00009
Ni19 0.00001 0.00001 -0.00005
Ni20 -0.00013 -0.00005 0.00009
Ni21 0.00003 0.00004 -0.00001
Ni22 -0.00010 -0.00001 0.00007
Ni23 -0.00010 0.00018 -0.00050
Ni24 0.00003 -0.00020 0.00007
In1 -0.00001 0.00015 -0.00064
In2 0.00000 -0.00625 -0.00158
In3 -0.00002 -0.00015 0.00004
In4 -0.00001 0.00013 -0.00010
In5 0.00001 -0.00010 0.00006
In6 0.00006 0.00001 0.00065
In7 -0.00014 0.00015 0.00045
In8 0.00003 -0.00030 -0.00017
In9 0.00001 -0.00006 -0.00005
In10 0.00002 0.00008 0.00010
In11 0.00001 -0.00008 0.00012
In12 0.00010 -0.00056 -0.00089
In13 0.00011 0.00017 -0.00004
In14 0.00000 -0.00007 0.00004
In15 -0.00003 0.00024 0.00024
In16 -0.00007 -0.00023 -0.00020

Si4 moved by 0.00051 0.00050 0.01498; energy -245368.079465
Si1 0.00012 0.00070 -0.00743
Si2 0.00006 -0.00035 0.00072
Si3 -0.00003 -0.00022 0.00010
Si4 -0.00361 -0.00131 -0.15407
Si5 0.00121 -0.01330 0.01467
Si6 0.00005 0.00026 0.00267
Si7 0.00008 0.00066 -0.00064
Si8 0.00001 0.00025 0.01087
Si9 0.00000 -0.00200 0.01142
Si10 -0.00014 -0.00026 -0.00040
Si11 0.00010 0.00018 -0.00026
Si12 -0.00001 0.00073 0.00127
Si13 -0.00005 0.00013 -0.00007
Si14 0.00004 -0.00009 0.00008
Si15 -0.00002 -0.00009 0.00002
Si16 0.00003 0.00016 -0.00005
Si17 -0.00008 0.00004 0.00012
Si18 0.00005 -0.00006 -0.00009
Si19 0.00003 0.00010 -0.00005
Si20 -0.00001 -0.00024 0.00013
Si21 0.00011 0.00015 0.00059
Si22 0.00001 0.00014 -0.00009
Si23 -0.00001 0.00005 -0.00003
Si24 -0.00003 -0.00006 -0.00035
Ni1 -0.00030 0.00324 0.00830
Ni2 0.00010 -0.00062 -0.00088
Ni3 -0.00002 -0.02074 0.04761
Ni4 0.00038 0.01226 0.02422
Ni5 0.00002 0.00050 -0.00122
Ni6 0.00195 0.01944 0.02780
Ni7 0.00000 -0.00002 0.00038
Ni8 0.00007 -0.00001 0.00153
Ni9 0.00005 0.00022 0.00030
Ni10 -0.00028 0.00023 -0.00048
Ni11 -0.00003 0.00063 -0.00108
Ni12 0.00003 -0.00029 0.00050
Ni13 -0.00013 0.00000 -0.00011
Ni14 0.00008 -0.00002 -0.00003
Ni15 -0.00003 -0.00007 -0.00009
Ni16 0.00032 0.00000 0.00003
Ni17 0.00000 0.00017 0.00005
Ni18 0.00000 -0.00022 -0.00005
Ni19 0.00000 0.00005 -0.00009
Ni20 -0.00012 -0.00001 -0.00002
Ni21 0.00003 0.00010 -0.00007
Ni22 -0.00010 -0.00008 0.00012
Ni23 -0.00011 0.00016 -0.00036
Ni24 0.00004 -0.00023 0.00005
In1 0.00002 -0.00127 0.00559
In2 0.00006 0.00177 0.00858
In3 -0.00002 -0.00020 0.00001
In4 0.00000 0.00023 -0.00025
In5 0.00001 -0.00006 0.00024
In6 0.00006 -0.00006 0.00064
In7 -0.00014 0.00022 0.00064
In8 0.00002 -0.00041 -0.00016
In9 0.00002 -0.00009 -0.00003
In10 0.00001 0.00009 0.00006
In11 0.00000 -0.00004 0.00008
In12 0.00010 -0.00061 -0.00093
In13 0.00012 0.00017 -0.00006
In14 0.00000 -0.00006 0.00006
In15 -0.00002 0.00026 0.00023
In16 -0.00007 -0.00019 -0.00023

Si4 moved by -0.00051 -0.00050 -0.01498; energy -245368.079501
Si1 -0.00019 -0.00069 0.00699
Si2 0.00005 -0.00001 -0.00047
Si3 -0.00002 -0.00030 -0.00023
Si4 0.00397 0.00249 0.14882
Si5 -0.00140 0.01391 -0.01430
Si6 0.00007 -0.00028 -0.00280
Si7 0.00009 0.00076 -0.00047
Si8 -0.00008 -0.00046 -0.01064
Si9 -0.00001 0.00188 -0.01092
Si10 -0.00014 -0.00003 -0.00013
Si11 0.00010 -0.00017 -0.00042
Si12 0.00000 -0.00066 -0.00110
Si13 -0.00004 0.00016 -0.00011
Si14 0.00003 -0.00009 0.00021
Si15 -0.00001 -0.00007 0.00005
Si16 0.00002 0.00007 0.00011
Si17 -0.00007 0.00004 0.00008
Si18 0.00004 -0.00014 -0.00012
Si19 0.00003 0.00015 -0.00012
Si20 -0.00001 -0.00028 0.00008
Si21 0.00013 0.00017 0.00065
Si22 0.00000 0.00009 -0.00005
Si23 0.00000 -0.00012 -0.00027
Si24 -0.00006 -0.00016 -0.00026
Ni1 0.00013 -0.00337 -0.00789
Ni2 0.00010 0.00062 0.00087
Ni3 -0.00011 0.01882 -0.04443
Ni4 -0.00011 -0.01075 -0.02229
Ni5 -0.00001 -0.00003 0.00139
Ni6 -0.00214 -0.02039 -0.02817
Ni7 0.00000 0.00023 -0.00019
Ni8 -0.00008 -0.00005 -0.00170
Ni9 0.00006 0.00012 0.00024
Ni10 -0.00028 -0.00013 0.00084
Ni11 -0.00003 -0.00026 0.00088
Ni12 0.00002 -0.00019 0.00083
Ni13 -0.00012 -0.00004 -0.00002
Ni14 0.00006 0.00005 0.00004
Ni15 -0.00004 -0.00009 0.00002
Ni16 0.00032 0.00012 -0.00011
Ni17 0.00001 0.00021 0.00003
Ni18 -0.00001 -0.00016 -0.00021
Ni19 0.00002 -0.00004 0.00026
Ni20 -0.00012 -0.00005 0.00018
Ni21 0.00003 -0.00007 -0.00004
Ni22 -0.00011 0.00003 0.00011
Ni23 -0.00009 0.00023 -0.00062
Ni24 0.00003 -0.00018 0.00020
In1 -0.00004 0.00117 -0.00589
In2 -0.00007 -0.00178 -0.00873
In3 -0.00002 -0.00004 0.00014
In4 -0.00002 -0.00006 0.00043
In5 0.00003 0.00029 -0.00031
In6 0.00006 0.00001 0.00069
In7 -0.00013 0.00012 0.00028
In8 0.00003 -0.00002 -0.00035
In9 0.00000 -0.00008 0.00000
In10 0.00002 0.00009 0.00008
In11 0.00000 -0.00001 -0.00006
In12 0.00010 -0.00057 -0.00086
In13 0.00012 0.00011 0.00003
In14 0.00000 -0.00015 -0.00040
In15 -0.00002 0.00023 0.00035
In16 -0.00009 -0.00020 -0.00020

Si5 moved by 0.01500 0.00000 0.00000; energy -245368.079567
Si1 0.00317 0.00003 -0.00012
Si2 0.00047 -0.00016 0.00012
Si3 -0.00035 -0.00027 -0.00007
Si4 0.03821 -0.00068 0.00058
Si5 -0.14037 -0.00115 -0.00173
Si6 0.00338 -0.00001 -0.00007
Si7 0.00014 0.00069 -0.00056
Si8 0.00117 -0.00010 0.00004
Si9 -0.00016 -0.00007 0.00009
Si10 -0.00018 -0.00014 -0.00027
Si11 0.00011 0.00001 -0.00034
Si12 -0.00028 0.00003 0.00009
Si13 -0.00004 0.00014 -0.00008
Si14 0.00004 -0.00009 0.00014
Si15 -0.00002 -0.00009 0.00004
Si16 0.00003 0.00012 0.00002
Si17 -0.00008 0.00003 0.00010
Si18 0.00002 -0.00009 -0.00010
Si19 0.00003 0.00012 -0.00009
Si20 -0.00002 -0.00026 0.00010
Si21 0.00011 0.00015 0.00061
Si22 0.00000 0.00012 -0.00006
Si23 0.00001 -0.00003 -0.00016
Si24 -0.00003 -0.00011 -0.00030
Ni1 0.08111 0.00153 0.00151
Ni2 0.00110 -0.00001 0.00001
Ni3 -0.00214 0.00002 0.00005
Ni4 0.00174 0.00007 -0.00008
Ni5 -0.00122 0.00023 0.00007
Ni6 -0.00212 0.00004 0.00002
Ni7 0.00011 0.00010 0.00010
Ni8 -0.00007 -0.00004 -0.00006
Ni9 0.00022 0.00017 0.00027
Ni10 -0.00007 0.00005 0.00019
Ni11 0.00035 0.00017 -0.00008
Ni12 0.00006 -0.00024 0.00067
Ni13 -0.00013 -0.00001 -0.00006
Ni14 0.00007 0.00002 -0.00001
Ni15 -0.00003 -0.00008 -0.00004
Ni16 0.00033 0.00006 -0.00005
Ni17 0.00002 0.00019 0.00005
Ni18 0.00000 -0.00019 -0.00013
Ni19 0.00001 0.00000 0.00008
Ni20 -0.00013 -0.00003 0.00008
Ni21 0.00002 0.00001 -0.00006
Ni22 -0.00010 -0.00003 0.00012
Ni23 -0.00010 0.00020 -0.00049
Ni24 0.00003 -0.00021 0.00012
In1 -0.00274 -0.00006 0.00006
In2 0.01801 0.00034 -0.00038
In3 -0.00002 -0.00012 0.00007
In4 0.00002 0.00008 0.00010
In5 0.00024 0.00013 -0.00003
In6 0.00007 -0.00001 0.00066
In7 -0.00014 0.00016 0.00046
In8 -0.00002 -0.00022 -0.00026
In9 0.00002 -0.00008 -0.00002
In10 0.00002 0.00008 0.00007
In11 -0.00002 -0.00002 0.00001
In12 0.00012 -0.00058 -0.00089
In13 0.00012 0.00014 -0.00002
In14 0.00003 -0.00010 -0.00018
In15 -0.00005 0.00024 0.00030
In16 -0.00009 -0.00020 -0.00021

Si5 moved by -0.01500 0.00000 0.00000; energy -245368.079563
Si1 -0.00323 0.00004 -0.00014
Si2 -0.00036 -0.00019 0.00012
Si3 0.00029 -0.00025 -0.00007
Si4 -0.03818 -0.00069 0.00057
Si5 0.14027 -0.00116 -0.00165
Si6 -0.00326 -0.00001 -0.00006
Si7 0.00003 0.00071 -0.00055
Si8 -0.00124 -0.00013 0.00004
Si9 0.00014 -0.00005 0.00011
Si10 -0.00010 -0.00015 -0.00026
Si11 0.00009 0.00000 -0.00033
Si12 0.00026 0.00004 0.00008
Si13 -0.00005 0.00014 -0.00010
Si14 0.00004 -0.00009 0.00015
Si15 -0.00001 -0.00007 0.00003
Si16 0.00003 0.00011 0.00004
Si17 -0.00007 0.00005 0.00010
Si18 0.00006 -0.00011 -0.00011
Si19 0.00003 0.00014 -0.00009
Si20 -0.00001 -0.00026 0.00010
Si21 0.00012 0.00017 0.00062
Si22 0.00002 0.00010 -0.00008
Si23 -0.00001 -0.00003 -0.00014
Si24 -0.00006 -0.00011 -0.00032
Ni1 -0.08128 0.00152 0.00144
Ni2 -0.00090 -0.00002 0.00003
Ni3 0.00203 0.00001 0.00003
Ni4 -0.00146 0.00006 -0.00008
Ni5 0.00123 0.00022 0.00005
Ni6 0.00214 0.00006 0.00003
Ni7 -0.00011 0.00010 0.00009
Ni8 0.00006 -0.00005 -0.00008
Ni9 -0.00011 0.00016 0.00027
Ni10 -0.00050 0.00006 0.00018
Ni11 -0.00041 0.00019 -0.00008
Ni12 -0.00002 -0.00023 0.00067
Ni13 -0.00012 -0.00003 -0.00007
Ni14 0.00007 0.00001 0.00002
Ni15 -0.00003 -0.00009 -0.00004
Ni16 0.00031 0.00006 -0.00004
Ni17 -0.00002 0.00019 0.00003
Ni18 -0.00001 -0.00018 -0.00013
Ni19 0.00001 0.00000 0.00008
Ni20 -0.00012 -0.00002 0.00008
Ni21 0.00004 0.00002 -0.00005
Ni22 -0.00011 -0.00002 0.00011
Ni23 -0.00010 0.00020 -0.00049
Ni24 0.00005 -0.00021 0.00013
In1 0.00272 -0.00005 0.00008
In2 -0.01802 0.00034 -0.00039
In3 -0.00002 -0.00012 0.00007
In4 -0.00003 0.00009 0.00009
In5 -0.00021 0.00012 -0.00003
In6 0.00006 -0.00003 0.00067
In7 -0.00013 0.00018 0.00046
In8 0.00007 -0.00022 -0.00025
In9 0.00000 -0.00009 -0.00001
In10 0.00001 0.00009 0.00007
In11 0.00002 -0.00002 0.00001
In12 0.00008 -0.00059 -0.00091
In13 0.00011 0.00014 0.00000
In14 -0.00003 -0.00011 -0.00016
In15 0.00000 0.00024 0.00029
In16 -0.00006 -0.00020 -0.00021

Si5 moved by 0.00000 0.01500 0.00000; energy -245368.079341
Si1 -0.00004 0.00337 0.00942
Si2 0.00005 -0.00057 -0.00015
Si3 -0.00003 -0.00003 0.00025
Si4 0.00003 0.02315 -0.01414
Si5 -0.00008 -0.17502 -0.01973
Si6 0.00007 0.00158 -0.00146
Si7 0.00008 0.00068 -0.00050
Si8 -0.00004 -0.00016 -0.00073
Si9 -0.00001 -0.00011 0.00068
Si10 -0.00014 -0.00003 -0.00016
Si11 0.00010 -0.00002 -0.00042
Si12 -0.00001 0.00030 0.00016
Si13 -0.00005 0.00014 -0.00009
Si14 0.00003 -0.00009 0.00013
Si15 -0.00001 -0.00011 0.00008
Si16 0.00003 0.00013 0.00006
Si17 -0.00008 -0.00001 0.00012
Si18 0.00005 -0.00013 -0.00012
Si19 0.00003 0.00017 -0.00009
Si20 -0.00001 -0.00022 0.00011
Si21 0.00011 0.00012 0.00064
Si22 0.00001 0.00008 -0.00005
Si23 0.00000 -0.00011 0.00000
Si24 -0.00004 -0.00012 -0.00029
Ni1 -0.00006 0.03016 0.02440
Ni2 0.00010 0.00078 -0.00006
Ni3 -0.00005 0.00210 0.00222
Ni4 0.00013 0.00163 -0.00014
Ni5 0.00000 -0.00033 0.00003
Ni6 0.00001 0.09407 -0.00585
Ni7 0.00000 0.00002 -0.00041
Ni8 -0.00001 -0.00034 -0.00082
Ni9 0.00006 0.00036 0.00003
Ni10 -0.00029 -0.00013 0.00033
Ni11 -0.00003 0.00023 -0.00023
Ni12 0.00002 -0.00025 0.00096
Ni13 -0.00013 -0.00002 -0.00006
Ni14 0.00008 0.00000 -0.00001
Ni15 -0.00003 -0.00009 0.00000
Ni16 0.00032 0.00009 -0.00006
Ni17 -0.00001 0.00019 0.00002
Ni18 0.00000 -0.00018 -0.00018
Ni19 0.00001 0.00000 0.00017
Ni20 -0.00012 -0.00004 0.00011
Ni21 0.00003 0.00000 -0.00002
Ni22 -0.00010 0.00003 0.00006
Ni23 -0.00011 0.00018 -0.00057
Ni24 0.00004 -0.00017 -0.00007
In1 -0.00001 0.00555 0.02061
In2 -0.00001 0.01382 -0.01448
In3 -0.00002 -0.00012 0.00014
In4 0.00000 0.00002 0.00000
In5 0.00002 0.00008 0.00012
In6 0.00007 0.00003 0.00065
In7 -0.00014 0.00016 0.00044
In8 0.00003 -0.00027 -0.00031
In9 0.00002 -0.00009 -0.00001
In10 0.00001 0.00011 0.00011
In11 0.00001 -0.00006 0.00005
In12 0.00011 -0.00063 -0.00094
In13 0.00011 0.00017 -0.00003
In14 0.00000 -0.00009 -0.00004
In15 -0.00002 0.00023 0.00034
In16 -0.00008 -0.00021 -0.00018

Si5 moved by 0.00000 -0.01500 0.00000; energy -245368.079246
Si1 -0.00003 -0.00352 -0.00947
Si2 0.00006 0.00021 0.00038
Si3 -0.00003 -0.00048 -0.00038
Si4 0.00000 -0.02303 0.01465
Si5 -0.00002 0.17817 0.01904
Si6 0.00005 -0.00162 0.00133
Si7 0.00009 0.00074 -0.00060
Si8 -0.00004 0.00001 0.00087
Si9 -0.00001 -0.00002 -0.00044
Si10 -0.00014 -0.00026 -0.00036
Si11 0.00010 0.00003 -0.00026
Si12 0.00000 -0.00023 0.00001
Si13 -0.00005 0.00014 -0.00008
Si14 0.00004 -0.00009 0.00016
Si15 -0.00001 -0.00006 0.00000
Si16 0.00003 0.00011 0.00001
Si17 -0.00007 0.00009 0.00008
Si18 0.00004 -0.00007 -0.00009
Si19 0.00004 0.00009 -0.00008
Si20 -0.00001 -0.00030 0.00010
Si21 0.00012 0.00020 0.00059
Si22 0.00001 0.00014 -0.00009
Si23 0.00000 0.00004 -0.00031
Si24 -0.00005 -0.00010 -0.00033
Ni1 -0.00010 -0.02998 -0.02366
Ni2 0.00010 -0.00079 0.00006
Ni3 -0.00005 -0.00206 -0.00206
Ni4 0.00014 -0.00156 -0.00003
Ni5 0.00001 0.00079 0.00017
Ni6 0.00001 -0.09735 0.00607
Ni7 0.00000 0.00018 0.00061
Ni8 0.00000 0.00027 0.00059
Ni9 0.00004 -0.00003 0.00052
Ni10 -0.00028 0.00024 0.00003
Ni11 -0.00003 0.00011 0.00006
Ni12 0.00002 -0.00023 0.00037
Ni13 -0.00012 -0.00002 -0.00007
Ni14 0.00006 0.00002 0.00002
Ni15 -0.00003 -0.00007 -0.00008
Ni16 0.00032 0.00002 -0.00002
Ni17 0.00001 0.00019 0.00006
Ni18 -0.00002 -0.00020 -0.00008
Ni19 0.00001 0.00000 -0.00001
Ni20 -0.00012 -0.00002 0.00006
Ni21 0.00003 0.00003 -0.00009
Ni22 -0.00011 -0.00008 0.00016
Ni23 -0.00009 0.00022 -0.00042
Ni24 0.00003 -0.00025 0.00032
In1 -0.00001 -0.00550 -0.02119
In2 0.00000 -0.01377 0.01403
In3 -0.00001 -0.00012 0.00001
In4 -0.00001 0.00015 0.00018
In5 0.00002 0.00016 -0.00016
In6 0.00005 -0.00008 0.00069
In7 -0.00012 0.00019 0.00048
In8 0.00002 -0.00016 -0.00020
In9 0.00000 -0.00009 -0.00002
In10 0.00002 0.00007 0.00003
In11 0.00000 0.00001 -0.00003
In12 0.00010 -0.00054 -0.00086
In13 0.00012 0.00011 0.00000
In14 0.00001 -0.00012 -0.00031
In15 -0.00002 0.00025 0.00025
In16 -0.00008 -0.00018 -0.00025

Si5 moved by 0.00051 0.00050 0.01498; energy -245368.079747
Si1 0.00006 0.00739 0.02362
Si2 0.00008 -0.00055 -0.00042
Si3 -0.00004 0.00080 0.00253
Si4 0.00137 -0.01849 0.01446
Si5 -0.00500 -0.02520 -0.10821
Si6 0.00017 -0.00140 0.00592
Si7 0.00009 0.00075 -0.00066
Si8 0.00002 0.00057 0.00149
Si9 -0.00002 0.00007 0.00116
Si10 -0.00014 -0.00011 0.00008
Si11 0.00011 -0.00013 -0.00038
Si12 -0.00002 0.00015 -0.00089
Si13 -0.00003 0.00015 -0.00005
Si14 0.00002 -0.00009 0.00020
Si15 -0.00001 -0.00007 0.00006
Si16 0.00002 0.00013 0.00003
Si17 -0.00007 0.00004 0.00004
Si18 0.00004 -0.00013 -0.00013
Si19 0.00003 0.00017 -0.00001
Si20 -0.00002 -0.00024 0.00009
Si21 0.00012 0.00015 0.00060
Si22 0.00000 0.00011 -0.00006
Si23 0.00002 -0.00001 -0.00032
Si24 -0.00004 -0.00016 -0.00034
Ni1 0.00283 0.01989 0.02013
Ni2 0.00013 -0.00022 -0.00220
Ni3 -0.00012 0.00089 -0.00198
Ni4 0.00019 0.00117 0.00654
Ni5 -0.00004 -0.00043 -0.00861
Ni6 -0.00006 0.01155 -0.00276
Ni7 0.00000 -0.00025 -0.00002
Ni8 0.00000 -0.00144 0.00183
Ni9 0.00006 0.00046 0.00029
Ni10 -0.00028 0.00006 0.00068
Ni11 -0.00003 0.00032 -0.00108
Ni12 0.00002 -0.00025 0.00043
Ni13 -0.00013 0.00002 -0.00009
Ni14 0.00008 0.00003 -0.00011
Ni15 -0.00003 -0.00009 -0.00007
Ni16 0.00032 0.00005 -0.00001
Ni17 0.00000 0.00016 0.00010
Ni18 -0.00001 -0.00021 -0.00006
Ni19 0.00002 0.00006 0.00006
Ni20 -0.00012 -0.00004 0.00009
Ni21 0.00003 0.00003 -0.00013
Ni22 -0.00010 -0.00011 0.00013
Ni23 -0.00010 0.00020 -0.00045
Ni24 0.00003 -0.00021 0.00021
In1 -0.00011 0.01745 0.03800
In2 0.00058 -0.01218 0.01037
In3 -0.00002 -0.00013 0.00014
In4 -0.00002 0.00024 0.00013
In5 0.00003 -0.00039 -0.00043
In6 0.00006 -0.00012 0.00068
In7 -0.00014 0.00017 0.00030
In8 0.00002 -0.00002 0.00007
In9 0.00001 -0.00006 0.00000
In10 0.00002 0.00008 0.00006
In11 0.00001 -0.00019 -0.00023
In12 0.00010 -0.00056 -0.00088
In13 0.00012 0.00014 0.00006
In14 0.00001 -0.00008 -0.00019
In15 -0.00003 0.00029 0.00039
In16 -0.00008 -0.00020 -0.00020

Si5 moved by -0.00051 -0.00050 -0.01498; energy -245368.079833
Si1 -0.00013 -0.00673 -0.02299
Si2 0.00004 0.00018 0.00066
Si3 -0.00002 -0.00131 -0.00262
Si4 -0.00124 0.01806 -0.01482
Si5 0.00464 0.02535 0.11048
Si6 -0.00005 0.00139 -0.00617
Si7 0.00008 0.00067 -0.00043
Si8 -0.00009 -0.00083 -0.00130
Si9 0.00001 -0.00017 -0.00094
Si10 -0.00014 -0.00018 -0.00061
Si11 0.00009 0.00013 -0.00030
Si12 0.00000 -0.00010 0.00106
Si13 -0.00006 0.00014 -0.00012
Si14 0.00005 -0.00009 0.00009
Si15 -0.00002 -0.00009 0.00002
Si16 0.00004 0.00010 0.00003
Si17 -0.00008 0.00004 0.00016
Si18 0.00005 -0.00007 -0.00007
Si19 0.00004 0.00009 -0.00017
Si20 -0.00001 -0.00028 0.00012
Si21 0.00011 0.00016 0.00064
Si22 0.00001 0.00012 -0.00008
Si23 -0.00002 -0.00005 0.00001
Si24 -0.00005 -0.00007 -0.00027
Ni1 -0.00280 -0.01926 -0.01996
Ni2 0.00007 0.00018 0.00222
Ni3 0.00002 -0.00091 0.00216
Ni4 0.00008 -0.00109 -0.00672
Ni5 0.00005 0.00088 0.00869
Ni6 0.00007 -0.01140 0.00257
Ni7 0.00000 0.00045 0.00020
Ni8 -0.00001 0.00136 -0.00203
Ni9 0.00005 -0.00011 0.00026
Ni10 -0.00029 0.00003 -0.00033
Ni11 -0.00003 0.00004 0.00088
Ni12 0.00002 -0.00023 0.00090
Ni13 -0.00012 -0.00006 -0.00004
Ni14 0.00007 0.00000 0.00011
Ni15 -0.00004 -0.00008 0.00000
Ni16 0.00032 0.00006 -0.00007
Ni17 0.00000 0.00021 -0.00001
Ni18 0.00000 -0.00016 -0.00021
Ni19 0.00000 -0.00005 0.00011
Ni20 -0.00012 -0.00001 0.00008
Ni21 0.00003 0.00001 0.00003
Ni22 -0.00010 0.00006 0.00010
Ni23 -0.00010 0.00019 -0.00053
Ni24 0.00004 -0.00020 0.00004
In1 0.00011 -0.01884 -0.04047
In2 -0.00064 0.01268 -0.01059
In3 -0.00001 -0.00011 0.00000
In4 0.00001 -0.00008 0.00006
In5 0.00001 0.00062 0.00036
In6 0.00005 0.00008 0.00066
In7 -0.00013 0.00017 0.00062
In8 0.00003 -0.00041 -0.00059
In9 0.00001 -0.00012 -0.00003
In10 0.00001 0.00009 0.00008
In11 0.00000 0.00014 0.00025
In12 0.00010 -0.00062 -0.00092
In13 0.00011 0.00014 -0.00008
In14 -0.00001 -0.00012 -0.00015
In15 -0.00002 0.00020 0.00019
In16 -0.00007 -0.00020 -0.00022

Si6 moved by 0.01500 0.00000 0.00000; energy -245368.079575
Si1 0.00030 0.00003 -0.00013
Si2 0.00327 -0.00016 0.00014
Si3 0.03778 0.00054 -0.00073
Si4 -0.00024 0.00011 -0.00008
Si5 0.00327 0.00011 0.00014
Si6 -0.13954 0.00125 0.00173
Si7 0.00143 0.00071 -0.00054
Si8 -0.00005 -0.00010 0.00006
Si9 0.00001 -0.00005 0.00010
Si10 -0.00029 -0.00015 -0.00026
Si11 -0.00011 0.00000 -0.00034
Si12 -0.00002 0.00004 0.00008
Si13 -0.00005 0.00014 -0.00008
Si14 0.00005 -0.00009 0.00015
Si15 -0.00002 -0.00008 0.00004
Si16 0.00003 0.00012 0.00003
Si17 -0.00010 0.00003 0.00010
Si18 0.00004 -0.00010 -0.00010
Si19 0.00004 0.00013 -0.00009
Si20 -0.00001 -0.00026 0.00010
Si21 0.00009 0.00016 0.00062
Si22 0.00001 0.00010 -0.00007
Si23 0.00002 -0.00003 -0.00015
Si24 0.00001 -0.00011 -0.00031
Ni1 0.00097 0.00001 0.00002
Ni2 0.08111 -0.00152 -0.00137
Ni3 0.00007 0.00000 0.00003
Ni4 0.00041 0.00003 -0.00006
Ni5 -0.00211 0.00003 0.00006
Ni6 -0.00124 -0.00014 0.00005
Ni7 -0.00003 0.00010 0.00008
Ni8 0.00008 -0.00005 -0.00009
Ni9 -0.00201 0.00014 0.00027
Ni10 0.00109 0.00003 0.00020
Ni11 0.00003 0.00017 -0.00009
Ni12 0.00039 -0.00024 0.00067
Ni13 -0.00012 -0.00002 -0.00007
Ni14 0.00007 0.00002 0.00000
Ni15 -0.00003 -0.00008 -0.00004
Ni16 0.00031 0.00005 -0.00004
Ni17 0.00000 0.00018 0.00004
Ni18 0.00002 -0.00019 -0.00013
Ni19 0.00000 0.00000 0.00008
Ni20 -0.00012 -0.00002 0.00009
Ni21 0.00003 0.00001 -0.00005
Ni22 -0.00010 -0.00002 0.00011
Ni23 -0.00012 0.00020 -0.00051
Ni24 0.00005 -0.00020 0.00012
In1 0.01787 -0.00037 0.00031
In2 -0.00271 0.00002 -0.00018
In3 -0.00002 -0.00012 0.00007
In4 -0.00002 0.00008 0.00009
In5 0.00000 0.00012 -0.00002
In6 0.00000 -0.00003 0.00067
In7 0.00003 0.00017 0.00046
In8 0.00004 -0.00021 -0.00026
In9 0.00001 -0.00009 -0.00001
In10 0.00002 0.00009 0.00007
In11 0.00002 -0.00003 0.00001
In12 0.00011 -0.00059 -0.00089
In13 0.00008 0.00013 -0.00001
In14 -0.00001 -0.00009 -0.00017
In15 -0.00004 0.00024 0.00030
In16 -0.00006 -0.00018 -0.00023

Si6 moved by -0.01500 0.00000 0.00000; energy -245368.079568
Si1 -0.00036 0.00003 -0.00014
Si2 -0.00316 -0.00020 0.00012
Si3 -0.03784 0.00052 -0.00071
Si4 0.00027 0.00011 -0.00008
Si5 -0.00337 0.00009 0.00014
Si6 0.13966 0.00123 0.00179
Si7 -0.00126 0.00073 -0.00052
Si8 -0.00002 -0.00010 0.00008
Si9 -0.00003 -0.00005 0.00010
Si10 0.00001 -0.00013 -0.00026
Si11 0.00031 0.00000 -0.00033
Si12 0.00000 0.00003 0.00009
Si13 -0.00004 0.00015 -0.00009
Si14 0.00003 -0.00009 0.00014
Si15 -0.00001 -0.00008 0.00004
Si16 0.00003 0.00012 0.00004
Si17 -0.00006 0.00005 0.00010
Si18 0.00005 -0.00010 -0.00011
Si19 0.00003 0.00012 -0.00009
Si20 -0.00002 -0.00027 0.00011
Si21 0.00015 0.00016 0.00062
Si22 0.00000 0.00012 -0.00007
Si23 -0.00002 -0.00003 -0.00016
Si24 -0.00011 -0.00010 -0.00030
Ni1 -0.00114 0.00000 0.00003
Ni2 -0.08091 -0.00152 -0.00147
Ni3 -0.00017 0.00000 0.00005
Ni4 -0.00014 0.00005 -0.00008
Ni5 0.00212 0.00005 0.00008
Ni6 0.00126 -0.00013 0.00003
Ni7 0.00003 0.00010 0.00008
Ni8 -0.00009 -0.00004 -0.00009
Ni9 0.00212 0.00015 0.00027
Ni10 -0.00166 0.00002 0.00019
Ni11 -0.00009 0.00018 -0.00009
Ni12 -0.00034 -0.00024 0.00065
Ni13 -0.00013 -0.00002 -0.00006
Ni14 0.00007 0.00001 0.00001
Ni15 -0.00004 -0.00009 -0.00004
Ni16 0.00032 0.00006 -0.00004
Ni17 0.00000 0.00019 0.00005
Ni18 -0.00003 -0.00019 -0.00014
Ni19 0.00002 0.00001 0.00008
Ni20 -0.00012 -0.00003 0.00007
Ni21 0.00003 0.00002 -0.00006
Ni22 -0.00011 -0.00003 0.00012
Ni23 -0.00009 0.00020 -0.00048
Ni24 0.00002 -0.00021 0.00013
In1 -0.01789 -0.00035 0.00028
In2 0.00270 0.00004 -0.00015
In3 -0.00001 -0.00012 0.00007
In4 0.00000 0.00008 0.00010
In5 0.00004 0.00012 -0.00002
In6 0.00012 -0.00002 0.00067
In7 -0.00030 0.00016 0.00048
In8 0.00001 -0.00023 -0.00026
In9 0.00001 -0.00009 -0.00002
In10 0.00001 0.00009 0.00007
In11 -0.00002 -0.00002 0.00001
In12 0.00009 -0.00058 -0.00091
In13 0.00015 0.00015 -0.00002
In14 0.00001 -0.00012 -0.00018
In15 -0.00001 0.00025 0.00029
In16 -0.00009 -0.00021 -0.00020

Si6 moved by 0.00000 0.01500 0.00000; energy -245368.079254
Si1 -0.00004 -0.00024 -0.00037
Si2 0.00005 0.00367 0.00942
Si3 0.00000 0.02255 -0.01465
Si4 0.00002 0.00028 0.00018
Si5 -0.00005 0.00170 -0.00130
Si6 0.00004 -0.17758 -0.01864
Si7 0.00008 0.00026 -0.00147
Si8 -0.00004 -0.00023 0.00006
Si9 -0.00001 0.00012 0.00019
Si10 -0.00014 -0.00002 0.00022
Si11 0.00010 0.00010 -0.00030
Si12 -0.00001 0.00000 0.00010
Si13 -0.00006 0.00014 -0.00019
Si14 0.00004 -0.00008 0.00017
Si15 -0.00001 -0.00008 0.00005
Si16 0.00003 0.00009 0.00007
Si17 -0.00008 0.00001 0.00009
Si18 0.00004 -0.00015 -0.00008
Si19 0.00004 0.00014 -0.00012
Si20 -0.00002 -0.00027 0.00009
Si21 0.00011 0.00014 0.00068
Si22 0.00001 0.00010 -0.00009
Si23 0.00000 -0.00003 -0.00007
Si24 -0.00004 -0.00015 -0.00015
Ni1 -0.00008 0.00075 0.00003
Ni2 0.00013 0.03009 0.02377
Ni3 -0.00005 0.00016 -0.00024
Ni4 0.00013 -0.00010 0.00013
Ni5 0.00000 0.09739 -0.00588
Ni6 0.00001 -0.00077 -0.00014
Ni7 0.00000 -0.00019 -0.00062
Ni8 0.00000 -0.00009 -0.00063
Ni9 0.00006 0.00219 0.00245
Ni10 -0.00029 0.00160 0.00003
Ni11 -0.00003 0.00015 0.00026
Ni12 0.00002 -0.00011 0.00045
Ni13 -0.00012 -0.00010 0.00001
Ni14 0.00007 0.00003 -0.00008
Ni15 -0.00003 -0.00007 0.00008
Ni16 0.00032 0.00012 -0.00009
Ni17 0.00001 0.00019 0.00004
Ni18 -0.00001 -0.00017 -0.00021
Ni19 0.00001 -0.00002 0.00017
Ni20 -0.00013 -0.00002 0.00013
Ni21 0.00002 0.00003 -0.00003
Ni22 -0.00010 0.00001 0.00007
Ni23 -0.00010 0.00022 -0.00070
Ni24 0.00003 -0.00021 0.00006
In1 -0.00002 0.01365 -0.01386
In2 -0.00001 0.00546 0.02083
In3 -0.00002 -0.00013 0.00010
In4 0.00000 0.00009 -0.00001
In5 0.00001 0.00014 -0.00002
In6 0.00006 -0.00005 0.00068
In7 -0.00013 0.00006 0.00059
In8 0.00003 -0.00025 -0.00036
In9 0.00001 -0.00008 0.00004
In10 0.00001 0.00009 0.00006
In11 0.00000 -0.00004 0.00009
In12 0.00010 -0.00062 -0.00082
In13 0.00011 0.00013 0.00001
In14 0.00000 0.00000 -0.00024
In15 -0.00002 0.00022 0.00026
In16 -0.00008 -0.00022 -0.00032

Si6 moved by 0.00000 -0.01500 0.00000; energy -245368.079342
Si1 -0.00003 0.00030 0.00012
Si2 0.00007 -0.00381 -0.00938
Si3 -0.00005 -0.02297 0.01384
Si4 0.00001 -0.00006 -0.00034
Si5 -0.00005 -0.00149 0.00160
Si6 0.00008 0.17463 0.01947
Si7 0.00008 0.00109 0.00037
Si8 -0.00004 0.00002 0.00007
Si9 -0.00001 -0.00022 0.00000
Si10 -0.00013 -0.00024 -0.00079
Si11 0.00009 -0.00011 -0.00038
Si12 -0.00001 0.00006 0.00009
Si13 -0.00003 0.00014 0.00001
Si14 0.00003 -0.00010 0.00012
Si15 -0.00001 -0.00008 0.00003
Si16 0.00003 0.00015 -0.00001
Si17 -0.00008 0.00007 0.00011
Si18 0.00005 -0.00005 -0.00013
Si19 0.00003 0.00012 -0.00006
Si20 -0.00001 -0.00026 0.00012
Si21 0.00012 0.00018 0.00055
Si22 0.00001 0.00013 -0.00005
Si23 0.00000 -0.00003 -0.00024
Si24 -0.00005 -0.00007 -0.00047
Ni1 -0.00009 -0.00075 0.00006
Ni2 0.00007 -0.03027 -0.02441
Ni3 -0.00006 -0.00016 0.00032
Ni4 0.00014 0.00018 -0.00028
Ni5 0.00001 -0.09396 0.00588
Ni6 0.00001 0.00049 0.00013
Ni7 0.00000 0.00038 0.00084
Ni8 -0.00001 0.00001 0.00043
Ni9 0.00005 -0.00190 -0.00198
Ni10 -0.00027 -0.00149 0.00037
Ni11 -0.00003 0.00021 -0.00043
Ni12 0.00002 -0.00035 0.00088
Ni13 -0.00013 0.00007 -0.00014
Ni14 0.00007 0.00000 0.00008
Ni15 -0.00004 -0.00010 -0.00015
Ni16 0.00032 -0.00001 0.00001
Ni17 0.00000 0.00019 0.00004
Ni18 0.00000 -0.00020 -0.00005
Ni19 0.00001 0.00002 0.00000
Ni20 -0.00012 -0.00004 0.00003
Ni21 0.00003 0.00001 -0.00007
Ni22 -0.00011 -0.00005 0.00015
Ni23 -0.00011 0.00017 -0.00029
Ni24 0.00004 -0.00021 0.00019
In1 0.00000 -0.01372 0.01412
In2 0.00000 -0.00554 -0.02046
In3 -0.00001 -0.00011 0.00004
In4 -0.00002 0.00007 0.00021
In5 0.00003 0.00011 -0.00003
In6 0.00006 0.00000 0.00065
In7 -0.00013 0.00029 0.00033
In8 0.00002 -0.00018 -0.00015
In9 0.00000 -0.00009 -0.00008
In10 0.00002 0.00008 0.00007
In11 0.00001 -0.00001 -0.00006
In12 0.00010 -0.00056 -0.00098
In13 0.00012 0.00015 -0.00004
In14 0.00001 -0.00021 -0.00011
In15 -0.00002 0.00026 0.00032
In16 -0.00008 -0.00017 -0.00011

Si6 moved by 0.00051 0.00050 0.01498; energy -245368.079802
Si1 -0.00002 -0.00048 -0.00047
Si2 0.00015 0.00660 0.02306
Si3 0.00121 -0.01833 0.01449
Si4 0.00001 0.00132 0.00260
Si5 0.00006 -0.00125 0.00625
Si6 -0.00460 -0.02490 -0.10931
Si7 0.00014 0.00133 0.00088
Si8 -0.00003 0.00002 -0.00008
Si9 -0.00001 -0.00018 0.00038
Si10 -0.00014 0.00035 0.00080
Si11 0.00007 0.00004 -0.00104
Si12 0.00000 0.00015 -0.00002
Si13 -0.00005 0.00008 -0.00011
Si14 0.00004 -0.00012 0.00015
Si15 -0.00001 -0.00007 0.00004
Si16 0.00003 0.00016 -0.00001
Si17 -0.00008 0.00006 0.00003
Si18 0.00003 -0.00006 -0.00015
Si19 0.00003 0.00018 -0.00010
Si20 -0.00001 -0.00024 0.00002
Si21 0.00011 0.00016 0.00053
Si22 0.00002 0.00008 -0.00012
Si23 0.00001 -0.00002 -0.00025
Si24 -0.00004 -0.00001 -0.00021
Ni1 -0.00005 -0.00004 -0.00250
Ni2 0.00282 0.01911 0.01973
Ni3 -0.00005 0.00034 -0.00008
Ni4 0.00014 -0.00010 0.00040
Ni5 -0.00008 0.01144 -0.00246
Ni6 -0.00003 -0.00085 -0.00844
Ni7 0.00000 -0.00103 0.00190
Ni8 -0.00001 -0.00047 -0.00022
Ni9 -0.00002 0.00076 -0.00208
Ni10 -0.00023 0.00128 0.00692
Ni11 -0.00003 0.00023 -0.00027
Ni12 0.00004 -0.00027 -0.00026
Ni13 -0.00012 0.00001 -0.00005
Ni14 0.00007 0.00003 0.00004
Ni15 -0.00004 -0.00008 -0.00004
Ni16 0.00031 0.00001 0.00006
Ni17 0.00000 0.00018 0.00009
Ni18 0.00000 -0.00023 -0.00003
Ni19 0.00001 -0.00001 0.00014
Ni20 -0.00012 -0.00010 0.00016
Ni21 0.00003 -0.00002 -0.00006
Ni22 -0.00010 0.00000 0.00017
Ni23 -0.00010 0.00018 -0.00045
Ni24 0.00004 -0.00022 0.00021
In1 0.00063 -0.01266 0.01052
In2 -0.00011 0.01854 0.03956
In3 -0.00002 -0.00011 0.00002
In4 -0.00001 0.00011 0.00029
In5 0.00002 0.00016 -0.00017
In6 0.00005 0.00010 0.00089
In7 -0.00012 -0.00011 0.00015
In8 0.00002 -0.00040 -0.00028
In9 0.00002 -0.00007 -0.00003
In10 0.00001 0.00007 0.00007
In11 0.00001 0.00006 0.00015
In12 0.00011 -0.00062 -0.00088
In13 0.00012 0.00004 -0.00008
In14 0.00000 -0.00014 -0.00027
In15 -0.00002 0.00022 0.00026
In16 -0.00009 -0.00023 -0.00038

Si6 moved by -0.00051 -0.00050 -0.01498; energy -245368.079794
Si1 -0.00005 0.00055 0.00020
Si2 -0.00003 -0.00756 -0.02371
Si3 -0.00136 0.01847 -0.01443
Si4 0.00002 -0.00111 -0.00281
Si5 -0.00015 0.00143 -0.00584
Si6 0.00498 0.02494 0.10727
Si7 0.00003 0.00013 -0.00205
Si8 -0.00004 -0.00023 0.00021
Si9 0.00000 0.00008 -0.00018
Si10 -0.00014 -0.00064 -0.00135
Si11 0.00013 -0.00004 0.00037
Si12 -0.00002 -0.00009 0.00018
Si13 -0.00005 0.00021 -0.00006
Si14 0.00004 -0.00006 0.00014
Si15 -0.00001 -0.00009 0.00004
Si16 0.00003 0.00008 0.00008
Si17 -0.00008 0.00002 0.00017
Si18 0.00005 -0.00014 -0.00006
Si19 0.00004 0.00007 -0.00008
Si20 -0.00002 -0.00029 0.00019
Si21 0.00012 0.00015 0.00070
Si22 0.00000 0.00014 -0.00002
Si23 -0.00001 -0.00005 -0.00007
Si24 -0.00006 -0.00021 -0.00040
Ni1 -0.00012 0.00006 0.00257
Ni2 -0.00283 -0.01974 -0.01982
Ni3 -0.00006 -0.00036 0.00016
Ni4 0.00013 0.00020 -0.00053
Ni5 0.00009 -0.01139 0.00281
Ni6 0.00005 0.00059 0.00856
Ni7 0.00000 0.00123 -0.00169
Ni8 0.00000 0.00039 0.00006
Ni9 0.00012 -0.00039 0.00253
Ni10 -0.00034 -0.00120 -0.00651
Ni11 -0.00003 0.00013 0.00010
Ni12 0.00000 -0.00021 0.00162
Ni13 -0.00013 -0.00004 -0.00007
Ni14 0.00007 0.00000 -0.00003
Ni15 -0.00003 -0.00009 -0.00004
Ni16 0.00032 0.00010 -0.00014
Ni17 0.00001 0.00020 -0.00001
Ni18 -0.00001 -0.00015 -0.00024
Ni19 0.00001 0.00001 0.00002
Ni20 -0.00012 0.00005 0.00001
Ni21 0.00003 0.00005 -0.00005
Ni22 -0.00011 -0.00005 0.00006
Ni23 -0.00010 0.00021 -0.00054
Ni24 0.00003 -0.00020 0.00004
In1 -0.00060 0.01212 -0.01048
In2 0.00009 -0.01721 -0.03734
In3 -0.00001 -0.00013 0.00013
In4 0.00000 0.00006 -0.00010
In5 0.00002 0.00008 0.00011
In6 0.00007 -0.00015 0.00045
In7 -0.00015 0.00046 0.00078
In8 0.00003 -0.00003 -0.00023
In9 0.00000 -0.00010 0.00000
In10 0.00003 0.00011 0.00007
In11 0.00000 -0.00011 -0.00013
In12 0.00009 -0.00055 -0.00092
In13 0.00012 0.00024 0.00006
In14 0.00000 -0.00007 -0.00008
In15 -0.00003 0.00027 0.00033
In16 -0.00007 -0.00017 -0.00004

Si7 moved by 0.01500 0.00000 0.00000; energy -245368.079080
Si1 -0.00003 0.00002 -0.00012
Si2 0.01963 -0.00022 0.00023
Si3 0.00094 -0.00026 -0.00003
Si4 0.00003 0.00012 -0.00008
Si5 0.00001 0.00009 0.00013
Si6 0.00141 -0.00002 -0.00006
Si7 -0.20436 0.00041 -0.00121
Si8 -0.00015 -0.00009 0.00007
Si9 0.00007 -0.00006 0.00010
Si10 0.00455 -0.00014 -0.00033
Si11 0.00346 -0.00005 -0.00034
Si12 -0.00006 0.00003 0.00009
Si13 -0.00006 0.00014 -0.00009
Si14 0.00003 -0.00008 0.00015
Si15 -0.00001 -0.00008 0.00004
Si16 0.00005 0.00012 0.00002
Si17 -0.00007 0.00004 0.00010
Si18 0.00004 -0.00010 -0.00011
Si19 0.00003 0.00012 -0.00009
Si20 -0.00002 -0.00026 0.00011
Si21 0.00010 0.00016 0.00062
Si22 0.00000 0.00011 -0.00008
Si23 0.00001 -0.00003 -0.00015
Si24 -0.00012 -0.00011 -0.00029
Ni1 -0.00007 0.00000 0.00001
Ni2 0.00097 0.00002 0.00003
Ni3 -0.00001 0.00000 0.00004
Ni4 0.00019 0.00004 -0.00007
Ni5 0.00076 0.00022 0.00006
Ni6 -0.00008 -0.00014 0.00001
Ni7 0.04373 -0.00002 -0.00135
Ni8 0.00002 -0.00004 -0.00009
Ni9 0.07714 0.00199 0.00154
Ni10 0.04889 -0.00127 0.00102
Ni11 -0.00002 0.00018 -0.00009
Ni12 0.00175 -0.00024 0.00063
Ni13 -0.00011 -0.00002 -0.00005
Ni14 0.00007 0.00002 0.00000
Ni15 -0.00004 -0.00008 -0.00004
Ni16 0.00030 0.00006 -0.00004
Ni17 0.00002 0.00018 0.00004
Ni18 -0.00002 -0.00018 -0.00013
Ni19 0.00001 0.00000 0.00008
Ni20 -0.00013 -0.00002 0.00008
Ni21 0.00004 0.00002 -0.00005
Ni22 -0.00011 -0.00003 0.00011
Ni23 -0.00010 0.00020 -0.00050
Ni24 0.00003 -0.00020 0.00013
In1 0.00049 -0.00006 -0.00008
In2 -0.00011 0.00004 -0.00001
In3 -0.00002 -0.00012 0.00008
In4 0.00001 0.00007 0.00010
In5 -0.00001 0.00012 -0.00003
In6 0.00033 -0.00002 0.00067
In7 0.00057 0.00018 0.00044
In8 0.00004 -0.00021 -0.00026
In9 0.00001 -0.00009 -0.00002
In10 0.00000 0.00009 0.00007
In11 0.00001 -0.00002 0.00001
In12 0.00006 -0.00059 -0.00090
In13 0.00008 0.00014 -0.00001
In14 0.00000 -0.00011 -0.00017
In15 -0.00003 0.00024 0.00029
In16 -0.00010 -0.00020 -0.00022

Si7 moved by -0.01500 0.00000 0.00000; energy -245368.079093
Si1 -0.00003 0.00003 -0.00014
Si2 -0.01951 -0.00023 0.00024
Si3 -0.00099 -0.00025 -0.00004
Si4 0.00000 0.00011 -0.00007
Si5 -0.00011 0.00011 0.00012
Si6 -0.00129 -0.00002 -0.00008
Si7 0.20452 0.00057 -0.00106
Si8 0.00008 -0.00011 0.00007
Si9 -0.00009 -0.00005 0.00011
Si10 -0.00483 -0.00013 -0.00032
Si11 -0.00327 -0.00004 -0.00035
Si12 0.00004 0.00003 0.00009
Si13 -0.00004 0.00014 -0.00008
Si14 0.00004 -0.00010 0.00014
Si15 -0.00001 -0.00008 0.00003
Si16 0.00001 0.00012 0.00004
Si17 -0.00009 0.00004 0.00010
Si18 0.00005 -0.00010 -0.00010
Si19 0.00004 0.00013 -0.00008
Si20 -0.00001 -0.00026 0.00010
Si21 0.00014 0.00015 0.00062
Si22 0.00001 0.00011 -0.00006
Si23 -0.00001 -0.00003 -0.00016
Si24 0.00003 -0.00011 -0.00032
Ni1 -0.00010 0.00000 0.00002
Ni2 -0.00077 0.00002 0.00004
Ni3 -0.00010 0.00000 0.00003
Ni4 0.00009 0.00004 -0.00008
Ni5 -0.00075 0.00022 0.00007
Ni6 0.00010 -0.00014 0.00002
Ni7 -0.04372 -0.00004 -0.00146
Ni8 -0.00003 -0.00004 -0.00011
Ni9 -0.07703 0.00190 0.00144
Ni10 -0.04945 -0.00133 0.00106
Ni11 -0.00004 0.00018 -0.00008
Ni12 -0.00170 -0.00024 0.00065
Ni13 -0.00014 -0.00001 -0.00007
Ni14 0.00007 0.00001 0.00001
Ni15 -0.00002 -0.00009 -0.00004
Ni16 0.00033 0.00006 -0.00004
Ni17 -0.00001 0.00019 0.00004
Ni18 0.00001 -0.00019 -0.00013
Ni19 0.00001 0.00000 0.00008
Ni20 -0.00011 -0.00003 0.00009
Ni21 0.00002 0.00001 -0.00006
Ni22 -0.00010 -0.00002 0.00011
Ni23 -0.00010 0.00020 -0.00049
Ni24 0.00004 -0.00021 0.00012
In1 -0.00051 -0.00007 -0.00007
In2 0.00010 0.00005 -0.00002
In3 -0.00001 -0.00012 0.00007
In4 -0.00003 0.00010 0.00009
In5 0.00005 0.00012 -0.00002
In6 -0.00021 -0.00003 0.00067
In7 -0.00084 0.00019 0.00043
In8 0.00001 -0.00022 -0.00025
In9 0.00001 -0.00008 -0.00002
In10 0.00003 0.00008 0.00006
In11 0.00000 -0.00003 0.00001
In12 0.00014 -0.00058 -0.00089
In13 0.00016 0.00014 -0.00001
In14 0.00000 -0.00010 -0.00018
In15 -0.00001 0.00024 0.00030
In16 -0.00005 -0.00020 -0.00021

Si7 moved by 0.00000 0.01500 0.00000; energy -245368.080021
Si1 -0.00004 0.00005 -0.00008
Si2 0.00005 0.01940 0.00985
Si3 -0.00003 -0.00202 0.00062
Si4 0.00002 0.00006 -0.00012
Si5 -0.00006 0.00006 0.00017
Si6 0.00005 -0.00037 0.00056
Si7 -0.00002 -0.08234 -0.02739
Si8 -0.00004 -0.00012 0.00031
Si9 -0.00001 -0.00008 0.00017
Si10 -0.00014 0.00983 0.00035
Si11 0.00010 0.00323 0.00565
Si12 0.00001 -0.00009 0.00022
Si13 -0.00005 0.00019 -0.00008
Si14 0.00003 -0.00007 0.00011
Si15 -0.00001 -0.00013 0.00005
Si16 0.00002 0.00012 0.00001
Si17 -0.00007 0.00004 0.00015
Si18 0.00006 -0.00006 -0.00010
Si19 0.00003 0.00012 -0.00010
Si20 -0.00001 -0.00037 0.00008
Si21 0.00011 0.00019 0.00056
Si22 0.00001 0.00012 -0.00005
Si23 -0.00001 -0.00006 -0.00021
Si24 -0.00005 0.00004 -0.00041
Ni1 -0.00009 0.00003 0.00021
Ni2 0.00010 -0.00022 0.00017
Ni3 -0.00005 -0.00004 0.00002
Ni4 0.00014 0.00017 -0.00029
Ni5 0.00003 0.00090 -0.00036
Ni6 0.00000 -0.00015 0.00022
Ni7 0.00002 0.00223 -0.00053
Ni8 -0.00001 -0.00003 -0.00020
Ni9 0.00009 0.02800 0.01734
Ni10 -0.00023 0.02307 -0.00882
Ni11 -0.00002 0.00026 -0.00020
Ni12 0.00002 -0.00058 0.00257
Ni13 -0.00012 0.00005 -0.00013
Ni14 0.00008 -0.00002 0.00008
Ni15 -0.00003 -0.00004 -0.00006
Ni16 0.00032 0.00002 0.00004
Ni17 0.00000 0.00019 -0.00001
Ni18 -0.00001 -0.00022 -0.00016
Ni19 0.00001 0.00004 0.00008
Ni20 -0.00012 -0.00014 0.00026
Ni21 0.00003 0.00001 0.00000
Ni22 -0.00010 -0.00001 0.00011
Ni23 -0.00010 0.00012 -0.00051
Ni24 0.00004 -0.00020 0.00015
In1 0.00000 0.00033 -0.00063
In2 -0.00001 -0.00024 -0.00023
In3 -0.00002 -0.00013 0.00009
In4 0.00000 0.00004 0.00005
In5 0.00002 0.00017 0.00004
In6 0.00005 -0.00042 0.00158
In7 -0.00013 0.00009 0.00053
In8 0.00002 -0.00023 -0.00030
In9 0.00000 -0.00006 -0.00006
In10 0.00001 0.00006 0.00006
In11 0.00000 -0.00004 0.00004
In12 0.00010 -0.00064 -0.00128
In13 0.00012 -0.00002 0.00001
In14 -0.00001 -0.00013 -0.00015
In15 -0.00002 0.00028 0.00030
In16 -0.00007 -0.00025 -0.00033

Si7 moved by 0.00000 -0.01500 0.00000; energy -245368.079971
Si1 -0.00003 -0.00001 -0.00018
Si2 0.00006 -0.01972 -0.00864
Si3 -0.00002 0.00145 -0.00077
Si4 0.00001 0.00017 -0.00003
Si5 -0.00004 0.00013 0.00009
Si6 0.00007 0.00046 -0.00066
Si7 0.00018 0.08382 0.02415
Si8 -0.00003 -0.00008 -0.00015
Si9 -0.00001 -0.00003 0.00003
Si10 -0.00014 -0.01016 -0.00110
Si11 0.00010 -0.00323 -0.00641
Si12 -0.00003 0.00015 -0.00004
Si13 -0.00005 0.00009 -0.00008
Si14 0.00004 -0.00011 0.00018
Si15 -0.00002 -0.00003 0.00003
Si16 0.00003 0.00012 0.00005
Si17 -0.00008 0.00005 0.00006
Si18 0.00003 -0.00013 -0.00012
Si19 0.00004 0.00014 -0.00008
Si20 -0.00001 -0.00016 0.00012
Si21 0.00012 0.00013 0.00067
Si22 0.00001 0.00011 -0.00009
Si23 0.00001 0.00000 -0.00010
Si24 -0.00004 -0.00026 -0.00021
Ni1 -0.00008 -0.00003 -0.00018
Ni2 0.00010 0.00024 -0.00012
Ni3 -0.00006 0.00005 0.00004
Ni4 0.00013 -0.00010 0.00014
Ni5 -0.00002 -0.00043 0.00056
Ni6 0.00002 -0.00012 -0.00018
Ni7 -0.00001 -0.00210 0.00087
Ni8 0.00000 -0.00005 0.00000
Ni9 0.00001 -0.02728 -0.01608
Ni10 -0.00033 -0.02359 0.00989
Ni11 -0.00004 0.00010 0.00001
Ni12 0.00002 0.00025 -0.00141
Ni13 -0.00013 -0.00009 0.00001
Ni14 0.00007 0.00004 -0.00007
Ni15 -0.00003 -0.00013 -0.00001
Ni16 0.00032 0.00010 -0.00012
Ni17 0.00000 0.00018 0.00010
Ni18 0.00000 -0.00015 -0.00010
Ni19 0.00001 -0.00004 0.00008
Ni20 -0.00012 0.00009 -0.00009
Ni21 0.00003 0.00003 -0.00010
Ni22 -0.00010 -0.00004 0.00011
Ni23 -0.00011 0.00028 -0.00047
Ni24 0.00003 -0.00021 0.00010
In1 -0.00002 -0.00046 0.00049
In2 0.00000 0.00033 0.00019
In3 -0.00001 -0.00011 0.00006
In4 -0.00002 0.00013 0.00013
In5 0.00002 0.00007 -0.00008
In6 0.00006 0.00035 -0.00022
In7 -0.00013 0.00026 0.00039
In8 0.00003 -0.00021 -0.00022
In9 0.00002 -0.00012 0.00002
In10 0.00001 0.00012 0.00008
In11 0.00000 -0.00001 -0.00001
In12 0.00010 -0.00053 -0.00052
In13 0.00011 0.00030 -0.00003
In14 0.00001 -0.00007 -0.00019
In15 -0.00003 0.00020 0.00028
In16 -0.00008 -0.00014 -0.00008

Si7 moved by 0.00051 0.00050 0.01498; energy -245368.079765
Si1 -0.00003 -0.00009 -0.00029
Si2 0.00074 0.00964 0.00580
Si3 0.00001 -0.00021 0.01060
Si4 0.00002 0.00019 -0.00017
Si5 -0.00005 0.00015 0.00001
Si6 0.00010 -0.00096 0.00143
Si7 -0.00702 -0.02797 -0.09608
Si8 -0.00005 0.00000 0.00029
Si9 -0.00001 0.00003 0.00024
Si10 0.00001 0.00229 -0.00589
Si11 0.00022 0.00731 0.01968
Si12 0.00000 0.00002 -0.00006
Si13 -0.00006 0.00012 -0.00005
Si14 0.00004 -0.00010 0.00021
Si15 -0.00002 -0.00007 0.00004
Si16 0.00003 0.00010 0.00014
Si17 -0.00008 -0.00004 0.00006
Si18 0.00005 -0.00010 -0.00006
Si19 0.00003 0.00016 -0.00009
Si20 -0.00001 -0.00025 0.00039
Si21 0.00011 0.00012 0.00048
Si22 0.00001 0.00007 -0.00008
Si23 0.00000 -0.00007 -0.00007
Si24 -0.00004 -0.00003 -0.00033
Ni1 -0.00009 -0.00002 -0.00029
Ni2 0.00013 -0.00130 0.00268
Ni3 -0.00005 -0.00004 -0.00010
Ni4 0.00014 -0.00001 0.00002
Ni5 0.00004 -0.00002 0.00055
Ni6 0.00002 -0.00028 0.00003
Ni7 0.00144 0.00588 0.02451
Ni8 0.00000 0.00003 -0.00016
Ni9 0.00281 0.01494 0.01405
Ni10 0.00142 -0.00802 0.01386
Ni11 -0.00004 0.00024 0.00000
Ni12 0.00008 -0.00230 0.00533
Ni13 -0.00013 0.00000 -0.00020
Ni14 0.00008 0.00002 -0.00003
Ni15 -0.00004 -0.00010 -0.00014
Ni16 0.00032 0.00008 -0.00029
Ni17 0.00000 0.00018 -0.00004
Ni18 0.00000 -0.00020 -0.00014
Ni19 0.00000 -0.00002 0.00010
Ni20 -0.00012 0.00002 -0.00036
Ni21 0.00003 0.00001 -0.00005
Ni22 -0.00010 0.00001 0.00006
Ni23 -0.00011 0.00036 -0.00040
Ni24 0.00004 -0.00021 0.00007
In1 0.00001 0.00021 0.00012
In2 -0.00001 0.00018 -0.00007
In3 -0.00002 -0.00008 0.00006
In4 0.00000 0.00005 0.00004
In5 0.00002 0.00008 -0.00013
In6 0.00006 0.00055 0.00124
In7 -0.00012 0.00039 0.00353
In8 0.00002 -0.00021 -0.00026
In9 0.00002 -0.00006 0.00002
In10 0.00000 0.00008 0.00007
In11 0.00000 0.00001 0.00000
In12 0.00011 -0.00091 0.00000
In13 0.00011 0.00064 0.00000
In14 0.00000 -0.00010 -0.00016
In15 -0.00002 0.00018 0.00029
In16 -0.00008 -0.00058 -0.00002

Si7 moved by -0.00051 -0.00050 -0.01498; energy -245368.080010
Si1 -0.00004 0.00014 0.00000
Si2 -0.00062 -0.00952 -0.00546
Si3 -0.00007 -0.00039 -0.01059
Si4 0.00001 0.00004 0.00001
Si5 -0.00005 0.00005 0.00024
Si6 0.00002 0.00091 -0.00160
Si7 0.00711 0.02908 0.09802
Si8 -0.00003 -0.00019 -0.00017
Si9 -0.00001 -0.00014 -0.00004
Si10 -0.00029 -0.00265 0.00563
Si11 -0.00003 -0.00778 -0.02123
Si12 -0.00001 0.00004 0.00025
Si13 -0.00004 0.00018 -0.00012
Si14 0.00003 -0.00008 0.00008
Si15 -0.00001 -0.00009 0.00004
Si16 0.00002 0.00013 -0.00007
Si17 -0.00008 0.00012 0.00013
Si18 0.00004 -0.00009 -0.00015
Si19 0.00004 0.00010 -0.00009
Si20 -0.00002 -0.00028 -0.00017
Si21 0.00012 0.00019 0.00076
Si22 0.00000 0.00015 -0.00006
Si23 0.00000 0.00001 -0.00024
Si24 -0.00006 -0.00019 -0.00030
Ni1 -0.00008 0.00002 0.00035
Ni2 0.00007 0.00123 -0.00244
Ni3 -0.00006 0.00004 0.00017
Ni4 0.00013 0.00009 -0.00015
Ni5 -0.00003 0.00050 -0.00032
Ni6 0.00000 0.00000 0.00002
Ni7 -0.00165 -0.00588 -0.02567
Ni8 -0.00001 -0.00012 -0.00003
Ni9 -0.00253 -0.01432 -0.01372
Ni10 -0.00187 0.00797 -0.01355
Ni11 -0.00002 0.00011 -0.00019
Ni12 -0.00003 0.00241 -0.00508
Ni13 -0.00013 -0.00004 0.00007
Ni14 0.00007 0.00002 0.00004
Ni15 -0.00003 -0.00006 0.00006
Ni16 0.00031 0.00003 0.00021
Ni17 0.00000 0.00018 0.00013
Ni18 -0.00001 -0.00017 -0.00012
Ni19 0.00002 0.00002 0.00006
Ni20 -0.00013 -0.00006 0.00053
Ni21 0.00003 0.00002 -0.00006
Ni22 -0.00010 -0.00006 0.00017
Ni23 -0.00010 0.00004 -0.00058
Ni24 0.00003 -0.00021 0.00018
In1 -0.00003 -0.00034 -0.00033
In2 0.00000 -0.00008 0.00002
In3 -0.00001 -0.00016 0.00008
In4 -0.00002 0.00012 0.00015
In5 0.00002 0.00016 0.00009
In6 0.00005 -0.00056 0.00009
In7 -0.00015 -0.00005 -0.00273
In8 0.00003 -0.00023 -0.00025
In9 0.00000 -0.00012 -0.00005
In10 0.00003 0.00010 0.00007
In11 0.00000 -0.00006 0.00002
In12 0.00010 -0.00030 -0.00179
In13 0.00012 -0.00035 -0.00001
In14 0.00001 -0.00010 -0.00019
In15 -0.00002 0.00030 0.00030
In16 -0.00007 0.00019 -0.00041

Si8 moved by 0.01500 0.00000 0.00000; energy -245368.079099
Si1 0.01954 0.00006 -0.00025
Si2 0.00005 -0.00017 0.00012
Si3 -0.00002 -0.00026 -0.00007
Si4 0.00112 0.00011 -0.00011
Si5 0.00115 0.00011 0.00016
Si6 0.00004 -0.00001 -0.00004
Si7 -0.00003 0.00070 -0.00056
Si8 -0.20260 0.00015 0.00061
Si9 0.00463 -0.00006 0.00015
Si10 -0.00007 -0.00014 -0.00026
Si11 0.00009 0.00001 -0.00034
Si12 0.00400 0.00007 0.00010
Si13 -0.00005 0.00014 -0.00008
Si14 0.00002 -0.00009 0.00014
Si15 -0.00001 -0.00008 0.00004
Si16 0.00003 0.00012 0.00004
Si17 -0.00007 0.00004 0.00010
Si18 0.00005 -0.00010 -0.00011
Si19 0.00001 0.00013 -0.00009
Si20 -0.00002 -0.00026 0.00010
Si21 0.00012 0.00015 0.00062
Si22 0.00002 0.00011 -0.00007
Si23 -0.00003 -0.00003 -0.00015
Si24 -0.00005 -0.00011 -0.00031
Ni1 0.00064 -0.00002 0.00002
Ni2 0.00010 -0.00001 0.00003
Ni3 0.07600 -0.00177 -0.00117
Ni4 0.04921 0.00135 -0.00088
Ni5 -0.00004 0.00023 0.00007
Ni6 0.00082 -0.00012 0.00003
Ni7 0.00005 0.00010 0.00010
Ni8 0.04247 0.00011 0.00139
Ni9 0.00009 0.00016 0.00027
Ni10 -0.00024 0.00005 0.00018
Ni11 0.00162 0.00018 -0.00007
Ni12 0.00003 -0.00024 0.00068
Ni13 -0.00013 -0.00002 -0.00007
Ni14 0.00008 0.00001 0.00001
Ni15 -0.00003 -0.00008 -0.00004
Ni16 0.00033 0.00006 -0.00004
Ni17 -0.00001 0.00019 0.00004
Ni18 -0.00001 -0.00019 -0.00013
Ni19 0.00002 0.00000 0.00008
Ni20 -0.00012 -0.00002 0.00008
Ni21 0.00003 0.00002 -0.00005
Ni22 -0.00007 -0.00002 0.00011
Ni23 -0.00010 0.00020 -0.00049
Ni24 0.00005 -0.00021 0.00012
In1 -0.00008 -0.00006 -0.00008
In2 0.00050 0.00004 -0.00003
In3 -0.00002 -0.00012 0.00007
In4 0.00024 0.00008 0.00010
In5 0.00047 0.00012 -0.00001
In6 0.00007 -0.00002 0.00067
In7 -0.00016 0.00018 0.00045
In8 0.00014 -0.00021 -0.00026
In9 0.00002 -0.00008 -0.00002
In10 0.00002 0.00009 0.00007
In11 -0.00010 -0.00002 0.00000
In12 0.00009 -0.00059 -0.00090
In13 0.00012 0.00014 -0.00001
In14 0.00009 -0.00010 -0.00017
In15 -0.00001 0.00024 0.00030
In16 -0.00008 -0.00019 -0.00022

Si8 moved by -0.01500 0.00000 0.00000; energy -245368.079100
Si1 -0.01961 0.00007 -0.00024
Si2 0.00007 -0.00018 0.00011
Si3 -0.00004 -0.00026 -0.00008
Si4 -0.00109 0.00011 -0.00012
Si5 -0.00125 0.00011 0.00014
Si6 0.00008 -0.00001 -0.00005
Si7 0.00020 0.00071 -0.00055
Si8 0.20253 0.00003 0.00074
Si9 -0.00465 -0.00006 0.00016
Si10 -0.00021 -0.00014 -0.00027
Si11 0.00011 0.00000 -0.00034
Si12 -0.00402 0.00008 0.00009
Si13 -0.00005 0.00014 -0.00009
Si14 0.00006 -0.00009 0.00015
Si15 -0.00002 -0.00008 0.00004
Si16 0.00003 0.00012 0.00003
Si17 -0.00009 0.00004 0.00010
Si18 0.00004 -0.00010 -0.00011
Si19 0.00006 0.00013 -0.00009
Si20 -0.00001 -0.00026 0.00010
Si21 0.00011 0.00016 0.00062
Si22 -0.00001 0.00011 -0.00007
Si23 0.00002 -0.00003 -0.00015
Si24 -0.00004 -0.00011 -0.00031
Ni1 -0.00081 -0.00003 0.00002
Ni2 0.00010 -0.00001 0.00004
Ni3 -0.07611 -0.00174 -0.00118
Ni4 -0.04894 0.00142 -0.00094
Ni5 0.00005 0.00023 0.00009
Ni6 -0.00081 -0.00014 0.00004
Ni7 -0.00004 0.00010 0.00010
Ni8 -0.04248 0.00011 0.00135
Ni9 0.00002 0.00016 0.00028
Ni10 -0.00032 0.00005 0.00018
Ni11 -0.00168 0.00018 -0.00007
Ni12 0.00001 -0.00023 0.00067
Ni13 -0.00012 -0.00002 -0.00006
Ni14 0.00007 0.00002 0.00000
Ni15 -0.00004 -0.00008 -0.00004
Ni16 0.00031 0.00006 -0.00004
Ni17 0.00002 0.00018 0.00004
Ni18 0.00000 -0.00019 -0.00013
Ni19 0.00001 0.00000 0.00008
Ni20 -0.00012 -0.00003 0.00008
Ni21 0.00003 0.00002 -0.00006
Ni22 -0.00013 -0.00002 0.00012
Ni23 -0.00010 0.00020 -0.00049
Ni24 0.00002 -0.00021 0.00013
In1 0.00006 -0.00007 -0.00008
In2 -0.00051 0.00005 -0.00002
In3 -0.00001 -0.00012 0.00007
In4 -0.00026 0.00009 0.00009
In5 -0.00043 0.00012 0.00000
In6 0.00005 -0.00002 0.00067
In7 -0.00010 0.00017 0.00046
In8 -0.00009 -0.00023 -0.00026
In9 0.00000 -0.00009 -0.00002
In10 0.00001 0.00009 0.00007
In11 0.00010 -0.00002 0.00001
In12 0.00011 -0.00058 -0.00090
In13 0.00012 0.00014 -0.00001
In14 -0.00009 -0.00010 -0.00016
In15 -0.00003 0.00024 0.00029
In16 -0.00007 -0.00020 -0.00021

Si8 moved by 0.00000 0.01500 0.00000; energy -245368.079946
Si1 -0.00003 0.02036 0.00767
Si2 0.00005 -0.00018 0.00009
Si3 -0.00002 -0.00031 -0.00008
Si4 0.00001 -0.00167 0.00034
Si5 -0.00004 -0.00003 0.00085
Si6 0.00006 -0.00014 0.00008
Si7 0.00009 0.00069 -0.00046
Si8 0.00001 -0.08458 -0.02301
Si9 0.00000 0.01042 0.00107
Si10 -0.00015 -0.00019 -0.00016
Si11 0.00010 -0.00012 -0.00026
Si12 -0.00002 0.00341 0.00536
Si13 -0.00005 0.00016 -0.00011
Si14 0.00004 -0.00014 0.00017
Si15 -0.00001 -0.00005 0.00000
Si16 0.00003 0.00008 0.00003
Si17 -0.00007 0.00007 0.00017
Si18 0.00004 -0.00006 -0.00007
Si19 0.00004 0.00018 -0.00018
Si20 -0.00002 -0.00028 0.00012
Si21 0.00012 0.00020 0.00062
Si22 0.00000 0.00015 -0.00008
Si23 0.00001 -0.00007 -0.00035
Si24 -0.00005 -0.00014 -0.00033
Ni1 -0.00009 -0.00058 0.00029
Ni2 0.00010 0.00005 0.00024
Ni3 -0.00008 0.02733 0.01653
Ni4 0.00011 0.02413 -0.00941
Ni5 0.00000 0.00022 0.00017
Ni6 0.00002 0.00037 -0.00009
Ni7 0.00000 0.00014 0.00010
Ni8 -0.00001 0.00220 -0.00057
Ni9 0.00005 0.00009 0.00031
Ni10 -0.00028 0.00022 0.00002
Ni11 -0.00002 -0.00076 0.00022
Ni12 0.00003 -0.00016 0.00060
Ni13 -0.00012 -0.00003 -0.00007
Ni14 0.00006 0.00008 -0.00006
Ni15 -0.00004 -0.00006 -0.00003
Ni16 0.00033 0.00005 -0.00006
Ni17 0.00000 0.00018 0.00006
Ni18 -0.00001 -0.00018 -0.00014
Ni19 0.00002 -0.00006 0.00002
Ni20 -0.00013 -0.00002 0.00010
Ni21 0.00003 0.00005 -0.00004
Ni22 -0.00011 -0.00014 0.00022
Ni23 -0.00010 0.00020 -0.00048
Ni24 0.00004 -0.00018 0.00034
In1 -0.00001 -0.00047 -0.00024
In2 -0.00001 0.00035 -0.00044
In3 -0.00001 -0.00005 -0.00006
In4 -0.00001 0.00004 0.00036
In5 0.00001 -0.00077 -0.00033
In6 0.00006 -0.00006 0.00068
In7 -0.00013 0.00024 0.00048
In8 0.00002 0.00050 0.00092
In9 0.00001 -0.00011 -0.00003
In10 0.00001 0.00009 0.00003
In11 0.00000 -0.00022 -0.00007
In12 0.00010 -0.00057 -0.00100
In13 0.00012 0.00014 0.00000
In14 0.00000 -0.00019 -0.00021
In15 -0.00002 0.00039 0.00031
In16 -0.00007 -0.00020 -0.00018

Si8 moved by 0.00000 -0.01500 0.00000; energy -245368.080024
Si1 -0.00004 -0.02056 -0.00891
Si2 0.00006 -0.00017 0.00016
Si3 -0.00004 -0.00022 -0.00007
Si4 0.00002 0.00196 -0.00049
Si5 -0.00006 0.00013 -0.00056
Si6 0.00006 0.00011 -0.00018
Si7 0.00008 0.00072 -0.00066
Si8 -0.00008 0.08444 0.02519
Si9 -0.00002 -0.01050 -0.00063
Si10 -0.00013 -0.00011 -0.00038
Si11 0.00010 0.00013 -0.00041
Si12 0.00000 -0.00331 -0.00510
Si13 -0.00004 0.00013 -0.00007
Si14 0.00003 -0.00005 0.00012
Si15 -0.00001 -0.00011 0.00008
Si16 0.00003 0.00015 0.00003
Si17 -0.00008 0.00001 0.00003
Si18 0.00005 -0.00014 -0.00014
Si19 0.00003 0.00009 0.00001
Si20 -0.00001 -0.00024 0.00009
Si21 0.00011 0.00012 0.00062
Si22 0.00002 0.00007 -0.00006
Si23 -0.00001 0.00001 0.00005
Si24 -0.00004 -0.00008 -0.00029
Ni1 -0.00008 0.00056 -0.00027
Ni2 0.00010 -0.00006 -0.00019
Ni3 -0.00003 -0.02769 -0.01714
Ni4 0.00016 -0.02344 0.00855
Ni5 0.00001 0.00024 -0.00002
Ni6 0.00000 -0.00065 0.00007
Ni7 0.00000 0.00006 0.00010
Ni8 0.00000 -0.00223 0.00022
Ni9 0.00006 0.00024 0.00025
Ni10 -0.00029 -0.00011 0.00034
Ni11 -0.00004 0.00095 -0.00016
Ni12 0.00002 -0.00031 0.00074
Ni13 -0.00013 0.00000 -0.00005
Ni14 0.00008 -0.00005 0.00007
Ni15 -0.00003 -0.00011 -0.00005
Ni16 0.00031 0.00006 -0.00002
Ni17 0.00000 0.00019 0.00002
Ni18 -0.00001 -0.00019 -0.00013
Ni19 0.00001 0.00007 0.00014
Ni20 -0.00012 -0.00003 0.00007
Ni21 0.00003 -0.00002 -0.00007
Ni22 -0.00009 0.00010 0.00000
Ni23 -0.00011 0.00019 -0.00050
Ni24 0.00004 -0.00024 -0.00009
In1 -0.00001 0.00034 0.00008
In2 0.00000 -0.00025 0.00039
In3 -0.00002 -0.00019 0.00020
In4 0.00000 0.00014 -0.00019
In5 0.00003 0.00102 0.00028
In6 0.00006 0.00001 0.00065
In7 -0.00013 0.00011 0.00043
In8 0.00003 -0.00092 -0.00145
In9 0.00001 -0.00007 0.00000
In10 0.00002 0.00009 0.00011
In11 0.00000 0.00018 0.00009
In12 0.00010 -0.00060 -0.00080
In13 0.00011 0.00014 -0.00002
In14 0.00000 -0.00002 -0.00014
In15 -0.00002 0.00009 0.00028
In16 -0.00008 -0.00019 -0.00025

Si8 moved by 0.00051 0.00050 0.01498; energy -245368.079991
Si1 0.00063 0.00855 0.00666
Si2 0.00006 -0.00037 0.00022
Si3 -0.00002 -0.00015 -0.00007
Si4 0.00005 0.00041 0.01063
Si5 -0.00001 -0.00070 0.00160
Si6 0.00005 -0.00002 -0.00019
Si7 0.00008 0.00093 -0.00032
Si8 -0.00697 -0.02679 -0.10170
Si9 0.00016 0.00251 -0.00642
Si10 -0.00014 -0.00014 -0.00025
Si11 0.00010 -0.00001 -0.00061
Si12 0.00012 0.00725 0.02136
Si13 -0.00004 0.00015 -0.00009
Si14 0.00004 -0.00013 0.00027
Si15 -0.00001 -0.00009 0.00008
Si16 0.00003 0.00013 0.00006
Si17 -0.00008 0.00003 0.00013
Si18 0.00004 -0.00010 -0.00005
Si19 0.00004 0.00003 -0.00026
Si20 -0.00001 -0.00025 0.00006
Si21 0.00012 0.00013 0.00064
Si22 0.00000 0.00013 -0.00012
Si23 0.00000 0.00024 -0.00049
Si24 -0.00005 -0.00014 -0.00031
Ni1 -0.00006 -0.00093 0.00226
Ni2 0.00010 0.00010 -0.00061
Ni3 0.00247 0.01401 0.01352
Ni4 0.00176 -0.00763 0.01326
Ni5 0.00001 0.00009 0.00005
Ni6 0.00004 -0.00041 0.00049
Ni7 0.00000 0.00016 0.00016
Ni8 0.00158 0.00572 0.02554
Ni9 0.00005 0.00016 0.00009
Ni10 -0.00027 -0.00005 0.00021
Ni11 0.00003 -0.00369 0.00830
Ni12 0.00003 -0.00018 0.00078
Ni13 -0.00013 -0.00003 -0.00009
Ni14 0.00007 0.00002 -0.00011
Ni15 -0.00004 -0.00011 0.00000
Ni16 0.00032 0.00009 -0.00007
Ni17 0.00000 0.00022 0.00001
Ni18 -0.00001 -0.00017 -0.00017
Ni19 0.00001 0.00011 0.00030
Ni20 -0.00012 -0.00007 0.00016
Ni21 0.00003 0.00003 -0.00007
Ni22 -0.00010 0.00005 0.00021
Ni23 -0.00011 0.00023 -0.00051
Ni24 0.00003 -0.00014 0.00037
In1 -0.00001 0.00014 -0.00005
In2 0.00001 0.00026 0.00033
In3 -0.00001 -0.00012 -0.00013
In4 -0.00001 -0.00045 0.00016
In5 0.00003 0.00036 0.00405
In6 0.00007 0.00005 0.00063
In7 -0.00014 0.00016 0.00034
In8 0.00004 0.00045 0.00035
In9 0.00001 -0.00008 0.00001
In10 0.00001 0.00007 0.00008
In11 -0.00001 0.00018 0.00083
In12 0.00010 -0.00068 -0.00088
In13 0.00012 0.00019 0.00001
In14 0.00001 0.00027 -0.00076
In15 -0.00002 0.00021 0.00027
In16 -0.00008 -0.00020 -0.00019

Si8 moved by -0.00051 -0.00050 -0.01498; energy -245368.079725
Si1 -0.00071 -0.00903 -0.00697
Si2 0.00006 0.00002 0.00005
Si3 -0.00003 -0.00038 -0.00007
Si4 -0.00002 -0.00010 -0.01089
Si5 -0.00009 0.00091 -0.00129
Si6 0.00007 0.00000 0.00010
Si7 0.00009 0.00047 -0.00077
Si8 0.00699 0.02701 0.09864
Si9 -0.00018 -0.00256 0.00633
Si10 -0.00014 -0.00015 -0.00029
Si11 0.00009 0.00001 -0.00008
Si12 -0.00014 -0.00673 -0.02033
Si13 -0.00005 0.00014 -0.00009
Si14 0.00004 -0.00005 0.00002
Si15 -0.00002 -0.00007 0.00000
Si16 0.00003 0.00011 0.00001
Si17 -0.00008 0.00005 0.00007
Si18 0.00005 -0.00010 -0.00017
Si19 0.00003 0.00023 0.00008
Si20 -0.00001 -0.00027 0.00014
Si21 0.00011 0.00019 0.00059
Si22 0.00001 0.00009 -0.00002
Si23 0.00000 -0.00031 0.00017
Si24 -0.00004 -0.00008 -0.00030
Ni1 -0.00011 0.00096 -0.00246
Ni2 0.00011 -0.00010 0.00064
Ni3 -0.00276 -0.01426 -0.01323
Ni4 -0.00160 0.00787 -0.01336
Ni5 0.00000 0.00037 0.00008
Ni6 -0.00002 0.00013 -0.00052
Ni7 0.00000 0.00005 0.00004
Ni8 -0.00138 -0.00557 -0.02439
Ni9 0.00005 0.00017 0.00046
Ni10 -0.00029 0.00016 0.00014
Ni11 -0.00009 0.00336 -0.00723
Ni12 0.00002 -0.00029 0.00056
Ni13 -0.00012 -0.00001 -0.00004
Ni14 0.00007 0.00001 0.00012
Ni15 -0.00003 -0.00006 -0.00008
Ni16 0.00031 0.00002 -0.00001
Ni17 0.00000 0.00015 0.00007
Ni18 0.00000 -0.00020 -0.00009
Ni19 0.00001 -0.00010 -0.00012
Ni20 -0.00012 0.00002 0.00000
Ni21 0.00003 0.00000 -0.00004
Ni22 -0.00010 -0.00010 0.00003
Ni23 -0.00010 0.00017 -0.00047
Ni24 0.00004 -0.00028 -0.00011
In1 -0.00001 -0.00027 -0.00011
In2 -0.00002 -0.00017 -0.00035
In3 -0.00002 -0.00013 0.00027
In4 -0.00001 0.00061 0.00005
In5 0.00001 -0.00013 -0.00397
In6 0.00006 -0.00009 0.00070
In7 -0.00013 0.00018 0.00058
In8 0.00001 -0.00086 -0.00084
In9 0.00001 -0.00009 -0.00004
In10 0.00002 0.00011 0.00006
In11 0.00001 -0.00022 -0.00080
In12 0.00010 -0.00050 -0.00092
In13 0.00012 0.00009 -0.00004
In14 0.00000 -0.00047 0.00041
In15 -0.00002 0.00028 0.00030
In16 -0.00007 -0.00019 -0.00024

Si9 moved by 0.01500 0.00000 0.00000; energy -245368.079689
Si1 0.00088 0.00002 -0.00013
Si2 0.00004 -0.00017 0.00011
Si3 0.00001 -0.00027 -0.00007
Si4 0.00020 0.00011 -0.00003
Si5 -0.00020 0.00010 0.00012
Si6 0.00008 -0.00001 -0.00005
Si7 0.00016 0.00071 -0.00056
Si8 0.00460 -0.00007 0.00011
Si9 -0.12367 -0.00084 -0.00241
Si10 -0.00017 -0.00014 -0.00027
Si11 0.00008 0.00000 -0.00034
Si12 0.03437 -0.00077 0.00075
Si13 -0.00005 0.00014 -0.00009
Si14 0.00005 -0.00009 0.00015
Si15 -0.00002 -0.00008 0.00004
Si16 0.00003 0.00012 0.00003
Si17 -0.00008 0.00004 0.00011
Si18 0.00003 -0.00010 -0.00011
Si19 0.00005 0.00012 -0.00009
Si20 -0.00001 -0.00026 0.00011
Si21 0.00012 0.00016 0.00062
Si22 0.00003 0.00011 -0.00007
Si23 0.00002 -0.00004 -0.00015
Si24 -0.00004 -0.00011 -0.00030
Ni1 0.00175 0.00000 0.00005
Ni2 0.00008 -0.00001 0.00003
Ni3 0.00120 -0.00006 0.00018
Ni4 0.00682 0.00008 0.00001
Ni5 0.00002 0.00023 0.00009
Ni6 -0.00009 -0.00014 0.00002
Ni7 -0.00009 0.00010 0.00010
Ni8 -0.00591 0.00016 -0.00007
Ni9 0.00005 0.00017 0.00028
Ni10 -0.00025 0.00005 0.00018
Ni11 0.07709 0.00155 0.00141
Ni12 0.00002 -0.00024 0.00067
Ni13 -0.00013 -0.00002 -0.00006
Ni14 0.00008 0.00002 0.00000
Ni15 -0.00003 -0.00008 -0.00004
Ni16 0.00031 0.00006 -0.00004
Ni17 0.00001 0.00019 0.00004
Ni18 -0.00001 -0.00019 -0.00014
Ni19 -0.00002 0.00000 0.00007
Ni20 -0.00012 -0.00002 0.00008
Ni21 0.00004 0.00002 -0.00006
Ni22 -0.00012 -0.00002 0.00012
Ni23 -0.00010 0.00020 -0.00049
Ni24 0.00007 -0.00021 0.00013
In1 -0.00004 -0.00006 -0.00008
In2 -0.00015 0.00004 -0.00002
In3 -0.00005 -0.00012 0.00007
In4 -0.00029 0.00007 0.00010
In5 0.00315 0.00015 -0.00004
In6 0.00005 -0.00003 0.00067
In7 -0.00010 0.00017 0.00046
In8 0.00001 -0.00022 -0.00025
In9 0.00001 -0.00009 -0.00002
In10 0.00001 0.00009 0.00007
In11 -0.00002 -0.00002 0.00001
In12 0.00011 -0.00058 -0.00090
In13 0.00011 0.00014 -0.00002
In14 0.00005 -0.00009 -0.00018
In15 0.00004 0.00024 0.00029
In16 -0.00008 -0.00020 -0.00021

Si9 moved by -0.01500 0.00000 0.00000; energy -245368.079690
Si1 -0.00095 0.00003 -0.00014
Si2 0.00007 -0.00018 0.00012
Si3 -0.00006 -0.00025 -0.00008
Si4 -0.00017 0.00011 -0.00003
Si5 0.00010 0.00010 0.00013
Si6 0.00004 -0.00001 -0.00004
Si7 0.00000 0.00071 -0.00055
Si8 -0.00467 -0.00008 0.00010
Si9 0.12365 -0.00084 -0.00231
Si10 -0.00011 -0.00015 -0.00026
Si11 0.00012 0.00001 -0.00034
Si12 -0.03439 -0.00078 0.00073
Si13 -0.00004 0.00014 -0.00009
Si14 0.00002 -0.00009 0.00015
Si15 0.00000 -0.00008 0.00004
Si16 0.00003 0.00012 0.00003
Si17 -0.00008 0.00005 0.00009
Si18 0.00006 -0.00010 -0.00010
Si19 0.00002 0.00013 -0.00008
Si20 -0.00002 -0.00026 0.00010
Si21 0.00012 0.00016 0.00062
Si22 -0.00001 0.00011 -0.00007
Si23 -0.00003 -0.00003 -0.00016
Si24 -0.00005 -0.00011 -0.00031
Ni1 -0.00192 0.00000 0.00005
Ni2 0.00012 -0.00001 0.00004
Ni3 -0.00131 -0.00001 0.00018
Ni4 -0.00654 0.00005 0.00001
Ni5 -0.00001 0.00023 0.00007
Ni6 0.00011 -0.00014 0.00001
Ni7 0.00009 0.00010 0.00010
Ni8 0.00590 0.00016 -0.00006
Ni9 0.00006 0.00016 0.00027
Ni10 -0.00031 0.00006 0.00018
Ni11 -0.07715 0.00152 0.00135
Ni12 0.00003 -0.00024 0.00067
Ni13 -0.00012 -0.00002 -0.00007
Ni14 0.00006 0.00001 0.00001
Ni15 -0.00004 -0.00008 -0.00003
Ni16 0.00032 0.00006 -0.00004
Ni17 -0.00001 0.00019 0.00004
Ni18 0.00000 -0.00019 -0.00013
Ni19 0.00004 0.00000 0.00008
Ni20 -0.00012 -0.00003 0.00008
Ni21 0.00002 0.00002 -0.00005
Ni22 -0.00009 -0.00002 0.00011
Ni23 -0.00011 0.00020 -0.00049
Ni24 0.00000 -0.00021 0.00012
In1 0.00002 -0.00007 -0.00007
In2 0.00014 0.00004 -0.00002
In3 0.00002 -0.00013 0.00007
In4 0.00028 0.00009 0.00009
In5 -0.00311 0.00015 -0.00005
In6 0.00007 -0.00002 0.00067
In7 -0.00017 0.00017 0.00045
In8 0.00004 -0.00022 -0.00025
In9 0.00001 -0.00008 -0.00002
In10 0.00002 0.00009 0.00007
In11 0.00003 -0.00003 0.00001
In12 0.00010 -0.00059 -0.00090
In13 0.00012 0.00014 -0.00001
In14 -0.00004 -0.00010 -0.00017
In15 -0.00009 0.00024 0.00029
In16 -0.00008 -0.00019 -0.00022

Si9 moved by 0.00000 0.01500 0.00000; energy -245368.079310
Si1 -0.00003 -0.00170 0.00019
Si2 0.00006 -0.00016 0.00004
Si3 -0.00003 -0.00028 -0.00018
Si4 0.00002 0.00397 -0.00216
Si5 -0.00006 0.00004 0.00025
Si6 0.00006 0.00015 -0.00019
Si7 0.00008 0.00068 -0.00047
Si8 -0.00004 0.01039 0.00221
Si9 -0.00004 -0.17779 0.00183
Si10 -0.00013 -0.00010 -0.00027
Si11 0.00009 0.00001 -0.00041
Si12 0.00001 0.02030 -0.01811
Si13 -0.00005 0.00013 -0.00009
Si14 0.00004 -0.00012 0.00013
Si15 -0.00002 -0.00011 0.00007
Si16 0.00003 0.00014 0.00004
Si17 -0.00009 0.00002 0.00006
Si18 0.00005 -0.00012 -0.00012
Si19 0.00003 0.00016 -0.00008
Si20 -0.00001 -0.00025 0.00008
Si21 0.00012 0.00014 0.00062
Si22 0.00001 0.00010 0.00000
Si23 -0.00001 -0.00012 0.00001
Si24 -0.00004 -0.00012 -0.00029
Ni1 -0.00008 0.00151 0.00063
Ni2 0.00010 0.00011 0.00017
Ni3 -0.00005 0.01211 -0.02320
Ni4 0.00013 0.01082 0.00916
Ni5 0.00002 0.00016 0.00017
Ni6 0.00000 -0.00047 0.00004
Ni7 0.00000 0.00013 0.00006
Ni8 0.00000 0.08673 -0.00043
Ni9 0.00005 0.00012 0.00020
Ni10 -0.00028 0.00005 0.00029
Ni11 -0.00002 0.02800 0.02622
Ni12 0.00002 -0.00025 0.00077
Ni13 -0.00012 -0.00002 -0.00005
Ni14 0.00007 0.00001 0.00008
Ni15 -0.00003 -0.00009 -0.00003
Ni16 0.00032 0.00006 -0.00002
Ni17 0.00000 0.00019 0.00001
Ni18 -0.00001 -0.00018 -0.00014
Ni19 0.00001 -0.00005 0.00006
Ni20 -0.00012 -0.00004 0.00011
Ni21 0.00003 0.00001 0.00002
Ni22 -0.00010 0.00002 0.00005
Ni23 -0.00010 0.00020 -0.00053
Ni24 0.00004 -0.00022 -0.00013
In1 -0.00001 -0.00013 -0.00009
In2 0.00000 0.00031 -0.00023
In3 -0.00001 -0.00012 0.00017
In4 -0.00001 0.00020 0.00059
In5 0.00002 0.00595 0.00241
In6 0.00005 0.00001 0.00067
In7 -0.00012 0.00015 0.00039
In8 0.00003 -0.00001 0.00007
In9 0.00001 -0.00006 -0.00003
In10 0.00001 0.00007 0.00011
In11 0.00000 -0.00017 0.00020
In12 0.00010 -0.00060 -0.00085
In13 0.00012 0.00015 -0.00002
In14 0.00000 -0.00002 -0.00002
In15 -0.00003 0.00017 0.00022
In16 -0.00008 -0.00021 -0.00023

Si9 moved by 0.00000 -0.01500 0.00000; energy -245368.079241
Si1 -0.00003 0.00169 -0.00034
Si2 0.00005 -0.00018 0.00019
Si3 -0.00002 -0.00024 0.00002
Si4 0.00001 -0.00374 0.00198
Si5 -0.00004 0.00013 0.00001
Si6 0.00006 -0.00018 0.00009
Si7 0.00009 0.00073 -0.00064
Si8 -0.00003 -0.01053 -0.00218
Si9 0.00003 0.18043 -0.00229
Si10 -0.00014 -0.00019 -0.00026
Si11 0.00010 0.00000 -0.00027
Si12 -0.00003 -0.02042 0.01886
Si13 -0.00004 0.00016 -0.00009
Si14 0.00003 -0.00006 0.00016
Si15 -0.00001 -0.00005 0.00001
Si16 0.00003 0.00009 0.00003
Si17 -0.00007 0.00006 0.00014
Si18 0.00004 -0.00007 -0.00009
Si19 0.00003 0.00009 -0.00010
Si20 -0.00002 -0.00028 0.00013
Si21 0.00011 0.00018 0.00062
Si22 0.00001 0.00012 -0.00014
Si23 0.00000 0.00006 -0.00033
Si24 -0.00005 -0.00011 -0.00033
Ni1 -0.00009 -0.00151 -0.00055
Ni2 0.00010 -0.00012 -0.00010
Ni3 -0.00006 -0.01211 0.02244
Ni4 0.00014 -0.01095 -0.00999
Ni5 -0.00001 0.00030 -0.00001
Ni6 0.00002 0.00020 0.00001
Ni7 0.00000 0.00008 0.00014
Ni8 -0.00001 -0.08931 0.00093
Ni9 0.00005 0.00021 0.00035
Ni10 -0.00028 0.00006 0.00008
Ni11 -0.00004 -0.02747 -0.02563
Ni12 0.00003 -0.00022 0.00057
Ni13 -0.00013 -0.00002 -0.00008
Ni14 0.00007 0.00002 -0.00007
Ni15 -0.00003 -0.00008 -0.00005
Ni16 0.00032 0.00005 -0.00006
Ni17 0.00000 0.00018 0.00008
Ni18 0.00000 -0.00019 -0.00013
Ni19 0.00001 0.00005 0.00011
Ni20 -0.00012 -0.00002 0.00006
Ni21 0.00003 0.00002 -0.00012
Ni22 -0.00010 -0.00007 0.00018
Ni23 -0.00010 0.00020 -0.00046
Ni24 0.00003 -0.00020 0.00038
In1 -0.00001 0.00000 -0.00006
In2 -0.00001 -0.00021 0.00018
In3 -0.00002 -0.00012 -0.00003
In4 -0.00001 -0.00004 -0.00036
In5 0.00002 -0.00572 -0.00235
In6 0.00007 -0.00006 0.00066
In7 -0.00014 0.00019 0.00052
In8 0.00002 -0.00043 -0.00059
In9 0.00001 -0.00012 0.00000
In10 0.00002 0.00011 0.00003
In11 0.00000 0.00013 -0.00017
In12 0.00010 -0.00057 -0.00095
In13 0.00012 0.00013 0.00000
In14 0.00000 -0.00019 -0.00034
In15 -0.00002 0.00031 0.00036
In16 -0.00008 -0.00018 -0.00020

Si9 moved by 0.00051 0.00050 0.01498; energy -245368.079542
Si1 -0.00001 0.00040 0.01070
Si2 0.00006 -0.00021 0.00016
Si3 -0.00002 -0.00030 -0.00020
Si4 0.00002 -0.00176 0.01095
Si5 -0.00007 0.00065 0.00116
Si6 0.00006 0.00009 0.00022
Si7 0.00008 0.00078 -0.00041
Si8 0.00012 0.00111 -0.00619
Si9 -0.00443 -0.00450 -0.14156
Si10 -0.00013 -0.00015 -0.00023
Si11 0.00009 0.00002 -0.00040
Si12 0.00121 -0.01470 0.01631
Si13 -0.00004 0.00010 -0.00007
Si14 0.00003 -0.00002 0.00016
Si15 -0.00001 -0.00015 0.00002
Si16 0.00002 0.00018 0.00001
Si17 -0.00008 0.00003 0.00007
Si18 0.00004 -0.00008 -0.00008
Si19 0.00004 0.00012 -0.00013
Si20 -0.00001 -0.00024 0.00010
Si21 0.00012 0.00014 0.00057
Si22 0.00001 0.00019 0.00017
Si23 0.00001 -0.00005 -0.00021
Si24 -0.00005 -0.00009 -0.00032
Ni1 -0.00002 0.00027 0.00217
Ni2 0.00010 -0.00012 -0.00034
Ni3 0.00001 -0.01869 0.04203
Ni4 0.00036 0.00945 0.01960
Ni5 0.00001 0.00023 -0.00006
Ni6 0.00001 0.00002 -0.00060
Ni7 0.00000 0.00009 0.00028
Ni8 -0.00020 0.00320 0.00383
Ni9 0.00006 0.00021 0.00027
Ni10 -0.00028 0.00010 -0.00004
Ni11 0.00276 0.02317 0.02643
Ni12 0.00001 -0.00019 0.00066
Ni13 -0.00013 0.00002 -0.00013
Ni14 0.00007 -0.00001 0.00008
Ni15 -0.00003 -0.00008 -0.00008
Ni16 0.00032 0.00002 0.00000
Ni17 0.00001 0.00020 -0.00001
Ni18 -0.00001 -0.00022 -0.00003
Ni19 0.00001 0.00005 0.00006
Ni20 -0.00012 -0.00005 0.00010
Ni21 0.00003 0.00013 0.00000
Ni22 -0.00010 -0.00009 0.00014
Ni23 -0.00010 0.00020 -0.00044
Ni24 0.00003 -0.00027 -0.00031
In1 -0.00002 -0.00006 0.00000
In2 0.00000 -0.00011 -0.00024
In3 -0.00002 -0.00051 0.00002
In4 -0.00001 0.00115 0.00158
In5 0.00012 0.00272 0.00945
In6 0.00005 0.00001 0.00062
In7 -0.00012 0.00014 0.00037
In8 0.00003 -0.00178 0.00392
In9 0.00000 -0.00003 -0.00002
In10 0.00002 0.00005 0.00007
In11 0.00000 -0.00040 -0.00022
In12 0.00011 -0.00059 -0.00096
In13 0.00011 0.00015 -0.00003
In14 0.00001 -0.00025 0.00065
In15 -0.00002 0.00053 0.00063
In16 -0.00008 -0.00021 -0.00021

Si9 moved by -0.00051 -0.00050 -0.01498; energy -245368.079531
Si1 -0.00006 -0.00033 -0.01109
Si2 0.00006 -0.00014 0.00008
Si3 -0.00003 -0.00023 0.00005
Si4 0.00001 0.00201 -0.01138
Si5 -0.00003 -0.00046 -0.00091
Si6 0.00006 -0.00011 -0.00032
Si7 0.00009 0.00064 -0.00070
Si8 -0.00019 -0.00128 0.00647
Si9 0.00407 0.00334 0.14681
Si10 -0.00014 -0.00014 -0.00030
Si11 0.00011 -0.00001 -0.00028
Si12 -0.00113 0.01429 -0.01610
Si13 -0.00005 0.00018 -0.00010
Si14 0.00004 -0.00016 0.00013
Si15 -0.00002 -0.00001 0.00006
Si16 0.00003 0.00005 0.00005
Si17 -0.00007 0.00005 0.00013
Si18 0.00004 -0.00012 -0.00013
Si19 0.00003 0.00014 -0.00005
Si20 -0.00002 -0.00029 0.00011
Si21 0.00011 0.00017 0.00066
Si22 0.00001 0.00003 -0.00031
Si23 -0.00001 -0.00002 -0.00009
Si24 -0.00005 -0.00013 -0.00029
Ni1 -0.00015 -0.00030 -0.00215
Ni2 0.00011 0.00012 0.00039
Ni3 -0.00009 0.02056 -0.04493
Ni4 -0.00008 -0.01071 -0.02171
Ni5 0.00000 0.00023 0.00023
Ni6 0.00001 -0.00031 0.00067
Ni7 0.00001 0.00012 -0.00008
Ni8 0.00019 -0.00302 -0.00440
Ni9 0.00005 0.00011 0.00028
Ni10 -0.00028 0.00000 0.00041
Ni11 -0.00259 -0.02218 -0.02647
Ni12 0.00003 -0.00028 0.00068
Ni13 -0.00013 -0.00006 0.00000
Ni14 0.00007 0.00004 -0.00007
Ni15 -0.00004 -0.00009 0.00001
Ni16 0.00032 0.00009 -0.00009
Ni17 -0.00001 0.00018 0.00009
Ni18 -0.00001 -0.00015 -0.00023
Ni19 0.00001 -0.00005 0.00010
Ni20 -0.00012 0.00000 0.00007
Ni21 0.00003 -0.00010 -0.00010
Ni22 -0.00010 0.00005 0.00008
Ni23 -0.00010 0.00020 -0.00054
Ni24 0.00004 -0.00014 0.00056
In1 0.00000 -0.00007 -0.00016
In2 -0.00001 0.00020 0.00021
In3 -0.00001 0.00026 0.00012
In4 0.00000 -0.00099 -0.00136
In5 -0.00008 -0.00233 -0.00932
In6 0.00007 -0.00006 0.00071
In7 -0.00015 0.00020 0.00054
In8 0.00002 0.00131 -0.00429
In9 0.00002 -0.00014 -0.00002
In10 0.00001 0.00013 0.00007
In11 0.00000 0.00036 0.00026
In12 0.00009 -0.00059 -0.00084
In13 0.00012 0.00013 0.00000
In14 0.00000 0.00003 -0.00099
In15 -0.00003 -0.00005 -0.00004
In16 -0.00007 -0.00018 -0.00021

Si10 moved by 0.01500 0.00000 0.00000; energy -245368.079693
Si1 -0.00003 0.00003 -0.00013
Si2 0.00127 -0.00018 0.00014
Si3 -0.00012 -0.00025 -0.00012
Si4 0.00002 0.00011 -0.00007
Si5 -0.00009 0.00010 0.00013
Si6 -0.00009 -0.00001 -0.00004
Si7 0.00478 0.00067 -0.00060
Si8 0.00003 -0.00011 0.00007
Si9 -0.00004 -0.00005 0.00011
Si10 -0.12337 0.00057 0.00216
Si11 0.03600 0.00085 -0.00100
Si12 0.00001 0.00003 0.00009
Si13 -0.00008 0.00015 -0.00008
Si14 0.00004 -0.00009 0.00014
Si15 -0.00002 -0.00008 0.00003
Si16 0.00004 0.00012 0.00004
Si17 -0.00011 0.00004 0.00010
Si18 0.00003 -0.00010 -0.00010
Si19 0.00004 0.00014 -0.00009
Si20 -0.00004 -0.00027 0.00010
Si21 0.00015 0.00016 0.00062
Si22 0.00001 0.00011 -0.00007
Si23 -0.00001 -0.00003 -0.00015
Si24 -0.00012 -0.00011 -0.00031
Ni1 -0.00011 -0.00001 0.00001
Ni2 0.00187 0.00000 -0.00001
Ni3 -0.00007 0.00001 0.00004
Ni4 0.00016 0.00003 -0.00007
Ni5 -0.00002 0.00023 0.00008
Ni6 0.00005 -0.00014 0.00002
Ni7 -0.00600 -0.00010 0.00006
Ni8 -0.00008 -0.00004 -0.00010
Ni9 0.00168 0.00019 0.00013
Ni10 0.00621 0.00004 0.00010
Ni11 -0.00004 0.00017 -0.00009
Ni12 0.07509 -0.00155 -0.00074
Ni13 -0.00014 -0.00002 -0.00007
Ni14 0.00007 0.00002 0.00001
Ni15 -0.00002 -0.00008 -0.00004
Ni16 0.00031 0.00006 -0.00004
Ni17 0.00001 0.00019 0.00004
Ni18 0.00000 -0.00019 -0.00013
Ni19 0.00002 0.00000 0.00008
Ni20 -0.00005 -0.00003 0.00009
Ni21 0.00003 0.00002 -0.00005
Ni22 -0.00011 -0.00003 0.00012
Ni23 -0.00012 0.00020 -0.00050
Ni24 0.00004 -0.00021 0.00012
In1 -0.00007 -0.00006 -0.00007
In2 -0.00002 0.00005 -0.00002
In3 -0.00001 -0.00013 0.00007
In4 -0.00002 0.00009 0.00009
In5 0.00004 0.00012 -0.00002
In6 -0.00013 -0.00002 0.00066
In7 0.00293 0.00014 0.00048
In8 0.00001 -0.00022 -0.00026
In9 0.00002 -0.00009 -0.00002
In10 0.00001 0.00009 0.00007
In11 0.00000 -0.00003 0.00001
In12 0.00007 -0.00059 -0.00091
In13 0.00017 0.00013 -0.00001
In14 0.00001 -0.00010 -0.00017
In15 -0.00002 0.00024 0.00030
In16 -0.00006 -0.00018 -0.00022

Si10 moved by -0.01500 0.00000 0.00000; energy -245368.079694
Si1 -0.00004 0.00002 -0.00012
Si2 -0.00115 -0.00017 0.00011
Si3 0.00007 -0.00026 -0.00011
Si4 0.00001 0.00011 -0.00007
Si5 -0.00001 0.00010 0.00013
Si6 0.00021 0.00000 -0.00005
Si7 -0.00461 0.00068 -0.00058
Si8 -0.00011 -0.00009 0.00007
Si9 0.00002 -0.00006 0.00010
Si10 0.12309 0.00058 0.00217
Si11 -0.03581 0.00082 -0.00100
Si12 -0.00003 0.00003 0.00009
Si13 -0.00001 0.00014 -0.00009
Si14 0.00003 -0.00009 0.00015
Si15 -0.00001 -0.00008 0.00004
Si16 0.00002 0.00012 0.00003
Si17 -0.00005 0.00004 0.00010
Si18 0.00005 -0.00010 -0.00011
Si19 0.00003 0.00012 -0.00009
Si20 0.00001 -0.00026 0.00010
Si21 0.00009 0.00016 0.00062
Si22 0.00001 0.00011 -0.00007
Si23 0.00001 -0.00003 -0.00015
Si24 0.00002 -0.00011 -0.00030
Ni1 -0.00006 0.00001 0.00001
Ni2 -0.00167 -0.00001 -0.00001
Ni3 -0.00004 0.00000 0.00003
Ni4 0.00012 0.00004 -0.00007
Ni5 0.00003 0.00023 0.00009
Ni6 -0.00003 -0.00015 0.00002
Ni7 0.00601 -0.00009 0.00007
Ni8 0.00007 -0.00004 -0.00010
Ni9 -0.00157 0.00021 0.00015
Ni10 -0.00677 0.00003 0.00012
Ni11 -0.00002 0.00018 -0.00009
Ni12 -0.07505 -0.00156 -0.00078
Ni13 -0.00011 -0.00002 -0.00005
Ni14 0.00007 0.00001 0.00000
Ni15 -0.00005 -0.00008 -0.00003
Ni16 0.00032 0.00006 -0.00004
Ni17 0.00000 0.00019 0.00004
Ni18 -0.00001 -0.00018 -0.00014
Ni19 0.00001 0.00000 0.00008
Ni20 -0.00019 -0.00003 0.00008
Ni21 0.00003 0.00001 -0.00005
Ni22 -0.00009 -0.00002 0.00011
Ni23 -0.00008 0.00020 -0.00050
Ni24 0.00003 -0.00020 0.00013
In1 0.00005 -0.00006 -0.00008
In2 0.00002 0.00004 -0.00003
In3 -0.00002 -0.00011 0.00007
In4 0.00000 0.00008 0.00010
In5 -0.00001 0.00012 -0.00002
In6 0.00025 -0.00003 0.00066
In7 -0.00320 0.00015 0.00047
In8 0.00004 -0.00022 -0.00026
In9 0.00000 -0.00009 -0.00002
In10 0.00002 0.00009 0.00007
In11 0.00000 -0.00002 0.00001
In12 0.00013 -0.00058 -0.00090
In13 0.00006 0.00014 -0.00001
In14 -0.00001 -0.00011 -0.00018
In15 -0.00002 0.00024 0.00029
In16 -0.00009 -0.00020 -0.00021

Si10 moved by 0.00000 0.01500 0.00000; energy -245368.079246
Si1 -0.00003 0.00005 -0.00021
Si2 0.00006 -0.00169 0.00016
Si3 -0.00002 0.00349 -0.00201
Si4 0.00001 0.00009 -0.00018
Si5 -0.00004 0.00022 0.00016
Si6 0.00005 0.00010 0.00045
Si7 0.00008 0.01069 0.00165
Si8 -0.00004 -0.00014 0.00008
Si9 -0.00001 -0.00001 0.00010
Si10 -0.00018 -0.17844 0.00396
Si11 0.00012 0.02083 -0.01959
Si12 -0.00002 0.00004 0.00000
Si13 -0.00005 0.00009 -0.00009
Si14 0.00003 -0.00011 0.00018
Si15 -0.00001 -0.00005 0.00006
Si16 0.00003 0.00010 0.00010
Si17 -0.00008 0.00001 0.00008
Si18 0.00004 -0.00015 -0.00010
Si19 0.00003 0.00015 -0.00012
Si20 -0.00001 -0.00017 0.00003
Si21 0.00012 0.00015 0.00065
Si22 0.00001 0.00009 -0.00008
Si23 0.00001 -0.00002 -0.00013
Si24 -0.00005 -0.00015 -0.00016
Ni1 -0.00008 0.00010 0.00018
Ni2 0.00010 0.00149 0.00005
Ni3 -0.00005 -0.00003 0.00001
Ni4 0.00013 0.00003 0.00004
Ni5 0.00000 -0.00011 -0.00007
Ni6 0.00002 -0.00021 -0.00007
Ni7 0.00001 0.08912 -0.00144
Ni8 0.00000 0.00000 -0.00011
Ni9 0.00006 0.01216 -0.02063
Ni10 -0.00028 0.01018 0.00860
Ni11 -0.00004 0.00014 0.00000
Ni12 0.00003 0.02676 0.02545
Ni13 -0.00013 -0.00001 0.00001
Ni14 0.00007 0.00002 -0.00002
Ni15 -0.00003 -0.00012 0.00008
Ni16 0.00032 0.00012 -0.00002
Ni17 0.00000 0.00021 0.00003
Ni18 0.00000 -0.00016 -0.00021
Ni19 0.00001 -0.00002 0.00013
Ni20 -0.00012 -0.00010 0.00021
Ni21 0.00003 0.00001 -0.00007
Ni22 -0.00010 -0.00001 0.00009
Ni23 -0.00010 0.00018 -0.00062
Ni24 0.00003 -0.00020 0.00010
In1 -0.00001 0.00011 -0.00007
In2 0.00000 -0.00006 -0.00007
In3 -0.00002 -0.00011 0.00008
In4 -0.00002 0.00009 0.00013
In5 0.00002 0.00010 -0.00007
In6 0.00005 0.00093 0.00080
In7 -0.00013 0.00489 0.00276
In8 0.00003 -0.00018 -0.00024
In9 0.00001 -0.00010 0.00001
In10 0.00002 0.00012 0.00006
In11 0.00000 -0.00004 0.00000
In12 0.00010 -0.00042 -0.00022
In13 0.00012 0.00003 -0.00004
In14 0.00001 -0.00009 -0.00020
In15 -0.00003 0.00023 0.00030
In16 -0.00008 -0.00019 0.00011

Si10 moved by 0.00000 -0.01500 0.00000; energy -245368.079336
Si1 -0.00004 0.00000 -0.00004
Si2 0.00006 0.00136 -0.00002
Si3 -0.00004 -0.00401 0.00189
Si4 0.00002 0.00014 0.00004
Si5 -0.00006 -0.00002 0.00010
Si6 0.00007 -0.00011 -0.00054
Si7 0.00008 -0.00931 -0.00264
Si8 -0.00004 -0.00006 0.00006
Si9 -0.00001 -0.00009 0.00010
Si10 -0.00010 0.17558 -0.00388
Si11 0.00008 -0.02062 0.01831
Si12 0.00000 0.00003 0.00018
Si13 -0.00005 0.00020 -0.00009
Si14 0.00004 -0.00007 0.00011
Si15 -0.00002 -0.00011 0.00002
Si16 0.00003 0.00014 -0.00004
Si17 -0.00007 0.00007 0.00012
Si18 0.00005 -0.00005 -0.00011
Si19 0.00003 0.00011 -0.00006
Si20 -0.00001 -0.00035 0.00018
Si21 0.00012 0.00017 0.00058
Si22 0.00001 0.00013 -0.00006
Si23 -0.00001 -0.00004 -0.00018
Si24 -0.00004 -0.00008 -0.00046
Ni1 -0.00009 -0.00010 -0.00015
Ni2 0.00010 -0.00150 -0.00004
Ni3 -0.00006 0.00003 0.00006
Ni4 0.00014 0.00004 -0.00019
Ni5 0.00001 0.00058 0.00022
Ni6 0.00000 -0.00008 0.00010
Ni7 -0.00001 -0.08659 0.00108
Ni8 -0.00001 -0.00008 -0.00008
Ni9 0.00004 -0.01187 0.02197
Ni10 -0.00028 -0.00987 -0.00759
Ni11 -0.00002 0.00022 -0.00018
Ni12 0.00001 -0.02743 -0.02485
Ni13 -0.00012 -0.00003 -0.00013
Ni14 0.00007 0.00001 0.00003
Ni15 -0.00004 -0.00004 -0.00015
Ni16 0.00032 -0.00001 -0.00006
Ni17 0.00000 0.00017 0.00005
Ni18 -0.00001 -0.00021 -0.00005
Ni19 0.00001 0.00003 0.00003
Ni20 -0.00012 0.00006 -0.00005
Ni21 0.00003 0.00002 -0.00004
Ni22 -0.00011 -0.00003 0.00013
Ni23 -0.00010 0.00022 -0.00035
Ni24 0.00004 -0.00022 0.00015
In1 -0.00001 -0.00024 -0.00008
In2 0.00000 0.00015 0.00003
In3 -0.00002 -0.00013 0.00006
In4 0.00000 0.00007 0.00007
In5 0.00002 0.00014 0.00003
In6 0.00007 -0.00095 0.00055
In7 -0.00013 -0.00454 -0.00197
In8 0.00002 -0.00025 -0.00027
In9 0.00001 -0.00007 -0.00004
In10 0.00001 0.00006 0.00008
In11 0.00000 -0.00001 0.00003
In12 0.00010 -0.00073 -0.00160
In13 0.00012 0.00026 0.00002
In14 -0.00001 -0.00012 -0.00015
In15 -0.00002 0.00025 0.00028
In16 -0.00008 -0.00020 -0.00053

Si10 moved by 0.00051 0.00050 0.01498; energy -245368.079608
Si1 -0.00004 -0.00006 -0.00013
Si2 0.00010 0.00000 0.01109
Si3 -0.00004 -0.00206 0.01062
Si4 0.00002 0.00013 -0.00022
Si5 -0.00006 0.00020 0.00048
Si6 0.00005 0.00050 0.00103
Si7 0.00024 0.00174 -0.00632
Si8 -0.00003 0.00001 0.00008
Si9 -0.00002 -0.00006 0.00014
Si10 -0.00416 -0.00163 -0.14056
Si11 0.00127 -0.01442 0.01551
Si12 0.00000 -0.00001 0.00006
Si13 -0.00006 0.00019 -0.00008
Si14 0.00005 -0.00011 0.00014
Si15 -0.00002 -0.00005 -0.00001
Si16 0.00004 0.00008 -0.00003
Si17 -0.00008 0.00008 0.00002
Si18 0.00005 -0.00007 -0.00014
Si19 0.00003 0.00012 -0.00007
Si20 -0.00001 -0.00030 0.00009
Si21 0.00011 0.00015 0.00065
Si22 0.00001 0.00012 -0.00011
Si23 -0.00001 0.00000 -0.00016
Si24 -0.00004 -0.00013 -0.00010
Ni1 -0.00009 -0.00010 -0.00043
Ni2 0.00016 0.00039 0.00277
Ni3 -0.00005 0.00010 0.00001
Ni4 0.00013 0.00002 -0.00026
Ni5 0.00001 0.00045 -0.00061
Ni6 0.00001 -0.00015 -0.00007
Ni7 -0.00021 0.00359 0.00364
Ni8 0.00000 -0.00007 0.00014
Ni9 0.00009 -0.01913 0.04313
Ni10 -0.00006 0.00908 0.01956
Ni11 -0.00003 0.00021 -0.00013
Ni12 0.00250 0.02116 0.02632
Ni13 -0.00013 -0.00007 0.00014
Ni14 0.00007 0.00003 -0.00003
Ni15 -0.00002 0.00002 0.00002
Ni16 0.00032 0.00006 -0.00012
Ni17 0.00000 0.00016 0.00011
Ni18 0.00000 -0.00018 -0.00013
Ni19 0.00001 0.00000 0.00004
Ni20 -0.00012 -0.00013 -0.00009
Ni21 0.00002 0.00003 -0.00007
Ni22 -0.00010 -0.00007 0.00015
Ni23 -0.00011 0.00023 -0.00087
Ni24 0.00004 -0.00022 0.00016
In1 -0.00001 -0.00026 -0.00041
In2 -0.00001 0.00000 0.00005
In3 -0.00001 -0.00014 0.00007
In4 0.00000 0.00007 0.00004
In5 0.00002 0.00015 -0.00015
In6 0.00005 -0.00298 0.00474
In7 -0.00003 0.00306 0.00988
In8 0.00002 -0.00022 -0.00029
In9 0.00002 -0.00007 -0.00002
In10 0.00001 0.00007 0.00003
In11 0.00001 0.00002 0.00002
In12 0.00010 0.00067 0.00081
In13 0.00012 -0.00027 0.00035
In14 -0.00001 -0.00010 -0.00017
In15 -0.00002 0.00025 0.00027
In16 -0.00009 -0.00010 -0.00059

Si10 moved by -0.00051 -0.00050 -0.01498; energy -245368.079564
Si1 -0.00003 0.00012 -0.00014
Si2 0.00001 -0.00036 -0.01070
Si3 -0.00002 0.00150 -0.01048
Si4 0.00001 0.00009 0.00007
Si5 -0.00005 -0.00001 -0.00022
Si6 0.00007 -0.00053 -0.00113
Si7 -0.00007 -0.00038 0.00509
Si8 -0.00004 -0.00021 0.00005
Si9 0.00000 -0.00004 0.00007
Si10 0.00423 0.00236 0.13513
Si11 -0.00117 0.01496 -0.01623
Si12 -0.00001 0.00007 0.00012
Si13 -0.00004 0.00010 -0.00009
Si14 0.00003 -0.00007 0.00015
Si15 -0.00001 -0.00011 0.00008
Si16 0.00002 0.00015 0.00009
Si17 -0.00007 0.00000 0.00018
Si18 0.00004 -0.00013 -0.00007
Si19 0.00004 0.00013 -0.00010
Si20 -0.00001 -0.00023 0.00013
Si21 0.00012 0.00016 0.00058
Si22 0.00000 0.00011 -0.00003
Si23 0.00000 -0.00006 -0.00015
Si24 -0.00006 -0.00009 -0.00053
Ni1 -0.00008 0.00010 0.00047
Ni2 0.00004 -0.00040 -0.00274
Ni3 -0.00006 -0.00009 0.00006
Ni4 0.00014 0.00005 0.00011
Ni5 0.00000 0.00004 0.00075
Ni6 0.00001 -0.00013 0.00011
Ni7 0.00021 -0.00363 -0.00307
Ni8 -0.00001 -0.00001 -0.00033
Ni9 -0.00001 0.01768 -0.03966
Ni10 -0.00050 -0.00775 -0.01731
Ni11 -0.00003 0.00014 -0.00005
Ni12 -0.00268 -0.02227 -0.02509
Ni13 -0.00012 0.00003 -0.00027
Ni14 0.00008 0.00000 0.00004
Ni15 -0.00004 -0.00018 -0.00011
Ni16 0.00032 0.00005 0.00005
Ni17 0.00000 0.00021 -0.00003
Ni18 -0.00001 -0.00020 -0.00013
Ni19 0.00002 0.00000 0.00012
Ni20 -0.00012 0.00008 0.00024
Ni21 0.00003 0.00000 -0.00004
Ni22 -0.00011 0.00002 0.00008
Ni23 -0.00009 0.00016 -0.00010
Ni24 0.00003 -0.00019 0.00009
In1 -0.00001 0.00013 0.00025
In2 0.00000 0.00010 -0.00010
In3 -0.00002 -0.00010 0.00008
In4 -0.00001 0.00010 0.00015
In5 0.00002 0.00009 0.00010
In6 0.00007 0.00299 -0.00353
In7 -0.00024 -0.00286 -0.00916
In8 0.00003 -0.00022 -0.00023
In9 0.00000 -0.00010 -0.00001
In10 0.00002 0.00011 0.00011
In11 0.00000 -0.00007 0.00001
In12 0.00010 -0.00185 -0.00263
In13 0.00012 0.00055 -0.00037
In14 0.00002 -0.00011 -0.00018
In15 -0.00002 0.00024 0.00031
In16 -0.00007 -0.00028 0.00017

Si11 moved by 0.01500 0.00000 0.00000; energy -245368.079720
Si1 -0.00004 0.00003 -0.00011
Si2 0.00102 -0.00019 0.00009
Si3 0.00004 -0.00026 -0.00008
Si4 0.00003 0.00010 -0.00007
Si5 -0.00004 0.00010 0.00014
Si6 -0.00015 -0.00001 -0.00008
Si7 0.00345 0.00072 -0.00053
Si8 -0.00005 -0.00010 0.00007
Si9 -0.00003 -0.00006 0.00009
Si10 0.03577 -0.00091 0.00041
Si11 -0.12054 -0.00093 -0.00213
Si12 -0.00001 0.00003 0.00010
Si13 -0.00002 0.00014 -0.00008
Si14 0.00003 -0.00010 0.00013
Si15 0.00000 -0.00008 0.00004
Si16 0.00002 0.00012 0.00002
Si17 -0.00007 0.00004 0.00012
Si18 0.00005 -0.00010 -0.00011
Si19 0.00003 0.00013 -0.00009
Si20 0.00000 -0.00026 0.00010
Si21 0.00009 0.00014 0.00062
Si22 0.00001 0.00012 -0.00006
Si23 -0.00002 -0.00005 -0.00015
Si24 0.00037 -0.00011 -0.00032
Ni1 -0.00010 0.00000 0.00000
Ni2 0.00015 -0.00001 0.00005
Ni3 -0.00006 0.00000 0.00004
Ni4 0.00013 0.00004 -0.00009
Ni5 0.00031 0.00023 0.00010
Ni6 0.00005 -0.00015 0.00001
Ni7 0.06471 0.00134 0.00143
Ni8 0.00005 -0.00004 -0.00009
Ni9 -0.00208 0.00019 0.00028
Ni10 0.00157 0.00006 0.00018
Ni11 -0.00002 0.00019 -0.00009
Ni12 -0.00097 -0.00006 0.00065
Ni13 -0.00012 -0.00002 -0.00006
Ni14 0.00006 0.00001 0.00001
Ni15 -0.00001 -0.00009 -0.00003
Ni16 0.00031 0.00007 -0.00005
Ni17 0.00000 0.00019 0.00005
Ni18 0.00005 -0.00018 -0.00015
Ni19 0.00001 0.00000 0.00007
Ni20 -0.00011 -0.00002 0.00008
Ni21 0.00002 0.00001 -0.00005
Ni22 -0.00009 -0.00002 0.00012
Ni23 -0.00010 0.00020 -0.00048
Ni24 0.00004 -0.00021 0.00012
In1 0.00012 -0.00007 -0.00009
In2 0.00001 0.00005 -0.00001
In3 -0.00001 -0.00010 0.00007
In4 -0.00001 0.00009 0.00010
In5 0.00001 0.00011 -0.00002
In6 0.00055 -0.00008 0.00075
In7 0.01451 0.00046 0.00019
In8 0.00001 -0.00021 -0.00025
In9 0.00000 -0.00008 -0.00003
In10 0.00002 0.00008 0.00008
In11 0.00001 -0.00003 0.00001
In12 0.00056 -0.00057 -0.00089
In13 0.00010 0.00014 -0.00002
In14 0.00000 -0.00010 -0.00019
In15 -0.00001 0.00023 0.00029
In16 0.00038 -0.00019 -0.00022

Si11 moved by -0.01500 0.00000 0.00000; energy -245368.079706
Si1 -0.00003 0.00002 -0.00015
Si2 -0.00090 -0.00018 0.00011
Si3 -0.00010 -0.00027 -0.00007
Si4 0.00000 0.00012 -0.00008
Si5 -0.00006 0.00010 0.00012
Si6 0.00027 -0.00002 -0.00003
Si7 -0.00328 0.00072 -0.00056
Si8 -0.00003 -0.00010 0.00006
Si9 0.00001 -0.00005 0.00011
Si10 -0.03605 -0.00093 0.00042
Si11 0.12073 -0.00094 -0.00212
Si12 -0.00001 0.00003 0.00008
Si13 -0.00008 0.00015 -0.00009
Si14 0.00004 -0.00009 0.00016
Si15 -0.00003 -0.00008 0.00004
Si16 0.00004 0.00012 0.00004
Si17 -0.00008 0.00004 0.00008
Si18 0.00004 -0.00010 -0.00011
Si19 0.00004 0.00012 -0.00008
Si20 -0.00003 -0.00026 0.00011
Si21 0.00014 0.00017 0.00061
Si22 0.00001 0.00011 -0.00008
Si23 0.00002 -0.00002 -0.00016
Si24 -0.00046 -0.00012 -0.00031
Ni1 -0.00007 -0.00001 0.00003
Ni2 0.00005 -0.00001 0.00004
Ni3 -0.00005 0.00000 0.00003
Ni4 0.00014 0.00003 -0.00006
Ni5 -0.00030 0.00024 0.00007
Ni6 -0.00003 -0.00014 0.00003
Ni7 -0.06471 0.00135 0.00138
Ni8 -0.00006 -0.00004 -0.00011
Ni9 0.00219 0.00018 0.00028
Ni10 -0.00213 0.00008 0.00015
Ni11 -0.00004 0.00017 -0.00009
Ni12 0.00101 -0.00005 0.00065
Ni13 -0.00013 -0.00002 -0.00006
Ni14 0.00008 0.00002 -0.00001
Ni15 -0.00005 -0.00007 -0.00004
Ni16 0.00032 0.00005 -0.00004
Ni17 0.00000 0.00018 0.00004
Ni18 -0.00006 -0.00019 -0.00012
Ni19 0.00001 0.00001 0.00009
Ni20 -0.00013 -0.00003 0.00008
Ni21 0.00003 0.00002 -0.00005
Ni22 -0.00012 -0.00003 0.00011
Ni23 -0.00010 0.00020 -0.00050
Ni24 0.00003 -0.00021 0.00012
In1 -0.00014 -0.00006 -0.00007
In2 -0.00001 0.00004 -0.00003
In3 -0.00002 -0.00014 0.00007
In4 -0.00001 0.00008 0.00009
In5 0.00003 0.00013 -0.00002
In6 -0.00043 -0.00001 0.00082
In7 -0.01478 0.00041 0.00020
In8 0.00004 -0.00022 -0.00026
In9 0.00002 -0.00009 0.00000
In10 0.00001 0.00010 0.00006
In11 0.00000 -0.00002 0.00001
In12 -0.00036 -0.00059 -0.00095
In13 0.00014 0.00015 0.00001
In14 0.00001 -0.00010 -0.00016
In15 -0.00003 0.00025 0.00029
In16 -0.00054 -0.00020 -0.00020

Si11 moved by 0.00000 0.01500 0.00000; energy -245368.079448
Si1 -0.00003 0.00016 -0.00004
Si2 0.00007 -0.00048 -0.00044
Si3 -0.00003 -0.00021 0.00031
Si4 0.00001 0.00007 0.00010
Si5 -0.00005 0.00008 0.00000
Si6 0.00006 0.00010 -0.00001
Si7 0.00008 0.00388 0.00701
Si8 -0.00003 -0.00022 0.00006
Si9 -0.00001 -0.00005 0.00011
Si10 -0.00011 0.02052 -0.01533
Si11 0.00007 -0.15627 -0.01030
Si12 -0.00001 0.00001 0.00015
Si13 -0.00005 0.00007 0.00000
Si14 0.00004 -0.00005 0.00011
Si15 -0.00001 -0.00009 0.00009
Si16 0.00003 0.00012 0.00008
Si17 -0.00007 -0.00008 0.00016
Si18 0.00004 -0.00009 -0.00012
Si19 0.00003 0.00009 -0.00010
Si20 -0.00002 -0.00008 0.00030
Si21 0.00012 -0.00019 0.00053
Si22 0.00001 0.00010 -0.00003
Si23 -0.00001 -0.00004 -0.00017
Si24 -0.00004 0.00013 -0.00060
Ni1 -0.00009 -0.00003 0.00012
Ni2 0.00010 -0.00036 -0.00080
Ni3 -0.00006 -0.00002 0.00001
Ni4 0.00013 0.00004 -0.00014
Ni5 0.00000 0.00044 0.00008
Ni6 0.00001 -0.00016 -0.00004
Ni7 0.00001 0.02551 0.02308
Ni8 0.00000 -0.00003 -0.00022
Ni9 0.00005 0.00171 0.00207
Ni10 -0.00029 0.00175 0.00021
Ni11 -0.00003 0.00018 -0.00008
Ni12 0.00003 0.09016 -0.00636
Ni13 -0.00012 0.00003 -0.00027
Ni14 0.00007 0.00000 0.00006
Ni15 -0.00003 -0.00005 0.00009
Ni16 0.00032 0.00008 -0.00028
Ni17 -0.00001 0.00017 -0.00002
Ni18 0.00000 -0.00017 -0.00021
Ni19 0.00001 0.00000 0.00008
Ni20 -0.00012 0.00005 -0.00009
Ni21 0.00003 0.00000 -0.00003
Ni22 -0.00010 0.00000 0.00012
Ni23 -0.00011 0.00017 -0.00006
Ni24 0.00004 -0.00019 0.00011
In1 -0.00001 -0.00009 -0.00005
In2 -0.00001 0.00002 -0.00029
In3 -0.00001 -0.00011 0.00009
In4 0.00000 0.00011 0.00008
In5 0.00001 0.00009 0.00005
In6 0.00007 0.00306 0.01526
In7 -0.00014 0.01153 -0.01099
In8 0.00003 -0.00023 -0.00022
In9 0.00001 -0.00008 -0.00004
In10 0.00001 0.00013 0.00013
In11 0.00000 -0.00004 0.00002
In12 0.00010 -0.00149 -0.00347
In13 0.00011 0.00087 0.00003
In14 0.00000 -0.00010 -0.00019
In15 -0.00002 0.00023 0.00031
In16 -0.00008 -0.00062 -0.00002

Si11 moved by 0.00000 -0.01500 0.00000; energy -245368.079428
Si1 -0.00004 -0.00011 -0.00022
Si2 0.00005 0.00012 0.00064
Si3 -0.00003 -0.00033 -0.00046
Si4 0.00002 0.00016 -0.00025
Si5 -0.00005 0.00012 0.00026
Si6 0.00006 -0.00011 -0.00009
Si7 0.00009 -0.00258 -0.00788
Si8 -0.00004 0.00002 0.00007
Si9 -0.00001 -0.00006 0.00009
Si10 -0.00016 -0.02094 0.01548
Si11 0.00012 0.15877 0.00790
Si12 -0.00001 0.00006 0.00003
Si13 -0.00005 0.00022 -0.00018
Si14 0.00004 -0.00012 0.00018
Si15 -0.00001 -0.00007 -0.00001
Si16 0.00003 0.00012 -0.00002
Si17 -0.00009 0.00016 0.00004
Si18 0.00005 -0.00011 -0.00009
Si19 0.00003 0.00017 -0.00008
Si20 -0.00001 -0.00044 -0.00008
Si21 0.00012 0.00050 0.00070
Si22 0.00001 0.00013 -0.00011
Si23 0.00000 -0.00002 -0.00014
Si24 -0.00005 -0.00033 -0.00001
Ni1 -0.00008 0.00002 -0.00010
Ni2 0.00010 0.00034 0.00086
Ni3 -0.00005 0.00002 0.00006
Ni4 0.00014 0.00003 -0.00001
Ni5 0.00001 0.00002 0.00009
Ni6 0.00000 -0.00013 0.00008
Ni7 -0.00001 -0.02513 -0.02226
Ni8 -0.00001 -0.00006 0.00003
Ni9 0.00005 -0.00137 -0.00144
Ni10 -0.00028 -0.00164 0.00014
Ni11 -0.00003 0.00017 -0.00010
Ni12 0.00002 -0.09322 0.00843
Ni13 -0.00013 -0.00006 0.00013
Ni14 0.00007 0.00003 -0.00005
Ni15 -0.00003 -0.00011 -0.00017
Ni16 0.00032 0.00003 0.00020
Ni17 0.00001 0.00020 0.00010
Ni18 -0.00001 -0.00021 -0.00005
Ni19 0.00001 0.00000 0.00008
Ni20 -0.00012 -0.00010 0.00026
Ni21 0.00003 0.00003 -0.00008
Ni22 -0.00011 -0.00004 0.00010
Ni23 -0.00009 0.00022 -0.00092
Ni24 0.00003 -0.00022 0.00014
In1 -0.00002 -0.00004 -0.00010
In2 0.00000 0.00007 0.00025
In3 -0.00002 -0.00013 0.00006
In4 -0.00001 0.00005 0.00011
In5 0.00002 0.00015 -0.00009
In6 0.00005 -0.00303 -0.01409
In7 -0.00013 -0.01108 0.01155
In8 0.00002 -0.00020 -0.00029
In9 0.00001 -0.00009 0.00000
In10 0.00002 0.00005 0.00001
In11 0.00000 0.00000 0.00000
In12 0.00010 0.00032 0.00163
In13 0.00012 -0.00059 -0.00004
In14 0.00001 -0.00010 -0.00015
In15 -0.00002 0.00025 0.00028
In16 -0.00008 0.00022 -0.00042

Si11 moved by 0.00051 0.00050 0.01498; energy -245368.079805
Si1 -0.00004 -0.00006 0.00007
Si2 0.00010 0.00050 0.00155
Si3 -0.00003 -0.00025 0.00104
Si4 0.00001 0.00026 0.00001
Si5 -0.00005 0.00001 0.00009
Si6 0.00005 0.00003 -0.00076
Si7 0.00020 0.00711 0.02039
Si8 -0.00004 -0.00003 -0.00020
Si9 -0.00001 -0.00012 0.00005
Si10 0.00114 -0.01870 0.01567
Si11 -0.00414 -0.01445 -0.10446
Si12 -0.00001 0.00010 0.00007
Si13 -0.00002 0.00001 -0.00010
Si14 0.00004 -0.00001 0.00023
Si15 -0.00002 -0.00009 0.00001
Si16 0.00002 0.00018 -0.00003
Si17 -0.00007 0.00016 0.00005
Si18 0.00006 -0.00008 -0.00015
Si19 0.00003 0.00007 -0.00005
Si20 0.00000 -0.00013 0.00042
Si21 0.00012 0.00015 0.00013
Si22 0.00001 0.00014 -0.00010
Si23 -0.00001 -0.00006 -0.00015
Si24 -0.00005 -0.00035 -0.00041
Ni1 -0.00009 0.00001 0.00013
Ni2 0.00011 -0.00156 0.00217
Ni3 -0.00005 0.00001 -0.00005
Ni4 0.00013 -0.00003 -0.00001
Ni5 0.00003 0.00030 -0.00079
Ni6 0.00001 -0.00003 -0.00009
Ni7 0.00234 0.01650 0.02248
Ni8 0.00000 -0.00007 0.00005
Ni9 -0.00002 0.00115 -0.00139
Ni10 -0.00022 0.00133 0.00672
Ni11 -0.00002 0.00018 -0.00004
Ni12 -0.00003 0.00852 0.00030
Ni13 -0.00012 -0.00010 -0.00001
Ni14 0.00008 0.00004 -0.00006
Ni15 -0.00004 0.00007 -0.00010
Ni16 0.00031 -0.00011 -0.00034
Ni17 -0.00001 0.00013 0.00004
Ni18 0.00000 -0.00028 -0.00004
Ni19 0.00001 0.00003 -0.00003
Ni20 -0.00013 -0.00003 -0.00050
Ni21 0.00003 0.00005 -0.00011
Ni22 -0.00010 -0.00006 0.00012
Ni23 -0.00010 0.00051 0.00014
Ni24 0.00004 -0.00026 0.00016
In1 -0.00001 -0.00026 -0.00040
In2 0.00000 -0.00008 0.00008
In3 -0.00002 -0.00013 0.00006
In4 0.00000 0.00006 0.00004
In5 0.00002 0.00014 0.00000
In6 0.00009 0.01086 0.03200
In7 0.00030 -0.01159 0.00718
In8 0.00003 -0.00018 -0.00027
In9 0.00001 -0.00004 -0.00010
In10 0.00001 0.00009 0.00004
In11 0.00000 0.00000 0.00004
In12 0.00010 0.00011 -0.00057
In13 0.00012 0.00062 0.00046
In14 0.00000 -0.00011 -0.00010
In15 -0.00002 0.00025 0.00029
In16 -0.00005 -0.00041 -0.00084

Si11 moved by -0.00051 -0.00050 -0.01498; energy -245368.079847
Si1 -0.00003 0.00011 -0.00033
Si2 0.00002 -0.00094 -0.00127
Si3 -0.00003 -0.00026 -0.00118
Si4 0.00002 -0.00003 -0.00015
Si5 -0.00005 0.00018 0.00017
Si6 0.00007 -0.00006 0.00065
Si7 -0.00004 -0.00517 -0.02061
Si8 -0.00004 -0.00017 0.00034
Si9 -0.00001 0.00002 0.00016
Si10 -0.00132 0.01777 -0.01631
Si11 0.00409 0.01427 0.10547
Si12 -0.00001 -0.00004 0.00011
Si13 -0.00007 0.00027 -0.00006
Si14 0.00004 -0.00017 0.00006
Si15 -0.00001 -0.00007 0.00007
Si16 0.00004 0.00006 0.00010
Si17 -0.00009 -0.00008 0.00015
Si18 0.00003 -0.00011 -0.00007
Si19 0.00004 0.00018 -0.00013
Si20 -0.00002 -0.00040 -0.00018
Si21 0.00012 0.00015 0.00107
Si22 0.00000 0.00009 -0.00004
Si23 0.00001 0.00000 -0.00015
Si24 -0.00004 0.00015 -0.00019
Ni1 -0.00008 -0.00002 -0.00009
Ni2 0.00009 0.00153 -0.00210
Ni3 -0.00006 -0.00001 0.00012
Ni4 0.00014 0.00010 -0.00013
Ni5 -0.00002 0.00018 0.00091
Ni6 0.00001 -0.00025 0.00011
Ni7 -0.00215 -0.01573 -0.02199
Ni8 -0.00001 -0.00001 -0.00024
Ni9 0.00013 -0.00082 0.00204
Ni10 -0.00034 -0.00121 -0.00638
Ni11 -0.00004 0.00018 -0.00014
Ni12 0.00007 -0.00861 0.00057
Ni13 -0.00013 0.00007 -0.00012
Ni14 0.00006 -0.00001 0.00007
Ni15 -0.00003 -0.00023 0.00001
Ni16 0.00033 0.00022 0.00023
Ni17 0.00001 0.00025 0.00004
Ni18 -0.00001 -0.00010 -0.00022
Ni19 0.00001 -0.00003 0.00019
Ni20 -0.00012 -0.00002 0.00063
Ni21 0.00003 -0.00002 0.00000
Ni22 -0.00010 0.00001 0.00011
Ni23 -0.00010 -0.00011 -0.00109
Ni24 0.00003 -0.00015 0.00009
In1 -0.00001 0.00013 0.00025
In2 0.00000 0.00017 -0.00012
In3 -0.00002 -0.00011 0.00009
In4 -0.00001 0.00011 0.00015
In5 0.00002 0.00010 -0.00004
In6 0.00004 -0.01191 -0.03286
In7 -0.00061 0.01232 -0.00635
In8 0.00002 -0.00026 -0.00025
In9 0.00001 -0.00013 0.00006
In10 0.00002 0.00009 0.00011
In11 0.00001 -0.00005 -0.00001
In12 0.00010 -0.00121 -0.00126
In13 0.00011 -0.00032 -0.00047
In14 0.00001 -0.00009 -0.00025
In15 -0.00003 0.00023 0.00029
In16 -0.00010 0.00000 0.00039

Si12 moved by 0.01500 0.00000 0.00000; energy -245368.079702
Si1 0.00122 0.00004 -0.00010
Si2 0.00006 -0.00019 0.00013
Si3 -0.00004 -0.00025 -0.00007
Si4 -0.00005 0.00011 -0.00007
Si5 -0.00032 0.00009 0.00014
Si6 0.00005 -0.00001 -0.00004
Si7 0.00003 0.00072 -0.00055
Si8 0.00398 -0.00014 0.00004
Si9 0.03438 0.00070 -0.00055
Si10 -0.00012 -0.00015 -0.00026
Si11 0.00010 0.00000 -0.00034
Si12 -0.12205 0.00108 0.00177
Si13 -0.00004 0.00014 -0.00010
Si14 0.00001 -0.00010 0.00015
Si15 0.00000 -0.00007 0.00003
Si16 0.00002 0.00011 0.00003
Si17 -0.00006 0.00005 0.00011
Si18 0.00005 -0.00010 -0.00010
Si19 0.00001 0.00014 -0.00009
Si20 -0.00001 -0.00027 0.00010
Si21 0.00011 0.00016 0.00062
Si22 0.00004 0.00011 -0.00007
Si23 0.00007 -0.00003 -0.00016
Si24 -0.00006 -0.00011 -0.00031
Ni1 -0.00008 0.00000 0.00000
Ni2 0.00009 0.00000 0.00003
Ni3 -0.00241 0.00000 0.00004
Ni4 0.00216 0.00000 -0.00006
Ni5 0.00007 0.00023 0.00007
Ni6 0.00039 -0.00015 0.00001
Ni7 0.00007 0.00010 0.00010
Ni8 0.06748 -0.00132 -0.00143
Ni9 0.00004 0.00015 0.00027
Ni10 -0.00029 0.00006 0.00018
Ni11 -0.00208 0.00000 -0.00006
Ni12 0.00003 -0.00023 0.00067
Ni13 -0.00012 -0.00002 -0.00007
Ni14 0.00007 0.00002 0.00000
Ni15 -0.00004 -0.00009 -0.00004
Ni16 0.00032 0.00006 -0.00004
Ni17 0.00003 0.00018 0.00004
Ni18 -0.00002 -0.00018 -0.00012
Ni19 0.00006 -0.00001 0.00009
Ni20 -0.00012 -0.00003 0.00009
Ni21 0.00008 0.00002 -0.00005
Ni22 -0.00012 -0.00002 0.00011
Ni23 -0.00009 0.00020 -0.00050
Ni24 -0.00013 -0.00021 0.00012
In1 0.00003 -0.00008 -0.00007
In2 0.00015 0.00005 -0.00002
In3 0.00007 -0.00013 0.00007
In4 0.00049 0.00008 0.00011
In5 0.01502 -0.00016 0.00030
In6 0.00005 -0.00002 0.00066
In7 -0.00016 0.00017 0.00046
In8 0.00183 -0.00021 -0.00034
In9 0.00001 -0.00010 -0.00001
In10 0.00000 0.00009 0.00006
In11 -0.00036 0.00000 0.00003
In12 0.00009 -0.00059 -0.00091
In13 0.00013 0.00014 0.00000
In14 0.00033 -0.00012 -0.00017
In15 -0.00034 0.00025 0.00029
In16 -0.00008 -0.00020 -0.00021

Si12 moved by -0.01500 0.00000 0.00000; energy -245368.079703
Si1 -0.00128 0.00003 -0.00011
Si2 0.00005 -0.00015 0.00011
Si3 -0.00001 -0.00027 -0.00008
Si4 0.00008 0.00012 -0.00007
Si5 0.00022 0.00010 0.00014
Si6 0.00007 -0.00001 -0.00006
Si7 0.00014 0.00069 -0.00056
Si8 -0.00405 -0.00013 0.00005
Si9 -0.03439 0.00068 -0.00055
Si10 -0.00016 -0.00014 -0.00027
Si11 0.00010 0.00000 -0.00034
Si12 0.12203 0.00106 0.00184
Si13 -0.00005 0.00014 -0.00008
Si14 0.00006 -0.00009 0.00014
Si15 -0.00003 -0.00009 0.00005
Si16 0.00003 0.00013 0.00003
Si17 -0.00010 0.00003 0.00009
Si18 0.00004 -0.00010 -0.00012
Si19 0.00006 0.00013 -0.00009
Si20 -0.00001 -0.00026 0.00010
Si21 0.00012 0.00015 0.00062
Si22 -0.00002 0.00011 -0.00007
Si23 -0.00007 -0.00003 -0.00015
Si24 -0.00003 -0.00012 -0.00031
Ni1 -0.00008 0.00001 -0.00001
Ni2 0.00011 -0.00001 0.00003
Ni3 0.00230 -0.00003 0.00002
Ni4 -0.00189 0.00003 -0.00006
Ni5 -0.00006 0.00023 0.00008
Ni6 -0.00037 -0.00014 0.00001
Ni7 -0.00007 0.00011 0.00010
Ni8 -0.06749 -0.00131 -0.00147
Ni9 0.00007 0.00018 0.00029
Ni10 -0.00027 0.00004 0.00018
Ni11 0.00202 0.00000 -0.00005
Ni12 0.00001 -0.00024 0.00067
Ni13 -0.00013 -0.00002 -0.00006
Ni14 0.00007 0.00001 0.00000
Ni15 -0.00003 -0.00008 -0.00003
Ni16 0.00031 0.00005 -0.00004
Ni17 -0.00003 0.00019 0.00005
Ni18 0.00001 -0.00019 -0.00014
Ni19 -0.00004 0.00001 0.00008
Ni20 -0.00012 -0.00003 0.00008
Ni21 -0.00002 0.00001 -0.00006
Ni22 -0.00008 -0.00002 0.00011
Ni23 -0.00012 0.00019 -0.00049
Ni24 0.00020 -0.00020 0.00013
In1 -0.00005 -0.00005 -0.00009
In2 -0.00015 0.00004 -0.00001
In3 -0.00010 -0.00011 0.00008
In4 -0.00051 0.00007 0.00011
In5 -0.01498 -0.00018 0.00028
In6 0.00007 -0.00003 0.00067
In7 -0.00011 0.00017 0.00046
In8 -0.00178 -0.00020 -0.00033
In9 0.00000 -0.00008 -0.00002
In10 0.00003 0.00009 0.00008
In11 0.00037 -0.00003 0.00003
In12 0.00011 -0.00058 -0.00089
In13 0.00011 0.00014 -0.00002
In14 -0.00032 -0.00009 -0.00019
In15 0.00029 0.00024 0.00028
In16 -0.00008 -0.00019 -0.00022

Si12 moved by 0.00000 0.01500 0.00000; energy -245368.079318
Si1 -0.00003 0.00004 -0.00089
Si2 0.00006 -0.00004 0.00025
Si3 -0.00003 -0.00033 0.00012
Si4 0.00001 -0.00001 0.00063
Si5 -0.00006 0.00036 0.00024
Si6 0.00006 -0.00004 0.00006
Si7 0.00009 0.00058 -0.00055
Si8 -0.00004 0.00332 0.00683
Si9 0.00000 0.02036 -0.01542
Si10 -0.00014 -0.00014 -0.00030
Si11 0.00010 -0.00002 -0.00027
Si12 -0.00003 -0.16301 -0.00422
Si13 -0.00004 0.00018 -0.00007
Si14 0.00004 -0.00011 0.00021
Si15 -0.00001 -0.00005 0.00013
Si16 0.00003 0.00011 0.00005
Si17 -0.00008 0.00003 0.00012
Si18 0.00005 -0.00017 -0.00008
Si19 0.00003 0.00008 0.00018
Si20 -0.00001 -0.00028 0.00007
Si21 0.00012 0.00017 0.00066
Si22 0.00001 0.00003 -0.00008
Si23 0.00000 0.00004 0.00005
Si24 -0.00005 -0.00012 -0.00035
Ni1 -0.00009 -0.00030 -0.00105
Ni2 0.00010 -0.00010 0.00004
Ni3 -0.00005 0.00182 0.00192
Ni4 0.00014 0.00118 0.00017
Ni5 0.00000 0.00023 -0.00007
Ni6 0.00001 -0.00008 -0.00014
Ni7 0.00000 0.00012 0.00007
Ni8 0.00001 0.02624 0.02176
Ni9 0.00005 0.00013 0.00032
Ni10 -0.00028 0.00014 -0.00001
Ni11 -0.00002 0.09345 -0.00728
Ni12 0.00004 -0.00020 0.00062
Ni13 -0.00013 -0.00003 -0.00002
Ni14 0.00008 0.00004 -0.00018
Ni15 -0.00003 -0.00009 -0.00004
Ni16 0.00031 0.00006 -0.00002
Ni17 0.00000 0.00019 -0.00001
Ni18 -0.00001 -0.00020 -0.00022
Ni19 0.00001 0.00004 0.00001
Ni20 -0.00012 -0.00001 0.00006
Ni21 0.00003 -0.00001 -0.00016
Ni22 -0.00010 0.00002 -0.00007
Ni23 -0.00010 0.00018 -0.00048
Ni24 0.00003 -0.00034 0.00021
In1 -0.00001 -0.00003 -0.00035
In2 0.00000 -0.00003 -0.00007
In3 -0.00002 -0.00007 -0.00019
In4 0.00000 -0.00009 -0.00118
In5 0.00003 0.01412 -0.01296
In6 0.00006 -0.00003 0.00070
In7 -0.00013 0.00015 0.00052
In8 0.00001 0.00247 0.01143
In9 0.00001 -0.00010 -0.00002
In10 0.00001 0.00012 0.00003
In11 0.00001 0.00043 -0.00009
In12 0.00009 -0.00060 -0.00089
In13 0.00012 0.00012 -0.00002
In14 0.00000 0.00025 0.00035
In15 -0.00002 0.00003 0.00014
In16 -0.00008 -0.00018 -0.00022

Si12 moved by 0.00000 -0.01500 0.00000; energy -245368.079490
Si1 -0.00004 0.00000 0.00068
Si2 0.00006 -0.00030 -0.00001
Si3 -0.00003 -0.00019 -0.00027
Si4 0.00002 0.00025 -0.00077
Si5 -0.00004 -0.00018 0.00001
Si6 0.00006 0.00002 -0.00017
Si7 0.00008 0.00083 -0.00055
Si8 -0.00003 -0.00340 -0.00693
Si9 -0.00002 -0.02035 0.01496
Si10 -0.00014 -0.00015 -0.00023
Si11 0.00010 0.00003 -0.00041
Si12 0.00001 0.16051 0.00611
Si13 -0.00005 0.00011 -0.00011
Si14 0.00004 -0.00007 0.00008
Si15 -0.00001 -0.00010 -0.00005
Si16 0.00003 0.00012 0.00001
Si17 -0.00008 0.00005 0.00008
Si18 0.00004 -0.00002 -0.00014
Si19 0.00003 0.00018 -0.00035
Si20 -0.00001 -0.00024 0.00014
Si21 0.00012 0.00015 0.00058
Si22 0.00001 0.00019 -0.00006
Si23 0.00000 -0.00012 -0.00036
Si24 -0.00004 -0.00010 -0.00027
Ni1 -0.00008 0.00029 0.00108
Ni2 0.00010 0.00009 0.00002
Ni3 -0.00005 -0.00183 -0.00195
Ni4 0.00014 -0.00113 -0.00028
Ni5 0.00001 0.00023 0.00023
Ni6 0.00001 -0.00020 0.00017
Ni7 0.00000 0.00008 0.00012
Ni8 -0.00001 -0.02648 -0.02258
Ni9 0.00005 0.00020 0.00023
Ni10 -0.00028 -0.00003 0.00037
Ni11 -0.00004 -0.09036 0.00627
Ni12 0.00001 -0.00027 0.00072
Ni13 -0.00012 -0.00001 -0.00011
Ni14 0.00006 -0.00001 0.00019
Ni15 -0.00004 -0.00008 -0.00003
Ni16 0.00032 0.00005 -0.00006
Ni17 0.00000 0.00018 0.00009
Ni18 -0.00001 -0.00018 -0.00005
Ni19 0.00002 -0.00003 0.00014
Ni20 -0.00013 -0.00004 0.00010
Ni21 0.00003 0.00003 0.00005
Ni22 -0.00010 -0.00006 0.00028
Ni23 -0.00010 0.00021 -0.00050
Ni24 0.00004 -0.00007 0.00005
In1 -0.00001 -0.00010 0.00019
In2 -0.00001 0.00013 0.00002
In3 -0.00001 -0.00018 0.00035
In4 -0.00001 0.00024 0.00138
In5 0.00001 -0.01397 0.01331
In6 0.00006 -0.00001 0.00063
In7 -0.00013 0.00020 0.00039
In8 0.00004 -0.00299 -0.01169
In9 0.00001 -0.00008 -0.00001
In10 0.00002 0.00006 0.00011
In11 0.00000 -0.00048 0.00013
In12 0.00011 -0.00057 -0.00090
In13 0.00011 0.00015 0.00000
In14 0.00001 -0.00045 -0.00069
In15 -0.00002 0.00044 0.00044
In16 -0.00007 -0.00021 -0.00020

Si12 moved by 0.00051 0.00050 0.01498; energy -245368.079940
Si1 0.00001 0.00082 0.00137
Si2 0.00006 -0.00031 0.00038
Si3 -0.00002 -0.00013 0.00002
Si4 0.00002 0.00012 0.00114
Si5 -0.00005 0.00019 -0.00083
Si6 0.00005 -0.00001 -0.00014
Si7 0.00008 0.00083 -0.00071
Si8 0.00010 0.00501 0.02052
Si9 0.00112 -0.01750 0.01645
Si10 -0.00014 -0.00024 -0.00029
Si11 0.00011 0.00006 -0.00036
Si12 -0.00408 -0.01034 -0.09609
Si13 -0.00005 0.00017 -0.00006
Si14 0.00005 -0.00014 0.00007
Si15 -0.00002 -0.00014 0.00015
Si16 0.00003 0.00007 0.00005
Si17 -0.00007 0.00014 0.00000
Si18 0.00004 0.00006 -0.00028
Si19 0.00003 -0.00007 -0.00040
Si20 -0.00001 -0.00031 0.00017
Si21 0.00011 0.00016 0.00062
Si22 0.00002 0.00029 -0.00012
Si23 -0.00001 0.00015 0.00015
Si24 -0.00004 -0.00013 -0.00027
Ni1 -0.00007 -0.00157 0.00177
Ni2 0.00010 0.00005 -0.00007
Ni3 -0.00014 0.00129 -0.00201
Ni4 0.00020 0.00134 0.00572
Ni5 0.00000 0.00029 0.00002
Ni6 0.00003 -0.00012 -0.00074
Ni7 0.00000 0.00007 0.00012
Ni8 0.00223 0.01563 0.01922
Ni9 0.00005 0.00024 0.00019
Ni10 -0.00029 -0.00008 0.00020
Ni11 -0.00010 0.00723 -0.00021
Ni12 0.00002 -0.00030 0.00071
Ni13 -0.00012 0.00000 -0.00006
Ni14 0.00006 -0.00009 -0.00016
Ni15 -0.00004 -0.00005 -0.00002
Ni16 0.00032 0.00004 -0.00011
Ni17 0.00000 0.00004 0.00016
Ni18 -0.00001 -0.00022 -0.00010
Ni19 0.00001 -0.00002 0.00027
Ni20 -0.00012 -0.00003 -0.00003
Ni21 0.00003 0.00032 0.00018
Ni22 -0.00011 -0.00013 0.00030
Ni23 -0.00010 0.00020 -0.00046
Ni24 0.00004 -0.00036 -0.00014
In1 0.00000 -0.00014 0.00004
In2 -0.00001 -0.00010 -0.00047
In3 -0.00002 -0.00026 -0.00047
In4 0.00000 -0.00051 0.00286
In5 0.00056 -0.01058 0.00896
In6 0.00007 -0.00002 0.00061
In7 -0.00014 0.00022 0.00045
In8 0.00008 0.00836 0.02317
In9 0.00001 -0.00006 -0.00008
In10 0.00001 0.00007 0.00002
In11 -0.00001 0.00135 0.00076
In12 0.00010 -0.00060 -0.00087
In13 0.00012 0.00016 -0.00001
In14 0.00002 -0.00030 -0.00086
In15 -0.00003 0.00009 -0.00021
In16 -0.00008 -0.00021 -0.00015

Si12 moved by -0.00051 -0.00050 -0.01498; energy -245368.079858
Si1 -0.00008 -0.00074 -0.00165
Si2 0.00006 -0.00004 -0.00014
Si3 -0.00003 -0.00040 -0.00017
Si4 0.00001 0.00011 -0.00128
Si5 -0.00005 0.00002 0.00112
Si6 0.00006 -0.00002 0.00004
Si7 0.00009 0.00057 -0.00039
Si8 -0.00017 -0.00568 -0.02128
Si9 -0.00124 0.01806 -0.01618
Si10 -0.00014 -0.00005 -0.00024
Si11 0.00009 -0.00006 -0.00032
Si12 0.00431 0.01081 0.09503
Si13 -0.00005 0.00011 -0.00012
Si14 0.00003 -0.00004 0.00022
Si15 -0.00001 -0.00002 -0.00007
Si16 0.00003 0.00017 0.00001
Si17 -0.00008 -0.00006 0.00020
Si18 0.00005 -0.00026 0.00007
Si19 0.00003 0.00033 0.00023
Si20 -0.00001 -0.00022 0.00003
Si21 0.00012 0.00015 0.00062
Si22 0.00000 -0.00006 -0.00002
Si23 0.00001 -0.00023 -0.00047
Si24 -0.00005 -0.00009 -0.00034
Ni1 -0.00009 0.00158 -0.00176
Ni2 0.00010 -0.00006 0.00013
Ni3 0.00003 -0.00127 0.00200
Ni4 0.00007 -0.00130 -0.00580
Ni5 0.00001 0.00017 0.00017
Ni6 -0.00001 -0.00017 0.00081
Ni7 0.00000 0.00014 0.00008
Ni8 -0.00243 -0.01625 -0.01964
Ni9 0.00005 0.00008 0.00036
Ni10 -0.00028 0.00018 0.00017
Ni11 0.00004 -0.00733 0.00048
Ni12 0.00002 -0.00017 0.00064
Ni13 -0.00013 -0.00004 -0.00007
Ni14 0.00008 0.00012 0.00017
Ni15 -0.00003 -0.00012 -0.00006
Ni16 0.00032 0.00008 0.00003
Ni17 0.00000 0.00034 -0.00008
Ni18 0.00000 -0.00016 -0.00016
Ni19 0.00001 0.00003 -0.00008
Ni20 -0.00012 -0.00002 0.00020
Ni21 0.00003 -0.00031 -0.00030
Ni22 -0.00010 0.00008 -0.00007
Ni23 -0.00010 0.00019 -0.00052
Ni24 0.00004 -0.00005 0.00039
In1 -0.00002 0.00001 -0.00020
In2 0.00000 0.00020 0.00043
In3 -0.00001 0.00001 0.00065
In4 -0.00002 0.00069 -0.00263
In5 -0.00048 0.01041 -0.00895
In6 0.00005 -0.00002 0.00073
In7 -0.00012 0.00012 0.00046
In8 -0.00004 -0.00800 -0.02194
In9 0.00001 -0.00011 0.00004
In10 0.00002 0.00011 0.00012
In11 0.00001 -0.00141 -0.00077
In12 0.00010 -0.00057 -0.00092
In13 0.00012 0.00012 -0.00002
In14 -0.00001 0.00008 0.00052
In15 -0.00002 0.00041 0.00079
In16 -0.00008 -0.00018 -0.00028

Si13 moved by 0.01500 0.00000 0.00000; energy -245368.079110
Si1 -0.00004 0.00003 -0.00012
Si2 0.00007 -0.00018 0.00012
Si3 -0.00002 -0.00026 -0.00008
Si4 0.00002 0.00011 -0.00008
Si5 -0.00004 0.00010 0.00014
Si6 0.00005 -0.00002 -0.00005
Si7 0.00007 0.00071 -0.00056
Si8 -0.00004 -0.00010 0.00008
Si9 -0.00001 -0.00006 0.00011
Si10 -0.00017 -0.00014 -0.00028
Si11 0.00013 0.00000 -0.00031
Si12 0.00000 0.00004 0.00009
Si13 -0.20199 0.00002 -0.00078
Si14 -0.00002 -0.00009 0.00015
Si15 -0.00006 -0.00008 0.00005
Si16 0.00470 0.00012 -0.00004
Si17 0.00320 0.00000 0.00008
Si18 0.00048 -0.00011 -0.00010
Si19 0.00001 0.00013 -0.00009
Si20 0.01963 -0.00033 0.00024
Si21 0.00124 0.00016 0.00065
Si22 0.00001 0.00011 -0.00006
Si23 0.00000 -0.00003 -0.00016
Si24 0.00083 -0.00011 -0.00032
Ni1 -0.00007 0.00001 0.00001
Ni2 0.00010 -0.00001 0.00003
Ni3 -0.00005 0.00000 0.00004
Ni4 0.00014 0.00004 -0.00008
Ni5 0.00003 0.00023 0.00009
Ni6 0.00001 -0.00014 0.00001
Ni7 0.00000 0.00010 0.00010
Ni8 0.00000 -0.00004 -0.00010
Ni9 0.00006 0.00017 0.00028
Ni10 -0.00029 0.00005 0.00019
Ni11 -0.00002 0.00018 -0.00010
Ni12 -0.00002 -0.00024 0.00067
Ni13 0.03369 -0.00016 -0.00142
Ni14 0.00015 0.00002 0.00000
Ni15 0.08070 0.00173 0.00120
Ni16 0.05338 -0.00141 0.00082
Ni17 0.00000 0.00019 0.00003
Ni18 0.00176 -0.00017 -0.00020
Ni19 -0.00002 0.00000 0.00008
Ni20 0.00082 -0.00001 0.00007
Ni21 0.00002 0.00001 -0.00006
Ni22 -0.00002 -0.00002 0.00011
Ni23 0.00053 0.00019 -0.00051
Ni24 0.00006 -0.00021 0.00012
In1 0.00000 -0.00006 -0.00008
In2 -0.00002 0.00005 -0.00002
In3 -0.00002 -0.00012 0.00007
In4 -0.00001 0.00008 0.00010
In5 0.00001 0.00011 -0.00002
In6 0.00009 -0.00003 0.00066
In7 -0.00016 0.00017 0.00045
In8 0.00002 -0.00021 -0.00026
In9 0.00008 -0.00007 0.00000
In10 0.00047 0.00009 0.00005
In11 0.00002 -0.00002 0.00001
In12 0.00011 -0.00058 -0.00089
In13 0.00049 0.00015 -0.00002
In14 0.00000 -0.00009 -0.00018
In15 0.00000 0.00023 0.00029
In16 -0.00006 -0.00020 -0.00021

Si13 moved by -0.01500 0.00000 0.00000; energy -245368.079099
Si1 -0.00002 0.00002 -0.00013
Si2 0.00005 -0.00017 0.00012
Si3 -0.00003 -0.00027 -0.00007
Si4 0.00001 0.00012 -0.00007
Si5 -0.00006 0.00010 0.00012
Si6 0.00007 0.00000 -0.00005
Si7 0.00009 0.00070 -0.00054
Si8 -0.00004 -0.00010 0.00006
Si9 -0.00001 -0.00005 0.00010
Si10 -0.00011 -0.00015 -0.00026
Si11 0.00007 0.00001 -0.00036
Si12 -0.00002 0.00003 0.00009
Si13 0.20190 -0.00017 -0.00083
Si14 0.00010 -0.00009 0.00015
Si15 0.00003 -0.00008 0.00003
Si16 -0.00464 0.00013 -0.00004
Si17 -0.00336 0.00002 0.00011
Si18 -0.00039 -0.00010 -0.00012
Si19 0.00005 0.00013 -0.00009
Si20 -0.01966 -0.00030 0.00024
Si21 -0.00100 0.00017 0.00067
Si22 0.00001 0.00011 -0.00008
Si23 -0.00001 -0.00003 -0.00015
Si24 -0.00092 -0.00012 -0.00033
Ni1 -0.00009 -0.00001 0.00002
Ni2 0.00010 0.00000 0.00004
Ni3 -0.00006 0.00000 0.00003
Ni4 0.00014 0.00004 -0.00007
Ni5 -0.00002 0.00023 0.00007
Ni6 0.00001 -0.00014 0.00002
Ni7 0.00000 0.00010 0.00009
Ni8 -0.00001 -0.00005 -0.00009
Ni9 0.00005 0.00015 0.00027
Ni10 -0.00027 0.00006 0.00017
Ni11 -0.00004 0.00017 -0.00008
Ni12 0.00006 -0.00023 0.00067
Ni13 -0.03394 -0.00013 -0.00133
Ni14 -0.00001 0.00001 0.00000
Ni15 -0.08077 0.00178 0.00121
Ni16 -0.05275 -0.00136 0.00076
Ni17 0.00000 0.00019 0.00005
Ni18 -0.00177 -0.00017 -0.00019
Ni19 0.00004 0.00001 0.00008
Ni20 -0.00106 0.00000 0.00007
Ni21 0.00004 0.00002 -0.00005
Ni22 -0.00019 -0.00003 0.00012
Ni23 -0.00073 0.00017 -0.00053
Ni24 0.00001 -0.00021 0.00013
In1 -0.00002 -0.00006 -0.00007
In2 0.00001 0.00004 -0.00002
In3 -0.00001 -0.00012 0.00008
In4 -0.00001 0.00009 0.00009
In5 0.00003 0.00013 -0.00003
In6 0.00003 -0.00002 0.00067
In7 -0.00010 0.00017 0.00046
In8 0.00004 -0.00023 -0.00025
In9 -0.00006 -0.00009 -0.00001
In10 -0.00044 0.00010 0.00004
In11 -0.00001 -0.00003 0.00001
In12 0.00009 -0.00059 -0.00091
In13 -0.00025 0.00013 0.00000
In14 0.00001 -0.00011 -0.00017
In15 -0.00004 0.00025 0.00029
In16 -0.00010 -0.00019 -0.00021

Si13 moved by 0.00000 0.01500 0.00000; energy -245368.079951
Si1 -0.00003 0.00000 -0.00010
Si2 0.00006 -0.00017 0.00006
Si3 -0.00003 -0.00026 -0.00008
Si4 0.00001 0.00015 -0.00009
Si5 -0.00005 0.00010 0.00013
Si6 0.00005 -0.00001 -0.00011
Si7 0.00008 0.00076 -0.00058
Si8 -0.00004 -0.00009 0.00007
Si9 -0.00001 -0.00007 0.00006
Si10 -0.00014 -0.00020 -0.00022
Si11 0.00010 -0.00007 -0.00047
Si12 -0.00001 0.00007 0.00012
Si13 0.00003 -0.08592 -0.03153
Si14 0.00004 -0.00015 0.00027
Si15 -0.00002 -0.00001 -0.00013
Si16 0.00002 0.01045 0.00024
Si17 -0.00007 0.00357 0.00694
Si18 0.00005 -0.00052 -0.00050
Si19 0.00004 0.00013 -0.00030
Si20 0.00000 0.01883 0.00907
Si21 0.00011 -0.00165 0.00129
Si22 0.00001 0.00011 -0.00008
Si23 -0.00001 0.00014 -0.00026
Si24 -0.00006 -0.00010 0.00046
Ni1 -0.00008 0.00003 -0.00005
Ni2 0.00010 -0.00007 0.00014
Ni3 -0.00006 -0.00001 0.00000
Ni4 0.00014 0.00003 -0.00007
Ni5 0.00001 0.00026 0.00009
Ni6 0.00001 -0.00013 0.00005
Ni7 0.00000 0.00019 0.00001
Ni8 0.00000 -0.00008 -0.00008
Ni9 0.00006 0.00012 0.00032
Ni10 -0.00028 0.00009 0.00021
Ni11 -0.00004 0.00017 -0.00010
Ni12 0.00002 -0.00017 0.00060
Ni13 -0.00013 0.00205 -0.00135
Ni14 0.00007 -0.00008 -0.00062
Ni15 -0.00005 0.02939 0.01636
Ni16 0.00028 0.02539 -0.00871
Ni17 0.00001 0.00037 0.00113
Ni18 -0.00002 -0.00237 0.00673
Ni19 0.00001 0.00004 0.00029
Ni20 -0.00013 -0.00009 0.00020
Ni21 0.00003 0.00002 -0.00021
Ni22 -0.00011 -0.00016 0.00022
Ni23 -0.00011 0.00067 0.00020
Ni24 0.00004 -0.00031 0.00017
In1 -0.00001 -0.00004 -0.00007
In2 0.00000 0.00003 0.00004
In3 -0.00002 -0.00016 -0.00003
In4 0.00000 0.00011 0.00012
In5 0.00002 0.00012 -0.00004
In6 0.00006 0.00007 0.00083
In7 -0.00014 0.00016 0.00065
In8 0.00003 -0.00025 -0.00026
In9 0.00001 0.00125 0.00062
In10 0.00001 -0.00130 0.00030
In11 0.00000 0.00000 -0.00003
In12 0.00010 -0.00051 -0.00081
In13 0.00012 -0.00008 -0.00093
In14 0.00000 -0.00005 -0.00016
In15 -0.00002 0.00027 0.00033
In16 -0.00007 -0.00004 -0.00036

Si13 moved by 0.00000 -0.01500 0.00000; energy -245368.079997
Si1 -0.00003 0.00005 -0.00015
Si2 0.00006 -0.00016 0.00017
Si3 -0.00003 -0.00027 -0.00007
Si4 0.00002 0.00008 -0.00006
Si5 -0.00005 0.00010 0.00012
Si6 0.00007 -0.00001 0.00002
Si7 0.00008 0.00065 -0.00052
Si8 -0.00004 -0.00011 0.00006
Si9 -0.00001 -0.00004 0.00014
Si10 -0.00014 -0.00009 -0.00032
Si11 0.00010 0.00008 -0.00022
Si12 -0.00001 0.00000 0.00006
Si13 -0.00012 0.08634 0.02922
Si14 0.00004 -0.00003 0.00003
Si15 -0.00001 -0.00015 0.00022
Si16 0.00003 -0.01024 -0.00043
Si17 -0.00009 -0.00354 -0.00689
Si18 0.00003 0.00031 0.00030
Si19 0.00003 0.00012 0.00011
Si20 -0.00003 -0.01921 -0.00786
Si21 0.00012 0.00188 0.00000
Si22 0.00001 0.00012 -0.00006
Si23 0.00001 -0.00020 -0.00005
Si24 -0.00004 -0.00003 -0.00108
Ni1 -0.00009 -0.00003 0.00007
Ni2 0.00010 0.00005 -0.00007
Ni3 -0.00005 0.00001 0.00007
Ni4 0.00014 0.00004 -0.00008
Ni5 0.00000 0.00020 0.00007
Ni6 0.00001 -0.00015 -0.00002
Ni7 0.00000 0.00002 0.00019
Ni8 -0.00001 0.00000 -0.00011
Ni9 0.00005 0.00021 0.00023
Ni10 -0.00028 0.00002 0.00017
Ni11 -0.00002 0.00018 -0.00008
Ni12 0.00003 -0.00031 0.00073
Ni13 -0.00012 -0.00219 0.00135
Ni14 0.00007 0.00011 0.00062
Ni15 -0.00001 -0.02913 -0.01574
Ni16 0.00035 -0.02593 0.00936
Ni17 -0.00001 -0.00001 -0.00106
Ni18 0.00001 0.00209 -0.00710
Ni19 0.00001 -0.00004 -0.00011
Ni20 -0.00011 0.00007 -0.00004
Ni21 0.00003 0.00001 0.00010
Ni22 -0.00010 0.00011 0.00001
Ni23 -0.00010 -0.00026 -0.00113
Ni24 0.00003 -0.00010 0.00008
In1 -0.00001 -0.00009 -0.00009
In2 -0.00001 0.00006 -0.00008
In3 -0.00001 -0.00008 0.00017
In4 -0.00002 0.00005 0.00007
In5 0.00002 0.00011 -0.00001
In6 0.00005 -0.00009 0.00051
In7 -0.00013 0.00017 0.00026
In8 0.00002 -0.00019 -0.00026
In9 0.00001 -0.00143 -0.00063
In10 0.00002 0.00146 -0.00017
In11 0.00000 -0.00004 0.00006
In12 0.00011 -0.00067 -0.00099
In13 0.00011 0.00036 0.00090
In14 0.00000 -0.00015 -0.00018
In15 -0.00003 0.00022 0.00025
In16 -0.00009 -0.00034 -0.00006

Si13 moved by 0.00051 0.00050 0.01498; energy -245368.079827
Si1 -0.00003 0.00003 -0.00019
Si2 0.00006 -0.00015 0.00020
Si3 -0.00003 -0.00020 -0.00006
Si4 0.00001 0.00007 -0.00005
Si5 -0.00004 0.00010 0.00016
Si6 0.00006 -0.00011 -0.00007
Si7 0.00008 0.00071 -0.00053
Si8 -0.00003 -0.00012 0.00007
Si9 -0.00001 -0.00005 0.00011
Si10 -0.00013 -0.00015 -0.00026
Si11 0.00010 0.00009 -0.00037
Si12 -0.00002 0.00005 0.00012
Si13 -0.00697 -0.03311 -0.09233
Si14 0.00004 0.00004 0.00081
Si15 -0.00001 0.00000 0.00060
Si16 0.00018 0.00321 -0.00731
Si17 0.00005 0.00933 0.02290
Si18 0.00005 -0.00041 -0.00062
Si19 0.00004 0.00009 -0.00005
Si20 0.00066 0.00931 0.00731
Si21 0.00015 0.00031 0.01183
Si22 0.00000 0.00002 -0.00003
Si23 0.00001 0.00011 0.00007
Si24 -0.00001 -0.00081 0.00134
Ni1 -0.00008 -0.00004 0.00013
Ni2 0.00010 0.00004 -0.00010
Ni3 -0.00005 -0.00003 0.00009
Ni4 0.00014 0.00008 -0.00009
Ni5 0.00001 0.00024 0.00010
Ni6 0.00001 -0.00010 -0.00005
Ni7 0.00001 -0.00001 0.00028
Ni8 -0.00001 -0.00003 -0.00008
Ni9 0.00004 0.00012 0.00015
Ni10 -0.00027 0.00010 0.00021
Ni11 -0.00003 0.00020 -0.00011
Ni12 0.00002 -0.00027 0.00069
Ni13 0.00088 0.00482 0.02316
Ni14 0.00006 -0.00004 -0.00120
Ni15 0.00283 0.01500 0.01307
Ni16 0.00220 -0.00779 0.01372
Ni17 0.00000 0.00016 -0.00068
Ni18 0.00005 -0.00006 -0.00118
Ni19 0.00001 0.00012 0.00000
Ni20 -0.00008 -0.00140 0.00310
Ni21 0.00003 -0.00006 -0.00043
Ni22 -0.00011 -0.00016 -0.00011
Ni23 -0.00008 0.00014 0.00030
Ni24 0.00004 -0.00028 0.00003
In1 -0.00001 -0.00012 -0.00004
In2 -0.00001 0.00011 -0.00004
In3 -0.00002 -0.00011 0.00025
In4 -0.00001 0.00012 0.00011
In5 0.00002 0.00009 -0.00002
In6 0.00006 -0.00009 0.00069
In7 -0.00014 0.00035 0.00036
In8 0.00002 -0.00021 -0.00026
In9 0.00002 0.00135 0.00165
In10 0.00002 -0.00030 0.00333
In11 0.00001 -0.00006 0.00008
In12 0.00009 -0.00070 -0.00098
In13 0.00013 0.00030 0.00059
In14 0.00000 -0.00008 -0.00022
In15 -0.00002 0.00016 0.00023
In16 -0.00008 0.00008 -0.00039

Si13 moved by -0.00051 -0.00050 -0.01498; energy -245368.079976
Si1 -0.00004 0.00002 -0.00006
Si2 0.00006 -0.00020 0.00003
Si3 -0.00002 -0.00033 -0.00009
Si4 0.00002 0.00016 -0.00009
Si5 -0.00006 0.00010 0.00009
Si6 0.00005 0.00009 -0.00002
Si7 0.00009 0.00070 -0.00059
Si8 -0.00004 -0.00009 0.00007
Si9 -0.00001 -0.00005 0.00009
Si10 -0.00014 -0.00014 -0.00027
Si11 0.00010 -0.00009 -0.00031
Si12 0.00000 0.00001 0.00006
Si13 0.00678 0.03334 0.09504
Si14 0.00004 -0.00023 -0.00047
Si15 -0.00002 -0.00016 -0.00049
Si16 -0.00012 -0.00306 0.00759
Si17 -0.00021 -0.00980 -0.02361
Si18 0.00003 0.00022 0.00043
Si19 0.00003 0.00016 -0.00013
Si20 -0.00068 -0.00930 -0.00699
Si21 0.00008 -0.00010 -0.01043
Si22 0.00002 0.00020 -0.00013
Si23 -0.00001 -0.00016 -0.00037
Si24 -0.00008 0.00054 -0.00198
Ni1 -0.00009 0.00004 -0.00011
Ni2 0.00010 -0.00005 0.00016
Ni3 -0.00005 0.00004 -0.00002
Ni4 0.00014 -0.00001 -0.00005
Ni5 0.00000 0.00022 0.00006
Ni6 0.00001 -0.00018 0.00009
Ni7 0.00000 0.00022 -0.00009
Ni8 0.00000 -0.00005 -0.00012
Ni9 0.00006 0.00021 0.00041
Ni10 -0.00029 0.00000 0.00017
Ni11 -0.00003 0.00015 -0.00007
Ni12 0.00002 -0.00021 0.00066
Ni13 -0.00132 -0.00510 -0.02459
Ni14 0.00008 0.00008 0.00116
Ni15 -0.00271 -0.01487 -0.01340
Ni16 -0.00145 0.00777 -0.01386
Ni17 0.00000 0.00021 0.00072
Ni18 -0.00006 0.00008 0.00009
Ni19 0.00001 -0.00012 0.00018
Ni20 -0.00016 0.00131 -0.00277
Ni21 0.00003 0.00010 0.00031
Ni22 -0.00010 0.00012 0.00032
Ni23 -0.00012 0.00028 -0.00123
Ni24 0.00003 -0.00014 0.00021
In1 -0.00001 0.00000 -0.00012
In2 0.00000 -0.00002 0.00000
In3 -0.00002 -0.00013 -0.00010
In4 0.00000 0.00005 0.00008
In5 0.00001 0.00016 -0.00002
In6 0.00006 0.00006 0.00064
In7 -0.00013 -0.00001 0.00055
In8 0.00003 -0.00023 -0.00025
In9 0.00000 -0.00155 -0.00172
In10 0.00001 0.00049 -0.00329
In11 0.00000 0.00001 -0.00005
In12 0.00011 -0.00047 -0.00084
In13 0.00010 0.00000 -0.00067
In14 0.00000 -0.00013 -0.00013
In15 -0.00003 0.00032 0.00035
In16 -0.00007 -0.00047 -0.00004

Si14 moved by 0.01500 0.00000 0.00000; energy -245368.079102
Si1 -0.00003 0.00002 -0.00013
Si2 0.00004 -0.00017 0.00012
Si3 -0.00002 -0.00027 -0.00007
Si4 0.00000 0.00011 -0.00007
Si5 -0.00005 0.00010 0.00011
Si6 0.00007 -0.00001 -0.00005
Si7 0.00007 0.00070 -0.00055
Si8 -0.00006 -0.00009 0.00007
Si9 0.00001 -0.00005 0.00010
Si10 -0.00013 -0.00015 -0.00026
Si11 0.00009 0.00000 -0.00034
Si12 -0.00004 0.00003 0.00011
Si13 -0.00011 0.00014 -0.00009
Si14 -0.20257 0.00012 0.00087
Si15 0.00475 -0.00010 0.00012
Si16 0.00002 0.00012 0.00003
Si17 0.00028 0.00005 0.00011
Si18 0.00321 -0.00007 -0.00011
Si19 0.01961 0.00018 -0.00022
Si20 -0.00004 -0.00026 0.00010
Si21 0.00012 0.00016 0.00061
Si22 0.00091 0.00010 -0.00012
Si23 0.00124 -0.00002 -0.00014
Si24 -0.00003 -0.00011 -0.00031
Ni1 -0.00009 0.00000 0.00001
Ni2 0.00011 -0.00001 0.00004
Ni3 -0.00004 0.00001 0.00003
Ni4 0.00013 0.00004 -0.00007
Ni5 0.00000 0.00023 0.00007
Ni6 0.00003 -0.00014 0.00002
Ni7 0.00000 0.00011 0.00010
Ni8 -0.00001 -0.00005 -0.00010
Ni9 0.00006 0.00016 0.00028
Ni10 -0.00028 0.00006 0.00018
Ni11 -0.00001 0.00017 -0.00010
Ni12 0.00004 -0.00024 0.00066
Ni13 -0.00008 -0.00001 -0.00007
Ni14 0.03389 0.00013 0.00132
Ni15 -0.00002 -0.00008 -0.00004
Ni16 0.00037 0.00006 -0.00004
Ni17 0.00182 0.00018 0.00009
Ni18 0.00001 -0.00019 -0.00013
Ni19 0.00089 -0.00002 0.00011
Ni20 -0.00011 -0.00003 0.00010
Ni21 0.08190 -0.00183 -0.00128
Ni22 0.05225 0.00144 -0.00071
Ni23 -0.00008 0.00020 -0.00050
Ni24 0.00070 -0.00019 0.00014
In1 -0.00002 -0.00006 -0.00007
In2 0.00001 0.00004 -0.00002
In3 0.00052 -0.00012 0.00007
In4 0.00000 0.00010 0.00010
In5 0.00002 0.00013 -0.00002
In6 0.00005 -0.00002 0.00067
In7 -0.00013 0.00017 0.00045
In8 0.00002 -0.00024 -0.00025
In9 0.00052 -0.00009 0.00000
In10 0.00011 0.00009 0.00006
In11 -0.00003 -0.00003 0.00001
In12 0.00010 -0.00058 -0.00091
In13 0.00011 0.00014 0.00000
In14 0.00009 -0.00011 -0.00017
In15 -0.00011 0.00025 0.00028
In16 -0.00008 -0.00020 -0.00021

Si14 moved by -0.01500 0.00000 0.00000; energy -245368.079097
Si1 -0.00004 0.00003 -0.00012
Si2 0.00007 -0.00018 0.00011
Si3 -0.00003 -0.00026 -0.00008
Si4 0.00003 0.00011 -0.00008
Si5 -0.00005 0.00010 0.00014
Si6 0.00005 -0.00002 -0.00005
Si7 0.00009 0.00071 -0.00056
Si8 -0.00002 -0.00011 0.00007
Si9 -0.00002 -0.00006 0.00011
Si10 -0.00015 -0.00014 -0.00028
Si11 0.00011 0.00000 -0.00034
Si12 0.00002 0.00003 0.00008
Si13 0.00001 0.00014 -0.00009
Si14 0.20264 0.00019 0.00089
Si15 -0.00478 -0.00008 0.00011
Si16 0.00003 0.00012 0.00002
Si17 -0.00044 0.00005 0.00010
Si18 -0.00312 -0.00007 -0.00010
Si19 -0.01954 0.00018 -0.00022
Si20 0.00002 -0.00026 0.00010
Si21 0.00011 0.00016 0.00062
Si22 -0.00089 0.00011 -0.00010
Si23 -0.00124 -0.00001 -0.00014
Si24 -0.00006 -0.00011 -0.00030
Ni1 -0.00008 0.00001 0.00001
Ni2 0.00009 0.00000 0.00003
Ni3 -0.00007 0.00000 0.00004
Ni4 0.00014 0.00004 -0.00008
Ni5 0.00001 0.00024 0.00009
Ni6 -0.00001 -0.00014 0.00001
Ni7 0.00000 0.00010 0.00011
Ni8 0.00000 -0.00004 -0.00010
Ni9 0.00004 0.00016 0.00027
Ni10 -0.00028 0.00005 0.00019
Ni11 -0.00005 0.00018 -0.00009
Ni12 0.00001 -0.00024 0.00068
Ni13 -0.00017 -0.00002 -0.00005
Ni14 -0.03375 0.00015 0.00131
Ni15 -0.00005 -0.00008 -0.00003
Ni16 0.00026 0.00006 -0.00004
Ni17 -0.00182 0.00017 0.00011
Ni18 -0.00002 -0.00019 -0.00013
Ni19 -0.00087 -0.00003 0.00008
Ni20 -0.00014 -0.00002 0.00007
Ni21 -0.08184 -0.00187 -0.00133
Ni22 -0.05245 0.00139 -0.00070
Ni23 -0.00013 0.00019 -0.00049
Ni24 -0.00063 -0.00020 0.00016
In1 0.00000 -0.00006 -0.00009
In2 -0.00002 0.00005 -0.00002
In3 -0.00055 -0.00012 0.00007
In4 -0.00001 0.00008 0.00010
In5 0.00002 0.00011 -0.00002
In6 0.00007 -0.00002 0.00066
In7 -0.00014 0.00017 0.00046
In8 0.00003 -0.00021 -0.00026
In9 -0.00050 -0.00009 0.00001
In10 -0.00008 0.00008 0.00006
In11 0.00003 -0.00003 0.00001
In12 0.00010 -0.00059 -0.00089
In13 0.00013 0.00014 -0.00002
In14 -0.00008 -0.00009 -0.00018
In15 0.00006 0.00023 0.00029
In16 -0.00007 -0.00019 -0.00022

Si14 moved by 0.00000 0.01500 0.00000; energy -245368.079907
Si1 -0.00004 0.00014 -0.00012
Si2 0.00007 -0.00021 0.00016
Si3 -0.00003 -0.00023 -0.00008
Si4 0.00002 0.00007 -0.00007
Si5 -0.00005 0.00010 0.00013
Si6 0.00006 -0.00001 -0.00008
Si7 0.00009 0.00072 -0.00056
Si8 -0.00004 -0.00015 0.00003
Si9 -0.00001 -0.00008 0.00017
Si10 -0.00014 -0.00017 -0.00029
Si11 0.00009 0.00004 -0.00026
Si12 -0.00001 0.00001 0.00004
Si13 -0.00005 0.00008 0.00004
Si14 -0.00002 -0.08752 -0.02889
Si15 -0.00001 0.01066 0.00050
Si16 0.00003 0.00023 -0.00024
Si17 -0.00007 -0.00029 -0.00037
Si18 0.00004 0.00339 0.00695
Si19 0.00005 0.02037 0.00762
Si20 -0.00002 -0.00018 0.00000
Si21 0.00012 0.00016 0.00054
Si22 -0.00001 -0.00155 0.00031
Si23 0.00000 -0.00008 0.00056
Si24 -0.00004 -0.00002 -0.00035
Ni1 -0.00009 -0.00004 0.00015
Ni2 0.00009 0.00003 0.00001
Ni3 -0.00005 -0.00004 0.00003
Ni4 0.00014 0.00009 -0.00010
Ni5 0.00000 0.00021 0.00010
Ni6 0.00002 -0.00013 0.00000
Ni7 0.00000 0.00005 0.00008
Ni8 -0.00001 0.00000 -0.00006
Ni9 0.00006 0.00015 0.00025
Ni10 -0.00029 0.00005 0.00019
Ni11 -0.00003 0.00020 -0.00016
Ni12 0.00003 -0.00021 0.00070
Ni13 -0.00013 -0.00007 -0.00058
Ni14 0.00008 0.00248 -0.00126
Ni15 -0.00003 -0.00009 -0.00024
Ni16 0.00032 -0.00009 0.00013
Ni17 -0.00002 -0.00197 0.00701
Ni18 0.00000 -0.00010 0.00105
Ni19 0.00001 -0.00020 0.00015
Ni20 -0.00013 -0.00002 0.00013
Ni21 0.00004 0.02885 0.01571
Ni22 -0.00005 0.02574 -0.00923
Ni23 -0.00011 0.00010 -0.00044
Ni24 0.00003 0.00022 0.00067
In1 0.00000 -0.00009 -0.00007
In2 -0.00001 0.00007 -0.00005
In3 -0.00001 -0.00017 -0.00033
In4 -0.00001 0.00002 0.00013
In5 0.00001 0.00014 0.00011
In6 0.00006 -0.00002 0.00063
In7 -0.00013 0.00020 0.00039
In8 0.00003 -0.00025 -0.00007
In9 0.00000 -0.00152 0.00011
In10 0.00002 0.00151 0.00053
In11 0.00000 -0.00006 -0.00011
In12 0.00011 -0.00058 -0.00086
In13 0.00011 0.00008 -0.00003
In14 0.00000 0.00012 -0.00051
In15 -0.00002 0.00004 0.00037
In16 -0.00008 -0.00019 -0.00024

Si14 moved by 0.00000 -0.01500 0.00000; energy -245368.080015
Si1 -0.00003 -0.00008 -0.00013
Si2 0.00005 -0.00014 0.00008
Si3 -0.00003 -0.00030 -0.00007
Si4 0.00001 0.00015 -0.00007
Si5 -0.00006 0.00010 0.00013
Si6 0.00006 -0.00002 -0.00002
Si7 0.00008 0.00069 -0.00055
Si8 -0.00003 -0.00006 0.00011
Si9 -0.00001 -0.00002 0.00003
Si10 -0.00013 -0.00012 -0.00025
Si11 0.00010 -0.00003 -0.00042
Si12 0.00000 0.00006 0.00014
Si13 -0.00005 0.00020 -0.00023
Si14 0.00009 0.08737 0.03129
Si15 -0.00002 -0.01082 -0.00018
Si16 0.00003 -0.00001 0.00030
Si17 -0.00008 0.00038 0.00056
Si18 0.00005 -0.00355 -0.00706
Si19 0.00002 -0.02036 -0.00876
Si20 -0.00001 -0.00034 0.00022
Si21 0.00011 0.00016 0.00070
Si22 0.00002 0.00184 -0.00049
Si23 0.00000 -0.00007 -0.00084
Si24 -0.00005 -0.00020 -0.00027
Ni1 -0.00008 0.00004 -0.00013
Ni2 0.00011 -0.00005 0.00006
Ni3 -0.00005 0.00004 0.00004
Ni4 0.00013 -0.00002 -0.00005
Ni5 0.00001 0.00026 0.00006
Ni6 0.00000 -0.00015 0.00004
Ni7 0.00000 0.00016 0.00013
Ni8 0.00000 -0.00008 -0.00013
Ni9 0.00004 0.00017 0.00031
Ni10 -0.00027 0.00006 0.00017
Ni11 -0.00003 0.00015 -0.00003
Ni12 0.00002 -0.00026 0.00064
Ni13 -0.00012 0.00003 0.00047
Ni14 0.00007 -0.00237 0.00115
Ni15 -0.00004 -0.00008 0.00017
Ni16 0.00032 0.00020 -0.00022
Ni17 0.00002 0.00223 -0.00681
Ni18 -0.00001 -0.00027 -0.00130
Ni19 0.00002 0.00020 0.00001
Ni20 -0.00012 -0.00003 0.00002
Ni21 0.00002 -0.02924 -0.01650
Ni22 -0.00015 -0.02513 0.00875
Ni23 -0.00010 0.00030 -0.00055
Ni24 0.00004 -0.00063 -0.00048
In1 -0.00002 -0.00003 -0.00009
In2 0.00000 0.00002 0.00001
In3 -0.00002 -0.00007 0.00047
In4 -0.00001 0.00015 0.00006
In5 0.00002 0.00010 -0.00015
In6 0.00006 -0.00003 0.00071
In7 -0.00013 0.00015 0.00053
In8 0.00002 -0.00019 -0.00044
In9 0.00001 0.00135 -0.00014
In10 0.00001 -0.00132 -0.00040
In11 0.00000 0.00001 0.00014
In12 0.00009 -0.00059 -0.00094
In13 0.00012 0.00019 0.00001
In14 0.00000 -0.00034 0.00016
In15 -0.00002 0.00044 0.00022
In16 -0.00008 -0.00020 -0.00019

Si14 moved by 0.00051 0.00050 0.01498; energy -245368.080008
Si1 -0.00003 0.00005 -0.00009
Si2 0.00006 -0.00013 0.00004
Si3 -0.00002 -0.00032 -0.00006
Si4 0.00002 0.00014 -0.00014
Si5 -0.00005 0.00008 0.00019
Si6 0.00006 0.00002 -0.00005
Si7 0.00009 0.00067 -0.00049
Si8 -0.00004 -0.00007 0.00019
Si9 -0.00001 -0.00007 0.00012
Si10 -0.00014 -0.00011 -0.00027
Si11 0.00009 -0.00003 -0.00025
Si12 -0.00001 0.00010 0.00001
Si13 -0.00005 0.00026 0.00053
Si14 -0.00685 -0.03302 -0.09379
Si15 0.00015 0.00295 -0.00732
Si16 0.00003 0.00020 0.00054
Si17 -0.00008 -0.00019 -0.00035
Si18 0.00015 0.00987 0.02348
Si19 0.00070 0.00884 0.00668
Si20 -0.00001 -0.00028 0.00002
Si21 0.00011 0.00007 0.00075
Si22 0.00004 0.00039 0.01073
Si23 0.00004 -0.00081 0.00151
Si24 -0.00003 -0.00007 -0.00009
Ni1 -0.00008 0.00010 -0.00007
Ni2 0.00010 -0.00004 0.00012
Ni3 -0.00006 -0.00009 -0.00014
Ni4 0.00014 0.00006 -0.00010
Ni5 0.00000 0.00021 0.00005
Ni6 0.00000 -0.00013 0.00005
Ni7 -0.00001 0.00017 0.00000
Ni8 -0.00001 -0.00007 -0.00016
Ni9 0.00006 0.00016 0.00028
Ni10 -0.00029 0.00005 0.00015
Ni11 -0.00003 0.00015 -0.00017
Ni12 0.00003 -0.00020 0.00066
Ni13 -0.00012 -0.00012 -0.00105
Ni14 0.00132 0.00521 0.02497
Ni15 -0.00003 -0.00017 -0.00042
Ni16 0.00032 -0.00003 -0.00017
Ni17 0.00006 -0.00011 -0.00055
Ni18 0.00000 -0.00022 -0.00095
Ni19 0.00004 -0.00103 0.00291
Ni20 -0.00013 0.00009 -0.00010
Ni21 0.00276 0.01456 0.01341
Ni22 0.00163 -0.00753 0.01399
Ni23 -0.00011 0.00008 -0.00061
Ni24 0.00005 -0.00041 0.00083
In1 -0.00001 -0.00003 -0.00013
In2 0.00000 0.00002 0.00003
In3 0.00000 0.00001 0.00100
In4 -0.00001 0.00005 -0.00005
In5 0.00002 0.00016 0.00001
In6 0.00006 -0.00006 0.00072
In7 -0.00013 0.00016 0.00045
In8 0.00003 -0.00017 -0.00021
In9 0.00002 -0.00036 0.00314
In10 0.00003 0.00139 0.00170
In11 0.00000 0.00004 -0.00006
In12 0.00011 -0.00060 -0.00087
In13 0.00010 0.00011 0.00013
In14 0.00001 -0.00031 -0.00057
In15 -0.00003 0.00060 0.00016
In16 -0.00007 -0.00021 -0.00029

Si14 moved by -0.00051 -0.00050 -0.01498; energy -245368.079816
Si1 -0.00003 0.00000 -0.00016
Si2 0.00006 -0.00021 0.00019
Si3 -0.00003 -0.00021 -0.00009
Si4 0.00001 0.00008 -0.00001
Si5 -0.00005 0.00012 0.00007
Si6 0.00006 -0.00004 -0.00005
Si7 0.00008 0.00074 -0.00062
Si8 -0.00003 -0.00013 -0.00006
Si9 -0.00001 -0.00004 0.00008
Si10 -0.00014 -0.00018 -0.00026
Si11 0.00011 0.00004 -0.00043
Si12 -0.00001 -0.00003 0.00017
Si13 -0.00004 0.00003 -0.00075
Si14 0.00702 0.03295 0.09117
Si15 -0.00017 -0.00304 0.00717
Si16 0.00003 0.00004 -0.00051
Si17 -0.00008 0.00026 0.00053
Si18 -0.00007 -0.00950 -0.02280
Si19 -0.00063 -0.00913 -0.00691
Si20 -0.00002 -0.00024 0.00019
Si21 0.00012 0.00025 0.00050
Si22 -0.00003 -0.00008 -0.01102
Si23 -0.00004 0.00078 -0.00177
Si24 -0.00006 -0.00016 -0.00053
Ni1 -0.00008 -0.00010 0.00008
Ni2 0.00010 0.00003 -0.00005
Ni3 -0.00005 0.00010 0.00021
Ni4 0.00014 0.00001 -0.00005
Ni5 0.00001 0.00025 0.00011
Ni6 0.00001 -0.00015 -0.00002
Ni7 0.00001 0.00003 0.00020
Ni8 0.00000 -0.00002 -0.00003
Ni9 0.00004 0.00017 0.00028
Ni10 -0.00027 0.00006 0.00022
Ni11 -0.00003 0.00021 -0.00002
Ni12 0.00002 -0.00028 0.00067
Ni13 -0.00013 0.00007 0.00097
Ni14 -0.00099 -0.00495 -0.02363
Ni15 -0.00004 -0.00001 0.00036
Ni16 0.00032 0.00014 0.00011
Ni17 -0.00005 0.00008 0.00146
Ni18 -0.00001 -0.00015 0.00071
Ni19 -0.00003 0.00106 -0.00294
Ni20 -0.00011 -0.00014 0.00025
Ni21 -0.00289 -0.01481 -0.01325
Ni22 -0.00194 0.00761 -0.01370
Ni23 -0.00010 0.00032 -0.00037
Ni24 0.00002 -0.00001 -0.00064
In1 -0.00001 -0.00010 -0.00002
In2 -0.00001 0.00007 -0.00007
In3 -0.00003 -0.00025 -0.00081
In4 -0.00001 0.00012 0.00023
In5 0.00002 0.00008 -0.00006
In6 0.00006 0.00002 0.00061
In7 -0.00014 0.00018 0.00047
In8 0.00002 -0.00026 -0.00030
In9 0.00000 0.00018 -0.00308
In10 0.00000 -0.00119 -0.00153
In11 0.00001 -0.00008 0.00008
In12 0.00010 -0.00058 -0.00092
In13 0.00013 0.00017 -0.00017
In14 0.00000 0.00012 0.00024
In15 -0.00002 -0.00013 0.00042
In16 -0.00009 -0.00018 -0.00014

Si15 moved by 0.01500 0.00000 0.00000; energy -245368.079786
Si1 -0.00006 0.00003 -0.00013
Si2 0.00006 -0.00017 0.00012
Si3 -0.00003 -0.00026 -0.00007
Si4 0.00005 0.00012 -0.00008
Si5 -0.00005 0.00010 0.00014
Si6 0.00005 -0.00001 -0.00005
Si7 0.00008 0.00071 -0.00056
Si8 -0.00003 -0.00010 0.00007
Si9 -0.00002 -0.00005 0.00011
Si10 -0.00014 -0.00014 -0.00027
Si11 0.00011 0.00000 -0.00034
Si12 0.00000 0.00003 0.00009
Si13 -0.00009 0.00014 -0.00007
Si14 0.00480 -0.00006 0.00020
Si15 -0.11093 -0.00047 -0.00237
Si16 -0.00003 0.00012 0.00003
Si17 -0.00036 0.00004 0.00010
Si18 0.03823 -0.00100 0.00055
Si19 0.00113 0.00012 -0.00009
Si20 0.00000 -0.00026 0.00010
Si21 0.00012 0.00016 0.00062
Si22 0.00018 0.00010 -0.00003
Si23 -0.00004 -0.00003 -0.00016
Si24 -0.00004 -0.00011 -0.00031
Ni1 -0.00008 0.00000 0.00002
Ni2 0.00010 0.00000 0.00003
Ni3 -0.00007 0.00000 0.00003
Ni4 0.00016 0.00004 -0.00008
Ni5 0.00002 0.00023 0.00008
Ni6 0.00000 -0.00014 0.00001
Ni7 0.00000 0.00010 0.00010
Ni8 -0.00001 -0.00004 -0.00010
Ni9 0.00005 0.00016 0.00028
Ni10 -0.00028 0.00005 0.00019
Ni11 -0.00001 0.00017 -0.00009
Ni12 0.00002 -0.00024 0.00068
Ni13 -0.00012 -0.00002 -0.00006
Ni14 -0.00638 0.00016 0.00003
Ni15 -0.00012 -0.00009 -0.00004
Ni16 0.00036 0.00006 -0.00004
Ni17 0.05958 0.00129 0.00140
Ni18 0.00060 -0.00018 -0.00015
Ni19 0.00196 0.00000 0.00012
Ni20 -0.00012 -0.00002 0.00008
Ni21 0.00168 -0.00001 0.00012
Ni22 0.00722 -0.00001 0.00020
Ni23 -0.00013 0.00019 -0.00049
Ni24 -0.00013 -0.00020 0.00012
In1 0.00000 -0.00007 -0.00008
In2 -0.00002 0.00005 -0.00002
In3 -0.00027 -0.00013 0.00008
In4 -0.00006 0.00008 0.00009
In5 0.00000 0.00012 -0.00003
In6 0.00006 -0.00002 0.00067
In7 -0.00013 0.00018 0.00045
In8 0.00003 -0.00022 -0.00026
In9 0.00225 -0.00004 -0.00005
In10 0.00073 0.00008 0.00009
In11 0.00004 -0.00003 0.00001
In12 0.00009 -0.00059 -0.00090
In13 0.00010 0.00014 -0.00002
In14 -0.00006 -0.00010 -0.00018
In15 0.00002 0.00025 0.00030
In16 -0.00006 -0.00019 -0.00021

Si15 moved by -0.01500 0.00000 0.00000; energy -245368.079784
Si1 -0.00001 0.00002 -0.00013
Si2 0.00005 -0.00017 0.00012
Si3 -0.00002 -0.00026 -0.00008
Si4 -0.00002 0.00011 -0.00007
Si5 -0.00005 0.00010 0.00012
Si6 0.00007 -0.00001 -0.00005
Si7 0.00008 0.00070 -0.00055
Si8 -0.00004 -0.00010 0.00007
Si9 0.00000 -0.00005 0.00010
Si10 -0.00013 -0.00015 -0.00026
Si11 0.00009 0.00000 -0.00034
Si12 -0.00002 0.00003 0.00010
Si13 0.00000 0.00015 -0.00009
Si14 -0.00473 -0.00006 0.00020
Si15 0.11090 -0.00045 -0.00231
Si16 0.00009 0.00012 0.00003
Si17 0.00020 0.00005 0.00010
Si18 -0.03814 -0.00100 0.00054
Si19 -0.00106 0.00013 -0.00010
Si20 -0.00003 -0.00027 0.00010
Si21 0.00011 0.00016 0.00061
Si22 -0.00017 0.00010 -0.00003
Si23 0.00004 -0.00004 -0.00015
Si24 -0.00005 -0.00011 -0.00031
Ni1 -0.00009 0.00000 0.00000
Ni2 0.00010 -0.00001 0.00004
Ni3 -0.00004 0.00001 0.00003
Ni4 0.00011 0.00003 -0.00007
Ni5 -0.00001 0.00023 0.00008
Ni6 0.00002 -0.00014 0.00002
Ni7 0.00001 0.00011 0.00010
Ni8 0.00000 -0.00005 -0.00010
Ni9 0.00005 0.00016 0.00028
Ni10 -0.00028 0.00006 0.00018
Ni11 -0.00005 0.00018 -0.00009
Ni12 0.00003 -0.00024 0.00066
Ni13 -0.00013 -0.00002 -0.00007
Ni14 0.00653 0.00016 0.00004
Ni15 0.00005 -0.00008 -0.00004
Ni16 0.00027 0.00005 -0.00004
Ni17 -0.05958 0.00127 0.00134
Ni18 -0.00061 -0.00019 -0.00013
Ni19 -0.00194 0.00001 0.00013
Ni20 -0.00013 -0.00003 0.00009
Ni21 -0.00162 -0.00003 0.00013
Ni22 -0.00742 0.00001 0.00021
Ni23 -0.00008 0.00020 -0.00049
Ni24 0.00020 -0.00021 0.00011
In1 -0.00002 -0.00006 -0.00007
In2 0.00001 0.00004 -0.00002
In3 0.00024 -0.00012 0.00007
In4 0.00004 0.00008 0.00010
In5 0.00004 0.00012 -0.00002
In6 0.00006 -0.00002 0.00066
In7 -0.00013 0.00017 0.00046
In8 0.00002 -0.00022 -0.00026
In9 -0.00223 -0.00005 -0.00005
In10 -0.00070 0.00008 0.00008
In11 -0.00003 -0.00002 0.00001
In12 0.00011 -0.00058 -0.00090
In13 0.00014 0.00014 -0.00001
In14 0.00007 -0.00010 -0.00018
In15 -0.00007 0.00024 0.00029
In16 -0.00009 -0.00020 -0.00022

Si15 moved by 0.00000 0.01500 0.00000; energy -245368.079342
Si1 -0.00003 -0.00002 -0.00009
Si2 0.00005 -0.00013 0.00006
Si3 -0.00002 -0.00031 -0.00005
Si4 0.00001 0.00017 -0.00009
Si5 -0.00006 0.00007 0.00014
Si6 0.00006 -0.00001 -0.00004
Si7 0.00008 0.00066 -0.00055
Si8 -0.00004 -0.00007 0.00006
Si9 -0.00001 -0.00008 0.00003
Si10 -0.00014 -0.00011 -0.00024
Si11 0.00010 -0.00001 -0.00034
Si12 0.00000 0.00006 0.00003
Si13 -0.00005 0.00022 0.00000
Si14 0.00003 0.01069 0.00275
Si15 -0.00005 -0.17321 0.00357
Si16 0.00003 -0.00003 0.00013
Si17 -0.00009 0.00022 0.00131
Si18 0.00006 0.02285 -0.01890
Si19 0.00003 -0.00171 0.00026
Si20 -0.00001 -0.00036 0.00019
Si21 0.00011 0.00015 0.00062
Si22 0.00001 0.00394 -0.00211
Si23 -0.00001 -0.00017 -0.00011
Si24 -0.00004 -0.00016 -0.00017
Ni1 -0.00008 0.00003 -0.00007
Ni2 0.00011 -0.00007 0.00010
Ni3 -0.00005 -0.00002 -0.00001
Ni4 0.00014 0.00002 -0.00003
Ni5 0.00001 0.00026 0.00004
Ni6 0.00001 -0.00013 0.00003
Ni7 0.00001 0.00015 0.00009
Ni8 -0.00001 -0.00005 0.00002
Ni9 0.00005 0.00018 0.00033
Ni10 -0.00028 0.00006 0.00015
Ni11 -0.00003 0.00017 -0.00004
Ni12 0.00002 -0.00023 0.00065
Ni13 -0.00012 0.00010 0.00038
Ni14 0.00007 0.08272 0.00097
Ni15 -0.00003 -0.00008 0.00014
Ni16 0.00032 0.00018 -0.00028
Ni17 0.00003 0.02245 0.02152
Ni18 0.00000 0.00013 -0.00061
Ni19 0.00001 0.00142 0.00035
Ni20 -0.00012 0.00006 0.00006
Ni21 0.00004 0.01230 -0.02315
Ni22 -0.00011 0.01191 0.01114
Ni23 -0.00011 0.00023 -0.00059
Ni24 0.00004 -0.00028 0.00035
In1 -0.00002 -0.00003 -0.00009
In2 0.00000 0.00000 0.00002
In3 -0.00001 0.00012 0.00001
In4 -0.00001 0.00005 -0.00008
In5 0.00002 0.00015 0.00001
In6 0.00006 -0.00004 0.00070
In7 -0.00013 0.00015 0.00046
In8 0.00003 -0.00021 -0.00022
In9 0.00001 0.00622 0.00154
In10 0.00001 -0.00015 0.00062
In11 0.00000 0.00003 -0.00007
In12 0.00009 -0.00057 -0.00085
In13 0.00012 0.00011 0.00000
In14 0.00000 -0.00014 -0.00001
In15 -0.00003 0.00030 0.00019
In16 -0.00008 -0.00016 -0.00024

Si15 moved by 0.00000 -0.01500 0.00000; energy -245368.079283
Si1 -0.00003 0.00007 -0.00016
Si2 0.00007 -0.00022 0.00017
Si3 -0.00003 -0.00021 -0.00010
Si4 0.00002 0.00005 -0.00006
Si5 -0.00005 0.00013 0.00012
Si6 0.00006 -0.00001 -0.00006
Si7 0.00009 0.00076 -0.00056
Si8 -0.00003 -0.00013 0.00008
Si9 -0.00001 -0.00002 0.00017
Si10 -0.00014 -0.00018 -0.00030
Si11 0.00010 0.00002 -0.00033
Si12 -0.00001 0.00001 0.00015
Si13 -0.00004 0.00007 -0.00016
Si14 0.00004 -0.01079 -0.00254
Si15 0.00002 0.17493 -0.00404
Si16 0.00003 0.00027 -0.00007
Si17 -0.00007 -0.00015 -0.00110
Si18 0.00002 -0.02325 0.01926
Si19 0.00003 0.00190 -0.00037
Si20 -0.00002 -0.00016 0.00001
Si21 0.00012 0.00017 0.00061
Si22 0.00001 -0.00371 0.00193
Si23 0.00000 0.00009 -0.00021
Si24 -0.00005 -0.00006 -0.00044
Ni1 -0.00009 -0.00003 0.00009
Ni2 0.00010 0.00006 -0.00003
Ni3 -0.00005 0.00002 0.00007
Ni4 0.00013 0.00005 -0.00012
Ni5 0.00000 0.00021 0.00012
Ni6 0.00001 -0.00016 0.00000
Ni7 -0.00001 0.00006 0.00011
Ni8 0.00000 -0.00004 -0.00021
Ni9 0.00006 0.00015 0.00023
Ni10 -0.00028 0.00005 0.00022
Ni11 -0.00003 0.00019 -0.00013
Ni12 0.00002 -0.00024 0.00069
Ni13 -0.00013 -0.00013 -0.00053
Ni14 0.00007 -0.08423 -0.00022
Ni15 -0.00003 -0.00009 -0.00022
Ni16 0.00032 -0.00007 0.00021
Ni17 -0.00003 -0.02192 -0.02077
Ni18 -0.00001 -0.00052 0.00037
Ni19 0.00001 -0.00142 -0.00013
Ni20 -0.00012 -0.00011 0.00010
Ni21 0.00002 -0.01226 0.02222
Ni22 -0.00010 -0.01221 -0.01166
Ni23 -0.00010 0.00016 -0.00039
Ni24 0.00004 -0.00013 -0.00009
In1 -0.00001 -0.00009 -0.00006
In2 -0.00001 0.00009 -0.00006
In3 -0.00002 -0.00036 0.00012
In4 -0.00001 0.00012 0.00027
In5 0.00002 0.00009 -0.00006
In6 0.00006 -0.00001 0.00063
In7 -0.00013 0.00020 0.00045
In8 0.00002 -0.00022 -0.00029
In9 0.00001 -0.00643 -0.00145
In10 0.00002 0.00034 -0.00049
In11 0.00000 -0.00008 0.00009
In12 0.00011 -0.00060 -0.00094
In13 0.00012 0.00016 -0.00002
In14 0.00000 -0.00006 -0.00035
In15 -0.00002 0.00019 0.00040
In16 -0.00008 -0.00023 -0.00019

Si15 moved by 0.00051 0.00050 0.01498; energy -245368.079521
Si1 -0.00003 0.00003 -0.00019
Si2 0.00006 -0.00019 0.00012
Si3 -0.00003 -0.00024 -0.00012
Si4 0.00001 0.00010 -0.00009
Si5 -0.00004 0.00014 0.00015
Si6 0.00006 0.00000 -0.00005
Si7 0.00009 0.00072 -0.00055
Si8 -0.00004 -0.00014 0.00011
Si9 0.00000 -0.00002 0.00008
Si10 -0.00014 -0.00013 -0.00031
Si11 0.00010 0.00005 -0.00037
Si12 -0.00001 0.00012 0.00019
Si13 -0.00004 -0.00003 0.00045
Si14 0.00020 0.00062 -0.00693
Si15 -0.00397 -0.00257 -0.14884
Si16 0.00002 0.00016 0.00021
Si17 -0.00008 0.00041 0.00273
Si18 0.00139 -0.01373 0.01417
Si19 0.00007 0.00051 0.01065
Si20 -0.00001 -0.00034 0.00004
Si21 0.00012 0.00006 0.00049
Si22 0.00001 -0.00182 0.01095
Si23 0.00001 0.00066 0.00105
Si24 -0.00006 0.00002 -0.00015
Ni1 -0.00008 -0.00004 -0.00003
Ni2 0.00010 0.00001 -0.00003
Ni3 -0.00005 0.00008 0.00001
Ni4 0.00014 -0.00001 -0.00007
Ni5 0.00001 0.00020 0.00017
Ni6 0.00000 -0.00016 0.00002
Ni7 0.00000 0.00012 0.00007
Ni8 0.00000 0.00000 -0.00025
Ni9 0.00005 0.00018 0.00023
Ni10 -0.00028 -0.00001 0.00026
Ni11 -0.00003 0.00015 -0.00017
Ni12 0.00001 -0.00026 0.00074
Ni13 -0.00012 -0.00063 -0.00072
Ni14 -0.00014 0.00332 0.00791
Ni15 -0.00004 -0.00012 -0.00006
Ni16 0.00031 0.00029 -0.00072
Ni17 0.00215 0.02046 0.02836
Ni18 0.00001 0.00007 -0.00138
Ni19 0.00008 0.00003 0.00161
Ni20 -0.00012 -0.00016 0.00033
Ni21 0.00009 -0.01882 0.04436
Ni22 0.00014 0.01078 0.02234
Ni23 -0.00009 0.00019 -0.00065
Ni24 0.00003 0.00025 -0.00081
In1 -0.00001 -0.00006 -0.00009
In2 0.00000 0.00004 -0.00002
In3 -0.00003 -0.00029 0.00039
In4 -0.00001 0.00013 0.00031
In5 0.00001 0.00003 -0.00009
In6 0.00007 0.00001 0.00064
In7 -0.00013 0.00018 0.00043
In8 0.00003 -0.00020 -0.00031
In9 0.00008 0.00169 0.00861
In10 0.00005 -0.00117 0.00583
In11 0.00000 -0.00002 0.00008
In12 0.00010 -0.00061 -0.00088
In13 0.00011 0.00024 0.00009
In14 0.00000 0.00003 -0.00052
In15 -0.00002 0.00004 0.00038
In16 -0.00008 -0.00032 -0.00018

Si15 moved by -0.00051 -0.00050 -0.01498; energy -245368.079446
Si1 -0.00003 0.00001 -0.00006
Si2 0.00006 -0.00016 0.00011
Si3 -0.00003 -0.00029 -0.00003
Si4 0.00002 0.00012 -0.00005
Si5 -0.00006 0.00006 0.00011
Si6 0.00006 -0.00002 -0.00005
Si7 0.00008 0.00069 -0.00055
Si8 -0.00004 -0.00007 0.00002
Si9 -0.00001 -0.00008 0.00013
Si10 -0.00013 -0.00016 -0.00022
Si11 0.00010 -0.00004 -0.00031
Si12 0.00000 -0.00005 -0.00001
Si13 -0.00005 0.00032 -0.00064
Si14 -0.00013 -0.00076 0.00741
Si15 0.00362 0.00146 0.15402
Si16 0.00003 0.00009 -0.00016
Si17 -0.00007 -0.00033 -0.00249
Si18 -0.00121 0.01312 -0.01449
Si19 -0.00001 -0.00025 -0.01093
Si20 -0.00001 -0.00019 0.00016
Si21 0.00011 0.00025 0.00075
Si22 0.00001 0.00206 -0.01138
Si23 -0.00001 -0.00073 -0.00136
Si24 -0.00004 -0.00023 -0.00047
Ni1 -0.00009 0.00004 0.00004
Ni2 0.00010 -0.00002 0.00010
Ni3 -0.00005 -0.00007 0.00006
Ni4 0.00014 0.00008 -0.00008
Ni5 0.00000 0.00026 -0.00001
Ni6 0.00002 -0.00013 0.00002
Ni7 0.00000 0.00009 0.00013
Ni8 -0.00001 -0.00008 0.00005
Ni9 0.00006 0.00014 0.00033
Ni10 -0.00028 0.00012 0.00011
Ni11 -0.00003 0.00020 -0.00001
Ni12 0.00003 -0.00022 0.00060
Ni13 -0.00013 0.00058 0.00067
Ni14 0.00029 -0.00315 -0.00828
Ni15 -0.00003 -0.00006 0.00000
Ni16 0.00032 -0.00017 0.00065
Ni17 -0.00194 -0.01942 -0.02786
Ni18 -0.00002 -0.00045 0.00110
Ni19 -0.00006 -0.00005 -0.00148
Ni20 -0.00012 0.00011 -0.00016
Ni21 -0.00001 0.02077 -0.04758
Ni22 -0.00034 -0.01227 -0.02419
Ni23 -0.00011 0.00021 -0.00033
Ni24 0.00004 -0.00067 0.00108
In1 -0.00001 -0.00007 -0.00007
In2 -0.00001 0.00005 -0.00002
In3 0.00000 0.00006 -0.00022
In4 -0.00001 0.00004 -0.00013
In5 0.00002 0.00021 0.00004
In6 0.00005 -0.00005 0.00069
In7 -0.00013 0.00017 0.00048
In8 0.00002 -0.00023 -0.00021
In9 -0.00006 -0.00177 -0.00854
In10 -0.00001 0.00131 -0.00555
In11 0.00000 -0.00002 -0.00005
In12 0.00010 -0.00056 -0.00092
In13 0.00012 0.00004 -0.00012
In14 0.00000 -0.00024 0.00018
In15 -0.00003 0.00044 0.00020
In16 -0.00008 -0.00007 -0.00025

Si16 moved by 0.01500 0.00000 0.00000; energy -245368.079787
Si1 -0.00003 0.00002 -0.00013
Si2 0.00005 -0.00017 0.00012
Si3 -0.00001 -0.00027 -0.00007
Si4 0.00001 0.00012 -0.00007
Si5 -0.00005 0.00010 0.00012
Si6 0.00006 -0.00001 -0.00005
Si7 0.00010 0.00070 -0.00055
Si8 -0.00004 -0.00010 0.00007
Si9 -0.00001 -0.00005 0.00010
Si10 -0.00013 -0.00014 -0.00026
Si11 0.00009 0.00000 -0.00035
Si12 -0.00001 0.00003 0.00009
Si13 0.00463 0.00010 -0.00016
Si14 0.00003 -0.00009 0.00015
Si15 -0.00007 -0.00008 0.00004
Si16 -0.11046 0.00050 0.00237
Si17 0.03778 0.00094 -0.00055
Si18 -0.00028 -0.00011 -0.00011
Si19 0.00005 0.00013 -0.00009
Si20 0.00087 -0.00026 0.00013
Si21 0.00018 0.00017 0.00058
Si22 0.00002 0.00011 -0.00007
Si23 -0.00001 -0.00003 -0.00015
Si24 0.00000 -0.00011 -0.00031
Ni1 -0.00010 0.00000 0.00001
Ni2 0.00010 -0.00001 0.00004
Ni3 -0.00005 0.00000 0.00003
Ni4 0.00014 0.00004 -0.00007
Ni5 -0.00002 0.00024 0.00008
Ni6 0.00002 -0.00014 0.00002
Ni7 -0.00003 0.00010 0.00009
Ni8 0.00000 -0.00004 -0.00010
Ni9 0.00005 0.00016 0.00028
Ni10 -0.00026 0.00006 0.00018
Ni11 -0.00004 0.00018 -0.00008
Ni12 0.00008 -0.00024 0.00067
Ni13 -0.00668 -0.00017 -0.00009
Ni14 0.00008 0.00001 0.00001
Ni15 0.00182 -0.00005 -0.00021
Ni16 0.00762 0.00003 -0.00013
Ni17 0.00061 0.00019 0.00004
Ni18 0.05952 -0.00126 -0.00144
Ni19 0.00003 0.00000 0.00008
Ni20 0.00171 -0.00003 0.00005
Ni21 -0.00003 0.00002 -0.00005
Ni22 -0.00011 -0.00002 0.00011
Ni23 -0.00014 0.00020 -0.00050
Ni24 0.00003 -0.00021 0.00012
In1 -0.00003 -0.00006 -0.00008
In2 0.00000 0.00004 -0.00002
In3 -0.00003 -0.00012 0.00007
In4 0.00000 0.00009 0.00010
In5 0.00002 0.00012 -0.00002
In6 0.00001 -0.00002 0.00067
In7 -0.00012 0.00017 0.00046
In8 0.00002 -0.00023 -0.00025
In9 0.00074 -0.00008 -0.00003
In10 0.00234 0.00005 0.00010
In11 0.00000 -0.00002 0.00001
In12 0.00010 -0.00059 -0.00090
In13 -0.00005 0.00014 -0.00001
In14 0.00000 -0.00011 -0.00018
In15 -0.00002 0.00025 0.00029
In16 -0.00011 -0.00020 -0.00022

Si16 moved by -0.01500 0.00000 0.00000; energy -245368.079791
Si1 -0.00004 0.00003 -0.00012
Si2 0.00007 -0.00018 0.00011
Si3 -0.00005 -0.00026 -0.00008
Si4 0.00002 0.00011 -0.00008
Si5 -0.00005 0.00010 0.00014
Si6 0.00006 -0.00002 -0.00004
Si7 0.00007 0.00071 -0.00056
Si8 -0.00004 -0.00010 0.00007
Si9 -0.00001 -0.00005 0.00011
Si10 -0.00015 -0.00015 -0.00028
Si11 0.00011 0.00000 -0.00033
Si12 0.00000 0.00003 0.00009
Si13 -0.00472 0.00012 -0.00013
Si14 0.00004 -0.00009 0.00014
Si15 0.00004 -0.00008 0.00004
Si16 0.11051 0.00051 0.00247
Si17 -0.03794 0.00093 -0.00056
Si18 0.00037 -0.00010 -0.00011
Si19 0.00002 0.00013 -0.00009
Si20 -0.00090 -0.00026 0.00010
Si21 0.00006 0.00016 0.00058
Si22 -0.00001 0.00011 -0.00007
Si23 0.00001 -0.00003 -0.00015
Si24 -0.00009 -0.00010 -0.00030
Ni1 -0.00007 0.00000 0.00001
Ni2 0.00011 0.00000 0.00003
Ni3 -0.00006 0.00000 0.00003
Ni4 0.00014 0.00004 -0.00008
Ni5 0.00004 0.00023 0.00008
Ni6 0.00000 -0.00014 0.00002
Ni7 0.00003 0.00010 0.00011
Ni8 -0.00001 -0.00004 -0.00010
Ni9 0.00006 0.00017 0.00028
Ni10 -0.00030 0.00005 0.00019
Ni11 -0.00002 0.00018 -0.00009
Ni12 -0.00004 -0.00024 0.00067
Ni13 0.00643 -0.00016 -0.00011
Ni14 0.00006 0.00002 0.00000
Ni15 -0.00188 -0.00004 -0.00022
Ni16 -0.00698 0.00002 -0.00013
Ni17 -0.00061 0.00018 0.00005
Ni18 -0.05953 -0.00129 -0.00148
Ni19 -0.00001 0.00000 0.00008
Ni20 -0.00195 -0.00003 0.00004
Ni21 0.00009 0.00002 -0.00005
Ni22 -0.00009 -0.00002 0.00012
Ni23 -0.00006 0.00020 -0.00048
Ni24 0.00004 -0.00021 0.00013
In1 0.00000 -0.00007 -0.00008
In2 -0.00001 0.00005 -0.00002
In3 0.00000 -0.00012 0.00007
In4 -0.00001 0.00008 0.00009
In5 0.00002 0.00012 -0.00002
In6 0.00011 -0.00003 0.00066
In7 -0.00015 0.00018 0.00045
In8 0.00003 -0.00021 -0.00026
In9 -0.00072 -0.00007 -0.00003
In10 -0.00231 0.00005 0.00010
In11 0.00001 -0.00003 0.00001
In12 0.00010 -0.00059 -0.00090
In13 0.00028 0.00015 -0.00002
In14 0.00000 -0.00009 -0.00017
In15 -0.00003 0.00024 0.00029
In16 -0.00005 -0.00020 -0.00021

Si16 moved by 0.00000 0.01500 0.00000; energy -245368.079292
Si1 -0.00003 0.00005 -0.00018
Si2 0.00006 -0.00019 0.00023
Si3 -0.00003 -0.00025 -0.00003
Si4 0.00001 0.00006 -0.00003
Si5 -0.00005 0.00011 0.00014
Si6 0.00006 -0.00004 -0.00001
Si7 0.00009 0.00071 -0.00057
Si8 -0.00003 -0.00014 0.00008
Si9 -0.00001 -0.00003 0.00017
Si10 -0.00014 -0.00016 -0.00030
Si11 0.00010 0.00001 -0.00028
Si12 -0.00002 0.00003 0.00004
Si13 -0.00005 0.01045 0.00275
Si14 0.00004 0.00003 0.00022
Si15 -0.00001 -0.00023 0.00008
Si16 -0.00001 -0.17461 0.00378
Si17 -0.00006 0.02308 -0.01946
Si18 0.00003 0.00012 0.00092
Si19 0.00003 0.00005 0.00004
Si20 -0.00001 -0.00180 0.00027
Si21 0.00012 0.00388 -0.00151
Si22 0.00000 0.00011 -0.00012
Si23 0.00001 -0.00013 -0.00004
Si24 -0.00005 -0.00004 -0.00021
Ni1 -0.00008 -0.00004 0.00009
Ni2 0.00010 0.00006 -0.00006
Ni3 -0.00005 0.00000 0.00008
Ni4 0.00013 0.00005 -0.00010
Ni5 0.00000 0.00023 0.00002
Ni6 0.00001 -0.00012 -0.00004
Ni7 0.00000 -0.00001 0.00019
Ni8 0.00000 -0.00001 -0.00009
Ni9 0.00005 0.00014 0.00027
Ni10 -0.00028 0.00009 0.00016
Ni11 -0.00003 0.00019 -0.00009
Ni12 0.00002 -0.00021 0.00064
Ni13 -0.00013 0.08423 0.00026
Ni14 0.00007 0.00020 0.00051
Ni15 -0.00003 0.01200 -0.02224
Ni16 0.00031 0.01246 0.01200
Ni17 0.00001 0.00046 -0.00037
Ni18 0.00002 0.02186 0.02090
Ni19 0.00001 0.00003 0.00000
Ni20 -0.00012 0.00143 0.00030
Ni21 0.00002 -0.00003 0.00006
Ni22 -0.00010 0.00012 -0.00007
Ni23 -0.00010 0.00012 -0.00041
Ni24 0.00003 -0.00014 0.00010
In1 -0.00001 -0.00009 -0.00007
In2 -0.00001 0.00007 -0.00007
In3 -0.00001 -0.00010 0.00010
In4 -0.00001 0.00004 0.00009
In5 0.00002 0.00011 -0.00002
In6 0.00006 0.00000 0.00069
In7 -0.00013 0.00017 0.00036
In8 0.00002 -0.00019 -0.00024
In9 0.00001 -0.00028 0.00052
In10 0.00002 0.00645 0.00136
In11 0.00000 -0.00004 0.00003
In12 0.00010 -0.00057 -0.00097
In13 0.00012 0.00040 0.00016
In14 0.00000 -0.00012 -0.00011
In15 -0.00002 0.00022 0.00029
In16 -0.00008 -0.00024 -0.00021

Si16 moved by 0.00000 -0.01500 0.00000; energy -245368.079338
Si1 -0.00004 0.00000 -0.00007
Si2 0.00006 -0.00016 0.00000
Si3 -0.00003 -0.00028 -0.00012
Si4 0.00002 0.00017 -0.00012
Si5 -0.00006 0.00009 0.00011
Si6 0.00006 0.00002 -0.00009
Si7 0.00008 0.00070 -0.00054
Si8 -0.00004 -0.00007 0.00005
Si9 -0.00001 -0.00008 0.00004
Si10 -0.00014 -0.00013 -0.00023
Si11 0.00010 0.00000 -0.00040
Si12 0.00000 0.00004 0.00014
Si13 -0.00004 -0.01025 -0.00284
Si14 0.00004 -0.00021 0.00006
Si15 -0.00002 0.00007 0.00000
Si16 0.00007 0.17297 -0.00315
Si17 -0.00009 -0.02279 0.01909
Si18 0.00006 -0.00030 -0.00114
Si19 0.00004 0.00020 -0.00021
Si20 -0.00001 0.00135 -0.00012
Si21 0.00011 -0.00358 0.00279
Si22 0.00001 0.00011 -0.00002
Si23 -0.00001 0.00007 -0.00026
Si24 -0.00005 -0.00017 -0.00039
Ni1 -0.00008 0.00004 -0.00007
Ni2 0.00010 -0.00007 0.00013
Ni3 -0.00006 0.00000 -0.00002
Ni4 0.00014 0.00002 -0.00005
Ni5 0.00001 0.00024 0.00014
Ni6 0.00001 -0.00016 0.00007
Ni7 0.00000 0.00021 0.00001
Ni8 -0.00001 -0.00007 -0.00011
Ni9 0.00005 0.00018 0.00028
Ni10 -0.00028 0.00002 0.00021
Ni11 -0.00003 0.00017 -0.00009
Ni12 0.00002 -0.00026 0.00071
Ni13 -0.00012 -0.08273 -0.00114
Ni14 0.00008 -0.00017 -0.00048
Ni15 -0.00004 -0.01216 0.02299
Ni16 0.00032 -0.01209 -0.01133
Ni17 0.00000 -0.00008 0.00043
Ni18 -0.00003 -0.02240 -0.02185
Ni19 0.00001 -0.00003 0.00017
Ni20 -0.00012 -0.00148 -0.00019
Ni21 0.00004 0.00006 -0.00016
Ni22 -0.00011 -0.00017 0.00029
Ni23 -0.00011 0.00028 -0.00059
Ni24 0.00004 -0.00027 0.00015
In1 -0.00001 -0.00005 -0.00008
In2 0.00000 0.00002 0.00003
In3 -0.00002 -0.00013 0.00004
In4 0.00000 0.00012 0.00011
In5 0.00002 0.00013 -0.00003
In6 0.00006 -0.00005 0.00065
In7 -0.00014 0.00018 0.00056
In8 0.00003 -0.00024 -0.00028
In9 0.00001 0.00008 -0.00054
In10 0.00000 -0.00622 -0.00135
In11 0.00000 -0.00001 -0.00001
In12 0.00010 -0.00061 -0.00082
In13 0.00011 -0.00012 -0.00017
In14 0.00000 -0.00008 -0.00023
In15 -0.00003 0.00026 0.00029
In16 -0.00008 -0.00015 -0.00021

Si16 moved by 0.00051 0.00050 0.01498; energy -245368.079495
Si1 -0.00004 0.00002 -0.00011
Si2 0.00005 -0.00016 0.00008
Si3 -0.00002 -0.00022 -0.00013
Si4 0.00002 0.00014 -0.00015
Si5 -0.00006 0.00013 0.00013
Si6 0.00006 0.00003 -0.00009
Si7 0.00007 0.00068 -0.00045
Si8 -0.00003 -0.00011 0.00009
Si9 -0.00001 -0.00004 0.00008
Si10 -0.00013 -0.00008 -0.00033
Si11 0.00009 0.00005 -0.00040
Si12 -0.00001 0.00005 0.00010
Si13 0.00012 0.00080 -0.00755
Si14 0.00004 -0.00036 0.00069
Si15 -0.00002 0.00002 0.00023
Si16 -0.00361 -0.00176 -0.15385
Si17 0.00117 -0.01314 0.01457
Si18 0.00004 0.00024 0.00250
Si19 0.00004 0.00012 -0.00008
Si20 0.00002 0.00020 0.01101
Si21 0.00011 -0.00158 0.01182
Si22 0.00001 -0.00001 -0.00022
Si23 0.00000 0.00019 -0.00008
Si24 -0.00004 0.00042 0.00092
Ni1 -0.00009 0.00002 0.00003
Ni2 0.00010 -0.00002 0.00002
Ni3 -0.00005 0.00001 -0.00002
Ni4 0.00014 -0.00001 -0.00003
Ni5 0.00001 0.00020 0.00020
Ni6 0.00002 -0.00016 0.00008
Ni7 0.00001 0.00026 -0.00016
Ni8 -0.00001 -0.00002 -0.00020
Ni9 0.00005 0.00021 0.00009
Ni10 -0.00028 -0.00005 0.00028
Ni11 -0.00003 0.00015 -0.00003
Ni12 0.00003 -0.00028 0.00090
Ni13 -0.00034 0.00320 0.00747
Ni14 0.00008 -0.00066 -0.00079
Ni15 0.00002 -0.02062 0.04758
Ni16 0.00056 0.01243 0.02462
Ni17 0.00002 0.00049 -0.00122
Ni18 0.00195 0.01946 0.02770
Ni19 0.00001 -0.00005 0.00044
Ni20 -0.00006 -0.00039 0.00156
Ni21 0.00003 -0.00001 -0.00005
Ni22 -0.00011 0.00015 -0.00053
Ni23 -0.00010 0.00072 -0.00132
Ni24 0.00004 -0.00025 -0.00008
In1 -0.00001 -0.00009 -0.00008
In2 0.00000 0.00006 -0.00001
In3 -0.00002 -0.00010 0.00025
In4 -0.00001 0.00013 0.00018
In5 0.00002 0.00010 -0.00007
In6 0.00005 0.00008 0.00071
In7 -0.00013 0.00017 0.00046
In8 0.00002 -0.00019 -0.00031
In9 0.00003 -0.00129 0.00565
In10 0.00009 0.00174 0.00862
In11 0.00000 0.00003 0.00000
In12 0.00010 -0.00058 -0.00094
In13 0.00011 -0.00022 0.00033
In14 0.00000 -0.00018 -0.00027
In15 -0.00002 0.00019 0.00030
In16 -0.00009 -0.00023 -0.00012

Si16 moved by -0.00051 -0.00050 -0.01498; energy -245368.079474
Si1 -0.00003 0.00003 -0.00014
Si2 0.00006 -0.00019 0.00015
Si3 -0.00003 -0.00031 -0.00002
Si4 0.00001 0.00009 0.00000
Si5 -0.00004 0.00007 0.00013
Si6 0.00006 -0.00005 0.00000
Si7 0.00009 0.00073 -0.00066
Si8 -0.00004 -0.00010 0.00004
Si9 -0.00001 -0.00006 0.00012
Si10 -0.00014 -0.00021 -0.00020
Si11 0.00011 -0.00004 -0.00028
Si12 -0.00001 0.00001 0.00007
Si13 -0.00021 -0.00055 0.00719
Si14 0.00003 0.00018 -0.00038
Si15 -0.00001 -0.00018 -0.00014
Si16 0.00400 0.00292 0.14883
Si17 -0.00142 0.01364 -0.01426
Si18 0.00005 -0.00044 -0.00275
Si19 0.00003 0.00014 -0.00009
Si20 -0.00004 -0.00070 -0.01068
Si21 0.00012 0.00187 -0.01029
Si22 0.00000 0.00023 0.00008
Si23 0.00000 -0.00025 -0.00022
Si24 -0.00006 -0.00066 -0.00155
Ni1 -0.00008 -0.00002 -0.00001
Ni2 0.00010 0.00001 0.00005
Ni3 -0.00005 -0.00001 0.00008
Ni4 0.00014 0.00008 -0.00011
Ni5 0.00001 0.00026 -0.00005
Ni6 0.00000 -0.00013 -0.00004
Ni7 -0.00001 -0.00005 0.00037
Ni8 0.00000 -0.00006 0.00001
Ni9 0.00005 0.00011 0.00047
Ni10 -0.00028 0.00016 0.00009
Ni11 -0.00003 0.00020 -0.00015
Ni12 0.00002 -0.00019 0.00044
Ni13 0.00009 -0.00337 -0.00721
Ni14 0.00007 0.00071 0.00071
Ni15 -0.00011 0.01858 -0.04454
Ni16 0.00007 -0.01089 -0.02263
Ni17 -0.00001 -0.00011 0.00131
Ni18 -0.00216 -0.02053 -0.02838
Ni19 0.00002 0.00005 -0.00028
Ni20 -0.00019 0.00035 -0.00138
Ni21 0.00003 0.00006 -0.00007
Ni22 -0.00010 -0.00020 0.00075
Ni23 -0.00011 -0.00030 0.00032
Ni24 0.00003 -0.00016 0.00033
In1 -0.00001 -0.00004 -0.00007
In2 -0.00001 0.00003 -0.00002
In3 -0.00001 -0.00014 -0.00010
In4 -0.00001 0.00004 0.00001
In5 0.00001 0.00014 0.00003
In6 0.00007 -0.00012 0.00063
In7 -0.00014 0.00018 0.00045
In8 0.00003 -0.00024 -0.00021
In9 -0.00002 0.00116 -0.00583
In10 -0.00006 -0.00166 -0.00859
In11 0.00001 -0.00007 0.00002
In12 0.00010 -0.00060 -0.00086
In13 0.00012 0.00051 -0.00039
In14 0.00000 -0.00002 -0.00007
In15 -0.00002 0.00029 0.00028
In16 -0.00007 -0.00015 -0.00032

Si17 moved by 0.01500 0.00000 0.00000; energy -245368.079564
Si1 -0.00002 0.00002 -0.00011
Si2 0.00005 -0.00018 0.00011
Si3 0.00000 -0.00026 -0.00007
Si4 0.00001 0.00012 -0.00008
Si5 -0.00006 0.00010 0.00013
Si6 0.00004 -0.00001 -0.00004
Si7 0.00010 0.00071 -0.00056
Si8 -0.00003 -0.00010 0.00007
Si9 -0.00001 -0.00006 0.00010
Si10 -0.00017 -0.00015 -0.00027
Si11 0.00010 0.00001 -0.00033
Si12 0.00001 0.00003 0.00009
Si13 0.00323 0.00016 -0.00008
Si14 0.00040 -0.00009 0.00014
Si15 -0.00029 -0.00008 0.00005
Si16 0.03789 -0.00066 0.00068
Si17 -0.14024 -0.00121 -0.00176
Si18 0.00341 -0.00008 -0.00014
Si19 0.00003 0.00012 -0.00009
Si20 0.00140 -0.00028 0.00007
Si21 -0.00005 0.00014 0.00061
Si22 0.00002 0.00012 -0.00007
Si23 0.00000 -0.00003 -0.00016
Si24 -0.00034 -0.00011 -0.00031
Ni1 -0.00008 0.00000 0.00001
Ni2 0.00009 0.00000 0.00003
Ni3 -0.00006 0.00001 0.00004
Ni4 0.00014 0.00004 -0.00008
Ni5 0.00002 0.00023 0.00009
Ni6 0.00001 -0.00015 0.00001
Ni7 0.00001 0.00011 0.00011
Ni8 0.00000 -0.00005 -0.00009
Ni9 0.00006 0.00016 0.00028
Ni10 -0.00029 0.00005 0.00019
Ni11 -0.00002 0.00018 -0.00010
Ni12 0.00001 -0.00024 0.00068
Ni13 0.08133 0.00151 0.00143
Ni14 0.00112 0.00001 -0.00001
Ni15 -0.00210 -0.00007 -0.00003
Ni16 0.00167 0.00009 -0.00005
Ni17 -0.00128 0.00018 0.00004
Ni18 -0.00208 -0.00001 -0.00013
Ni19 0.00009 0.00000 0.00007
Ni20 -0.00013 -0.00003 0.00010
Ni21 0.00013 0.00002 -0.00007
Ni22 0.00017 -0.00003 0.00012
Ni23 0.00031 0.00020 -0.00047
Ni24 0.00009 -0.00021 0.00013
In1 -0.00001 -0.00007 -0.00009
In2 0.00000 0.00004 -0.00001
In3 -0.00003 -0.00012 0.00007
In4 -0.00003 0.00009 0.00009
In5 0.00001 0.00012 -0.00002
In6 0.00011 -0.00001 0.00066
In7 -0.00016 0.00017 0.00045
In8 0.00001 -0.00021 -0.00026
In9 -0.00276 -0.00008 0.00011
In10 0.01790 0.00037 -0.00028
In11 0.00002 -0.00003 0.00002
In12 0.00008 -0.00059 -0.00089
In13 0.00028 0.00016 -0.00003
In14 0.00000 -0.00010 -0.00017
In15 0.00000 0.00023 0.00029
In16 -0.00009 -0.00020 -0.00022

Si17 moved by -0.01500 0.00000 0.00000; energy -245368.079569
Si1 -0.00005 0.00003 -0.00014
Si2 0.00007 -0.00016 0.00013
Si3 -0.00006 -0.00026 -0.00008
Si4 0.00002 0.00011 -0.00007
Si5 -0.00004 0.00010 0.00012
Si6 0.00008 -0.00002 -0.00005
Si7 0.00007 0.00070 -0.00055
Si8 -0.00004 -0.00011 0.00007
Si9 -0.00001 -0.00004 0.00010
Si10 -0.00011 -0.00014 -0.00026
Si11 0.00009 0.00000 -0.00035
Si12 -0.00003 0.00003 0.00008
Si13 -0.00333 0.00014 -0.00011
Si14 -0.00032 -0.00010 0.00016
Si15 0.00026 -0.00006 0.00004
Si16 -0.03783 -0.00068 0.00068
Si17 0.14009 -0.00123 -0.00168
Si18 -0.00332 -0.00012 -0.00010
Si19 0.00004 0.00013 -0.00008
Si20 -0.00142 -0.00027 0.00007
Si21 0.00029 0.00016 0.00062
Si22 -0.00001 0.00010 -0.00007
Si23 0.00000 -0.00003 -0.00014
Si24 0.00025 -0.00011 -0.00032
Ni1 -0.00009 -0.00001 0.00002
Ni2 0.00011 -0.00001 0.00004
Ni3 -0.00005 0.00000 0.00003
Ni4 0.00013 0.00003 -0.00006
Ni5 -0.00001 0.00024 0.00008
Ni6 0.00001 -0.00014 0.00002
Ni7 -0.00001 0.00010 0.00010
Ni8 0.00000 -0.00004 -0.00011
Ni9 0.00005 0.00016 0.00028
Ni10 -0.00028 0.00006 0.00018
Ni11 -0.00004 0.00017 -0.00008
Ni12 0.00004 -0.00024 0.00067
Ni13 -0.08158 0.00149 0.00137
Ni14 -0.00098 0.00000 -0.00001
Ni15 0.00204 -0.00006 -0.00003
Ni16 -0.00104 0.00008 -0.00005
Ni17 0.00129 0.00018 0.00001
Ni18 0.00207 0.00002 -0.00013
Ni19 -0.00007 0.00000 0.00008
Ni20 -0.00011 -0.00002 0.00011
Ni21 -0.00007 0.00002 -0.00005
Ni22 -0.00037 -0.00002 0.00010
Ni23 -0.00052 0.00020 -0.00049
Ni24 -0.00002 -0.00021 0.00011
In1 -0.00001 -0.00006 -0.00007
In2 -0.00001 0.00005 -0.00003
In3 0.00000 -0.00012 0.00008
In4 0.00001 0.00008 0.00010
In5 0.00003 0.00012 -0.00003
In6 0.00001 -0.00003 0.00068
In7 -0.00011 0.00017 0.00046
In8 0.00004 -0.00023 -0.00025
In9 0.00278 -0.00007 0.00016
In10 -0.01787 0.00040 -0.00032
In11 -0.00002 -0.00002 0.00001
In12 0.00012 -0.00058 -0.00091
In13 -0.00005 0.00014 -0.00001
In14 0.00000 -0.00011 -0.00018
In15 -0.00005 0.00025 0.00029
In16 -0.00006 -0.00019 -0.00021

Si17 moved by 0.00000 0.01500 0.00000; energy -245368.079347
Si1 -0.00004 0.00002 -0.00014
Si2 0.00005 -0.00018 0.00007
Si3 -0.00002 -0.00027 -0.00006
Si4 0.00002 0.00012 -0.00007
Si5 -0.00006 0.00005 0.00013
Si6 0.00005 -0.00004 -0.00003
Si7 0.00008 0.00070 -0.00063
Si8 -0.00004 -0.00007 0.00006
Si9 -0.00001 -0.00007 0.00009
Si10 -0.00014 -0.00018 -0.00023
Si11 0.00010 -0.00012 -0.00021
Si12 0.00000 0.00002 0.00019
Si13 -0.00005 0.00360 0.00947
Si14 0.00004 -0.00043 -0.00007
Si15 -0.00002 0.00011 0.00041
Si16 0.00004 0.02301 -0.01382
Si17 -0.00010 -0.17469 -0.01949
Si18 0.00006 0.00149 -0.00161
Si19 0.00003 0.00003 -0.00011
Si20 -0.00002 -0.00049 -0.00075
Si21 0.00012 0.00020 0.00107
Si22 0.00002 0.00027 0.00000
Si23 -0.00001 -0.00005 -0.00018
Si24 -0.00004 0.00020 -0.00024
Ni1 -0.00009 0.00001 -0.00001
Ni2 0.00010 -0.00009 0.00011
Ni3 -0.00006 0.00002 0.00006
Ni4 0.00014 0.00006 -0.00011
Ni5 0.00000 0.00024 -0.00004
Ni6 0.00002 -0.00014 0.00000
Ni7 0.00000 0.00011 0.00013
Ni8 0.00000 -0.00007 -0.00005
Ni9 0.00005 0.00020 0.00043
Ni10 -0.00028 0.00013 0.00010
Ni11 -0.00003 0.00017 -0.00016
Ni12 0.00002 -0.00022 0.00056
Ni13 -0.00010 0.03019 0.02414
Ni14 0.00008 0.00084 -0.00017
Ni15 -0.00003 0.00198 0.00216
Ni16 0.00031 0.00159 -0.00020
Ni17 -0.00001 -0.00050 -0.00004
Ni18 -0.00001 0.09379 -0.00589
Ni19 0.00001 -0.00005 -0.00036
Ni20 -0.00012 -0.00034 -0.00054
Ni21 0.00003 0.00014 -0.00035
Ni22 -0.00011 -0.00014 0.00029
Ni23 -0.00010 0.00042 -0.00069
Ni24 0.00004 -0.00021 0.00044
In1 -0.00001 -0.00006 -0.00005
In2 0.00000 0.00005 0.00002
In3 -0.00002 -0.00012 0.00010
In4 0.00000 0.00020 0.00004
In5 0.00001 0.00012 -0.00001
In6 0.00006 -0.00017 0.00075
In7 -0.00013 0.00019 0.00055
In8 0.00003 -0.00025 -0.00031
In9 0.00000 0.00557 0.02055
In10 0.00000 0.01374 -0.01423
In11 0.00000 -0.00003 0.00008
In12 0.00010 -0.00049 -0.00108
In13 0.00012 0.00005 0.00016
In14 0.00000 -0.00011 -0.00029
In15 -0.00002 0.00021 0.00024
In16 -0.00009 -0.00027 -0.00019

Si17 moved by 0.00000 -0.01500 0.00000; energy -245368.079247
Si1 -0.00003 0.00003 -0.00012
Si2 0.00006 -0.00016 0.00017
Si3 -0.00003 -0.00026 -0.00009
Si4 0.00001 0.00011 -0.00008
Si5 -0.00004 0.00015 0.00013
Si6 0.00007 0.00001 -0.00007
Si7 0.00008 0.00071 -0.00047
Si8 -0.00003 -0.00013 0.00008
Si9 0.00000 -0.00003 0.00011
Si10 -0.00014 -0.00011 -0.00030
Si11 0.00010 0.00012 -0.00046
Si12 -0.00002 0.00004 -0.00001
Si13 -0.00004 -0.00351 -0.00943
Si14 0.00004 0.00024 0.00035
Si15 -0.00001 -0.00026 -0.00031
Si16 0.00002 -0.02286 0.01453
Si17 -0.00006 0.17765 0.01874
Si18 0.00003 -0.00171 0.00136
Si19 0.00004 0.00022 -0.00006
Si20 -0.00001 0.00002 0.00096
Si21 0.00012 0.00008 0.00021
Si22 0.00000 -0.00005 -0.00013
Si23 0.00001 0.00000 -0.00013
Si24 -0.00006 -0.00041 -0.00037
Ni1 -0.00008 -0.00001 0.00003
Ni2 0.00010 0.00007 -0.00004
Ni3 -0.00005 -0.00002 0.00000
Ni4 0.00013 0.00001 -0.00003
Ni5 0.00001 0.00023 0.00020
Ni6 0.00000 -0.00015 0.00004
Ni7 0.00001 0.00010 0.00007
Ni8 -0.00001 -0.00002 -0.00014
Ni9 0.00006 0.00012 0.00013
Ni10 -0.00029 -0.00002 0.00027
Ni11 -0.00003 0.00018 -0.00002
Ni12 0.00002 -0.00025 0.00078
Ni13 -0.00016 -0.03006 -0.02356
Ni14 0.00007 -0.00082 0.00011
Ni15 -0.00004 -0.00211 -0.00216
Ni16 0.00032 -0.00148 0.00010
Ni17 0.00001 0.00087 0.00016
Ni18 -0.00001 -0.09711 0.00581
Ni19 0.00001 0.00006 0.00052
Ni20 -0.00012 0.00031 0.00069
Ni21 0.00003 -0.00011 0.00023
Ni22 -0.00010 0.00010 -0.00007
Ni23 -0.00010 -0.00004 -0.00029
Ni24 0.00003 -0.00020 -0.00020
In1 -0.00001 -0.00007 -0.00010
In2 -0.00001 0.00004 -0.00005
In3 -0.00001 -0.00012 0.00004
In4 -0.00001 -0.00003 0.00015
In5 0.00003 0.00012 -0.00004
In6 0.00006 0.00012 0.00059
In7 -0.00014 0.00015 0.00036
In8 0.00002 -0.00019 -0.00020
In9 0.00002 -0.00556 -0.02101
In10 0.00003 -0.01361 0.01396
In11 0.00000 -0.00002 -0.00006
In12 0.00010 -0.00068 -0.00071
In13 0.00012 0.00022 -0.00018
In14 0.00000 -0.00010 -0.00006
In15 -0.00003 0.00027 0.00035
In16 -0.00007 -0.00011 -0.00023

Si17 moved by 0.00051 0.00050 0.01498; energy -245368.079735
Si1 -0.00003 -0.00002 -0.00012
Si2 0.00005 -0.00023 0.00015
Si3 -0.00003 -0.00024 -0.00012
Si4 0.00001 0.00013 -0.00005
Si5 -0.00005 0.00012 0.00006
Si6 0.00006 -0.00002 -0.00012
Si7 0.00008 0.00075 -0.00060
Si8 -0.00004 -0.00003 0.00009
Si9 0.00000 -0.00009 0.00007
Si10 -0.00014 -0.00017 -0.00034
Si11 0.00012 0.00006 -0.00039
Si12 0.00000 0.00006 -0.00001
Si13 0.00005 0.00748 0.02370
Si14 0.00005 -0.00057 -0.00028
Si15 -0.00002 0.00113 0.00265
Si16 0.00137 -0.01870 0.01452
Si17 -0.00503 -0.02497 -0.10788
Si18 0.00014 -0.00147 0.00594
Si19 0.00004 0.00025 -0.00035
Si20 0.00003 0.00034 0.00161
Si21 0.00011 0.00068 0.00189
Si22 0.00001 -0.00002 0.00020
Si23 0.00001 0.00007 -0.00025
Si24 -0.00006 -0.00025 -0.00122
Ni1 -0.00008 0.00001 -0.00001
Ni2 0.00011 0.00001 0.00005
Ni3 -0.00005 -0.00004 0.00002
Ni4 0.00014 0.00007 -0.00003
Ni5 0.00001 0.00021 0.00016
Ni6 0.00000 -0.00015 0.00008
Ni7 0.00000 0.00010 0.00020
Ni8 -0.00001 -0.00006 -0.00005
Ni9 0.00004 0.00016 0.00030
Ni10 -0.00028 0.00006 0.00022
Ni11 -0.00004 0.00016 -0.00003
Ni12 0.00002 -0.00031 0.00078
Ni13 0.00281 0.01979 0.02002
Ni14 0.00010 -0.00007 -0.00247
Ni15 -0.00011 0.00064 -0.00237
Ni16 0.00038 0.00133 0.00648
Ni17 -0.00003 -0.00053 -0.00841
Ni18 -0.00008 0.01133 -0.00268
Ni19 0.00001 -0.00044 -0.00001
Ni20 -0.00012 -0.00122 0.00190
Ni21 0.00004 0.00040 -0.00012
Ni22 -0.00010 -0.00019 0.00063
Ni23 -0.00008 0.00011 -0.00149
Ni24 0.00003 -0.00014 -0.00008
In1 -0.00002 -0.00007 -0.00007
In2 0.00000 0.00007 -0.00003
In3 -0.00002 -0.00010 -0.00011
In4 -0.00002 0.00009 0.00005
In5 0.00001 0.00014 -0.00007
In6 0.00006 0.00009 0.00045
In7 -0.00014 0.00010 0.00046
In8 0.00003 -0.00025 -0.00027
In9 -0.00008 0.01741 0.03767
In10 0.00061 -0.01221 0.01041
In11 0.00001 -0.00001 0.00015
In12 0.00008 -0.00059 -0.00086
In13 0.00014 -0.00015 -0.00029
In14 0.00001 -0.00004 0.00000
In15 -0.00002 0.00011 0.00028
In16 -0.00009 -0.00012 -0.00001

Si17 moved by -0.00051 -0.00050 -0.01498; energy -245368.079852
Si1 -0.00004 0.00007 -0.00014
Si2 0.00007 -0.00012 0.00009
Si3 -0.00003 -0.00029 -0.00003
Si4 0.00002 0.00010 -0.00009
Si5 -0.00005 0.00008 0.00019
Si6 0.00006 0.00000 0.00002
Si7 0.00008 0.00066 -0.00052
Si8 -0.00004 -0.00017 0.00005
Si9 -0.00001 -0.00001 0.00014
Si10 -0.00013 -0.00012 -0.00019
Si11 0.00008 -0.00006 -0.00029
Si12 -0.00002 0.00001 0.00019
Si13 -0.00015 -0.00659 -0.02298
Si14 0.00002 0.00037 0.00058
Si15 -0.00001 -0.00128 -0.00252
Si16 -0.00122 0.01828 -0.01465
Si17 0.00462 0.02501 0.11007
Si18 -0.00006 0.00128 -0.00631
Si19 0.00003 0.00000 0.00019
Si20 -0.00006 -0.00092 -0.00134
Si21 0.00012 -0.00037 -0.00064
Si22 0.00001 0.00024 -0.00034
Si23 -0.00001 -0.00013 -0.00004
Si24 -0.00003 0.00003 0.00060
Ni1 -0.00009 -0.00001 0.00003
Ni2 0.00009 -0.00002 0.00002
Ni3 -0.00005 0.00004 0.00006
Ni4 0.00013 0.00001 -0.00011
Ni5 0.00000 0.00026 0.00000
Ni6 0.00002 -0.00013 -0.00004
Ni7 0.00000 0.00010 0.00001
Ni8 0.00000 -0.00003 -0.00015
Ni9 0.00006 0.00017 0.00026
Ni10 -0.00029 0.00005 0.00015
Ni11 -0.00002 0.00019 -0.00015
Ni12 0.00003 -0.00017 0.00056
Ni13 -0.00285 -0.01922 -0.02000
Ni14 0.00004 0.00008 0.00242
Ni15 0.00004 -0.00084 0.00241
Ni16 0.00026 -0.00120 -0.00661
Ni17 0.00003 0.00089 0.00842
Ni18 0.00007 -0.01128 0.00219
Ni19 0.00001 0.00044 0.00015
Ni20 -0.00013 0.00118 -0.00174
Ni21 0.00002 -0.00034 0.00001
Ni22 -0.00011 0.00012 -0.00042
Ni23 -0.00012 0.00030 0.00049
Ni24 0.00004 -0.00027 0.00032
In1 -0.00001 -0.00006 -0.00009
In2 -0.00001 0.00002 -0.00001
In3 -0.00001 -0.00013 0.00026
In4 0.00000 0.00007 0.00015
In5 0.00003 0.00010 0.00002
In6 0.00006 -0.00014 0.00087
In7 -0.00013 0.00024 0.00045
In8 0.00002 -0.00019 -0.00025
In9 0.00012 -0.01883 -0.04000
In10 -0.00063 0.01279 -0.01045
In11 0.00000 -0.00003 -0.00012
In12 0.00012 -0.00058 -0.00093
In13 0.00009 0.00044 0.00025
In14 0.00000 -0.00017 -0.00035
In15 -0.00002 0.00037 0.00030
In16 -0.00007 -0.00026 -0.00043

Si18 moved by 0.01500 0.00000 0.00000; energy -245368.079563
Si1 -0.00003 0.00003 -0.00013
Si2 0.00006 -0.00018 0.00012
Si3 -0.00001 -0.00026 -0.00009
Si4 0.00001 0.00011 -0.00007
Si5 -0.00007 0.00011 0.00013
Si6 0.00005 -0.00002 -0.00006
Si7 0.00008 0.00072 -0.00055
Si8 -0.00003 -0.00011 0.00007
Si9 -0.00002 -0.00005 0.00010
Si10 -0.00015 -0.00015 -0.00026
Si11 0.00011 0.00000 -0.00033
Si12 0.00000 0.00004 0.00008
Si13 0.00039 0.00016 -0.00010
Si14 0.00320 -0.00010 0.00016
Si15 0.03817 0.00073 -0.00061
Si16 -0.00030 0.00010 0.00003
Si17 0.00329 0.00005 0.00010
Si18 -0.14022 0.00115 0.00167
Si19 0.00124 0.00015 -0.00006
Si20 0.00004 -0.00027 0.00010
Si21 0.00010 0.00016 0.00062
Si22 -0.00012 0.00011 -0.00007
Si23 -0.00027 -0.00004 -0.00013
Si24 -0.00008 -0.00011 -0.00031
Ni1 -0.00009 0.00000 0.00001
Ni2 0.00009 -0.00001 0.00004
Ni3 -0.00006 0.00000 0.00003
Ni4 0.00014 0.00003 -0.00007
Ni5 0.00000 0.00023 0.00009
Ni6 0.00003 -0.00014 0.00003
Ni7 0.00001 0.00011 0.00009
Ni8 0.00000 -0.00005 -0.00010
Ni9 0.00005 0.00017 0.00028
Ni10 -0.00028 0.00005 0.00018
Ni11 -0.00005 0.00018 -0.00008
Ni12 0.00001 -0.00024 0.00066
Ni13 0.00091 -0.00002 -0.00006
Ni14 0.08136 -0.00150 -0.00142
Ni15 0.00015 -0.00008 -0.00003
Ni16 0.00053 0.00005 -0.00004
Ni17 -0.00212 -0.00002 0.00003
Ni18 -0.00124 -0.00018 -0.00010
Ni19 -0.00004 0.00001 0.00006
Ni20 -0.00004 -0.00002 0.00009
Ni21 -0.00211 0.00001 -0.00005
Ni22 0.00153 -0.00005 0.00012
Ni23 -0.00004 0.00020 -0.00049
Ni24 0.00040 -0.00021 0.00011
In1 -0.00001 -0.00007 -0.00007
In2 0.00001 0.00005 -0.00002
In3 0.00020 -0.00011 0.00008
In4 0.00002 0.00009 0.00009
In5 0.00003 0.00012 -0.00002
In6 0.00004 -0.00003 0.00066
In7 -0.00013 0.00018 0.00047
In8 0.00000 -0.00022 -0.00026
In9 0.01787 -0.00039 0.00036
In10 -0.00271 0.00008 -0.00008
In11 -0.00001 -0.00002 0.00001
In12 0.00012 -0.00058 -0.00090
In13 0.00018 0.00014 -0.00001
In14 0.00004 -0.00010 -0.00017
In15 -0.00006 0.00023 0.00029
In16 -0.00013 -0.00019 -0.00022

Si18 moved by -0.01500 0.00000 0.00000; energy -245368.079568
Si1 -0.00004 0.00002 -0.00013
Si2 0.00006 -0.00016 0.00012
Si3 -0.00004 -0.00027 -0.00006
Si4 0.00002 0.00012 -0.00008
Si5 -0.00003 0.00009 0.00013
Si6 0.00007 -0.00001 -0.00004
Si7 0.00009 0.00069 -0.00056
Si8 -0.00004 -0.00009 0.00007
Si9 0.00000 -0.00006 0.00010
Si10 -0.00013 -0.00014 -0.00027
Si11 0.00009 0.00001 -0.00035
Si12 -0.00002 0.00003 0.00009
Si13 -0.00048 0.00014 -0.00008
Si14 -0.00313 -0.00010 0.00015
Si15 -0.03820 0.00070 -0.00061
Si16 0.00036 0.00013 0.00002
Si17 -0.00344 0.00002 0.00013
Si18 0.14031 0.00116 0.00176
Si19 -0.00117 0.00013 -0.00006
Si20 -0.00006 -0.00025 0.00011
Si21 0.00013 0.00015 0.00061
Si22 0.00014 0.00013 -0.00006
Si23 0.00027 -0.00003 -0.00016
Si24 -0.00001 -0.00011 -0.00030
Ni1 -0.00008 0.00000 0.00002
Ni2 0.00011 -0.00001 0.00002
Ni3 -0.00005 0.00001 0.00004
Ni4 0.00014 0.00004 -0.00007
Ni5 0.00001 0.00023 0.00007
Ni6 -0.00002 -0.00014 0.00001
Ni7 -0.00001 0.00010 0.00011
Ni8 -0.00001 -0.00004 -0.00010
Ni9 0.00005 0.00016 0.00028
Ni10 -0.00028 0.00006 0.00019
Ni11 -0.00001 0.00017 -0.00009
Ni12 0.00003 -0.00024 0.00068
Ni13 -0.00116 0.00000 -0.00004
Ni14 -0.08122 -0.00152 -0.00150
Ni15 -0.00022 -0.00009 -0.00003
Ni16 0.00011 0.00007 -0.00005
Ni17 0.00212 0.00000 0.00004
Ni18 0.00123 -0.00018 -0.00012
Ni19 0.00006 0.00000 0.00005
Ni20 -0.00020 -0.00003 0.00008
Ni21 0.00217 0.00000 -0.00007
Ni22 -0.00174 -0.00006 0.00012
Ni23 -0.00016 0.00020 -0.00049
Ni24 -0.00033 -0.00020 0.00012
In1 -0.00001 -0.00006 -0.00008
In2 -0.00002 0.00004 -0.00002
In3 -0.00023 -0.00014 0.00008
In4 -0.00003 0.00009 0.00010
In5 0.00001 0.00012 -0.00002
In6 0.00008 -0.00002 0.00067
In7 -0.00014 0.00017 0.00045
In8 0.00005 -0.00022 -0.00025
In9 -0.01785 -0.00037 0.00034
In10 0.00274 0.00008 -0.00008
In11 0.00002 -0.00003 0.00001
In12 0.00009 -0.00059 -0.00089
In13 0.00006 0.00015 -0.00002
In14 -0.00003 -0.00010 -0.00017
In15 0.00002 0.00025 0.00029
In16 -0.00003 -0.00020 -0.00021

Si18 moved by 0.00000 0.01500 0.00000; energy -245368.079259
Si1 -0.00004 0.00003 -0.00017
Si2 0.00006 -0.00020 0.00014
Si3 -0.00003 -0.00025 -0.00006
Si4 0.00001 0.00008 -0.00003
Si5 -0.00004 0.00007 0.00010
Si6 0.00006 -0.00006 -0.00001
Si7 0.00008 0.00074 -0.00056
Si8 -0.00004 -0.00006 0.00007
Si9 -0.00001 -0.00008 0.00012
Si10 -0.00014 -0.00020 -0.00024
Si11 0.00010 0.00002 -0.00032
Si12 -0.00001 -0.00004 0.00025
Si13 -0.00005 -0.00027 -0.00039
Si14 0.00003 0.00348 0.00961
Si15 0.00000 0.02302 -0.01450
Si16 0.00002 0.00032 0.00036
Si17 -0.00006 0.00165 -0.00131
Si18 0.00001 -0.17822 -0.01919
Si19 0.00003 0.00000 -0.00090
Si20 -0.00002 -0.00029 0.00020
Si21 0.00012 0.00028 0.00068
Si22 0.00001 0.00007 0.00048
Si23 0.00000 0.00026 -0.00001
Si24 -0.00006 -0.00004 -0.00040
Ni1 -0.00008 -0.00003 0.00003
Ni2 0.00010 0.00000 0.00000
Ni3 -0.00005 0.00000 0.00009
Ni4 0.00014 0.00009 -0.00012
Ni5 0.00001 0.00025 0.00003
Ni6 0.00000 -0.00015 -0.00002
Ni7 0.00000 0.00007 0.00017
Ni8 -0.00001 -0.00005 -0.00003
Ni9 0.00005 0.00014 0.00032
Ni10 -0.00028 0.00010 0.00012
Ni11 -0.00003 0.00022 -0.00027
Ni12 0.00001 -0.00025 0.00056
Ni13 -0.00012 0.00076 -0.00012
Ni14 0.00011 0.03000 0.02345
Ni15 -0.00003 0.00003 -0.00033
Ni16 0.00031 -0.00007 0.00012
Ni17 -0.00001 0.09736 -0.00587
Ni18 -0.00002 -0.00073 -0.00023
Ni19 0.00000 -0.00029 -0.00054
Ni20 -0.00012 -0.00010 -0.00034
Ni21 0.00003 0.00203 0.00197
Ni22 -0.00011 0.00159 0.00000
Ni23 -0.00009 0.00027 -0.00015
Ni24 0.00004 -0.00010 -0.00004
In1 -0.00001 -0.00006 -0.00002
In2 0.00000 0.00006 -0.00004
In3 -0.00002 -0.00018 0.00021
In4 0.00000 0.00009 0.00022
In5 0.00002 0.00011 0.00003
In6 0.00006 -0.00008 0.00067
In7 -0.00014 0.00019 0.00051
In8 0.00002 -0.00023 -0.00023
In9 0.00001 0.01369 -0.01403
In10 0.00001 0.00561 0.02124
In11 0.00000 -0.00005 0.00004
In12 0.00011 -0.00056 -0.00104
In13 0.00011 0.00015 -0.00006
In14 0.00000 -0.00014 -0.00027
In15 -0.00002 0.00018 0.00024
In16 -0.00007 -0.00025 -0.00020

Si18 moved by 0.00000 -0.01500 0.00000; energy -245368.079327
Si1 -0.00003 0.00002 -0.00009
Si2 0.00005 -0.00015 0.00009
Si3 -0.00003 -0.00028 -0.00009
Si4 0.00001 0.00014 -0.00011
Si5 -0.00006 0.00013 0.00015
Si6 0.00006 0.00004 -0.00009
Si7 0.00008 0.00067 -0.00054
Si8 -0.00003 -0.00014 0.00007
Si9 -0.00001 -0.00003 0.00008
Si10 -0.00014 -0.00009 -0.00030
Si11 0.00010 -0.00001 -0.00035
Si12 -0.00001 0.00011 -0.00007
Si13 -0.00004 0.00056 0.00022
Si14 0.00004 -0.00346 -0.00953
Si15 -0.00002 -0.02308 0.01392
Si16 0.00003 -0.00009 -0.00032
Si17 -0.00010 -0.00155 0.00155
Si18 0.00008 0.17506 0.01993
Si19 0.00004 0.00020 0.00073
Si20 -0.00001 -0.00024 0.00000
Si21 0.00011 0.00004 0.00054
Si22 0.00000 0.00018 -0.00066
Si23 0.00000 -0.00034 -0.00029
Si24 -0.00003 -0.00018 -0.00022
Ni1 -0.00009 0.00003 -0.00001
Ni2 0.00010 -0.00002 0.00007
Ni3 -0.00006 0.00001 -0.00002
Ni4 0.00013 -0.00002 -0.00002
Ni5 0.00000 0.00022 0.00013
Ni6 0.00001 -0.00014 0.00006
Ni7 0.00000 0.00013 0.00003
Ni8 0.00000 -0.00004 -0.00016
Ni9 0.00005 0.00018 0.00024
Ni10 -0.00028 0.00001 0.00024
Ni11 -0.00003 0.00014 0.00010
Ni12 0.00003 -0.00023 0.00078
Ni13 -0.00013 -0.00079 0.00006
Ni14 0.00003 -0.03014 -0.02416
Ni15 -0.00004 -0.00019 0.00027
Ni16 0.00032 0.00019 -0.00019
Ni17 0.00001 -0.09399 0.00578
Ni18 0.00001 0.00037 -0.00008
Ni19 0.00002 0.00028 0.00074
Ni20 -0.00012 0.00005 0.00050
Ni21 0.00003 -0.00203 -0.00217
Ni22 -0.00010 -0.00162 0.00025
Ni23 -0.00011 0.00013 -0.00083
Ni24 0.00003 -0.00030 0.00028
In1 -0.00001 -0.00007 -0.00013
In2 -0.00001 0.00003 0.00000
In3 -0.00001 -0.00005 -0.00007
In4 -0.00001 0.00008 -0.00003
In5 0.00002 0.00013 -0.00008
In6 0.00006 0.00003 0.00066
In7 -0.00013 0.00015 0.00041
In8 0.00003 -0.00021 -0.00029
In9 0.00001 -0.01381 0.01440
In10 0.00002 -0.00561 -0.02068
In11 0.00000 0.00000 -0.00002
In12 0.00009 -0.00060 -0.00076
In13 0.00012 0.00013 0.00003
In14 0.00000 -0.00007 -0.00008
In15 -0.00002 0.00030 0.00033
In16 -0.00009 -0.00014 -0.00023

Si18 moved by 0.00051 0.00050 0.01498; energy -245368.079842
Si1 -0.00004 0.00001 -0.00004
Si2 0.00006 -0.00014 0.00011
Si3 -0.00003 -0.00027 -0.00008
Si4 0.00002 0.00015 -0.00006
Si5 -0.00005 0.00008 0.00009
Si6 0.00006 0.00001 -0.00009
Si7 0.00007 0.00072 -0.00051
Si8 -0.00004 -0.00007 0.00013
Si9 -0.00001 -0.00007 0.00013
Si10 -0.00014 -0.00014 -0.00030
Si11 0.00010 -0.00001 -0.00038
Si12 0.00000 0.00006 -0.00008
Si13 -0.00002 -0.00026 -0.00061
Si14 0.00014 0.00673 0.02292
Si15 0.00124 -0.01804 0.01463
Si16 0.00002 0.00115 0.00261
Si17 0.00002 -0.00140 0.00631
Si18 -0.00466 -0.02553 -0.11045
Si19 0.00008 0.00085 0.00132
Si20 0.00000 -0.00014 -0.00013
Si21 0.00012 0.00013 0.00104
Si22 -0.00001 0.00024 0.00098
Si23 -0.00001 0.00008 -0.00113
Si24 -0.00004 -0.00026 -0.00041
Ni1 -0.00008 0.00002 -0.00015
Ni2 0.00009 0.00002 0.00004
Ni3 -0.00005 0.00002 -0.00006
Ni4 0.00014 -0.00005 -0.00006
Ni5 0.00000 0.00021 0.00014
Ni6 0.00001 -0.00016 0.00011
Ni7 0.00000 0.00016 0.00004
Ni8 0.00000 0.00000 -0.00014
Ni9 0.00005 0.00016 0.00023
Ni10 -0.00028 0.00004 0.00021
Ni11 -0.00003 0.00017 0.00000
Ni12 0.00003 -0.00023 0.00072
Ni13 -0.00010 -0.00017 -0.00217
Ni14 0.00278 0.01927 0.02026
Ni15 -0.00003 0.00019 0.00001
Ni16 0.00032 0.00011 0.00046
Ni17 -0.00005 0.01148 -0.00249
Ni18 -0.00004 -0.00084 -0.00868
Ni19 0.00002 -0.00139 0.00189
Ni20 -0.00012 -0.00035 -0.00002
Ni21 -0.00005 0.00097 -0.00217
Ni22 -0.00004 0.00107 0.00683
Ni23 -0.00010 0.00013 -0.00081
Ni24 0.00004 -0.00006 -0.00083
In1 -0.00001 -0.00005 -0.00009
In2 -0.00001 0.00005 0.00000
In3 0.00000 -0.00060 -0.00030
In4 0.00000 0.00014 0.00007
In5 0.00003 0.00011 0.00002
In6 0.00005 -0.00002 0.00069
In7 -0.00014 0.00015 0.00046
In8 0.00001 -0.00018 -0.00017
In9 0.00065 -0.01280 0.01045
In10 -0.00010 0.01899 0.04046
In11 0.00000 -0.00020 -0.00019
In12 0.00011 -0.00062 -0.00073
In13 0.00011 0.00013 -0.00022
In14 -0.00001 0.00005 -0.00013
In15 -0.00003 0.00043 0.00058
In16 -0.00008 -0.00027 -0.00028

Si18 moved by -0.00051 -0.00050 -0.01498; energy -245368.079740
Si1 -0.00003 0.00004 -0.00021
Si2 0.00005 -0.00021 0.00012
Si3 -0.00003 -0.00026 -0.00008
Si4 0.00002 0.00007 -0.00009
Si5 -0.00005 0.00012 0.00016
Si6 0.00006 -0.00004 0.00000
Si7 0.00009 0.00069 -0.00060
Si8 -0.00004 -0.00014 0.00001
Si9 0.00000 -0.00004 0.00007
Si10 -0.00014 -0.00015 -0.00023
Si11 0.00010 0.00002 -0.00030
Si12 -0.00002 0.00000 0.00026
Si13 -0.00007 0.00056 0.00043
Si14 -0.00006 -0.00752 -0.02352
Si15 -0.00137 0.01853 -0.01435
Si16 0.00004 -0.00093 -0.00260
Si17 -0.00017 0.00147 -0.00595
Si18 0.00500 0.02537 0.10823
Si19 -0.00001 -0.00053 -0.00155
Si20 -0.00002 -0.00039 0.00033
Si21 0.00012 0.00019 0.00018
Si22 0.00003 -0.00002 -0.00114
Si23 0.00001 -0.00014 0.00083
Si24 -0.00006 0.00004 -0.00021
Ni1 -0.00009 -0.00002 0.00017
Ni2 0.00011 -0.00003 0.00003
Ni3 -0.00005 -0.00001 0.00012
Ni4 0.00014 0.00012 -0.00009
Ni5 0.00001 0.00025 0.00002
Ni6 0.00000 -0.00012 -0.00007
Ni7 0.00000 0.00004 0.00017
Ni8 -0.00001 -0.00009 -0.00006
Ni9 0.00005 0.00016 0.00032
Ni10 -0.00028 0.00007 0.00016
Ni11 -0.00002 0.00019 -0.00019
Ni12 0.00002 -0.00025 0.00062
Ni13 -0.00015 0.00016 0.00210
Ni14 -0.00284 -0.01987 -0.02041
Ni15 -0.00004 -0.00038 -0.00007
Ni16 0.00031 0.00003 -0.00053
Ni17 0.00006 -0.01154 0.00280
Ni18 0.00003 0.00048 0.00848
Ni19 0.00000 0.00139 -0.00173
Ni20 -0.00012 0.00030 0.00021
Ni21 0.00010 -0.00091 0.00195
Ni22 -0.00016 -0.00113 -0.00656
Ni23 -0.00010 0.00027 -0.00015
Ni24 0.00003 -0.00036 0.00110
In1 -0.00001 -0.00008 -0.00006
In2 0.00000 0.00005 -0.00004
In3 -0.00003 0.00036 0.00046
In4 -0.00001 0.00003 0.00012
In5 0.00002 0.00013 -0.00008
In6 0.00006 -0.00002 0.00064
In7 -0.00013 0.00020 0.00045
In8 0.00004 -0.00026 -0.00035
In9 -0.00057 0.01222 -0.01031
In10 0.00010 -0.01756 -0.03800
In11 0.00000 0.00016 0.00022
In12 0.00010 -0.00055 -0.00106
In13 0.00012 0.00015 0.00018
In14 0.00001 -0.00025 -0.00022
In15 -0.00002 0.00005 0.00000
In16 -0.00008 -0.00013 -0.00015

Si19 moved by 0.01500 0.00000 0.00000; energy -245368.079099
Si1 -0.00005 0.00002 -0.00013
Si2 0.00006 -0.00017 0.00012
Si3 -0.00003 -0.00027 -0.00007
Si4 0.00003 0.00012 -0.00007
Si5 -0.00005 0.00009 0.00012
Si6 0.00006 -0.00001 -0.00005
Si7 0.00008 0.00070 -0.00056
Si8 -0.00006 -0.00010 0.00007
Si9 0.00000 -0.00005 0.00010
Si10 -0.00014 -0.00014 -0.00027
Si11 0.00009 0.00000 -0.00034
Si12 -0.00003 0.00003 0.00009
Si13 -0.00007 0.00014 -0.00008
Si14 0.01961 -0.00012 0.00026
Si15 0.00108 -0.00008 0.00009
Si16 0.00004 0.00012 0.00003
Si17 -0.00008 0.00004 0.00010
Si18 0.00125 -0.00011 -0.00012
Si19 -0.20252 -0.00007 -0.00077
Si20 -0.00014 -0.00026 0.00010
Si21 0.00019 0.00016 0.00062
Si22 0.00464 0.00011 -0.00012
Si23 0.00400 -0.00007 -0.00016
Si24 -0.00006 -0.00011 -0.00031
Ni1 -0.00008 0.00000 0.00001
Ni2 0.00010 -0.00001 0.00003
Ni3 -0.00005 0.00001 0.00004
Ni4 0.00016 0.00004 -0.00007
Ni5 0.00001 0.00023 0.00008
Ni6 0.00000 -0.00014 0.00002
Ni7 0.00000 0.00010 0.00010
Ni8 0.00000 -0.00004 -0.00010
Ni9 0.00006 0.00016 0.00028
Ni10 -0.00028 0.00006 0.00018
Ni11 -0.00001 0.00018 -0.00009
Ni12 0.00002 -0.00024 0.00068
Ni13 -0.00013 -0.00001 -0.00007
Ni14 0.00082 0.00005 0.00000
Ni15 0.00000 -0.00008 -0.00004
Ni16 0.00037 0.00006 -0.00004
Ni17 0.00080 0.00018 0.00002
Ni18 -0.00005 -0.00019 -0.00014
Ni19 0.04247 -0.00015 -0.00134
Ni20 -0.00007 -0.00003 0.00009
Ni21 0.07608 0.00178 0.00118
Ni22 0.04898 -0.00139 0.00096
Ni23 -0.00009 0.00020 -0.00049
Ni24 0.00169 -0.00021 0.00010
In1 -0.00001 -0.00006 -0.00008
In2 0.00000 0.00005 -0.00002
In3 0.00043 -0.00012 0.00005
In4 0.00009 0.00009 0.00009
In5 0.00001 0.00013 -0.00002
In6 0.00005 -0.00002 0.00067
In7 -0.00013 0.00017 0.00045
In8 0.00003 -0.00023 -0.00025
In9 0.00052 -0.00009 -0.00002
In10 -0.00006 0.00009 0.00007
In11 -0.00009 -0.00003 0.00001
In12 0.00011 -0.00058 -0.00090
In13 0.00009 0.00014 -0.00001
In14 0.00025 -0.00010 -0.00017
In15 0.00009 0.00025 0.00029
In16 -0.00008 -0.00020 -0.00021

Si19 moved by -0.01500 0.00000 0.00000; energy -245368.079100
Si1 -0.00001 0.00003 -0.00013
Si2 0.00006 -0.00018 0.00011
Si3 -0.00003 -0.00026 -0.00008
Si4 0.00000 0.00011 -0.00007
Si5 -0.00005 0.00011 0.00014
Si6 0.00005 -0.00001 -0.00004
Si7 0.00009 0.00071 -0.00055
Si8 -0.00002 -0.00011 0.00007
Si9 -0.00002 -0.00005 0.00010
Si10 -0.00014 -0.00015 -0.00026
Si11 0.00010 0.00000 -0.00033
Si12 0.00001 0.00003 0.00009
Si13 -0.00003 0.00014 -0.00010
Si14 -0.01954 -0.00014 0.00027
Si15 -0.00111 -0.00008 0.00008
Si16 0.00001 0.00012 0.00003
Si17 -0.00007 0.00004 0.00009
Si18 -0.00116 -0.00010 -0.00013
Si19 0.20259 -0.00006 -0.00061
Si20 0.00011 -0.00026 0.00011
Si21 0.00004 0.00016 0.00062
Si22 -0.00462 0.00013 -0.00012
Si23 -0.00400 -0.00007 -0.00016
Si24 -0.00003 -0.00011 -0.00031
Ni1 -0.00009 0.00000 0.00001
Ni2 0.00011 -0.00001 0.00004
Ni3 -0.00005 0.00000 0.00003
Ni4 0.00011 0.00004 -0.00008
Ni5 0.00001 0.00023 0.00008
Ni6 0.00002 -0.00014 0.00002
Ni7 0.00000 0.00010 0.00010
Ni8 -0.00001 -0.00004 -0.00009
Ni9 0.00004 0.00016 0.00028
Ni10 -0.00028 0.00005 0.00018
Ni11 -0.00005 0.00018 -0.00009
Ni12 0.00002 -0.00024 0.00067
Ni13 -0.00012 -0.00002 -0.00005
Ni14 -0.00068 0.00004 -0.00001
Ni15 -0.00007 -0.00008 -0.00003
Ni16 0.00027 0.00006 -0.00004
Ni17 -0.00080 0.00017 0.00003
Ni18 0.00004 -0.00019 -0.00013
Ni19 -0.04245 -0.00015 -0.00143
Ni20 -0.00017 -0.00002 0.00007
Ni21 -0.07603 0.00176 0.00113
Ni22 -0.04919 -0.00136 0.00094
Ni23 -0.00011 0.00019 -0.00049
Ni24 -0.00162 -0.00021 0.00010
In1 -0.00001 -0.00006 -0.00008
In2 -0.00001 0.00004 -0.00002
In3 -0.00046 -0.00012 0.00005
In4 -0.00010 0.00009 0.00009
In5 0.00002 0.00012 -0.00002
In6 0.00007 -0.00003 0.00067
In7 -0.00014 0.00018 0.00046
In8 0.00002 -0.00021 -0.00026
In9 -0.00050 -0.00008 0.00000
In10 0.00009 0.00009 0.00007
In11 0.00010 -0.00003 0.00002
In12 0.00009 -0.00059 -0.00090
In13 0.00014 0.00014 -0.00001
In14 -0.00025 -0.00011 -0.00017
In15 -0.00014 0.00024 0.00029
In16 -0.00007 -0.00019 -0.00022

Si19 moved by 0.00000 0.01500 0.00000; energy -245368.080026
Si1 -0.00003 -0.00001 -0.00008
Si2 0.00005 -0.00015 0.00005
Si3 -0.00003 -0.00029 -0.00008
Si4 0.00001 0.00013 -0.00010
Si5 -0.00006 0.00014 0.00017
Si6 0.00006 0.00000 0.00001
Si7 0.00008 0.00070 -0.00052
Si8 -0.00003 -0.00006 -0.00004
Si9 -0.00001 -0.00002 0.00009
Si10 -0.00013 -0.00012 -0.00027
Si11 0.00010 -0.00004 -0.00039
Si12 0.00000 -0.00001 -0.00012
Si13 -0.00005 0.00015 -0.00013
Si14 0.00004 0.02040 0.00896
Si15 -0.00002 -0.00192 0.00048
Si16 0.00003 0.00004 0.00002
Si17 -0.00009 -0.00005 0.00023
Si18 0.00005 -0.00015 0.00057
Si19 0.00001 -0.08436 -0.02521
Si20 -0.00001 -0.00029 0.00020
Si21 0.00011 0.00013 0.00070
Si22 0.00002 0.01056 0.00070
Si23 -0.00001 0.00332 0.00510
Si24 -0.00004 -0.00021 -0.00026
Ni1 -0.00008 0.00007 -0.00010
Ni2 0.00011 -0.00004 0.00005
Ni3 -0.00005 0.00004 0.00005
Ni4 0.00013 -0.00008 0.00003
Ni5 0.00001 0.00025 0.00009
Ni6 0.00001 -0.00015 0.00004
Ni7 0.00000 0.00015 0.00012
Ni8 -0.00001 -0.00011 -0.00013
Ni9 0.00005 0.00017 0.00029
Ni10 -0.00027 0.00005 0.00018
Ni11 -0.00003 0.00021 0.00011
Ni12 0.00002 -0.00025 0.00068
Ni13 -0.00012 -0.00001 0.00018
Ni14 0.00007 -0.00050 0.00026
Ni15 -0.00004 -0.00014 0.00002
Ni16 0.00032 0.00021 -0.00020
Ni17 0.00002 0.00069 -0.00003
Ni18 -0.00001 -0.00018 -0.00007
Ni19 0.00002 0.00219 -0.00027
Ni20 -0.00011 0.00000 0.00008
Ni21 0.00003 0.02774 0.01714
Ni22 -0.00010 0.02341 -0.00849
Ni23 -0.00010 0.00027 -0.00058
Ni24 0.00004 -0.00094 0.00010
In1 -0.00002 -0.00006 -0.00012
In2 0.00000 0.00003 -0.00001
In3 -0.00002 -0.00100 -0.00025
In4 -0.00001 -0.00002 0.00011
In5 0.00002 0.00019 -0.00017
In6 0.00006 -0.00001 0.00069
In7 -0.00013 0.00015 0.00051
In8 0.00002 -0.00007 -0.00023
In9 0.00001 0.00020 -0.00042
In10 0.00002 -0.00032 -0.00007
In11 0.00000 -0.00020 -0.00006
In12 0.00009 -0.00061 -0.00092
In13 0.00012 0.00020 -0.00001
In14 0.00000 -0.00018 0.00007
In15 -0.00002 0.00092 0.00145
In16 -0.00008 -0.00018 -0.00021

Si19 moved by 0.00000 -0.01500 0.00000; energy -245368.079943
Si1 -0.00004 0.00006 -0.00017
Si2 0.00006 -0.00019 0.00018
Si3 -0.00003 -0.00024 -0.00007
Si4 0.00002 0.00009 -0.00005
Si5 -0.00004 0.00006 0.00009
Si6 0.00005 -0.00002 -0.00010
Si7 0.00009 0.00071 -0.00059
Si8 -0.00004 -0.00015 0.00017
Si9 -0.00001 -0.00009 0.00011
Si10 -0.00015 -0.00016 -0.00026
Si11 0.00009 0.00004 -0.00028
Si12 -0.00001 0.00008 0.00029
Si13 -0.00005 0.00013 -0.00006
Si14 0.00003 -0.02033 -0.00768
Si15 -0.00001 0.00169 -0.00039
Si16 0.00003 0.00019 0.00003
Si17 -0.00007 0.00014 -0.00003
Si18 0.00004 0.00005 -0.00082
Si19 0.00006 0.08455 0.02300
Si20 -0.00002 -0.00023 0.00001
Si21 0.00013 0.00018 0.00054
Si22 -0.00001 -0.01035 -0.00107
Si23 0.00001 -0.00342 -0.00549
Si24 -0.00005 -0.00001 -0.00036
Ni1 -0.00009 -0.00008 0.00012
Ni2 0.00009 0.00002 0.00002
Ni3 -0.00006 -0.00003 0.00002
Ni4 0.00014 0.00014 -0.00017
Ni5 0.00000 0.00021 0.00007
Ni6 0.00001 -0.00014 0.00000
Ni7 0.00000 0.00006 0.00008
Ni8 0.00000 0.00003 -0.00007
Ni9 0.00006 0.00015 0.00026
Ni10 -0.00029 0.00006 0.00019
Ni11 -0.00003 0.00015 -0.00029
Ni12 0.00002 -0.00022 0.00066
Ni13 -0.00013 -0.00003 -0.00029
Ni14 0.00007 0.00054 -0.00025
Ni15 -0.00003 -0.00003 -0.00010
Ni16 0.00032 -0.00010 0.00013
Ni17 -0.00001 -0.00032 0.00016
Ni18 0.00000 -0.00018 -0.00018
Ni19 0.00001 -0.00224 0.00058
Ni20 -0.00013 -0.00005 0.00009
Ni21 0.00003 -0.02734 -0.01657
Ni22 -0.00011 -0.02407 0.00942
Ni23 -0.00010 0.00012 -0.00040
Ni24 0.00003 0.00069 -0.00010
In1 -0.00001 -0.00007 -0.00004
In2 -0.00001 0.00006 -0.00003
In3 -0.00001 0.00076 0.00039
In4 -0.00001 0.00019 0.00008
In5 0.00001 0.00005 0.00012
In6 0.00006 -0.00003 0.00064
In7 -0.00013 0.00019 0.00041
In8 0.00003 -0.00037 -0.00028
In9 0.00001 -0.00038 0.00040
In10 0.00002 0.00050 0.00022
In11 0.00000 0.00015 0.00008
In12 0.00011 -0.00057 -0.00088
In13 0.00012 0.00008 -0.00002
In14 0.00000 -0.00004 -0.00040
In15 -0.00002 -0.00045 -0.00085
In16 -0.00008 -0.00021 -0.00022

Si19 moved by 0.00051 0.00050 0.01498; energy -245368.079720
Si1 -0.00003 -0.00001 0.00000
Si2 0.00006 -0.00015 0.00010
Si3 -0.00003 -0.00025 -0.00006
Si4 0.00002 0.00010 -0.00004
Si5 -0.00005 0.00009 0.00021
Si6 0.00006 -0.00004 -0.00005
Si7 0.00008 0.00069 -0.00055
Si8 -0.00004 -0.00020 -0.00010
Si9 -0.00001 -0.00004 0.00006
Si10 -0.00014 -0.00017 -0.00025
Si11 0.00009 -0.00001 -0.00030
Si12 -0.00001 0.00030 -0.00023
Si13 -0.00005 -0.00006 -0.00006
Si14 0.00071 0.00903 0.00697
Si15 0.00003 0.00013 0.01089
Si16 0.00003 0.00025 0.00002
Si17 -0.00008 0.00001 -0.00016
Si18 0.00008 -0.00092 0.00135
Si19 -0.00701 -0.02699 -0.09862
Si20 -0.00002 -0.00002 0.00036
Si21 0.00012 0.00018 0.00067
Si22 0.00017 0.00262 -0.00624
Si23 0.00013 0.00675 0.02015
Si24 -0.00005 -0.00018 -0.00048
Ni1 -0.00009 0.00000 -0.00013
Ni2 0.00010 -0.00002 0.00003
Ni3 -0.00005 0.00002 0.00001
Ni4 0.00014 0.00012 0.00000
Ni5 0.00000 0.00023 0.00005
Ni6 0.00001 -0.00010 -0.00001
Ni7 0.00000 0.00004 0.00013
Ni8 0.00000 0.00007 0.00010
Ni9 0.00005 0.00016 0.00032
Ni10 -0.00028 0.00009 0.00016
Ni11 -0.00003 0.00024 0.00012
Ni12 0.00002 -0.00021 0.00064
Ni13 -0.00013 0.00010 -0.00062
Ni14 0.00010 -0.00095 0.00240
Ni15 -0.00004 -0.00008 -0.00025
Ni16 0.00032 -0.00004 0.00003
Ni17 0.00003 -0.00012 0.00057
Ni18 0.00000 -0.00037 -0.00007
Ni19 0.00140 0.00555 0.02439
Ni20 -0.00011 0.00003 0.00008
Ni21 0.00275 0.01432 0.01326
Ni22 0.00162 -0.00790 0.01341
Ni23 -0.00010 0.00025 -0.00036
Ni24 0.00010 -0.00343 0.00734
In1 -0.00001 -0.00009 -0.00007
In2 0.00000 0.00006 0.00003
In3 0.00000 0.00011 0.00400
In4 0.00000 0.00048 -0.00049
In5 0.00002 0.00013 -0.00022
In6 0.00005 -0.00007 0.00070
In7 -0.00013 0.00023 0.00042
In8 0.00002 -0.00027 -0.00026
In9 0.00003 0.00017 0.00035
In10 0.00001 0.00029 0.00006
In11 -0.00001 0.00016 0.00078
In12 0.00011 -0.00055 -0.00086
In13 0.00011 0.00013 -0.00016
In14 0.00000 -0.00060 -0.00011
In15 -0.00002 0.00089 0.00089
In16 -0.00007 -0.00018 -0.00028

Si19 moved by -0.00051 -0.00050 -0.01498; energy -245368.079996
Si1 -0.00003 0.00006 -0.00026
Si2 0.00006 -0.00020 0.00014
Si3 -0.00003 -0.00027 -0.00009
Si4 0.00001 0.00013 -0.00011
Si5 -0.00005 0.00011 0.00005
Si6 0.00006 0.00002 -0.00004
Si7 0.00009 0.00072 -0.00056
Si8 -0.00004 -0.00001 0.00024
Si9 0.00000 -0.00006 0.00014
Si10 -0.00014 -0.00012 -0.00028
Si11 0.00010 0.00002 -0.00038
Si12 -0.00001 -0.00023 0.00043
Si13 -0.00004 0.00035 -0.00015
Si14 -0.00063 -0.00869 -0.00663
Si15 -0.00005 -0.00038 -0.01070
Si16 0.00003 -0.00001 0.00003
Si17 -0.00008 0.00006 0.00036
Si18 0.00000 0.00072 -0.00162
Si19 0.00699 0.02681 0.10166
Si20 -0.00001 -0.00050 -0.00018
Si21 0.00012 0.00013 0.00057
Si22 -0.00016 -0.00246 0.00639
Si23 -0.00013 -0.00727 -0.02130
Si24 -0.00005 -0.00004 -0.00013
Ni1 -0.00008 0.00000 0.00015
Ni2 0.00010 0.00001 0.00004
Ni3 -0.00006 -0.00001 0.00005
Ni4 0.00013 -0.00004 -0.00016
Ni5 0.00001 0.00023 0.00011
Ni6 0.00001 -0.00018 0.00004
Ni7 0.00000 0.00016 0.00007
Ni8 -0.00001 -0.00015 -0.00031
Ni9 0.00005 0.00016 0.00024
Ni10 -0.00028 0.00002 0.00021
Ni11 -0.00003 0.00012 -0.00032
Ni12 0.00003 -0.00027 0.00070
Ni13 -0.00012 -0.00014 0.00053
Ni14 0.00005 0.00095 -0.00217
Ni15 -0.00003 -0.00010 0.00019
Ni16 0.00032 0.00016 -0.00009
Ni17 -0.00003 0.00048 -0.00042
Ni18 -0.00001 0.00001 -0.00018
Ni19 -0.00159 -0.00578 -0.02557
Ni20 -0.00013 -0.00008 0.00010
Ni21 -0.00251 -0.01404 -0.01360
Ni22 -0.00171 0.00770 -0.01323
Ni23 -0.00010 0.00014 -0.00061
Ni24 -0.00003 0.00370 -0.00835
In1 -0.00001 -0.00004 -0.00009
In2 -0.00001 0.00003 -0.00007
In3 -0.00004 -0.00034 -0.00398
In4 -0.00002 -0.00031 0.00069
In5 0.00002 0.00011 0.00017
In6 0.00007 0.00003 0.00063
In7 -0.00014 0.00011 0.00050
In8 0.00002 -0.00018 -0.00025
In9 0.00000 -0.00035 -0.00041
In10 0.00002 -0.00010 0.00009
In11 0.00001 -0.00020 -0.00077
In12 0.00010 -0.00062 -0.00094
In13 0.00012 0.00015 0.00014
In14 0.00000 0.00040 -0.00025
In15 -0.00003 -0.00043 -0.00033
In16 -0.00008 -0.00021 -0.00015

Si20 moved by 0.01500 0.00000 0.00000; energy -245368.079104
Si1 -0.00004 0.00003 -0.00013
Si2 0.00006 -0.00018 0.00012
Si3 -0.00001 -0.00026 -0.00008
Si4 0.00001 0.00010 -0.00007
Si5 -0.00005 0.00010 0.00013
Si6 0.00007 -0.00002 -0.00004
Si7 0.00008 0.00071 -0.00055
Si8 -0.00004 -0.00011 0.00007
Si9 0.00000 -0.00005 0.00010
Si10 -0.00016 -0.00014 -0.00026
Si11 0.00011 0.00000 -0.00033
Si12 -0.00001 0.00003 0.00009
Si13 0.01960 0.00020 -0.00020
Si14 0.00000 -0.00009 0.00015
Si15 0.00000 -0.00007 0.00004
Si16 0.00091 0.00012 -0.00001
Si17 0.00133 0.00005 0.00012
Si18 0.00009 -0.00010 -0.00010
Si19 -0.00009 0.00013 -0.00009
Si20 -0.20286 -0.00013 0.00066
Si21 0.00456 0.00015 0.00066
Si22 0.00010 0.00011 -0.00007
Si23 -0.00006 -0.00003 -0.00015
Si24 0.00319 -0.00007 -0.00030
Ni1 -0.00009 0.00000 0.00001
Ni2 0.00011 -0.00001 0.00004
Ni3 -0.00004 0.00000 0.00004
Ni4 0.00014 0.00003 -0.00007
Ni5 0.00000 0.00023 0.00008
Ni6 0.00002 -0.00014 0.00002
Ni7 -0.00002 0.00010 0.00010
Ni8 -0.00001 -0.00004 -0.00010
Ni9 0.00004 0.00017 0.00028
Ni10 -0.00028 0.00006 0.00018
Ni11 -0.00003 0.00018 -0.00009
Ni12 0.00007 -0.00024 0.00066
Ni13 0.00069 -0.00004 -0.00005
Ni14 0.00012 0.00002 0.00000
Ni15 0.07788 -0.00183 -0.00123
Ni16 0.04774 0.00144 -0.00090
Ni17 -0.00011 0.00019 0.00004
Ni18 0.00083 -0.00017 -0.00012
Ni19 0.00004 0.00000 0.00009
Ni20 0.04297 0.00011 0.00160
Ni21 0.00006 0.00001 -0.00005
Ni22 -0.00005 -0.00002 0.00011
Ni23 0.00156 0.00021 -0.00047
Ni24 0.00004 -0.00021 0.00012
In1 -0.00003 -0.00006 -0.00007
In2 0.00000 0.00004 -0.00002
In3 -0.00005 -0.00012 0.00007
In4 -0.00001 0.00008 0.00010
In5 0.00001 0.00012 -0.00002
In6 0.00006 -0.00003 0.00066
In7 -0.00013 0.00018 0.00046
In8 0.00002 -0.00022 -0.00026
In9 -0.00012 -0.00009 -0.00001
In10 0.00057 0.00009 0.00006
In11 0.00001 -0.00002 0.00001
In12 0.00017 -0.00057 -0.00090
In13 0.00096 0.00014 0.00001
In14 0.00002 -0.00011 -0.00017
In15 -0.00001 0.00025 0.00029
In16 0.00003 -0.00019 -0.00022

Si20 moved by -0.01500 0.00000 0.00000; energy -245368.079093
Si1 -0.00003 0.00002 -0.00012
Si2 0.00006 -0.00017 0.00012
Si3 -0.00004 -0.00027 -0.00007
Si4 0.00002 0.00012 -0.00007
Si5 -0.00005 0.00010 0.00013
Si6 0.00005 -0.00001 -0.00005
Si7 0.00009 0.00070 -0.00056
Si8 -0.00003 -0.00009 0.00007
Si9 -0.00001 -0.00005 0.00010
Si10 -0.00012 -0.00015 -0.00027
Si11 0.00008 0.00001 -0.00035
Si12 -0.00001 0.00003 0.00009
Si13 -0.01969 0.00017 -0.00020
Si14 0.00007 -0.00009 0.00014
Si15 -0.00003 -0.00009 0.00004
Si16 -0.00086 0.00011 -0.00001
Si17 -0.00149 0.00005 0.00012
Si18 -0.00001 -0.00009 -0.00011
Si19 0.00016 0.00012 -0.00009
Si20 0.20283 0.00007 0.00075
Si21 -0.00433 0.00015 0.00068
Si22 -0.00009 0.00012 -0.00007
Si23 0.00005 -0.00003 -0.00015
Si24 -0.00329 -0.00008 -0.00030
Ni1 -0.00008 0.00000 0.00002
Ni2 0.00009 0.00000 0.00003
Ni3 -0.00007 0.00000 0.00003
Ni4 0.00013 0.00004 -0.00007
Ni5 0.00001 0.00023 0.00008
Ni6 0.00000 -0.00015 0.00002
Ni7 0.00002 0.00011 0.00011
Ni8 0.00000 -0.00004 -0.00009
Ni9 0.00006 0.00016 0.00027
Ni10 -0.00028 0.00005 0.00019
Ni11 -0.00003 0.00018 -0.00009
Ni12 -0.00002 -0.00024 0.00068
Ni13 -0.00094 -0.00005 -0.00005
Ni14 0.00002 0.00001 0.00000
Ni15 -0.07795 -0.00190 -0.00132
Ni16 -0.04710 0.00133 -0.00084
Ni17 0.00011 0.00019 0.00005
Ni18 -0.00084 -0.00018 -0.00011
Ni19 -0.00002 0.00000 0.00008
Ni20 -0.04321 0.00013 0.00153
Ni21 0.00000 0.00002 -0.00005
Ni22 -0.00015 -0.00003 0.00012
Ni23 -0.00177 0.00020 -0.00045
Ni24 0.00003 -0.00021 0.00013
In1 0.00001 -0.00007 -0.00008
In2 -0.00001 0.00005 -0.00002
In3 0.00001 -0.00012 0.00007
In4 0.00000 0.00008 0.00010
In5 0.00002 0.00012 -0.00003
In6 0.00006 -0.00001 0.00067
In7 -0.00014 0.00016 0.00045
In8 0.00003 -0.00022 -0.00026
In9 0.00014 -0.00009 -0.00003
In10 -0.00054 0.00009 0.00007
In11 0.00000 -0.00003 0.00001
In12 0.00003 -0.00059 -0.00090
In13 -0.00073 0.00014 0.00001
In14 -0.00001 -0.00009 -0.00018
In15 -0.00004 0.00024 0.00030
In16 -0.00019 -0.00020 -0.00022

Si20 moved by 0.00000 0.01500 0.00000; energy -245368.079969
Si1 -0.00003 0.00004 -0.00013
Si2 0.00006 -0.00013 0.00013
Si3 -0.00003 -0.00029 -0.00010
Si4 0.00002 0.00007 -0.00005
Si5 -0.00005 0.00014 0.00015
Si6 0.00006 -0.00002 -0.00002
Si7 0.00008 0.00060 -0.00053
Si8 -0.00003 -0.00012 0.00008
Si9 -0.00001 -0.00004 0.00013
Si10 -0.00014 -0.00005 -0.00031
Si11 0.00010 0.00019 -0.00021
Si12 -0.00002 0.00001 0.00005
Si13 -0.00006 0.01907 0.00812
Si14 0.00004 -0.00001 0.00013
Si15 -0.00001 -0.00018 -0.00003
Si16 0.00003 -0.00143 0.00054
Si17 -0.00008 -0.00027 0.00075
Si18 0.00004 -0.00013 0.00002
Si19 0.00003 0.00009 0.00015
Si20 -0.00013 -0.08244 -0.02504
Si21 0.00011 0.01058 0.00128
Si22 0.00001 0.00011 -0.00002
Si23 0.00001 -0.00020 -0.00005
Si24 -0.00004 0.00315 0.00551
Ni1 -0.00009 -0.00003 0.00005
Ni2 0.00010 0.00002 -0.00011
Ni3 -0.00005 0.00002 0.00005
Ni4 0.00013 0.00004 -0.00009
Ni5 0.00000 0.00018 0.00005
Ni6 0.00000 -0.00016 -0.00003
Ni7 0.00000 0.00011 0.00029
Ni8 -0.00001 0.00000 -0.00013
Ni9 0.00005 0.00031 0.00027
Ni10 -0.00028 -0.00010 0.00027
Ni11 -0.00002 0.00018 -0.00005
Ni12 0.00002 -0.00040 0.00080
Ni13 -0.00013 -0.00039 0.00049
Ni14 0.00007 0.00001 0.00028
Ni15 0.00000 0.02743 0.01642
Ni16 0.00039 0.02332 -0.00903
Ni17 -0.00001 0.00016 0.00019
Ni18 0.00001 0.00035 -0.00040
Ni19 0.00002 0.00001 -0.00001
Ni20 -0.00011 0.00185 -0.00053
Ni21 0.00003 -0.00006 -0.00004
Ni22 -0.00009 0.00018 -0.00010
Ni23 -0.00010 -0.00072 0.00145
Ni24 0.00003 -0.00013 0.00003
In1 -0.00001 -0.00008 -0.00010
In2 -0.00001 0.00005 -0.00005
In3 -0.00001 -0.00009 0.00012
In4 -0.00002 0.00008 0.00009
In5 0.00002 0.00011 0.00000
In6 0.00006 0.00008 0.00046
In7 -0.00013 0.00009 0.00022
In8 0.00002 -0.00018 -0.00025
In9 0.00001 -0.00037 -0.00029
In10 0.00002 0.00035 -0.00057
In11 0.00000 -0.00009 0.00004
In12 0.00011 -0.00106 -0.00098
In13 0.00011 -0.00003 -0.00003
In14 0.00001 -0.00013 -0.00019
In15 -0.00003 0.00028 0.00024
In16 -0.00008 0.00005 0.00063

Si20 moved by 0.00000 -0.01500 0.00000; energy -245368.080040
Si1 -0.00003 0.00001 -0.00012
Si2 0.00006 -0.00022 0.00010
Si3 -0.00003 -0.00024 -0.00005
Si4 0.00001 0.00016 -0.00009
Si5 -0.00005 0.00006 0.00011
Si6 0.00005 -0.00001 -0.00007
Si7 0.00008 0.00081 -0.00058
Si8 -0.00004 -0.00008 0.00006
Si9 -0.00001 -0.00006 0.00008
Si10 -0.00013 -0.00024 -0.00023
Si11 0.00010 -0.00018 -0.00047
Si12 0.00000 0.00005 0.00013
Si13 -0.00003 -0.01897 -0.00924
Si14 0.00004 -0.00016 0.00017
Si15 -0.00002 0.00002 0.00012
Si16 0.00003 0.00172 -0.00046
Si17 -0.00008 0.00024 -0.00053
Si18 0.00005 -0.00007 -0.00024
Si19 0.00004 0.00015 -0.00033
Si20 0.00011 0.08201 0.02726
Si21 0.00012 -0.01026 0.00017
Si22 0.00001 0.00012 -0.00012
Si23 -0.00002 0.00014 -0.00026
Si24 -0.00006 -0.00337 -0.00603
Ni1 -0.00008 0.00003 -0.00003
Ni2 0.00010 -0.00004 0.00017
Ni3 -0.00006 -0.00001 0.00001
Ni4 0.00014 0.00003 -0.00006
Ni5 0.00001 0.00029 0.00011
Ni6 0.00001 -0.00013 0.00007
Ni7 0.00000 0.00009 -0.00009
Ni8 0.00000 -0.00008 -0.00007
Ni9 0.00005 0.00001 0.00029
Ni10 -0.00028 0.00021 0.00010
Ni11 -0.00004 0.00017 -0.00013
Ni12 0.00002 -0.00007 0.00054
Ni13 -0.00012 0.00033 -0.00062
Ni14 0.00007 0.00002 -0.00029
Ni15 -0.00007 -0.02795 -0.01719
Ni16 0.00025 -0.02260 0.00826
Ni17 0.00001 0.00020 -0.00012
Ni18 -0.00002 -0.00074 0.00010
Ni19 0.00001 -0.00001 0.00017
Ni20 -0.00014 -0.00187 0.00055
Ni21 0.00003 0.00009 -0.00007
Ni22 -0.00011 -0.00022 0.00033
Ni23 -0.00011 0.00098 -0.00221
Ni24 0.00004 -0.00029 0.00022
In1 -0.00001 -0.00005 -0.00006
In2 0.00000 0.00004 0.00002
In3 -0.00002 -0.00015 0.00002
In4 0.00000 0.00009 0.00010
In5 0.00002 0.00013 -0.00004
In6 0.00006 -0.00012 0.00088
In7 -0.00013 0.00024 0.00069
In8 0.00003 -0.00025 -0.00027
In9 0.00001 0.00019 0.00025
In10 0.00001 -0.00017 0.00069
In11 0.00000 0.00004 -0.00001
In12 0.00009 -0.00011 -0.00085
In13 0.00012 0.00033 0.00001
In14 0.00000 -0.00007 -0.00015
In15 -0.00001 0.00021 0.00034
In16 -0.00007 -0.00042 -0.00106

Si20 moved by 0.00051 0.00050 0.01498; energy -245368.079998
Si1 -0.00003 0.00003 -0.00009
Si2 0.00006 -0.00018 0.00019
Si3 -0.00002 -0.00031 0.00005
Si4 0.00001 0.00011 -0.00004
Si5 -0.00005 0.00010 0.00012
Si6 0.00006 -0.00003 -0.00013
Si7 0.00009 0.00069 -0.00027
Si8 -0.00004 -0.00009 0.00003
Si9 0.00000 -0.00008 0.00010
Si10 -0.00014 -0.00022 -0.00028
Si11 0.00009 0.00020 -0.00004
Si12 -0.00001 0.00000 0.00016
Si13 0.00062 0.00902 0.00700
Si14 0.00004 -0.00020 0.00008
Si15 -0.00001 0.00000 -0.00002
Si16 0.00007 0.00030 0.01081
Si17 -0.00003 -0.00080 0.00166
Si18 0.00004 0.00000 -0.00034
Si19 0.00002 0.00022 0.00020
Si20 -0.00695 -0.02899 -0.10060
Si21 0.00026 0.00292 -0.00538
Si22 0.00001 0.00019 0.00005
Si23 0.00000 -0.00008 -0.00027
Si24 0.00006 0.00881 0.02101
Ni1 -0.00009 0.00000 -0.00001
Ni2 0.00010 0.00009 0.00004
Ni3 -0.00006 0.00000 0.00007
Ni4 0.00014 0.00006 -0.00012
Ni5 0.00001 0.00021 0.00006
Ni6 0.00001 -0.00015 -0.00004
Ni7 0.00000 -0.00017 -0.00008
Ni8 0.00000 -0.00008 -0.00007
Ni9 0.00005 0.00014 0.00025
Ni10 -0.00028 0.00010 -0.00010
Ni11 -0.00003 0.00020 -0.00013
Ni12 0.00003 -0.00020 0.00032
Ni13 -0.00009 -0.00096 0.00182
Ni14 0.00008 0.00003 -0.00041
Ni15 0.00257 0.01463 0.01392
Ni16 0.00187 -0.00774 0.01358
Ni17 0.00000 -0.00004 0.00003
Ni18 0.00002 -0.00042 0.00027
Ni19 0.00002 0.00007 -0.00008
Ni20 0.00148 0.00634 0.02635
Ni21 0.00003 0.00004 -0.00024
Ni22 -0.00010 -0.00011 0.00015
Ni23 -0.00004 -0.00338 0.00625
Ni24 0.00003 -0.00014 0.00024
In1 -0.00002 -0.00007 -0.00012
In2 0.00000 0.00007 0.00001
In3 -0.00002 -0.00013 -0.00001
In4 -0.00001 0.00009 0.00009
In5 0.00002 0.00014 -0.00003
In6 0.00006 -0.00056 0.00053
In7 -0.00013 0.00042 0.00068
In8 0.00002 -0.00026 -0.00025
In9 0.00001 -0.00004 -0.00005
In10 0.00004 0.00046 0.00035
In11 0.00000 0.00001 0.00003
In12 0.00010 -0.00076 -0.00097
In13 0.00015 -0.00068 0.00298
In14 0.00001 -0.00016 -0.00022
In15 -0.00002 0.00024 0.00026
In16 -0.00007 0.00109 0.00065

Si20 moved by -0.00051 -0.00050 -0.01498; energy -245368.079737
Si1 -0.00004 0.00001 -0.00016
Si2 0.00006 -0.00017 0.00004
Si3 -0.00003 -0.00022 -0.00020
Si4 0.00002 0.00011 -0.00010
Si5 -0.00005 0.00010 0.00014
Si6 0.00006 0.00000 0.00004
Si7 0.00008 0.00073 -0.00084
Si8 -0.00004 -0.00011 0.00011
Si9 -0.00001 -0.00002 0.00011
Si10 -0.00014 -0.00007 -0.00025
Si11 0.00010 -0.00020 -0.00064
Si12 -0.00001 0.00006 0.00002
Si13 -0.00072 -0.00917 -0.00732
Si14 0.00004 0.00002 0.00024
Si15 -0.00001 -0.00017 0.00011
Si16 -0.00001 0.00001 -0.01090
Si17 -0.00013 0.00092 -0.00139
Si18 0.00005 -0.00019 0.00012
Si19 0.00004 0.00002 -0.00034
Si20 0.00701 0.02877 0.09765
Si21 -0.00003 -0.00255 0.00630
Si22 0.00000 0.00004 -0.00019
Si23 0.00000 0.00002 -0.00003
Si24 -0.00015 -0.00851 -0.02071
Ni1 -0.00008 -0.00001 0.00003
Ni2 0.00010 -0.00010 0.00002
Ni3 -0.00005 0.00000 -0.00001
Ni4 0.00013 0.00001 -0.00003
Ni5 0.00000 0.00026 0.00009
Ni6 0.00001 -0.00014 0.00007
Ni7 0.00000 0.00037 0.00029
Ni8 -0.00001 0.00000 -0.00012
Ni9 0.00005 0.00018 0.00032
Ni10 -0.00028 0.00001 0.00046
Ni11 -0.00003 0.00016 -0.00005
Ni12 0.00002 -0.00028 0.00101
Ni13 -0.00016 0.00095 -0.00215
Ni14 0.00007 0.00001 0.00038
Ni15 -0.00283 -0.01508 -0.01374
Ni16 -0.00134 0.00801 -0.01357
Ni17 0.00000 0.00040 0.00003
Ni18 -0.00003 0.00002 -0.00059
Ni19 0.00001 -0.00007 0.00024
Ni20 -0.00151 -0.00617 -0.02486
Ni21 0.00003 0.00000 0.00012
Ni22 -0.00011 0.00006 0.00005
Ni23 -0.00016 0.00318 -0.00602
Ni24 0.00004 -0.00027 0.00000
In1 -0.00001 -0.00005 -0.00003
In2 -0.00001 0.00002 -0.00005
In3 -0.00001 -0.00011 0.00015
In4 -0.00001 0.00008 0.00011
In5 0.00002 0.00010 -0.00002
In6 0.00006 0.00051 0.00079
In7 -0.00013 -0.00009 0.00022
In8 0.00003 -0.00017 -0.00026
In9 0.00001 -0.00014 0.00002
In10 -0.00001 -0.00029 -0.00015
In11 0.00000 -0.00006 -0.00001
In12 0.00010 -0.00043 -0.00082
In13 0.00009 0.00094 -0.00288
In14 0.00000 -0.00004 -0.00012
In15 -0.00003 0.00024 0.00032
In16 -0.00008 -0.00144 -0.00107

Si21 moved by 0.01500 0.00000 0.00000; energy -245368.079685
Si1 -0.00003 0.00002 -0.00013
Si2 0.00004 -0.00017 0.00012
Si3 -0.00002 -0.00026 -0.00007
Si4 0.00001 0.00011 -0.00008
Si5 -0.00006 0.00010 0.00013
Si6 0.00003 -0.00001 -0.00005
Si7 0.00006 0.00071 -0.00056
Si8 -0.00003 -0.00010 0.00007
Si9 -0.00001 -0.00005 0.00011
Si10 -0.00011 -0.00014 -0.00027
Si11 0.00007 0.00000 -0.00034
Si12 -0.00002 0.00003 0.00008
Si13 0.00107 0.00014 -0.00010
Si14 0.00004 -0.00009 0.00014
Si15 -0.00001 -0.00009 0.00004
Si16 0.00009 0.00011 0.00007
Si17 -0.00025 0.00004 0.00010
Si18 0.00003 -0.00009 -0.00011
Si19 0.00011 0.00012 -0.00009
Si20 0.00443 -0.00024 0.00012
Si21 -0.12379 -0.00055 -0.00184
Si22 -0.00004 0.00012 -0.00007
Si23 0.00002 -0.00003 -0.00016
Si24 0.03595 -0.00093 0.00036
Ni1 -0.00008 0.00000 0.00002
Ni2 0.00007 0.00000 0.00003
Ni3 -0.00006 0.00000 0.00003
Ni4 0.00012 0.00004 -0.00007
Ni5 0.00002 0.00023 0.00009
Ni6 0.00001 -0.00014 0.00002
Ni7 0.00003 0.00010 0.00009
Ni8 0.00000 -0.00004 -0.00010
Ni9 0.00007 0.00017 0.00028
Ni10 -0.00027 0.00005 0.00019
Ni11 -0.00002 0.00017 -0.00009
Ni12 -0.00001 -0.00024 0.00068
Ni13 0.00166 -0.00001 -0.00003
Ni14 0.00004 0.00001 0.00000
Ni15 0.00120 -0.00013 0.00011
Ni16 0.00706 0.00008 0.00003
Ni17 0.00005 0.00019 0.00004
Ni18 -0.00018 -0.00019 -0.00013
Ni19 -0.00008 0.00000 0.00008
Ni20 -0.00607 0.00015 0.00011
Ni21 0.00002 0.00002 -0.00006
Ni22 -0.00008 -0.00003 0.00012
Ni23 0.07623 0.00153 0.00098
Ni24 0.00005 -0.00021 0.00013
In1 -0.00001 -0.00007 -0.00008
In2 0.00001 0.00005 -0.00002
In3 0.00002 -0.00012 0.00008
In4 -0.00001 0.00009 0.00009
In5 0.00003 0.00012 -0.00003
In6 0.00012 -0.00002 0.00066
In7 -0.00007 0.00017 0.00046
In8 0.00002 -0.00021 -0.00026
In9 -0.00001 -0.00009 -0.00001
In10 -0.00014 0.00009 0.00007
In11 0.00000 -0.00003 0.00001
In12 -0.00011 -0.00058 -0.00089
In13 0.00277 0.00016 -0.00002
In14 -0.00001 -0.00009 -0.00017
In15 -0.00003 0.00024 0.00030
In16 0.00003 -0.00020 -0.00019

Si21 moved by -0.01500 0.00000 0.00000; energy -245368.079692
Si1 -0.00004 0.00003 -0.00012
Si2 0.00007 -0.00018 0.00011
Si3 -0.00003 -0.00026 -0.00008
Si4 0.00002 0.00011 -0.00006
Si5 -0.00004 0.00011 0.00012
Si6 0.00009 -0.00001 -0.00004
Si7 0.00010 0.00071 -0.00055
Si8 -0.00004 -0.00011 0.00007
Si9 -0.00001 -0.00005 0.00010
Si10 -0.00017 -0.00015 -0.00026
Si11 0.00012 0.00001 -0.00034
Si12 0.00000 0.00003 0.00010
Si13 -0.00117 0.00015 -0.00010
Si14 0.00003 -0.00010 0.00015
Si15 -0.00002 -0.00007 0.00003
Si16 -0.00003 0.00011 0.00008
Si17 0.00009 0.00004 0.00009
Si18 0.00006 -0.00010 -0.00011
Si19 -0.00004 0.00014 -0.00008
Si20 -0.00446 -0.00023 0.00014
Si21 0.12402 -0.00055 -0.00186
Si22 0.00006 0.00010 -0.00007
Si23 -0.00002 -0.00003 -0.00015
Si24 -0.03605 -0.00097 0.00035
Ni1 -0.00009 0.00000 0.00000
Ni2 0.00013 -0.00001 0.00004
Ni3 -0.00005 0.00000 0.00004
Ni4 0.00015 0.00004 -0.00008
Ni5 -0.00001 0.00024 0.00008
Ni6 0.00001 -0.00015 0.00002
Ni7 -0.00003 0.00010 0.00010
Ni8 -0.00001 -0.00005 -0.00010
Ni9 0.00003 0.00016 0.00028
Ni10 -0.00029 0.00006 0.00018
Ni11 -0.00004 0.00018 -0.00009
Ni12 0.00006 -0.00024 0.00067
Ni13 -0.00192 -0.00002 -0.00002
Ni14 0.00010 0.00001 0.00000
Ni15 -0.00127 -0.00012 0.00012
Ni16 -0.00642 0.00008 0.00004
Ni17 -0.00004 0.00019 0.00004
Ni18 0.00017 -0.00019 -0.00014
Ni19 0.00010 0.00001 0.00009
Ni20 0.00582 0.00016 0.00012
Ni21 0.00004 0.00002 -0.00005
Ni22 -0.00012 -0.00002 0.00011
Ni23 -0.07643 0.00153 0.00096
Ni24 0.00002 -0.00020 0.00012
In1 -0.00001 -0.00006 -0.00007
In2 -0.00001 0.00004 -0.00002
In3 -0.00005 -0.00011 0.00007
In4 -0.00001 0.00008 0.00010
In5 0.00001 0.00012 -0.00002
In6 0.00000 -0.00003 0.00067
In7 -0.00020 0.00018 0.00046
In8 0.00003 -0.00023 -0.00025
In9 0.00003 -0.00009 -0.00001
In10 0.00018 0.00009 0.00007
In11 0.00000 -0.00002 0.00001
In12 0.00031 -0.00059 -0.00089
In13 -0.00254 0.00017 -0.00003
In14 0.00001 -0.00011 -0.00018
In15 -0.00001 0.00024 0.00029
In16 -0.00018 -0.00019 -0.00022

Si21 moved by 0.00000 0.01500 0.00000; energy -245368.079360
Si1 -0.00004 -0.00001 -0.00010
Si2 0.00006 -0.00018 0.00011
Si3 -0.00003 -0.00028 -0.00002
Si4 0.00002 0.00016 -0.00008
Si5 -0.00006 0.00006 0.00013
Si6 0.00006 -0.00003 -0.00004
Si7 0.00009 0.00073 -0.00058
Si8 -0.00004 -0.00006 0.00004
Si9 -0.00001 -0.00007 0.00009
Si10 -0.00014 -0.00016 -0.00027
Si11 0.00009 -0.00034 -0.00033
Si12 0.00000 0.00004 0.00010
Si13 -0.00005 -0.00164 0.00022
Si14 0.00004 -0.00009 0.00005
Si15 -0.00002 -0.00009 -0.00006
Si16 0.00003 0.00385 -0.00183
Si17 -0.00009 0.00009 0.00063
Si18 0.00005 0.00002 -0.00014
Si19 0.00003 0.00010 -0.00006
Si20 -0.00001 0.01019 0.00243
Si21 0.00008 -0.17588 0.00530
Si22 0.00001 0.00012 -0.00004
Si23 -0.00001 -0.00001 -0.00022
Si24 -0.00002 0.02100 -0.01891
Ni1 -0.00008 0.00001 0.00000
Ni2 0.00010 -0.00007 0.00012
Ni3 -0.00006 -0.00001 0.00002
Ni4 0.00014 0.00004 -0.00006
Ni5 0.00001 0.00029 -0.00001
Ni6 0.00002 -0.00012 0.00001
Ni7 0.00000 0.00027 -0.00003
Ni8 0.00000 -0.00006 -0.00004
Ni9 0.00006 0.00010 0.00031
Ni10 -0.00028 0.00015 0.00015
Ni11 -0.00004 0.00018 -0.00011
Ni12 0.00002 -0.00014 0.00094
Ni13 -0.00013 0.00151 -0.00017
Ni14 0.00008 0.00013 0.00008
Ni15 -0.00002 0.01211 -0.02240
Ni16 0.00032 0.01028 0.00778
Ni17 0.00001 0.00014 0.00003
Ni18 0.00000 -0.00048 -0.00034
Ni19 0.00001 0.00002 0.00006
Ni20 -0.00011 0.08612 -0.00063
Ni21 0.00003 0.00000 -0.00008
Ni22 -0.00011 -0.00005 0.00021
Ni23 -0.00011 0.02728 0.02533
Ni24 0.00003 -0.00023 0.00018
In1 -0.00001 -0.00004 -0.00006
In2 0.00000 0.00003 0.00002
In3 -0.00001 -0.00011 0.00002
In4 -0.00001 0.00008 0.00008
In5 0.00002 0.00013 -0.00003
In6 0.00005 0.00007 0.00093
In7 -0.00012 0.00021 0.00051
In8 0.00002 -0.00023 -0.00025
In9 0.00000 -0.00024 -0.00006
In10 0.00002 0.00038 0.00011
In11 0.00000 -0.00001 -0.00001
In12 0.00010 -0.00051 -0.00057
In13 0.00011 0.00516 0.00130
In14 0.00000 -0.00008 -0.00015
In15 -0.00002 0.00022 0.00031
In16 -0.00008 -0.00002 0.00010

Si21 moved by 0.00000 -0.01500 0.00000; energy -245368.079218
Si1 -0.00003 0.00006 -0.00015
Si2 0.00005 -0.00016 0.00012
Si3 -0.00002 -0.00024 -0.00013
Si4 0.00001 0.00007 -0.00006
Si5 -0.00004 0.00014 0.00013
Si6 0.00006 0.00001 -0.00005
Si7 0.00008 0.00068 -0.00052
Si8 -0.00003 -0.00014 0.00010
Si9 -0.00001 -0.00003 0.00012
Si10 -0.00014 -0.00014 -0.00026
Si11 0.00011 0.00035 -0.00035
Si12 -0.00002 0.00002 0.00008
Si13 -0.00004 0.00189 -0.00030
Si14 0.00003 -0.00009 0.00024
Si15 -0.00001 -0.00007 0.00013
Si16 0.00002 -0.00361 0.00187
Si17 -0.00007 -0.00003 -0.00043
Si18 0.00004 -0.00022 -0.00007
Si19 0.00003 0.00015 -0.00011
Si20 -0.00001 -0.01066 -0.00236
Si21 0.00015 0.17860 -0.00471
Si22 0.00001 0.00011 -0.00009
Si23 0.00001 -0.00006 -0.00009
Si24 -0.00007 -0.02142 0.01886
Ni1 -0.00009 -0.00001 0.00003
Ni2 0.00010 0.00006 -0.00005
Ni3 -0.00005 0.00001 0.00004
Ni4 0.00013 0.00003 -0.00008
Ni5 0.00000 0.00018 0.00017
Ni6 0.00000 -0.00016 0.00003
Ni7 0.00000 -0.00007 0.00022
Ni8 -0.00001 -0.00002 -0.00016
Ni9 0.00005 0.00023 0.00024
Ni10 -0.00028 -0.00004 0.00021
Ni11 -0.00002 0.00018 -0.00007
Ni12 0.00003 -0.00034 0.00040
Ni13 -0.00012 -0.00154 0.00008
Ni14 0.00007 -0.00010 -0.00008
Ni15 -0.00005 -0.01225 0.02154
Ni16 0.00032 -0.01039 -0.00851
Ni17 0.00000 0.00023 0.00005
Ni18 -0.00001 0.00011 0.00008
Ni19 0.00002 -0.00002 0.00010
Ni20 -0.00013 -0.08833 0.00147
Ni21 0.00003 0.00003 -0.00003
Ni22 -0.00010 0.00000 0.00002
Ni23 -0.00009 -0.02669 -0.02555
Ni24 0.00004 -0.00018 0.00007
In1 -0.00001 -0.00008 -0.00010
In2 -0.00001 0.00007 -0.00006
In3 -0.00002 -0.00012 0.00012
In4 -0.00001 0.00009 0.00012
In5 0.00002 0.00011 -0.00002
In6 0.00007 -0.00012 0.00040
In7 -0.00015 0.00014 0.00040
In8 0.00003 -0.00021 -0.00026
In9 0.00002 0.00006 0.00004
In10 0.00001 -0.00020 0.00003
In11 0.00000 -0.00004 0.00003
In12 0.00010 -0.00067 -0.00120
In13 0.00012 -0.00490 -0.00124
In14 0.00001 -0.00012 -0.00020
In15 -0.00003 0.00026 0.00027
In16 -0.00008 -0.00039 -0.00054

Si21 moved by 0.00051 0.00050 0.01498; energy -245368.079578
Si1 -0.00003 0.00001 -0.00013
Si2 0.00005 -0.00002 0.00006
Si3 -0.00002 -0.00028 -0.00020
Si4 0.00001 0.00015 -0.00010
Si5 -0.00005 0.00012 0.00011
Si6 0.00006 0.00005 -0.00014
Si7 0.00008 0.00065 -0.00069
Si8 -0.00004 -0.00010 0.00009
Si9 -0.00001 -0.00005 0.00005
Si10 -0.00014 -0.00011 -0.00023
Si11 0.00010 -0.00010 -0.00080
Si12 -0.00001 0.00007 0.00009
Si13 -0.00002 0.00074 0.01096
Si14 0.00003 -0.00017 0.00028
Si15 -0.00001 -0.00007 -0.00009
Si16 0.00003 -0.00189 0.01095
Si17 -0.00009 0.00047 0.00137
Si18 0.00005 -0.00002 0.00032
Si19 0.00004 0.00021 -0.00004
Si20 0.00013 0.00067 -0.00562
Si21 -0.00426 -0.00127 -0.13788
Si22 0.00001 0.00010 -0.00003
Si23 0.00001 -0.00002 -0.00023
Si24 0.00123 -0.01508 0.01484
Ni1 -0.00009 0.00005 -0.00005
Ni2 0.00010 -0.00009 0.00023
Ni3 -0.00006 0.00001 0.00001
Ni4 0.00014 0.00001 -0.00005
Ni5 0.00001 0.00026 0.00021
Ni6 0.00001 -0.00018 0.00014
Ni7 0.00000 0.00059 -0.00019
Ni8 -0.00001 -0.00005 -0.00014
Ni9 0.00006 0.00025 0.00017
Ni10 -0.00028 -0.00004 0.00040
Ni11 -0.00003 0.00016 -0.00007
Ni12 0.00002 -0.00020 0.00137
Ni13 -0.00006 0.00018 0.00191
Ni14 0.00006 -0.00007 -0.00057
Ni15 0.00001 -0.01784 0.04161
Ni16 0.00056 0.00814 0.01810
Ni17 0.00001 0.00017 -0.00014
Ni18 -0.00001 0.00008 -0.00099
Ni19 0.00001 -0.00001 0.00035
Ni20 -0.00032 0.00311 0.00484
Ni21 0.00003 0.00007 -0.00011
Ni22 -0.00010 0.00000 -0.00012
Ni23 0.00264 0.02228 0.02587
Ni24 0.00003 -0.00018 0.00008
In1 -0.00002 -0.00006 -0.00012
In2 0.00001 0.00003 -0.00002
In3 -0.00002 -0.00013 -0.00006
In4 -0.00001 0.00008 0.00013
In5 0.00002 0.00010 -0.00004
In6 0.00005 0.00042 0.00122
In7 -0.00013 -0.00002 0.00043
In8 0.00003 -0.00023 -0.00028
In9 0.00000 -0.00006 0.00007
In10 0.00001 -0.00008 -0.00011
In11 0.00000 0.00004 0.00001
In12 0.00008 -0.00103 0.00060
In13 0.00021 0.00152 0.00809
In14 0.00000 -0.00012 -0.00023
In15 -0.00003 0.00026 0.00026
In16 -0.00008 -0.00147 0.00423

Si21 moved by -0.00051 -0.00050 -0.01498; energy -245368.079546
Si1 -0.00004 0.00003 -0.00012
Si2 0.00007 -0.00032 0.00017
Si3 -0.00003 -0.00024 0.00005
Si4 0.00002 0.00008 -0.00004
Si5 -0.00005 0.00008 0.00015
Si6 0.00006 -0.00008 0.00004
Si7 0.00008 0.00076 -0.00042
Si8 -0.00004 -0.00010 0.00004
Si9 -0.00001 -0.00005 0.00015
Si10 -0.00014 -0.00018 -0.00030
Si11 0.00010 0.00010 0.00013
Si12 -0.00001 -0.00001 0.00009
Si13 -0.00008 -0.00043 -0.01129
Si14 0.00004 -0.00001 0.00002
Si15 -0.00002 -0.00008 0.00018
Si16 0.00003 0.00215 -0.01118
Si17 -0.00007 -0.00039 -0.00117
Si18 0.00004 -0.00017 -0.00054
Si19 0.00003 0.00005 -0.00013
Si20 -0.00016 -0.00113 0.00593
Si21 0.00415 0.00056 0.14414
Si22 0.00001 0.00012 -0.00011
Si23 -0.00001 -0.00004 -0.00008
Si24 -0.00122 0.01434 -0.01543
Ni1 -0.00008 -0.00004 0.00007
Ni2 0.00010 0.00007 -0.00015
Ni3 -0.00005 0.00000 0.00006
Ni4 0.00013 0.00006 -0.00009
Ni5 0.00000 0.00020 -0.00005
Ni6 0.00001 -0.00010 -0.00010
Ni7 0.00001 -0.00040 0.00039
Ni8 0.00000 -0.00003 -0.00006
Ni9 0.00005 0.00008 0.00039
Ni10 -0.00028 0.00015 -0.00004
Ni11 -0.00003 0.00019 -0.00011
Ni12 0.00002 -0.00027 -0.00004
Ni13 -0.00019 -0.00024 -0.00202
Ni14 0.00008 0.00010 0.00056
Ni15 -0.00005 0.01953 -0.04466
Ni16 0.00008 -0.00929 -0.02006
Ni17 0.00000 0.00020 0.00022
Ni18 -0.00001 -0.00047 0.00075
Ni19 0.00002 0.00001 -0.00019
Ni20 0.00008 -0.00294 -0.00502
Ni21 0.00002 -0.00004 0.00000
Ni22 -0.00010 -0.00005 0.00034
Ni23 -0.00262 -0.02124 -0.02672
Ni24 0.00004 -0.00023 0.00016
In1 0.00000 -0.00007 -0.00004
In2 -0.00002 0.00006 -0.00002
In3 -0.00001 -0.00011 0.00020
In4 0.00000 0.00009 0.00006
In5 0.00001 0.00014 0.00000
In6 0.00007 -0.00047 0.00012
In7 -0.00014 0.00036 0.00049
In8 0.00003 -0.00021 -0.00024
In9 0.00002 -0.00012 -0.00010
In10 0.00002 0.00027 0.00026
In11 0.00000 -0.00009 0.00001
In12 0.00012 -0.00016 -0.00235
In13 0.00002 -0.00114 -0.00799
In14 0.00000 -0.00009 -0.00011
In15 -0.00002 0.00022 0.00033
In16 -0.00007 0.00108 -0.00454

Si22 moved by 0.01500 0.00000 0.00000; energy -245368.079692
Si1 -0.00002 0.00003 -0.00013
Si2 0.00006 -0.00018 0.00012
Si3 -0.00003 -0.00026 -0.00008
Si4 0.00000 0.00011 -0.00007
Si5 -0.00006 0.00010 0.00012
Si6 0.00006 -0.00001 -0.00004
Si7 0.00008 0.00071 -0.00055
Si8 -0.00002 -0.00011 0.00006
Si9 0.00001 -0.00005 0.00010
Si10 -0.00014 -0.00015 -0.00026
Si11 0.00010 0.00000 -0.00033
Si12 0.00002 0.00003 0.00010
Si13 -0.00004 0.00015 -0.00010
Si14 0.00094 -0.00010 0.00016
Si15 0.00016 -0.00007 -0.00001
Si16 0.00004 0.00011 0.00004
Si17 -0.00006 0.00005 0.00010
Si18 -0.00009 -0.00009 -0.00012
Si19 0.00466 0.00011 -0.00012
Si20 0.00008 -0.00027 0.00011
Si21 0.00007 0.00016 0.00062
Si22 -0.12369 0.00090 0.00238
Si23 0.03430 0.00079 -0.00080
Si24 -0.00004 -0.00011 -0.00031
Ni1 -0.00008 0.00000 0.00000
Ni2 0.00010 -0.00001 0.00004
Ni3 -0.00005 0.00001 0.00003
Ni4 0.00013 0.00003 -0.00007
Ni5 0.00001 0.00023 0.00007
Ni6 0.00002 -0.00014 0.00002
Ni7 0.00001 0.00011 0.00010
Ni8 -0.00003 -0.00005 -0.00009
Ni9 0.00006 0.00016 0.00028
Ni10 -0.00029 0.00006 0.00018
Ni11 0.00000 0.00018 -0.00009
Ni12 0.00003 -0.00024 0.00066
Ni13 -0.00015 -0.00002 -0.00006
Ni14 0.00193 0.00001 -0.00004
Ni15 -0.00004 -0.00008 -0.00003
Ni16 0.00033 0.00005 -0.00004
Ni17 -0.00012 0.00019 0.00006
Ni18 0.00001 -0.00018 -0.00013
Ni19 -0.00594 -0.00020 0.00004
Ni20 -0.00020 -0.00002 0.00008
Ni21 0.00126 0.00004 -0.00019
Ni22 0.00660 -0.00004 0.00003
Ni23 -0.00011 0.00020 -0.00049
Ni24 0.07735 -0.00158 -0.00133
In1 -0.00001 -0.00006 -0.00007
In2 0.00000 0.00004 -0.00002
In3 0.00312 -0.00015 0.00010
In4 0.00004 0.00008 0.00010
In5 -0.00001 0.00012 -0.00002
In6 0.00006 -0.00002 0.00066
In7 -0.00014 0.00017 0.00046
In8 0.00009 -0.00022 -0.00026
In9 -0.00016 -0.00009 -0.00001
In10 0.00000 0.00009 0.00006
In11 -0.00003 -0.00001 0.00001
In12 0.00010 -0.00060 -0.00090
In13 0.00014 0.00014 -0.00001
In14 -0.00028 -0.00011 -0.00018
In15 -0.00004 0.00024 0.00028
In16 -0.00006 -0.00019 -0.00022

Si22 moved by -0.01500 0.00000 0.00000; energy -245368.079687
Si1 -0.00005 0.00002 -0.00013
Si2 0.00006 -0.00017 0.00012
Si3 -0.00002 -0.00027 -0.00007
Si4 0.00003 0.00012 -0.00008
Si5 -0.00004 0.00010 0.00013
Si6 0.00006 -0.00001 -0.00006
Si7 0.00009 0.00070 -0.00056
Si8 -0.00005 -0.00009 0.00007
Si9 -0.00003 -0.00006 0.00011
Si10 -0.00014 -0.00014 -0.00027
Si11 0.00010 0.00000 -0.00034
Si12 -0.00004 0.00003 0.00008
Si13 -0.00005 0.00014 -0.00008
Si14 -0.00087 -0.00007 0.00015
Si15 -0.00019 -0.00007 0.00000
Si16 0.00001 0.00012 0.00003
Si17 -0.00009 0.00003 0.00010
Si18 0.00018 -0.00010 -0.00009
Si19 -0.00460 0.00008 -0.00013
Si20 -0.00011 -0.00026 0.00010
Si21 0.00016 0.00016 0.00062
Si22 0.12371 0.00090 0.00241
Si23 -0.03430 0.00076 -0.00081
Si24 -0.00005 -0.00011 -0.00030
Ni1 -0.00009 0.00000 0.00002
Ni2 0.00010 -0.00001 0.00003
Ni3 -0.00006 0.00000 0.00004
Ni4 0.00014 0.00004 -0.00008
Ni5 0.00001 0.00023 0.00009
Ni6 0.00000 -0.00014 0.00002
Ni7 0.00000 0.00010 0.00010
Ni8 0.00002 -0.00004 -0.00010
Ni9 0.00005 0.00017 0.00028
Ni10 -0.00028 0.00005 0.00019
Ni11 -0.00006 0.00018 -0.00009
Ni12 0.00002 -0.00023 0.00068
Ni13 -0.00010 -0.00001 -0.00006
Ni14 -0.00179 0.00001 -0.00003
Ni15 -0.00003 -0.00009 -0.00004
Ni16 0.00031 0.00006 -0.00004
Ni17 0.00012 0.00019 0.00004
Ni18 -0.00002 -0.00019 -0.00014
Ni19 0.00596 -0.00020 0.00006
Ni20 -0.00004 -0.00003 0.00008
Ni21 -0.00120 0.00007 -0.00021
Ni22 -0.00680 -0.00006 0.00003
Ni23 -0.00009 0.00020 -0.00049
Ni24 -0.07728 -0.00156 -0.00136
In1 -0.00001 -0.00007 -0.00008
In2 0.00000 0.00005 -0.00002
In3 -0.00315 -0.00015 0.00009
In4 -0.00006 0.00008 0.00010
In5 0.00005 0.00012 -0.00002
In6 0.00006 -0.00003 0.00067
In7 -0.00013 0.00018 0.00046
In8 -0.00004 -0.00022 -0.00025
In9 0.00018 -0.00008 -0.00002
In10 0.00003 0.00009 0.00007
In11 0.00003 -0.00003 0.00001
In12 0.00010 -0.00058 -0.00090
In13 0.00010 0.00014 -0.00002
In14 0.00028 -0.00009 -0.00018
In15 -0.00001 0.00025 0.00029
In16 -0.00009 -0.00020 -0.00021

Si22 moved by 0.00000 0.01500 0.00000; energy -245368.079237
Si1 -0.00003 -0.00002 -0.00015
Si2 0.00005 -0.00018 0.00014
Si3 -0.00002 -0.00024 -0.00007
Si4 0.00001 0.00009 -0.00005
Si5 -0.00004 0.00007 0.00013
Si6 0.00005 -0.00003 -0.00008
Si7 0.00008 0.00071 -0.00059
Si8 -0.00003 -0.00006 0.00009
Si9 -0.00001 -0.00006 0.00018
Si10 -0.00014 -0.00016 -0.00026
Si11 0.00010 -0.00001 -0.00031
Si12 -0.00001 -0.00005 0.00027
Si13 -0.00004 0.00014 -0.00018
Si14 0.00003 -0.00176 0.00039
Si15 -0.00001 0.00374 -0.00202
Si16 0.00003 0.00011 -0.00008
Si17 -0.00007 0.00020 -0.00004
Si18 0.00004 -0.00014 0.00003
Si19 0.00003 0.01055 0.00216
Si20 -0.00002 -0.00027 0.00018
Si21 0.00012 0.00016 0.00061
Si22 -0.00002 -0.18049 0.00237
Si23 0.00003 0.02038 -0.01893
Si24 -0.00006 -0.00008 -0.00038
Ni1 -0.00009 -0.00001 0.00010
Ni2 0.00010 0.00001 0.00004
Ni3 -0.00005 0.00001 0.00010
Ni4 0.00014 0.00008 -0.00015
Ni5 0.00000 0.00022 0.00006
Ni6 0.00001 -0.00013 -0.00001
Ni7 0.00000 0.00008 0.00012
Ni8 -0.00001 -0.00009 -0.00015
Ni9 0.00005 0.00016 0.00030
Ni10 -0.00028 0.00006 0.00019
Ni11 -0.00003 0.00017 -0.00035
Ni12 0.00003 -0.00023 0.00064
Ni13 -0.00013 0.00009 0.00004
Ni14 0.00007 0.00153 0.00059
Ni15 -0.00003 -0.00014 -0.00010
Ni16 0.00032 0.00006 0.00006
Ni17 0.00000 -0.00015 0.00002
Ni18 0.00000 -0.00025 -0.00001
Ni19 0.00002 0.08935 -0.00100
Ni20 -0.00013 0.00001 0.00009
Ni21 0.00004 0.01217 -0.02249
Ni22 -0.00011 0.01097 0.00998
Ni23 -0.00010 0.00019 -0.00042
Ni24 0.00003 0.02746 0.02569
In1 -0.00001 -0.00009 -0.00004
In2 -0.00001 0.00008 -0.00004
In3 -0.00002 0.00572 0.00239
In4 -0.00001 0.00019 0.00025
In5 0.00002 0.00012 0.00008
In6 0.00006 -0.00006 0.00066
In7 -0.00014 0.00020 0.00046
In8 0.00003 -0.00029 -0.00033
In9 0.00001 0.00018 -0.00020
In10 0.00001 0.00002 0.00006
In11 0.00000 -0.00019 0.00019
In12 0.00010 -0.00056 -0.00092
In13 0.00012 0.00012 -0.00002
In14 0.00000 0.00004 0.00032
In15 -0.00003 0.00047 0.00064
In16 -0.00008 -0.00018 -0.00021

Si22 moved by 0.00000 -0.01500 0.00000; energy -245368.079313
Si1 -0.00004 0.00007 -0.00010
Si2 0.00006 -0.00017 0.00010
Si3 -0.00003 -0.00028 -0.00008
Si4 0.00002 0.00014 -0.00010
Si5 -0.00006 0.00013 0.00013
Si6 0.00007 0.00000 -0.00002
Si7 0.00008 0.00070 -0.00051
Si8 -0.00004 -0.00014 0.00005
Si9 -0.00001 -0.00004 0.00002
Si10 -0.00014 -0.00013 -0.00027
Si11 0.00009 0.00002 -0.00037
Si12 -0.00001 0.00011 -0.00009
Si13 -0.00005 0.00015 0.00001
Si14 0.00004 0.00163 -0.00019
Si15 -0.00002 -0.00391 0.00214
Si16 0.00003 0.00012 0.00015
Si17 -0.00009 -0.00012 0.00024
Si18 0.00005 -0.00003 -0.00024
Si19 0.00004 -0.01036 -0.00223
Si20 -0.00001 -0.00026 0.00003
Si21 0.00011 0.00015 0.00062
Si22 0.00004 0.17795 -0.00185
Si23 -0.00003 -0.02026 0.01806
Si24 -0.00004 -0.00014 -0.00023
Ni1 -0.00008 0.00001 -0.00007
Ni2 0.00010 -0.00002 0.00003
Ni3 -0.00006 0.00000 -0.00004
Ni4 0.00014 -0.00001 -0.00001
Ni5 0.00001 0.00024 0.00011
Ni6 0.00001 -0.00016 0.00005
Ni7 0.00000 0.00013 0.00008
Ni8 0.00000 0.00001 -0.00006
Ni9 0.00005 0.00017 0.00026
Ni10 -0.00029 0.00005 0.00017
Ni11 -0.00003 0.00019 0.00017
Ni12 0.00002 -0.00025 0.00070
Ni13 -0.00012 -0.00013 -0.00016
Ni14 0.00007 -0.00150 -0.00064
Ni15 -0.00004 -0.00003 0.00003
Ni16 0.00032 0.00005 -0.00014
Ni17 0.00001 0.00052 0.00006
Ni18 -0.00001 -0.00012 -0.00026
Ni19 0.00000 -0.08684 0.00046
Ni20 -0.00011 -0.00006 0.00008
Ni21 0.00002 -0.01212 0.02322
Ni22 -0.00010 -0.01082 -0.00906
Ni23 -0.00011 0.00020 -0.00056
Ni24 0.00004 -0.02805 -0.02621
In1 -0.00001 -0.00004 -0.00011
In2 0.00000 0.00001 0.00000
In3 -0.00001 -0.00595 -0.00236
In4 -0.00001 -0.00001 -0.00004
In5 0.00002 0.00012 -0.00013
In6 0.00005 0.00002 0.00067
In7 -0.00012 0.00015 0.00045
In8 0.00002 -0.00015 -0.00019
In9 0.00001 -0.00036 0.00017
In10 0.00002 0.00016 0.00008
In11 0.00000 0.00015 -0.00017
In12 0.00010 -0.00061 -0.00087
In13 0.00011 0.00016 0.00000
In14 0.00000 -0.00023 -0.00070
In15 -0.00002 0.00002 -0.00005
In16 -0.00008 -0.00021 -0.00022

Si22 moved by 0.00051 0.00050 0.01498; energy -245368.079535
Si1 -0.00004 0.00009 -0.00010
Si2 0.00006 -0.00021 0.00012
Si3 -0.00003 -0.00021 -0.00010
Si4 0.00001 0.00004 -0.00009
Si5 -0.00004 0.00012 0.00014
Si6 0.00006 -0.00004 -0.00010
Si7 0.00008 0.00072 -0.00056
Si8 -0.00003 -0.00011 0.00003
Si9 -0.00001 0.00002 0.00034
Si10 -0.00014 -0.00016 -0.00030
Si11 0.00010 0.00004 -0.00037
Si12 -0.00001 0.00002 0.00004
Si13 -0.00004 0.00013 -0.00005
Si14 0.00006 0.00025 0.01109
Si15 -0.00001 -0.00198 0.01135
Si16 0.00003 0.00007 -0.00012
Si17 -0.00007 0.00011 0.00037
Si18 0.00003 0.00047 0.00094
Si19 0.00019 0.00134 -0.00643
Si20 -0.00001 -0.00021 0.00022
Si21 0.00012 0.00018 0.00066
Si22 -0.00404 -0.00323 -0.14676
Si23 0.00112 -0.01424 0.01604
Si24 -0.00005 -0.00016 -0.00034
Ni1 -0.00008 -0.00003 0.00007
Ni2 0.00010 0.00004 -0.00004
Ni3 -0.00005 0.00012 0.00008
Ni4 0.00014 -0.00003 -0.00004
Ni5 0.00000 0.00020 0.00019
Ni6 0.00001 -0.00014 -0.00002
Ni7 0.00001 0.00007 0.00013
Ni8 -0.00001 0.00001 -0.00012
Ni9 0.00005 0.00017 0.00023
Ni10 -0.00028 0.00002 0.00024
Ni11 -0.00003 0.00011 -0.00052
Ni12 0.00002 -0.00026 0.00071
Ni13 -0.00013 -0.00013 -0.00041
Ni14 0.00015 0.00032 0.00215
Ni15 -0.00003 0.00000 -0.00004
Ni16 0.00032 0.00009 -0.00025
Ni17 0.00000 0.00034 -0.00060
Ni18 0.00000 -0.00019 -0.00028
Ni19 -0.00020 0.00296 0.00435
Ni20 -0.00013 -0.00003 0.00024
Ni21 0.00005 -0.02059 0.04493
Ni22 0.00011 0.01071 0.02178
Ni23 -0.00011 0.00022 -0.00049
Ni24 0.00259 0.02217 0.02648
In1 0.00000 -0.00010 -0.00008
In2 -0.00002 0.00010 -0.00001
In3 0.00010 0.00229 0.00935
In4 0.00000 -0.00004 0.00093
In5 0.00002 -0.00027 -0.00008
In6 0.00007 0.00000 0.00063
In7 -0.00015 0.00018 0.00044
In8 0.00002 0.00006 0.00007
In9 0.00000 -0.00023 -0.00025
In10 0.00001 0.00009 0.00014
In11 0.00000 -0.00042 -0.00025
In12 0.00011 -0.00058 -0.00091
In13 0.00012 0.00012 -0.00012
In14 -0.00001 0.00101 0.00126
In15 -0.00003 -0.00127 0.00432
In16 -0.00007 -0.00016 -0.00025

Si22 moved by -0.00051 -0.00050 -0.01498; energy -245368.079538
Si1 -0.00003 -0.00004 -0.00016
Si2 0.00005 -0.00014 0.00012
Si3 -0.00002 -0.00032 -0.00004
Si4 0.00002 0.00018 -0.00005
Si5 -0.00006 0.00008 0.00012
Si6 0.00006 0.00001 0.00000
Si7 0.00009 0.00069 -0.00054
Si8 -0.00004 -0.00009 0.00012
Si9 -0.00001 -0.00012 -0.00014
Si10 -0.00014 -0.00013 -0.00023
Si11 0.00009 -0.00004 -0.00031
Si12 -0.00001 0.00005 0.00013
Si13 -0.00005 0.00015 -0.00014
Si14 0.00002 -0.00044 -0.01066
Si15 -0.00002 0.00179 -0.01099
Si16 0.00003 0.00017 0.00018
Si17 -0.00008 -0.00003 -0.00016
Si18 0.00006 -0.00066 -0.00115
Si19 -0.00013 -0.00112 0.00611
Si20 -0.00002 -0.00031 -0.00002
Si21 0.00011 0.00013 0.00058
Si22 0.00440 0.00452 0.14158
Si23 -0.00121 0.01465 -0.01638
Si24 -0.00004 -0.00006 -0.00027
Ni1 -0.00009 0.00003 -0.00005
Ni2 0.00010 -0.00005 0.00011
Ni3 -0.00005 -0.00011 -0.00002
Ni4 0.00014 0.00011 -0.00010
Ni5 0.00001 0.00026 -0.00003
Ni6 0.00001 -0.00014 0.00006
Ni7 0.00000 0.00013 0.00007
Ni8 0.00000 -0.00009 -0.00008
Ni9 0.00006 0.00016 0.00032
Ni10 -0.00029 0.00009 0.00012
Ni11 -0.00003 0.00024 0.00034
Ni12 0.00003 -0.00022 0.00063
Ni13 -0.00012 0.00009 0.00030
Ni14 0.00000 -0.00027 -0.00214
Ni15 -0.00004 -0.00017 -0.00003
Ni16 0.00032 0.00003 0.00017
Ni17 0.00000 0.00004 0.00066
Ni18 -0.00001 -0.00018 0.00001
Ni19 0.00022 -0.00323 -0.00380
Ni20 -0.00012 -0.00002 -0.00008
Ni21 -0.00002 0.01875 -0.04207
Ni22 -0.00032 -0.00941 -0.01960
Ni23 -0.00010 0.00018 -0.00050
Ni24 -0.00274 -0.02321 -0.02637
In1 -0.00002 -0.00003 -0.00008
In2 0.00001 -0.00001 -0.00003
In3 -0.00013 -0.00268 -0.00937
In4 -0.00002 0.00022 -0.00074
In5 0.00002 0.00051 0.00004
In6 0.00005 -0.00004 0.00070
In7 -0.00011 0.00016 0.00047
In8 0.00003 -0.00050 -0.00059
In9 0.00002 0.00005 0.00022
In10 0.00002 0.00009 0.00000
In11 0.00000 0.00037 0.00026
In12 0.00010 -0.00059 -0.00089
In13 0.00012 0.00016 0.00009
In14 0.00002 -0.00120 -0.00164
In15 -0.00002 0.00179 -0.00388
In16 -0.00008 -0.00023 -0.00018

Si23 moved by 0.01500 0.00000 0.00000; energy -245368.079702
Si1 -0.00007 0.00001 -0.00013
Si2 0.00007 -0.00017 0.00011
Si3 -0.00003 -0.00027 -0.00007
Si4 0.00003 0.00012 -0.00008
Si5 -0.00004 0.00010 0.00015
Si6 0.00008 -0.00001 -0.00003
Si7 0.00009 0.00070 -0.00056
Si8 -0.00006 -0.00009 0.00007
Si9 0.00002 -0.00006 0.00011
Si10 -0.00015 -0.00014 -0.00027
Si11 0.00008 0.00000 -0.00035
Si12 0.00006 0.00004 0.00008
Si13 -0.00004 0.00013 -0.00007
Si14 0.00127 -0.00010 0.00013
Si15 -0.00005 -0.00009 0.00005
Si16 0.00002 0.00013 0.00003
Si17 -0.00008 0.00003 0.00011
Si18 -0.00022 -0.00010 -0.00012
Si19 0.00404 0.00015 -0.00007
Si20 -0.00007 -0.00025 0.00010
Si21 0.00014 0.00015 0.00062
Si22 0.03431 -0.00061 0.00058
Si23 -0.12191 -0.00106 -0.00191
Si24 -0.00006 -0.00011 -0.00031
Ni1 -0.00009 0.00000 0.00001
Ni2 0.00010 -0.00001 0.00004
Ni3 -0.00001 0.00000 0.00003
Ni4 0.00012 0.00004 -0.00008
Ni5 -0.00001 0.00024 0.00007
Ni6 0.00003 -0.00014 0.00001
Ni7 0.00000 0.00010 0.00010
Ni8 0.00005 -0.00004 -0.00010
Ni9 0.00005 0.00017 0.00028
Ni10 -0.00028 0.00005 0.00018
Ni11 -0.00018 0.00017 -0.00009
Ni12 0.00004 -0.00024 0.00068
Ni13 -0.00013 -0.00001 -0.00006
Ni14 0.00007 0.00001 0.00002
Ni15 -0.00004 -0.00009 -0.00004
Ni16 0.00030 0.00006 -0.00004
Ni17 0.00038 0.00019 0.00005
Ni18 0.00005 -0.00019 -0.00014
Ni19 0.06746 0.00127 0.00146
Ni20 -0.00006 -0.00003 0.00008
Ni21 -0.00234 0.00003 -0.00006
Ni22 0.00193 -0.00001 0.00010
Ni23 -0.00009 0.00020 -0.00050
Ni24 -0.00202 -0.00003 0.00010
In1 -0.00002 -0.00006 -0.00009
In2 0.00000 0.00004 -0.00001
In3 0.01498 0.00016 -0.00024
In4 0.00033 0.00008 0.00010
In5 0.00011 0.00011 -0.00002
In6 0.00006 -0.00003 0.00068
In7 -0.00012 0.00018 0.00045
In8 -0.00030 -0.00021 -0.00025
In9 0.00015 -0.00008 -0.00003
In10 0.00005 0.00009 0.00008
In11 -0.00036 -0.00003 0.00000
In12 0.00011 -0.00058 -0.00089
In13 0.00010 0.00014 -0.00002
In14 0.00049 -0.00010 -0.00018
In15 0.00179 0.00024 0.00036
In16 -0.00009 -0.00020 -0.00021

Si23 moved by -0.01500 0.00000 0.00000; energy -245368.079705
Si1 0.00000 0.00004 -0.00013
Si2 0.00005 -0.00018 0.00013
Si3 -0.00002 -0.00026 -0.00008
Si4 0.00000 0.00011 -0.00007
Si5 -0.00006 0.00010 0.00011
Si6 0.00004 -0.00001 -0.00006
Si7 0.00007 0.00071 -0.00055
Si8 -0.00001 -0.00011 0.00007
Si9 -0.00003 -0.00005 0.00010
Si10 -0.00013 -0.00015 -0.00026
Si11 0.00012 0.00001 -0.00033
Si12 -0.00008 0.00003 0.00010
Si13 -0.00005 0.00016 -0.00010
Si14 -0.00120 -0.00010 0.00012
Si15 0.00003 -0.00008 0.00003
Si16 0.00004 0.00011 0.00003
Si17 -0.00008 0.00005 0.00008
Si18 0.00031 -0.00009 -0.00012
Si19 -0.00397 0.00017 -0.00005
Si20 0.00004 -0.00028 0.00011
Si21 0.00009 0.00016 0.00061
Si22 -0.03429 -0.00065 0.00059
Si23 0.12191 -0.00108 -0.00183
Si24 -0.00003 -0.00011 -0.00031
Ni1 -0.00008 0.00000 0.00001
Ni2 0.00010 0.00000 0.00003
Ni3 -0.00010 0.00001 0.00003
Ni4 0.00016 0.00003 -0.00007
Ni5 0.00002 0.00023 0.00009
Ni6 -0.00002 -0.00014 0.00002
Ni7 0.00001 0.00010 0.00010
Ni8 -0.00006 -0.00004 -0.00010
Ni9 0.00006 0.00016 0.00028
Ni10 -0.00028 0.00006 0.00018
Ni11 0.00013 0.00018 -0.00009
Ni12 0.00001 -0.00024 0.00066
Ni13 -0.00012 -0.00002 -0.00006
Ni14 0.00008 0.00001 0.00001
Ni15 -0.00003 -0.00008 -0.00003
Ni16 0.00034 0.00005 -0.00003
Ni17 -0.00038 0.00019 0.00006
Ni18 -0.00006 -0.00019 -0.00012
Ni19 -0.06744 0.00127 0.00140
Ni20 -0.00018 -0.00002 0.00009
Ni21 0.00240 0.00003 -0.00004
Ni22 -0.00213 0.00000 0.00010
Ni23 -0.00012 0.00020 -0.00049
Ni24 0.00210 -0.00003 0.00008
In1 0.00000 -0.00007 -0.00007
In2 -0.00001 0.00006 -0.00003
In3 -0.01501 0.00018 -0.00024
In4 -0.00034 0.00009 0.00010
In5 -0.00007 0.00013 -0.00003
In6 0.00006 -0.00001 0.00066
In7 -0.00015 0.00017 0.00047
In8 0.00035 -0.00023 -0.00026
In9 -0.00013 -0.00009 -0.00001
In10 -0.00002 0.00009 0.00006
In11 0.00036 -0.00003 0.00000
In12 0.00009 -0.00060 -0.00090
In13 0.00013 0.00014 -0.00001
In14 -0.00049 -0.00009 -0.00019
In15 -0.00184 0.00022 0.00038
In16 -0.00007 -0.00019 -0.00022

Si23 moved by 0.00000 0.01500 0.00000; energy -245368.079493
Si1 -0.00003 -0.00001 -0.00007
Si2 0.00006 -0.00013 0.00015
Si3 -0.00003 -0.00028 -0.00004
Si4 0.00001 0.00015 0.00001
Si5 -0.00005 0.00002 0.00015
Si6 0.00006 -0.00001 -0.00003
Si7 0.00008 0.00068 -0.00059
Si8 -0.00003 -0.00014 0.00035
Si9 -0.00001 -0.00014 0.00009
Si10 -0.00014 -0.00014 -0.00024
Si11 0.00008 -0.00001 -0.00037
Si12 -0.00001 0.00012 0.00028
Si13 -0.00005 0.00031 0.00004
Si14 0.00003 -0.00009 -0.00067
Si15 -0.00001 -0.00022 0.00074
Si16 0.00003 0.00002 0.00026
Si17 -0.00008 0.00001 0.00020
Si18 0.00004 0.00021 -0.00001
Si19 0.00003 0.00344 0.00693
Si20 -0.00001 -0.00043 0.00006
Si21 0.00012 0.00018 0.00062
Si22 0.00003 0.02037 -0.01488
Si23 -0.00002 -0.16036 -0.00617
Si24 -0.00005 -0.00013 -0.00022
Ni1 -0.00008 0.00003 -0.00016
Ni2 0.00010 -0.00002 0.00006
Ni3 -0.00005 -0.00002 -0.00007
Ni4 0.00013 0.00007 -0.00024
Ni5 0.00000 0.00022 0.00000
Ni6 0.00001 -0.00014 -0.00004
Ni7 0.00001 0.00012 0.00008
Ni8 0.00000 0.00000 -0.00017
Ni9 0.00005 0.00015 0.00027
Ni10 -0.00028 0.00006 0.00020
Ni11 -0.00004 0.00004 0.00000
Ni12 0.00002 -0.00025 0.00068
Ni13 -0.00012 -0.00012 -0.00008
Ni14 0.00007 -0.00028 -0.00101
Ni15 -0.00004 -0.00010 0.00002
Ni16 0.00032 0.00012 -0.00022
Ni17 0.00000 0.00025 -0.00010
Ni18 -0.00001 -0.00019 -0.00029
Ni19 0.00003 0.02640 0.02250
Ni20 -0.00012 -0.00001 0.00004
Ni21 0.00003 0.00181 0.00190
Ni22 -0.00010 0.00115 0.00031
Ni23 -0.00010 0.00020 -0.00056
Ni24 0.00004 0.09028 -0.00621
In1 -0.00002 -0.00002 -0.00012
In2 0.00000 0.00003 -0.00003
In3 -0.00001 0.01395 -0.01326
In4 -0.00001 0.00040 0.00062
In5 0.00002 0.00018 -0.00029
In6 0.00005 -0.00003 0.00066
In7 -0.00012 0.00017 0.00045
In8 0.00002 -0.00042 -0.00040
In9 0.00001 -0.00017 -0.00005
In10 0.00001 0.00013 -0.00021
In11 0.00000 0.00044 -0.00013
In12 0.00010 -0.00057 -0.00093
In13 0.00012 0.00010 0.00007
In14 0.00001 -0.00025 -0.00146
In15 -0.00003 0.00302 0.01176
In16 -0.00008 -0.00018 -0.00019

Si23 moved by 0.00000 -0.01500 0.00000; energy -245368.079318
Si1 -0.00003 0.00006 -0.00018
Si2 0.00005 -0.00022 0.00009
Si3 -0.00003 -0.00024 -0.00011
Si4 0.00002 0.00007 -0.00016
Si5 -0.00005 0.00018 0.00011
Si6 0.00006 -0.00001 -0.00006
Si7 0.00008 0.00073 -0.00052
Si8 -0.00004 -0.00007 -0.00021
Si9 0.00000 0.00004 0.00012
Si10 -0.00014 -0.00015 -0.00030
Si11 0.00011 0.00001 -0.00031
Si12 -0.00001 -0.00004 -0.00010
Si13 -0.00005 -0.00002 -0.00022
Si14 0.00004 -0.00009 0.00092
Si15 -0.00002 0.00004 -0.00066
Si16 0.00003 0.00022 -0.00019
Si17 -0.00008 0.00006 0.00000
Si18 0.00005 -0.00039 -0.00021
Si19 0.00004 -0.00330 -0.00687
Si20 -0.00002 -0.00009 0.00014
Si21 0.00012 0.00013 0.00061
Si22 -0.00001 -0.02027 0.01540
Si23 0.00002 0.16285 0.00415
Si24 -0.00004 -0.00009 -0.00039
Ni1 -0.00008 -0.00003 0.00018
Ni2 0.00010 0.00000 0.00001
Ni3 -0.00005 0.00004 0.00014
Ni4 0.00014 0.00000 0.00010
Ni5 0.00001 0.00025 0.00016
Ni6 0.00001 -0.00014 0.00008
Ni7 -0.00001 0.00008 0.00012
Ni8 -0.00001 -0.00008 -0.00001
Ni9 0.00006 0.00017 0.00028
Ni10 -0.00028 0.00005 0.00016
Ni11 -0.00002 0.00031 -0.00018
Ni12 0.00002 -0.00022 0.00066
Ni13 -0.00013 0.00008 -0.00005
Ni14 0.00007 0.00031 0.00100
Ni15 -0.00003 -0.00007 -0.00010
Ni16 0.00032 -0.00001 0.00014
Ni17 0.00000 0.00012 0.00019
Ni18 0.00000 -0.00018 0.00002
Ni19 -0.00001 -0.02624 -0.02171
Ni20 -0.00013 -0.00005 0.00013
Ni21 0.00003 -0.00177 -0.00191
Ni22 -0.00010 -0.00118 -0.00011
Ni23 -0.00010 0.00019 -0.00042
Ni24 0.00003 -0.09343 0.00729
In1 -0.00001 -0.00010 -0.00003
In2 -0.00001 0.00006 -0.00001
In3 -0.00002 -0.01409 0.01301
In4 0.00000 -0.00024 -0.00044
In5 0.00002 0.00007 0.00024
In6 0.00007 -0.00002 0.00067
In7 -0.00014 0.00018 0.00046
In8 0.00003 -0.00002 -0.00012
In9 0.00001 0.00000 0.00003
In10 0.00002 0.00005 0.00036
In11 0.00000 -0.00049 0.00015
In12 0.00010 -0.00060 -0.00087
In13 0.00011 0.00018 -0.00009
In14 0.00000 0.00006 0.00110
In15 -0.00002 -0.00246 -0.01143
In16 -0.00007 -0.00021 -0.00024

Si23 moved by 0.00051 0.00050 0.01498; energy -245368.079840
Si1 -0.00003 -0.00001 -0.00023
Si2 0.00006 -0.00014 0.00016
Si3 -0.00003 -0.00030 -0.00007
Si4 0.00001 0.00004 0.00005
Si5 -0.00006 0.00025 -0.00004
Si6 0.00006 0.00007 -0.00014
Si7 0.00009 0.00065 -0.00046
Si8 -0.00004 -0.00031 -0.00025
Si9 0.00000 0.00011 0.00004
Si10 -0.00014 -0.00012 -0.00027
Si11 0.00010 -0.00001 -0.00034
Si12 -0.00001 0.00025 0.00041
Si13 -0.00005 0.00004 0.00014
Si14 0.00008 0.00059 0.00175
Si15 -0.00002 -0.00004 0.00126
Si16 0.00003 0.00023 0.00011
Si17 -0.00008 0.00002 0.00000
Si18 0.00005 0.00005 -0.00110
Si19 0.00017 0.00577 0.02114
Si20 -0.00002 -0.00016 -0.00002
Si21 0.00011 0.00009 0.00055
Si22 0.00123 -0.01802 0.01622
Si23 -0.00432 -0.01080 -0.09518
Si24 -0.00004 -0.00002 -0.00038
Ni1 -0.00009 -0.00010 -0.00015
Ni2 0.00010 0.00000 0.00006
Ni3 -0.00006 0.00033 0.00031
Ni4 0.00013 -0.00006 0.00010
Ni5 0.00001 0.00021 0.00011
Ni6 0.00001 -0.00030 0.00011
Ni7 0.00000 0.00011 -0.00002
Ni8 0.00000 -0.00007 0.00009
Ni9 0.00006 0.00020 0.00027
Ni10 -0.00029 0.00002 0.00012
Ni11 -0.00003 0.00002 -0.00037
Ni12 0.00001 -0.00025 0.00069
Ni13 -0.00012 0.00001 -0.00008
Ni14 0.00009 -0.00154 0.00173
Ni15 -0.00003 -0.00002 -0.00012
Ni16 0.00031 -0.00007 -0.00002
Ni17 0.00001 0.00020 -0.00076
Ni18 -0.00001 -0.00010 -0.00021
Ni19 0.00241 0.01617 0.01967
Ni20 -0.00012 -0.00006 0.00007
Ni21 -0.00005 0.00128 -0.00203
Ni22 -0.00003 0.00129 0.00589
Ni23 -0.00009 0.00015 -0.00042
Ni24 -0.00002 0.00724 -0.00039
In1 -0.00001 -0.00009 -0.00012
In2 0.00000 0.00007 -0.00009
In3 0.00048 -0.01043 0.00890
In4 0.00001 -0.00005 -0.00058
In5 0.00002 -0.00001 -0.00058
In6 0.00006 0.00004 0.00068
In7 -0.00013 0.00014 0.00048
In8 0.00002 -0.00042 -0.00075
In9 0.00001 -0.00031 -0.00043
In10 0.00003 0.00009 0.00015
In11 -0.00002 0.00135 0.00079
In12 0.00010 -0.00066 -0.00086
In13 0.00011 0.00017 0.00004
In14 0.00001 -0.00073 0.00254
In15 0.00005 0.00812 0.02208
In16 -0.00007 -0.00019 -0.00024

Si23 moved by -0.00051 -0.00050 -0.01498; energy -245368.079956
Si1 -0.00004 0.00006 -0.00002
Si2 0.00006 -0.00020 0.00008
Si3 -0.00002 -0.00023 -0.00007
Si4 0.00002 0.00019 -0.00020
Si5 -0.00004 -0.00005 0.00030
Si6 0.00006 -0.00009 0.00004
Si7 0.00008 0.00076 -0.00064
Si8 -0.00004 0.00010 0.00038
Si9 -0.00001 -0.00022 0.00017
Si10 -0.00014 -0.00017 -0.00026
Si11 0.00009 0.00002 -0.00034
Si12 0.00000 -0.00017 -0.00021
Si13 -0.00004 0.00025 -0.00031
Si14 -0.00001 -0.00081 -0.00143
Si15 -0.00001 -0.00013 -0.00119
Si16 0.00003 0.00001 -0.00004
Si17 -0.00007 0.00006 0.00020
Si18 0.00004 -0.00025 0.00086
Si19 -0.00010 -0.00505 -0.02042
Si20 -0.00001 -0.00036 0.00022
Si21 0.00012 0.00022 0.00069
Si22 -0.00112 0.01758 -0.01642
Si23 0.00407 0.01033 0.09613
Si24 -0.00005 -0.00020 -0.00024
Ni1 -0.00008 0.00010 0.00016
Ni2 0.00010 -0.00002 0.00001
Ni3 -0.00005 -0.00031 -0.00023
Ni4 0.00014 0.00013 -0.00025
Ni5 0.00000 0.00026 0.00005
Ni6 0.00001 0.00001 -0.00008
Ni7 0.00001 0.00009 0.00022
Ni8 -0.00001 -0.00002 -0.00030
Ni9 0.00005 0.00012 0.00028
Ni10 -0.00028 0.00008 0.00024
Ni11 -0.00003 0.00032 0.00019
Ni12 0.00004 -0.00023 0.00065
Ni13 -0.00013 -0.00005 -0.00003
Ni14 0.00006 0.00156 -0.00172
Ni15 -0.00004 -0.00015 0.00005
Ni16 0.00032 0.00019 -0.00005
Ni17 -0.00001 0.00018 0.00080
Ni18 0.00000 -0.00027 -0.00008
Ni19 -0.00220 -0.01564 -0.01927
Ni20 -0.00012 0.00001 0.00009
Ni21 0.00012 -0.00127 0.00200
Ni22 -0.00018 -0.00131 -0.00573
Ni23 -0.00011 0.00025 -0.00057
Ni24 0.00009 -0.00720 0.00019
In1 -0.00001 -0.00004 -0.00004
In2 -0.00001 0.00002 0.00005
In3 -0.00056 0.01061 -0.00881
In4 -0.00003 0.00024 0.00076
In5 0.00002 0.00026 0.00051
In6 0.00006 -0.00008 0.00066
In7 -0.00014 0.00021 0.00044
In8 0.00003 -0.00003 0.00023
In9 0.00001 0.00013 0.00039
In10 0.00000 0.00010 0.00000
In11 0.00002 -0.00139 -0.00073
In12 0.00010 -0.00052 -0.00094
In13 0.00012 0.00011 -0.00006
In14 0.00000 0.00051 -0.00293
In15 -0.00009 -0.00844 -0.02325
In16 -0.00008 -0.00021 -0.00019

Si24 moved by 0.01500 0.00000 0.00000; energy -245368.079684
Si1 -0.00005 0.00002 -0.00014
Si2 0.00007 -0.00017 0.00011
Si3 -0.00006 -0.00026 -0.00008
Si4 0.00003 0.00010 -0.00006
Si5 -0.00003 0.00010 0.00013
Si6 0.00012 -0.00001 -0.00004
Si7 0.00001 0.00070 -0.00054
Si8 -0.00004 -0.00011 0.00006
Si9 0.00000 -0.00005 0.00010
Si10 -0.00021 -0.00015 -0.00026
Si11 0.00052 0.00001 -0.00035
Si12 -0.00002 0.00002 0.00010
Si13 0.00083 0.00015 -0.00006
Si14 0.00005 -0.00009 0.00016
Si15 -0.00001 -0.00008 0.00004
Si16 0.00007 0.00012 0.00004
Si17 -0.00037 0.00005 0.00010
Si18 0.00001 -0.00011 -0.00009
Si19 0.00002 0.00013 -0.00009
Si20 0.00323 -0.00026 0.00008
Si21 0.03612 0.00095 -0.00008
Si22 0.00001 0.00010 -0.00007
Si23 -0.00002 -0.00003 -0.00015
Si24 -0.12494 0.00092 0.00140
Ni1 -0.00010 0.00000 0.00001
Ni2 0.00018 -0.00001 0.00003
Ni3 -0.00005 0.00000 0.00003
Ni4 0.00015 0.00004 -0.00008
Ni5 -0.00001 0.00023 0.00008
Ni6 -0.00001 -0.00014 0.00001
Ni7 0.00012 0.00011 0.00010
Ni8 -0.00002 -0.00005 -0.00010
Ni9 -0.00001 0.00014 0.00027
Ni10 -0.00025 0.00007 0.00018
Ni11 -0.00003 0.00018 -0.00009
Ni12 0.00013 -0.00024 0.00067
Ni13 -0.00012 -0.00001 -0.00007
Ni14 0.00004 0.00001 0.00000
Ni15 -0.00241 -0.00011 -0.00004
Ni16 0.00262 0.00004 -0.00001
Ni17 0.00007 0.00019 0.00004
Ni18 0.00045 -0.00019 -0.00014
Ni19 0.00007 0.00001 0.00008
Ni20 0.06879 -0.00133 -0.00123
Ni21 0.00003 0.00002 -0.00005
Ni22 -0.00012 -0.00002 0.00011
Ni23 -0.00147 0.00001 -0.00044
Ni24 0.00003 -0.00020 0.00012
In1 -0.00001 -0.00007 -0.00008
In2 -0.00001 0.00004 -0.00003
In3 -0.00004 -0.00011 0.00006
In4 0.00000 0.00008 0.00010
In5 0.00003 0.00013 -0.00003
In6 0.00017 -0.00001 0.00067
In7 -0.00020 0.00017 0.00046
In8 0.00004 -0.00023 -0.00025
In9 0.00009 -0.00008 -0.00001
In10 0.00015 0.00008 0.00007
In11 0.00000 -0.00002 0.00001
In12 0.00004 -0.00060 -0.00087
In13 0.01542 -0.00014 0.00032
In14 0.00000 -0.00011 -0.00017
In15 -0.00004 0.00025 0.00029
In16 0.00093 -0.00020 -0.00035

Si24 moved by -0.01500 0.00000 0.00000; energy -245368.079678
Si1 -0.00002 0.00003 -0.00012
Si2 0.00004 -0.00018 0.00012
Si3 0.00001 -0.00027 -0.00007
Si4 0.00001 0.00012 -0.00009
Si5 -0.00007 0.00009 0.00012
Si6 0.00000 -0.00002 -0.00006
Si7 0.00016 0.00071 -0.00057
Si8 -0.00003 -0.00010 0.00007
Si9 -0.00002 -0.00005 0.00010
Si10 -0.00007 -0.00014 -0.00028
Si11 -0.00032 0.00000 -0.00032
Si12 0.00000 0.00004 0.00008
Si13 -0.00092 0.00017 -0.00007
Si14 0.00002 -0.00010 0.00014
Si15 -0.00002 -0.00008 0.00005
Si16 -0.00002 0.00012 0.00003
Si17 0.00022 0.00003 0.00012
Si18 0.00008 -0.00009 -0.00012
Si19 0.00005 0.00012 -0.00009
Si20 -0.00325 -0.00028 0.00009
Si21 -0.03588 0.00091 -0.00007
Si22 0.00000 0.00012 -0.00006
Si23 0.00002 -0.00003 -0.00016
Si24 0.12485 0.00093 0.00149
Ni1 -0.00007 0.00000 0.00002
Ni2 0.00002 -0.00001 0.00004
Ni3 -0.00006 0.00000 0.00003
Ni4 0.00012 0.00004 -0.00007
Ni5 0.00002 0.00023 0.00008
Ni6 0.00003 -0.00014 0.00002
Ni7 -0.00011 0.00009 0.00011
Ni8 0.00001 -0.00003 -0.00010
Ni9 0.00012 0.00018 0.00029
Ni10 -0.00031 0.00004 0.00018
Ni11 -0.00003 0.00017 -0.00010
Ni12 -0.00009 -0.00023 0.00067
Ni13 -0.00014 -0.00002 -0.00007
Ni14 0.00010 0.00002 0.00000
Ni15 0.00234 -0.00010 -0.00004
Ni16 -0.00198 0.00004 -0.00003
Ni17 -0.00006 0.00018 0.00004
Ni18 -0.00046 -0.00018 -0.00014
Ni19 -0.00005 -0.00001 0.00008
Ni20 -0.06903 -0.00135 -0.00129
Ni21 0.00002 0.00002 -0.00005
Ni22 -0.00009 -0.00003 0.00012
Ni23 0.00126 0.00003 -0.00046
Ni24 0.00004 -0.00021 0.00012
In1 -0.00001 -0.00006 -0.00008
In2 0.00000 0.00005 -0.00001
In3 0.00001 -0.00013 0.00008
In4 -0.00001 0.00008 0.00009
In5 0.00001 0.00011 -0.00002
In6 -0.00006 -0.00004 0.00066
In7 -0.00007 0.00018 0.00045
In8 0.00001 -0.00020 -0.00027
In9 -0.00007 -0.00009 -0.00003
In10 -0.00013 0.00010 0.00008
In11 0.00000 -0.00002 0.00002
In12 0.00016 -0.00058 -0.00088
In13 -0.01519 -0.00014 0.00031
In14 0.00001 -0.00009 -0.00017
In15 -0.00001 0.00024 0.00029
In16 -0.00108 -0.00020 -0.00030

Si24 moved by 0.00000 0.01500 0.00000; energy -245368.079366
Si1 -0.00003 0.00008 -0.00016
Si2 0.00005 -0.00035 0.00020
Si3 -0.00002 -0.00019 -0.00009
Si4 0.00001 0.00011 -0.00003
Si5 -0.00005 0.00009 0.00008
Si6 0.00005 -0.00005 0.00006
Si7 0.00008 0.00086 -0.00048
Si8 -0.00004 -0.00013 0.00004
Si9 -0.00001 -0.00006 0.00012
Si10 -0.00014 -0.00018 -0.00029
Si11 0.00010 0.00023 -0.00059
Si12 0.00000 0.00002 0.00007
Si13 -0.00004 0.00011 -0.00074
Si14 0.00004 0.00000 0.00019
Si15 -0.00002 -0.00013 0.00017
Si16 0.00003 0.00019 0.00057
Si17 -0.00008 0.00034 -0.00004
Si18 0.00005 -0.00003 -0.00026
Si19 0.00003 0.00003 -0.00015
Si20 -0.00001 0.00306 0.00853
Si21 0.00015 0.02143 -0.01516
Si22 0.00001 0.00014 -0.00012
Si23 0.00000 -0.00005 -0.00007
Si24 -0.00008 -0.16721 -0.01033
Ni1 -0.00008 0.00001 -0.00001
Ni2 0.00010 0.00015 0.00003
Ni3 -0.00005 -0.00002 0.00006
Ni4 0.00014 0.00004 -0.00004
Ni5 0.00001 0.00027 0.00010
Ni6 0.00000 -0.00017 0.00005
Ni7 0.00000 -0.00019 0.00028
Ni8 -0.00001 -0.00005 -0.00005
Ni9 0.00005 -0.00011 0.00022
Ni10 -0.00028 0.00025 0.00001
Ni11 -0.00003 0.00019 -0.00012
Ni12 0.00002 -0.00025 0.00047
Ni13 -0.00012 -0.00043 -0.00056
Ni14 0.00007 -0.00006 0.00021
Ni15 -0.00004 0.00132 0.00118
Ni16 0.00032 0.00179 -0.00017
Ni17 0.00000 0.00019 -0.00001
Ni18 -0.00002 -0.00006 -0.00003
Ni19 0.00002 0.00002 -0.00004
Ni20 -0.00011 0.02684 0.02127
Ni21 0.00003 0.00001 -0.00002
Ni22 -0.00011 -0.00006 0.00009
Ni23 -0.00009 0.09484 -0.00780
Ni24 0.00004 -0.00021 0.00017
In1 -0.00001 -0.00007 -0.00005
In2 0.00000 0.00007 -0.00007
In3 -0.00002 -0.00014 0.00013
In4 -0.00001 0.00009 0.00006
In5 0.00002 0.00012 -0.00002
In6 0.00006 -0.00065 0.00060
In7 -0.00014 0.00025 0.00061
In8 0.00002 -0.00022 -0.00025
In9 0.00001 -0.00006 -0.00028
In10 0.00002 -0.00003 -0.00007
In11 0.00000 -0.00005 0.00003
In12 0.00011 0.00107 -0.00180
In13 0.00011 0.01153 -0.01225
In14 0.00000 -0.00008 -0.00015
In15 -0.00002 0.00023 0.00031
In16 -0.00009 0.00537 0.01639

Si24 moved by 0.00000 -0.01500 0.00000; energy -245368.079385
Si1 -0.00004 -0.00003 -0.00010
Si2 0.00006 0.00001 0.00004
Si3 -0.00003 -0.00034 -0.00005
Si4 0.00002 0.00012 -0.00012
Si5 -0.00005 0.00011 0.00017
Si6 0.00006 0.00002 -0.00015
Si7 0.00009 0.00056 -0.00063
Si8 -0.00003 -0.00007 0.00010
Si9 -0.00001 -0.00005 0.00009
Si10 -0.00014 -0.00011 -0.00025
Si11 0.00009 -0.00024 -0.00008
Si12 -0.00001 0.00004 0.00011
Si13 -0.00005 0.00018 0.00060
Si14 0.00003 -0.00018 0.00011
Si15 -0.00001 -0.00003 -0.00009
Si16 0.00003 0.00006 -0.00050
Si17 -0.00008 -0.00027 0.00025
Si18 0.00004 -0.00016 0.00004
Si19 0.00003 0.00023 -0.00002
Si20 -0.00002 -0.00345 -0.00857
Si21 0.00009 -0.02099 0.01572
Si22 0.00001 0.00008 -0.00002
Si23 0.00000 -0.00001 -0.00024
Si24 -0.00001 0.16422 0.01128
Ni1 -0.00008 -0.00001 0.00003
Ni2 0.00010 -0.00016 0.00004
Ni3 -0.00006 0.00003 0.00001
Ni4 0.00014 0.00003 -0.00010
Ni5 0.00000 0.00020 0.00006
Ni6 0.00001 -0.00011 -0.00001
Ni7 0.00000 0.00040 -0.00008
Ni8 0.00000 -0.00004 -0.00014
Ni9 0.00006 0.00043 0.00033
Ni10 -0.00028 -0.00013 0.00036
Ni11 -0.00003 0.00016 -0.00006
Ni12 0.00003 -0.00022 0.00088
Ni13 -0.00013 0.00040 0.00045
Ni14 0.00008 0.00009 -0.00021
Ni15 -0.00003 -0.00150 -0.00133
Ni16 0.00032 -0.00167 0.00010
Ni17 0.00000 0.00018 0.00009
Ni18 0.00001 -0.00030 -0.00024
Ni19 0.00001 -0.00001 0.00021
Ni20 -0.00013 -0.02707 -0.02173
Ni21 0.00003 0.00003 -0.00010
Ni22 -0.00010 0.00001 0.00014
Ni23 -0.00011 -0.09164 0.00610
Ni24 0.00003 -0.00020 0.00008
In1 -0.00001 -0.00005 -0.00010
In2 0.00000 0.00002 0.00003
In3 -0.00001 -0.00010 0.00000
In4 -0.00001 0.00007 0.00014
In5 0.00002 0.00012 -0.00003
In6 0.00006 0.00060 0.00075
In7 -0.00012 0.00010 0.00030
In8 0.00003 -0.00022 -0.00026
In9 0.00001 -0.00012 0.00024
In10 0.00001 0.00021 0.00020
In11 0.00000 0.00000 -0.00001
In12 0.00009 -0.00224 0.00006
In13 0.00012 -0.01130 0.01260
In14 0.00000 -0.00012 -0.00019
In15 -0.00002 0.00025 0.00027
In16 -0.00007 -0.00582 -0.01653

Si24 moved by 0.00051 0.00050 0.01498; energy -245368.079848
Si1 -0.00003 0.00007 -0.00011
Si2 0.00007 -0.00025 0.00000
Si3 -0.00003 -0.00024 -0.00011
Si4 0.00001 0.00009 -0.00012
Si5 -0.00004 0.00012 0.00009
Si6 0.00006 0.00015 0.00004
Si7 0.00009 0.00062 -0.00057
Si8 -0.00004 -0.00012 0.00006
Si9 -0.00001 -0.00003 0.00008
Si10 -0.00015 0.00000 -0.00006
Si11 0.00011 -0.00028 -0.00045
Si12 -0.00001 -0.00001 0.00012
Si13 -0.00001 0.00095 0.00151
Si14 0.00003 -0.00013 0.00037
Si15 -0.00001 0.00005 0.00020
Si16 0.00003 0.00021 0.00129
Si17 -0.00008 0.00012 -0.00081
Si18 0.00004 -0.00019 -0.00021
Si19 0.00004 0.00017 -0.00027
Si20 0.00010 0.00536 0.02062
Si21 0.00130 -0.01768 0.01592
Si22 0.00000 0.00004 -0.00011
Si23 0.00000 0.00005 -0.00022
Si24 -0.00422 -0.01641 -0.11088
Ni1 -0.00008 0.00000 0.00005
Ni2 0.00010 0.00008 0.00013
Ni3 -0.00006 0.00004 0.00003
Ni4 0.00014 0.00001 -0.00003
Ni5 0.00001 0.00016 0.00024
Ni6 0.00000 -0.00020 0.00005
Ni7 0.00001 -0.00024 -0.00015
Ni8 -0.00001 -0.00003 -0.00019
Ni9 0.00004 0.00021 0.00020
Ni10 -0.00028 -0.00010 0.00013
Ni11 -0.00002 0.00014 -0.00006
Ni12 0.00003 -0.00023 0.00010
Ni13 -0.00011 -0.00170 0.00150
Ni14 0.00007 -0.00002 0.00000
Ni15 -0.00011 0.00102 -0.00208
Ni16 0.00039 0.00134 0.00655
Ni17 0.00000 0.00026 -0.00009
Ni18 0.00001 -0.00001 -0.00085
Ni19 0.00002 -0.00001 0.00014
Ni20 0.00216 0.01658 0.02193
Ni21 0.00003 0.00003 -0.00010
Ni22 -0.00011 -0.00009 0.00012
Ni23 -0.00014 0.00857 -0.00008
Ni24 0.00004 -0.00022 0.00017
In1 -0.00001 -0.00007 -0.00017
In2 -0.00001 0.00001 -0.00007
In3 -0.00002 -0.00011 0.00011
In4 0.00000 0.00005 0.00015
In5 0.00002 0.00012 -0.00005
In6 0.00007 -0.00081 -0.00015
In7 -0.00014 0.00024 0.00018
In8 0.00003 -0.00020 -0.00027
In9 0.00002 -0.00013 0.00012
In10 0.00001 -0.00015 -0.00015
In11 0.00000 0.00000 0.00005
In12 0.00009 0.00018 0.00091
In13 0.00065 -0.01445 0.01103
In14 -0.00001 -0.00015 -0.00016
In15 -0.00002 0.00028 0.00029
In16 -0.00004 0.01692 0.03413

Si24 moved by -0.00051 -0.00050 -0.01498; energy -245368.079736
Si1 -0.00003 -0.00002 -0.00014
Si2 0.00005 -0.00010 0.00023
Si3 -0.00002 -0.00029 -0.00004
Si4 0.00002 0.00013 -0.00003
Si5 -0.00006 0.00008 0.00017
Si6 0.00006 -0.00017 -0.00014
Si7 0.00008 0.00080 -0.00055
Si8 -0.00004 -0.00008 0.00007
Si9 -0.00001 -0.00007 0.00012
Si10 -0.00013 -0.00029 -0.00048
Si11 0.00009 0.00029 -0.00024
Si12 -0.00001 0.00007 0.00006
Si13 -0.00008 -0.00059 -0.00172
Si14 0.00004 -0.00005 -0.00007
Si15 -0.00002 -0.00022 -0.00012
Si16 0.00003 0.00002 -0.00121
Si17 -0.00007 -0.00003 0.00103
Si18 0.00005 -0.00001 -0.00001
Si19 0.00003 0.00008 0.00010
Si20 -0.00012 -0.00640 -0.02128
Si21 -0.00116 0.01863 -0.01458
Si22 0.00001 0.00018 -0.00004
Si23 0.00000 -0.00011 -0.00008
Si24 0.00438 0.01627 0.10858
Ni1 -0.00009 0.00000 -0.00003
Ni2 0.00010 -0.00009 -0.00005
Ni3 -0.00005 -0.00003 0.00004
Ni4 0.00014 0.00006 -0.00012
Ni5 0.00000 0.00031 -0.00008
Ni6 0.00002 -0.00008 -0.00001
Ni7 0.00000 0.00046 0.00035
Ni8 0.00000 -0.00006 0.00000
Ni9 0.00006 0.00012 0.00036
Ni10 -0.00028 0.00021 0.00026
Ni11 -0.00004 0.00022 -0.00012
Ni12 0.00001 -0.00025 0.00127
Ni13 -0.00014 0.00167 -0.00164
Ni14 0.00008 0.00005 -0.00002
Ni15 0.00004 -0.00118 0.00191
Ni16 0.00024 -0.00123 -0.00661
Ni17 0.00000 0.00011 0.00019
Ni18 -0.00002 -0.00037 0.00061
Ni19 0.00000 0.00001 0.00003
Ni20 -0.00260 -0.01720 -0.02203
Ni21 0.00002 0.00001 -0.00001
Ni22 -0.00010 0.00004 0.00010
Ni23 -0.00006 -0.00859 -0.00041
Ni24 0.00003 -0.00020 0.00008
In1 -0.00001 -0.00006 0.00001
In2 0.00000 0.00008 0.00004
In3 -0.00001 -0.00013 0.00003
In4 -0.00002 0.00011 0.00004
In5 0.00002 0.00012 0.00000
In6 0.00005 0.00079 0.00152
In7 -0.00012 0.00010 0.00072
In8 0.00002 -0.00023 -0.00024
In9 0.00000 -0.00005 -0.00015
In10 0.00002 0.00032 0.00030
In11 0.00000 -0.00005 -0.00002
In12 0.00012 -0.00133 -0.00265
In13 -0.00037 0.01426 -0.01090
In14 0.00001 -0.00005 -0.00018
In15 -0.00003 0.00020 0.00030
In16 -0.00012 -0.01618 -0.03251

Ni1 moved by 0.01500 0.00000 0.00000; energy -245368.079618
Si1 0.03363 0.00015 0.00111
Si2 0.00015 -0.00016 0.00012
Si3 -0.00003 -0.00027 -0.00007
Si4 -0.00642 0.00029 -0.00011
Si5 0.08115 -0.00148 -0.00126
Si6 0.00111 -0.00001 -0.00007
Si7 0.00010 0.00070 -0.00056
Si8 0.00069 -0.00010 0.00007
Si9 0.00183 -0.00005 0.00009
Si10 -0.00016 -0.00014 -0.00027
Si11 0.00009 0.00000 -0.00034
Si12 -0.00001 0.00003 0.00009
Si13 -0.00004 0.00015 -0.00008
Si14 0.00003 -0.00009 0.00015
Si15 -0.00001 -0.00008 0.00005
Si16 0.00002 0.00012 0.00003
Si17 -0.00007 0.00004 0.00011
Si18 0.00004 -0.00009 -0.00010
Si19 0.00004 0.00013 -0.00009
Si20 -0.00001 -0.00027 0.00010
Si21 0.00012 0.00016 0.00061
Si22 0.00002 0.00011 -0.00006
Si23 0.00000 -0.00003 -0.00016
Si24 -0.00006 -0.00011 -0.00030
Ni1 -0.13314 -0.00001 0.00131
Ni2 -0.00019 -0.00001 0.00001
Ni3 -0.00993 -0.00004 -0.00007
Ni4 -0.01366 0.00015 -0.00031
Ni5 0.00019 0.00023 0.00009
Ni6 0.04994 0.00110 -0.00078
Ni7 -0.00001 0.00011 0.00010
Ni8 -0.00070 -0.00003 -0.00010
Ni9 0.00021 0.00017 0.00027
Ni10 -0.00020 0.00005 0.00018
Ni11 0.00056 0.00017 -0.00009
Ni12 0.00008 -0.00024 0.00068
Ni13 -0.00013 -0.00002 -0.00006
Ni14 0.00008 0.00002 0.00000
Ni15 -0.00004 -0.00008 -0.00004
Ni16 0.00031 0.00006 -0.00004
Ni17 0.00000 0.00019 0.00004
Ni18 -0.00001 -0.00019 -0.00014
Ni19 -0.00003 0.00000 0.00008
Ni20 -0.00009 -0.00002 0.00008
Ni21 0.00003 0.00002 -0.00005
Ni22 -0.00009 -0.00003 0.00011
Ni23 -0.00010 0.00019 -0.00050
Ni24 0.00004 -0.00020 0.00012
In1 0.00017 -0.00005 -0.00009
In2 -0.00571 0.00001 0.00006
In3 -0.00002 -0.00011 0.00007
In4 0.00000 0.00007 0.00010
In5 0.00007 0.00012 -0.00001
In6 0.00002 -0.00003 0.00067
In7 -0.00012 0.00017 0.00045
In8 0.00005 -0.00021 -0.00026
In9 0.00000 -0.00009 -0.00002
In10 0.00003 0.00009 0.00007
In11 0.00003 -0.00003 0.00001
In12 0.00011 -0.00058 -0.00089
In13 0.00012 0.00013 -0.00001
In14 0.00005 -0.00010 -0.00017
In15 -0.00005 0.00024 0.00029
In16 -0.00006 -0.00019 -0.00021

Ni1 moved by -0.01500 0.00000 0.00000; energy -245368.079620
Si1 -0.03369 0.00012 0.00108
Si2 -0.00003 -0.00018 0.00013
Si3 -0.00002 -0.00026 -0.00008
Si4 0.00645 0.00030 -0.00012
Si5 -0.08125 -0.00151 -0.00134
Si6 -0.00099 -0.00001 -0.00006
Si7 0.00007 0.00070 -0.00054
Si8 -0.00076 -0.00009 0.00006
Si9 -0.00185 -0.00005 0.00008
Si10 -0.00011 -0.00015 -0.00026
Si11 0.00011 0.00001 -0.00033
Si12 -0.00001 0.00004 0.00007
Si13 -0.00006 0.00014 -0.00009
Si14 0.00004 -0.00008 0.00015
Si15 -0.00001 -0.00008 0.00003
Si16 0.00004 0.00012 0.00003
Si17 -0.00009 0.00004 0.00009
Si18 0.00005 -0.00011 -0.00011
Si19 0.00003 0.00013 -0.00008
Si20 -0.00001 -0.00026 0.00011
Si21 0.00011 0.00016 0.00062
Si22 0.00000 0.00011 -0.00007
Si23 0.00000 -0.00003 -0.00015
Si24 -0.00003 -0.00011 -0.00031
Ni1 0.13297 0.00004 0.00139
Ni2 0.00039 -0.00001 0.00003
Ni3 0.00983 -0.00004 -0.00007
Ni4 0.01393 0.00014 -0.00032
Ni5 -0.00018 0.00022 0.00007
Ni6 -0.04992 0.00110 -0.00075
Ni7 0.00001 0.00010 0.00008
Ni8 0.00069 -0.00005 -0.00007
Ni9 -0.00010 0.00016 0.00027
Ni10 -0.00036 0.00005 0.00018
Ni11 -0.00062 0.00018 -0.00009
Ni12 -0.00003 -0.00024 0.00067
Ni13 -0.00012 -0.00002 -0.00007
Ni14 0.00006 0.00001 0.00001
Ni15 -0.00002 -0.00008 -0.00003
Ni16 0.00032 0.00005 -0.00004
Ni17 0.00000 0.00019 0.00004
Ni18 0.00000 -0.00019 -0.00013
Ni19 0.00005 0.00001 0.00008
Ni20 -0.00015 -0.00003 0.00008
Ni21 0.00002 0.00002 -0.00006
Ni22 -0.00011 -0.00002 0.00011
Ni23 -0.00011 0.00020 -0.00049
Ni24 0.00003 -0.00021 0.00012
In1 -0.00019 -0.00006 -0.00008
In2 0.00571 0.00001 0.00007
In3 -0.00001 -0.00013 0.00007
In4 -0.00001 0.00010 0.00009
In5 -0.00004 0.00012 -0.00002
In6 0.00010 -0.00002 0.00067
In7 -0.00015 0.00017 0.00047
In8 0.00000 -0.00022 -0.00024
In9 0.00001 -0.00008 -0.00001
In10 0.00000 0.00009 0.00007
In11 -0.00002 -0.00003 0.00000
In12 0.00009 -0.00059 -0.00090
In13 0.00011 0.00015 -0.00001
In14 -0.00005 -0.00011 -0.00017
In15 0.00000 0.00025 0.00030
In16 -0.00010 -0.00020 -0.00022

Ni1 moved by 0.00000 0.01500 0.00000; energy -245368.079384
Si1 -0.00003 0.00250 0.00479
Si2 0.00006 -0.00029 0.00005
Si3 -0.00003 -0.00008 -0.00074
Si4 0.00003 0.08285 0.00079
Si5 -0.00004 0.03012 0.01843
Si6 0.00006 0.00074 -0.00012
Si7 0.00009 0.00074 -0.00057
Si8 -0.00003 -0.00065 -0.00082
Si9 -0.00001 0.00145 0.00032
Si10 -0.00015 -0.00005 -0.00037
Si11 0.00010 -0.00002 -0.00032
Si12 -0.00001 -0.00025 -0.00150
Si13 -0.00004 0.00017 -0.00013
Si14 0.00003 -0.00013 0.00024
Si15 -0.00002 -0.00005 0.00000
Si16 0.00002 0.00008 0.00005
Si17 -0.00007 0.00005 0.00011
Si18 0.00004 -0.00013 -0.00008
Si19 0.00003 0.00020 -0.00009
Si20 -0.00001 -0.00029 0.00011
Si21 0.00012 0.00017 0.00066
Si22 0.00001 0.00010 -0.00010
Si23 0.00000 0.00000 -0.00026
Si24 -0.00005 -0.00010 -0.00030
Ni1 -0.00015 -0.16560 0.02015
Ni2 0.00010 0.00050 0.00037
Ni3 -0.00005 0.00599 0.01284
Ni4 0.00014 0.00580 -0.02702
Ni5 0.00000 0.00017 0.00094
Ni6 0.00002 0.03657 -0.01999
Ni7 0.00000 0.00014 0.00019
Ni8 0.00000 -0.00135 -0.00014
Ni9 0.00005 0.00017 0.00014
Ni10 -0.00028 0.00007 0.00053
Ni11 -0.00003 0.00013 0.00085
Ni12 0.00002 -0.00025 0.00072
Ni13 -0.00013 -0.00005 -0.00002
Ni14 0.00007 0.00012 -0.00008
Ni15 -0.00003 -0.00008 0.00000
Ni16 0.00032 0.00006 -0.00005
Ni17 0.00000 0.00019 0.00008
Ni18 -0.00001 -0.00018 -0.00015
Ni19 0.00001 -0.00007 0.00014
Ni20 -0.00012 -0.00001 0.00008
Ni21 0.00003 -0.00004 -0.00013
Ni22 -0.00010 -0.00001 0.00016
Ni23 -0.00010 0.00020 -0.00050
Ni24 0.00004 -0.00022 0.00024
In1 -0.00001 -0.00024 -0.00100
In2 0.00000 0.00118 -0.00851
In3 -0.00002 -0.00006 0.00004
In4 -0.00001 0.00013 0.00007
In5 0.00002 -0.00018 0.00011
In6 0.00007 0.00000 0.00069
In7 -0.00014 0.00009 0.00047
In8 0.00002 0.00011 -0.00003
In9 0.00001 -0.00011 0.00001
In10 0.00001 0.00012 0.00004
In11 0.00000 -0.00008 -0.00012
In12 0.00010 -0.00053 -0.00092
In13 0.00012 0.00013 -0.00006
In14 0.00000 0.00003 -0.00030
In15 -0.00002 0.00024 0.00027
In16 -0.00008 -0.00020 -0.00023

Ni1 moved by 0.00000 -0.01500 0.00000; energy -245368.079358
Si1 -0.00003 -0.00243 -0.00530
Si2 0.00005 -0.00006 0.00018
Si3 -0.00003 -0.00045 0.00061
Si4 0.00000 -0.08395 -0.00027
Si5 -0.00006 -0.03002 -0.01875
Si6 0.00005 -0.00075 0.00002
Si7 0.00008 0.00068 -0.00053
Si8 -0.00004 0.00049 0.00103
Si9 -0.00001 -0.00158 -0.00015
Si10 -0.00013 -0.00024 -0.00016
Si11 0.00009 0.00003 -0.00035
Si12 -0.00001 0.00033 0.00164
Si13 -0.00006 0.00011 -0.00004
Si14 0.00004 -0.00005 0.00005
Si15 -0.00001 -0.00011 0.00008
Si16 0.00003 0.00016 0.00001
Si17 -0.00008 0.00003 0.00009
Si18 0.00004 -0.00007 -0.00013
Si19 0.00003 0.00005 -0.00008
Si20 -0.00002 -0.00023 0.00010
Si21 0.00012 0.00015 0.00057
Si22 0.00001 0.00012 -0.00004
Si23 -0.00001 -0.00006 -0.00005
Si24 -0.00004 -0.00012 -0.00031
Ni1 -0.00002 0.16667 -0.01994
Ni2 0.00010 -0.00052 -0.00032
Ni3 -0.00006 -0.00579 -0.01222
Ni4 0.00013 -0.00558 0.02725
Ni5 0.00001 0.00031 -0.00082
Ni6 -0.00001 -0.03675 0.01899
Ni7 0.00000 0.00007 -0.00001
Ni8 -0.00001 0.00123 -0.00005
Ni9 0.00005 0.00017 0.00042
Ni10 -0.00028 0.00003 -0.00017
Ni11 -0.00003 0.00021 -0.00099
Ni12 0.00003 -0.00022 0.00062
Ni13 -0.00013 0.00001 -0.00010
Ni14 0.00007 -0.00009 0.00009
Ni15 -0.00003 -0.00008 -0.00007
Ni16 0.00032 0.00005 -0.00003
Ni17 0.00000 0.00019 0.00000
Ni18 0.00000 -0.00019 -0.00012
Ni19 0.00001 0.00007 0.00003
Ni20 -0.00012 -0.00005 0.00009
Ni21 0.00003 0.00007 0.00002
Ni22 -0.00010 -0.00003 0.00007
Ni23 -0.00010 0.00019 -0.00049
Ni24 0.00004 -0.00020 0.00001
In1 -0.00001 0.00014 0.00077
In2 -0.00001 -0.00123 0.00864
In3 -0.00001 -0.00018 0.00010
In4 -0.00001 0.00004 0.00012
In5 0.00002 0.00042 -0.00016
In6 0.00005 -0.00004 0.00065
In7 -0.00012 0.00025 0.00045
In8 0.00003 -0.00055 -0.00047
In9 0.00001 -0.00007 -0.00005
In10 0.00002 0.00006 0.00010
In11 0.00000 0.00004 0.00013
In12 0.00010 -0.00064 -0.00088
In13 0.00012 0.00015 0.00003
In14 0.00000 -0.00024 -0.00004
In15 -0.00003 0.00024 0.00032
In16 -0.00008 -0.00019 -0.00020

Ni1 moved by 0.00051 0.00050 0.01498; energy -245368.079451
Si1 0.00121 -0.00100 0.02476
Si2 0.00006 -0.00071 -0.00102
Si3 -0.00002 0.00025 -0.00089
Si4 -0.00022 0.00350 0.00789
Si5 0.00265 0.02479 0.01990
Si6 0.00009 0.00001 -0.00258
Si7 0.00008 0.00089 -0.00087
Si8 -0.00001 0.00019 0.00245
Si9 0.00006 0.00058 0.00230
Si10 -0.00014 0.00003 -0.00073
Si11 0.00008 0.00011 -0.00023
Si12 -0.00001 -0.00104 0.00182
Si13 -0.00005 0.00008 0.00003
Si14 0.00003 0.00005 0.00007
Si15 -0.00001 -0.00016 0.00001
Si16 0.00003 0.00020 0.00005
Si17 -0.00009 0.00002 0.00008
Si18 0.00004 -0.00008 -0.00027
Si19 0.00004 0.00003 -0.00023
Si20 -0.00002 -0.00022 0.00008
Si21 0.00012 0.00014 0.00056
Si22 0.00000 0.00020 -0.00001
Si23 0.00000 -0.00021 -0.00030
Si24 -0.00006 -0.00013 -0.00027
Ni1 -0.00455 0.01462 -0.15671
Ni2 0.00007 0.00044 0.00383
Ni3 -0.00042 0.00838 0.02063
Ni4 -0.00034 -0.02258 0.04943
Ni5 0.00003 0.00119 -0.00097
Ni6 0.00167 -0.02102 -0.00661
Ni7 0.00001 0.00001 0.00030
Ni8 -0.00005 -0.00012 -0.00853
Ni9 0.00007 -0.00005 0.00002
Ni10 -0.00029 -0.00002 0.00104
Ni11 -0.00001 0.00006 0.00133
Ni12 0.00002 -0.00016 0.00124
Ni13 -0.00012 0.00003 -0.00015
Ni14 0.00006 -0.00007 0.00036
Ni15 -0.00004 -0.00011 -0.00011
Ni16 0.00032 0.00009 -0.00006
Ni17 0.00001 0.00021 0.00010
Ni18 0.00000 -0.00016 -0.00012
Ni19 0.00001 0.00008 0.00018
Ni20 -0.00012 -0.00007 0.00019
Ni21 0.00003 -0.00007 0.00004
Ni22 -0.00011 0.00005 0.00020
Ni23 -0.00010 0.00022 -0.00051
Ni24 0.00004 -0.00010 0.00017
In1 0.00001 -0.00264 0.00275
In2 -0.00021 -0.00497 0.03903
In3 -0.00002 -0.00016 0.00025
In4 -0.00001 -0.00032 0.00070
In5 0.00002 0.00073 0.00001
In6 0.00007 0.00006 0.00069
In7 -0.00013 0.00016 0.00028
In8 0.00004 -0.00056 -0.00071
In9 0.00001 -0.00004 -0.00013
In10 0.00001 0.00005 0.00020
In11 0.00000 0.00006 0.00022
In12 0.00011 -0.00069 -0.00095
In13 0.00012 0.00019 -0.00003
In14 0.00001 -0.00031 -0.00042
In15 -0.00002 0.00031 0.00041
In16 -0.00008 -0.00024 -0.00019

Ni1 moved by -0.00051 -0.00050 -0.01498; energy -245368.079451
Si1 -0.00111 0.00125 -0.02392
Si2 0.00005 0.00037 0.00129
Si3 -0.00003 -0.00078 0.00073
Si4 0.00024 -0.00313 -0.00829
Si5 -0.00298 -0.02523 -0.01984
Si6 0.00003 0.00000 0.00250
Si7 0.00009 0.00050 -0.00022
Si8 -0.00005 -0.00033 -0.00219
Si9 -0.00007 -0.00070 -0.00200
Si10 -0.00014 -0.00031 0.00018
Si11 0.00012 -0.00011 -0.00045
Si12 -0.00001 0.00110 -0.00167
Si13 -0.00004 0.00020 -0.00021
Si14 0.00004 -0.00023 0.00022
Si15 -0.00002 0.00000 0.00007
Si16 0.00003 0.00004 0.00001
Si17 -0.00007 0.00006 0.00012
Si18 0.00005 -0.00012 0.00005
Si19 0.00003 0.00023 0.00005
Si20 -0.00001 -0.00030 0.00012
Si21 0.00011 0.00017 0.00068
Si22 0.00002 0.00002 -0.00012
Si23 0.00000 0.00013 0.00001
Si24 -0.00004 -0.00009 -0.00035
Ni1 0.00457 -0.01435 0.15510
Ni2 0.00013 -0.00047 -0.00390
Ni3 0.00029 -0.00731 -0.01909
Ni4 0.00058 0.02120 -0.04701
Ni5 -0.00002 -0.00075 0.00123
Ni6 -0.00174 0.02073 0.00688
Ni7 -0.00001 0.00021 -0.00011
Ni8 0.00004 0.00000 0.00815
Ni9 0.00004 0.00039 0.00051
Ni10 -0.00027 0.00013 -0.00073
Ni11 -0.00005 0.00019 -0.00150
Ni12 0.00002 -0.00032 0.00010
Ni13 -0.00013 -0.00007 0.00003
Ni14 0.00008 0.00010 -0.00035
Ni15 -0.00003 -0.00005 0.00004
Ni16 0.00031 0.00002 -0.00002
Ni17 0.00000 0.00016 -0.00002
Ni18 -0.00001 -0.00021 -0.00015
Ni19 0.00001 -0.00008 -0.00001
Ni20 -0.00013 0.00001 -0.00002
Ni21 0.00003 0.00010 -0.00014
Ni22 -0.00010 -0.00008 0.00002
Ni23 -0.00010 0.00018 -0.00048
Ni24 0.00003 -0.00031 0.00006
In1 -0.00004 0.00240 -0.00310
In2 0.00021 0.00568 -0.04213
In3 -0.00002 -0.00007 -0.00012
In4 0.00000 0.00049 -0.00049
In5 0.00002 -0.00047 -0.00006
In6 0.00005 -0.00010 0.00064
In7 -0.00014 0.00018 0.00064
In8 0.00001 0.00012 0.00020
In9 0.00001 -0.00014 0.00010
In10 0.00002 0.00013 -0.00006
In11 0.00001 -0.00010 -0.00019
In12 0.00009 -0.00049 -0.00084
In13 0.00012 0.00010 0.00000
In14 0.00000 0.00008 0.00009
In15 -0.00002 0.00017 0.00017
In16 -0.00008 -0.00015 -0.00024

Ni2 moved by 0.01500 0.00000 0.00000; energy -245368.079639
Si1 0.00001 0.00002 -0.00013
Si2 0.03356 -0.00028 -0.00118
Si3 -0.00650 -0.00047 -0.00003
Si4 0.00005 0.00012 -0.00007
Si5 0.00095 0.00010 0.00014
Si6 0.08108 0.00161 0.00143
Si7 0.00096 0.00069 -0.00054
Si8 -0.00003 -0.00010 0.00006
Si9 -0.00003 -0.00005 0.00010
Si10 0.00163 -0.00014 -0.00024
Si11 0.00015 0.00000 -0.00032
Si12 -0.00002 0.00003 0.00008
Si13 -0.00004 0.00014 -0.00008
Si14 0.00004 -0.00010 0.00014
Si15 -0.00002 -0.00008 0.00004
Si16 0.00002 0.00011 0.00003
Si17 -0.00009 0.00004 0.00011
Si18 0.00004 -0.00010 -0.00011
Si19 0.00003 0.00014 -0.00009
Si20 0.00000 -0.00026 0.00010
Si21 0.00009 0.00016 0.00062
Si22 0.00001 0.00011 -0.00007
Si23 0.00000 -0.00003 -0.00015
Si24 0.00004 -0.00011 -0.00031
Ni1 -0.00037 0.00000 0.00001
Ni2 -0.13175 -0.00001 -0.00130
Ni3 0.00015 0.00001 0.00004
Ni4 0.00018 0.00004 -0.00007
Ni5 0.04940 -0.00104 0.00087
Ni6 0.00026 -0.00013 0.00003
Ni7 -0.00076 0.00010 0.00008
Ni8 0.00002 -0.00004 -0.00007
Ni9 -0.00996 0.00021 0.00039
Ni10 -0.01412 -0.00007 0.00044
Ni11 -0.00001 0.00018 -0.00009
Ni12 0.00052 -0.00023 0.00067
Ni13 -0.00012 -0.00002 -0.00007
Ni14 0.00007 0.00001 0.00001
Ni15 -0.00002 -0.00008 -0.00004
Ni16 0.00033 0.00006 -0.00005
Ni17 0.00000 0.00019 0.00004
Ni18 0.00001 -0.00019 -0.00014
Ni19 0.00003 0.00000 0.00008
Ni20 -0.00013 -0.00002 0.00009
Ni21 0.00003 0.00001 -0.00006
Ni22 -0.00011 -0.00002 0.00012
Ni23 -0.00011 0.00020 -0.00050
Ni24 0.00004 -0.00021 0.00012
In1 -0.00579 -0.00002 -0.00015
In2 0.00021 0.00004 -0.00001
In3 -0.00001 -0.00012 0.00007
In4 -0.00003 0.00008 0.00010
In5 0.00004 0.00012 -0.00003
In6 0.00011 -0.00003 0.00064
In7 -0.00013 0.00017 0.00046
In8 0.00002 -0.00021 -0.00026
In9 0.00002 -0.00009 -0.00002
In10 0.00002 0.00009 0.00007
In11 -0.00001 -0.00003 0.00001
In12 0.00010 -0.00058 -0.00090
In13 0.00011 0.00014 -0.00001
In14 0.00000 -0.00009 -0.00018
In15 -0.00002 0.00024 0.00030
In16 -0.00010 -0.00018 -0.00022

Ni2 moved by -0.01500 0.00000 0.00000; energy -245368.079621
Si1 -0.00007 0.00002 -0.00014
Si2 -0.03345 -0.00025 -0.00106
Si3 0.00645 -0.00045 -0.00005
Si4 -0.00002 0.00012 -0.00007
Si5 -0.00105 0.00010 0.00015
Si6 -0.08096 0.00156 0.00133
Si7 -0.00079 0.00069 -0.00055
Si8 -0.00004 -0.00009 0.00007
Si9 0.00001 -0.00005 0.00011
Si10 -0.00191 -0.00014 -0.00025
Si11 0.00005 0.00000 -0.00034
Si12 0.00000 0.00003 0.00009
Si13 -0.00005 0.00014 -0.00009
Si14 0.00003 -0.00008 0.00015
Si15 -0.00001 -0.00009 0.00004
Si16 0.00003 0.00012 0.00003
Si17 -0.00007 0.00004 0.00009
Si18 0.00005 -0.00010 -0.00010
Si19 0.00004 0.00012 -0.00009
Si20 -0.00002 -0.00026 0.00010
Si21 0.00014 0.00016 0.00062
Si22 0.00001 0.00011 -0.00007
Si23 0.00000 -0.00003 -0.00016
Si24 -0.00013 -0.00011 -0.00030
Ni1 0.00020 0.00001 0.00004
Ni2 0.13194 -0.00004 -0.00127
Ni3 -0.00026 -0.00001 0.00004
Ni4 0.00009 0.00004 -0.00007
Ni5 -0.04938 -0.00099 0.00086
Ni6 -0.00024 -0.00014 0.00001
Ni7 0.00077 0.00010 0.00008
Ni8 -0.00003 -0.00005 -0.00010
Ni9 0.01006 0.00019 0.00037
Ni10 0.01355 -0.00005 0.00042
Ni11 -0.00005 0.00018 -0.00009
Ni12 -0.00048 -0.00022 0.00067
Ni13 -0.00013 -0.00002 -0.00006
Ni14 0.00007 0.00001 0.00000
Ni15 -0.00004 -0.00008 -0.00004
Ni16 0.00031 0.00006 -0.00003
Ni17 0.00000 0.00019 0.00004
Ni18 -0.00002 -0.00019 -0.00013
Ni19 -0.00001 0.00000 0.00008
Ni20 -0.00011 -0.00003 0.00008
Ni21 0.00003 0.00002 -0.00005
Ni22 -0.00009 -0.00003 0.00011
Ni23 -0.00009 0.00019 -0.00049
Ni24 0.00003 -0.00021 0.00013
In1 0.00577 -0.00003 -0.00015
In2 -0.00022 0.00004 -0.00001
In3 -0.00002 -0.00012 0.00007
In4 0.00001 0.00009 0.00009
In5 0.00000 0.00012 -0.00002
In6 0.00002 -0.00002 0.00067
In7 -0.00014 0.00017 0.00043
In8 0.00003 -0.00022 -0.00025
In9 0.00000 -0.00009 -0.00001
In10 0.00002 0.00009 0.00007
In11 0.00001 -0.00003 0.00001
In12 0.00010 -0.00059 -0.00090
In13 0.00012 0.00014 -0.00001
In14 0.00001 -0.00011 -0.00017
In15 -0.00003 0.00025 0.00029
In16 -0.00006 -0.00021 -0.00021

Ni2 moved by 0.00000 0.01500 0.00000; energy -245368.079401
Si1 -0.00003 -0.00006 -0.00021
Si2 0.00005 0.00177 0.00529
Si3 -0.00002 0.08387 0.00036
Si4 0.00001 0.00024 -0.00071
Si5 -0.00005 0.00087 -0.00009
Si6 0.00007 0.03022 0.01868
Si7 0.00009 0.00046 -0.00185
Si8 -0.00004 -0.00004 0.00017
Si9 -0.00001 0.00006 -0.00002
Si10 -0.00014 0.00136 0.00009
Si11 0.00010 -0.00036 -0.00186
Si12 0.00000 -0.00006 0.00014
Si13 -0.00005 0.00008 -0.00004
Si14 0.00003 -0.00005 0.00011
Si15 -0.00001 -0.00015 0.00005
Si16 0.00003 0.00019 0.00001
Si17 -0.00008 -0.00004 0.00012
Si18 0.00004 -0.00009 -0.00008
Si19 0.00003 0.00010 -0.00010
Si20 -0.00002 -0.00023 0.00020
Si21 0.00012 0.00010 0.00054
Si22 0.00001 0.00013 -0.00003
Si23 -0.00001 -0.00004 -0.00014
Si24 -0.00005 0.00004 -0.00022
Ni1 -0.00008 0.00051 0.00046
Ni2 0.00008 -0.16507 0.02039
Ni3 -0.00006 -0.00007 -0.00009
Ni4 0.00014 0.00013 0.00023
Ni5 0.00000 0.03631 -0.01866
Ni6 0.00000 -0.00030 0.00096
Ni7 0.00001 -0.00128 0.00009
Ni8 -0.00002 -0.00001 -0.00004
Ni9 0.00005 0.00553 0.01206
Ni10 -0.00028 0.00571 -0.02765
Ni11 -0.00003 0.00019 -0.00006
Ni12 0.00002 -0.00030 0.00147
Ni13 -0.00013 0.00005 -0.00023
Ni14 0.00007 -0.00001 0.00010
Ni15 -0.00003 -0.00011 -0.00012
Ni16 0.00032 0.00009 -0.00003
Ni17 0.00000 0.00019 -0.00003
Ni18 0.00000 -0.00019 -0.00014
Ni19 0.00002 0.00001 0.00006
Ni20 -0.00012 -0.00008 0.00015
Ni21 0.00003 0.00000 -0.00001
Ni22 -0.00011 0.00001 0.00010
Ni23 -0.00010 0.00011 -0.00050
Ni24 0.00004 -0.00018 0.00011
In1 -0.00001 0.00110 -0.00852
In2 0.00000 -0.00013 -0.00087
In3 -0.00001 -0.00013 0.00009
In4 -0.00001 0.00006 0.00005
In5 0.00001 0.00010 0.00001
In6 0.00006 -0.00012 0.00080
In7 -0.00014 0.00027 0.00055
In8 0.00003 -0.00023 -0.00025
In9 0.00001 -0.00003 -0.00006
In10 0.00002 0.00004 0.00012
In11 0.00000 -0.00003 0.00001
In12 0.00010 -0.00048 -0.00075
In13 0.00012 0.00013 -0.00012
In14 0.00000 -0.00012 -0.00013
In15 -0.00002 0.00025 0.00030
In16 -0.00007 -0.00028 -0.00027

Ni2 moved by 0.00000 -0.01500 0.00000; energy -245368.079367
Si1 -0.00004 0.00010 -0.00004
Si2 0.00006 -0.00216 -0.00479
Si3 -0.00003 -0.08316 -0.00117
Si4 0.00002 0.00000 0.00054
Si5 -0.00005 -0.00070 0.00036
Si6 0.00005 -0.03014 -0.01821
Si7 0.00008 0.00092 0.00067
Si8 -0.00004 -0.00015 -0.00003
Si9 -0.00001 -0.00016 0.00023
Si10 -0.00014 -0.00164 -0.00060
Si11 0.00009 0.00035 0.00121
Si12 -0.00002 0.00012 0.00003
Si13 -0.00004 0.00020 -0.00014
Si14 0.00004 -0.00013 0.00018
Si15 -0.00002 -0.00001 0.00002
Si16 0.00003 0.00005 0.00005
Si17 -0.00008 0.00012 0.00008
Si18 0.00004 -0.00011 -0.00013
Si19 0.00003 0.00016 -0.00007
Si20 -0.00001 -0.00029 0.00001
Si21 0.00011 0.00022 0.00069
Si22 0.00001 0.00010 -0.00011
Si23 0.00000 -0.00002 -0.00016
Si24 -0.00005 -0.00026 -0.00039
Ni1 -0.00008 -0.00051 -0.00041
Ni2 0.00012 0.16411 -0.02052
Ni3 -0.00005 0.00006 0.00016
Ni4 0.00013 -0.00005 -0.00037
Ni5 0.00001 -0.03595 0.01986
Ni6 0.00002 0.00000 -0.00088
Ni7 0.00000 0.00152 0.00011
Ni8 0.00001 -0.00008 -0.00013
Ni9 0.00006 -0.00540 -0.01204
Ni10 -0.00028 -0.00575 0.02765
Ni11 -0.00003 0.00016 -0.00012
Ni12 0.00002 -0.00015 -0.00018
Ni13 -0.00013 -0.00009 0.00010
Ni14 0.00007 0.00004 -0.00010
Ni15 -0.00004 -0.00005 0.00005
Ni16 0.00031 0.00002 -0.00005
Ni17 0.00000 0.00019 0.00011
Ni18 -0.00001 -0.00019 -0.00013
Ni19 0.00001 -0.00001 0.00009
Ni20 -0.00012 0.00003 0.00001
Ni21 0.00003 0.00003 -0.00010
Ni22 -0.00010 -0.00006 0.00013
Ni23 -0.00010 0.00028 -0.00048
Ni24 0.00004 -0.00024 0.00014
In1 -0.00002 -0.00109 0.00820
In2 -0.00001 0.00019 0.00091
In3 -0.00002 -0.00011 0.00005
In4 -0.00001 0.00010 0.00014
In5 0.00003 0.00014 -0.00006
In6 0.00006 0.00007 0.00053
In7 -0.00013 0.00008 0.00037
In8 0.00002 -0.00020 -0.00027
In9 0.00001 -0.00014 0.00002
In10 0.00001 0.00014 0.00002
In11 0.00000 -0.00002 0.00001
In12 0.00010 -0.00069 -0.00105
In13 0.00011 0.00015 0.00010
In14 0.00000 -0.00008 -0.00022
In15 -0.00002 0.00023 0.00028
In16 -0.00008 -0.00011 -0.00016

Ni2 moved by 0.00051 0.00050 0.01498; energy -245368.079599
Si1 -0.00003 -0.00049 -0.00137
Si2 0.00106 -0.00136 0.02339
Si3 -0.00025 0.00333 0.00702
Si4 0.00002 0.00054 -0.00097
Si5 -0.00002 0.00004 -0.00210
Si6 0.00299 0.02537 0.01964
Si7 0.00011 0.00081 0.00188
Si8 -0.00004 0.00013 -0.00057
Si9 -0.00001 0.00008 -0.00026
Si10 -0.00008 -0.00005 0.00243
Si11 0.00010 -0.00082 0.00178
Si12 -0.00001 0.00005 -0.00001
Si13 -0.00005 0.00024 -0.00022
Si14 0.00004 -0.00011 0.00023
Si15 -0.00002 -0.00002 -0.00003
Si16 0.00004 0.00003 0.00001
Si17 -0.00009 0.00012 0.00011
Si18 0.00005 -0.00013 -0.00010
Si19 0.00003 0.00014 -0.00009
Si20 -0.00001 -0.00041 0.00012
Si21 0.00011 0.00024 0.00080
Si22 0.00001 0.00012 -0.00014
Si23 0.00000 0.00000 -0.00013
Si24 -0.00004 -0.00010 -0.00022
Ni1 -0.00010 0.00037 0.00393
Ni2 -0.00449 0.01476 -0.15156
Ni3 -0.00003 -0.00014 0.00010
Ni4 0.00013 0.00003 0.00073
Ni5 0.00174 -0.02071 -0.00650
Ni6 0.00002 0.00091 -0.00115
Ni7 -0.00003 0.00017 -0.00882
Ni8 0.00001 -0.00024 0.00042
Ni9 -0.00027 0.00691 0.01923
Ni10 -0.00074 -0.02126 0.04738
Ni11 -0.00004 0.00028 0.00032
Ni12 0.00003 -0.00012 0.00157
Ni13 -0.00013 -0.00014 0.00010
Ni14 0.00008 0.00006 -0.00019
Ni15 -0.00003 0.00003 0.00004
Ni16 0.00032 -0.00003 -0.00006
Ni17 0.00000 0.00015 0.00016
Ni18 0.00000 -0.00019 -0.00014
Ni19 0.00001 -0.00002 -0.00003
Ni20 -0.00013 0.00009 -0.00010
Ni21 0.00002 0.00011 -0.00011
Ni22 -0.00010 -0.00012 0.00014
Ni23 -0.00011 0.00019 -0.00081
Ni24 0.00005 -0.00027 0.00016
In1 -0.00023 -0.00566 0.04124
In2 0.00002 -0.00238 0.00291
In3 -0.00002 -0.00004 0.00003
In4 0.00000 0.00012 0.00010
In5 0.00002 0.00003 -0.00018
In6 0.00006 -0.00112 0.00032
In7 -0.00013 0.00098 0.00049
In8 0.00002 -0.00008 -0.00021
In9 0.00000 -0.00012 -0.00001
In10 0.00002 0.00011 -0.00001
In11 0.00000 0.00005 -0.00003
In12 0.00010 -0.00030 -0.00071
In13 0.00012 -0.00006 0.00016
In14 0.00000 -0.00013 -0.00015
In15 -0.00003 0.00019 0.00028
In16 -0.00007 -0.00017 -0.00025

Ni2 moved by -0.00051 -0.00050 -0.01498; energy -245368.079357
Si1 -0.00003 0.00053 0.00109
Si2 -0.00111 0.00080 -0.02420
Si3 0.00019 -0.00399 -0.00690
Si4 0.00001 -0.00031 0.00085
Si5 -0.00008 0.00011 0.00233
Si6 -0.00265 -0.02478 -0.01954
Si7 0.00005 0.00054 -0.00315
Si8 -0.00003 -0.00031 0.00069
Si9 0.00000 -0.00019 0.00048
Si10 -0.00020 -0.00024 -0.00311
Si11 0.00009 0.00087 -0.00244
Si12 -0.00001 0.00003 0.00019
Si13 -0.00004 0.00004 0.00005
Si14 0.00003 -0.00007 0.00006
Si15 -0.00001 -0.00014 0.00010
Si16 0.00002 0.00021 0.00005
Si17 -0.00007 -0.00003 0.00009
Si18 0.00003 -0.00006 -0.00012
Si19 0.00004 0.00011 -0.00008
Si20 -0.00002 -0.00013 0.00009
Si21 0.00012 0.00008 0.00043
Si22 0.00000 0.00011 0.00000
Si23 -0.00001 -0.00006 -0.00017
Si24 -0.00005 -0.00011 -0.00040
Ni1 -0.00006 -0.00036 -0.00380
Ni2 0.00451 -0.01512 0.15317
Ni3 -0.00008 0.00014 -0.00001
Ni4 0.00014 0.00003 -0.00083
Ni5 -0.00164 0.02119 0.00642
Ni6 0.00000 -0.00116 0.00109
Ni7 0.00004 0.00008 0.00931
Ni8 -0.00002 0.00015 -0.00059
Ni9 0.00040 -0.00759 -0.02011
Ni10 0.00021 0.02283 -0.04957
Ni11 -0.00002 0.00008 -0.00051
Ni12 0.00001 -0.00027 -0.00022
Ni13 -0.00012 0.00010 -0.00024
Ni14 0.00007 -0.00004 0.00020
Ni15 -0.00004 -0.00019 -0.00012
Ni16 0.00032 0.00013 0.00000
Ni17 0.00001 0.00022 -0.00007
Ni18 -0.00001 -0.00019 -0.00011
Ni19 0.00001 0.00002 0.00018
Ni20 -0.00012 -0.00015 0.00027
Ni21 0.00003 -0.00008 0.00000
Ni22 -0.00011 0.00007 0.00008
Ni23 -0.00010 0.00021 -0.00016
Ni24 0.00002 -0.00014 0.00010
In1 0.00020 0.00491 -0.03833
In2 -0.00002 0.00260 -0.00278
In3 -0.00001 -0.00020 0.00011
In4 -0.00001 0.00004 0.00009
In5 0.00001 0.00022 0.00013
In6 0.00006 0.00107 0.00102
In7 -0.00014 -0.00065 0.00042
In8 0.00003 -0.00036 -0.00031
In9 0.00002 -0.00005 -0.00003
In10 0.00001 0.00007 0.00015
In11 0.00000 -0.00011 0.00005
In12 0.00010 -0.00087 -0.00111
In13 0.00012 0.00034 -0.00020
In14 0.00001 -0.00007 -0.00020
In15 -0.00002 0.00029 0.00030
In16 -0.00009 -0.00022 -0.00018

Ni3 moved by 0.01500 0.00000 0.00000; energy -245368.079793
Si1 0.08196 -0.00178 -0.00121
Si2 0.00005 -0.00018 0.00011
Si3 -0.00009 -0.00026 -0.00008
Si4 0.00166 0.00006 0.00013
Si5 -0.00214 0.00011 0.00009
Si6 0.00018 -0.00001 -0.00005
Si7 0.00013 0.00071 -0.00054
Si8 0.07603 0.00162 0.00114
Si9 0.00125 0.00000 -0.00008
Si10 -0.00015 -0.00014 -0.00026
Si11 0.00009 0.00000 -0.00033
Si12 -0.00237 0.00002 0.00012
Si13 -0.00004 0.00014 -0.00009
Si14 0.00005 -0.00009 0.00014
Si15 -0.00003 -0.00008 0.00004
Si16 0.00003 0.00012 0.00003
Si17 -0.00009 0.00004 0.00010
Si18 0.00003 -0.00010 -0.00011
Si19 0.00003 0.00013 -0.00008
Si20 0.00000 -0.00026 0.00010
Si21 0.00011 0.00015 0.00061
Si22 0.00001 0.00011 -0.00007
Si23 0.00004 -0.00003 -0.00016
Si24 -0.00004 -0.00011 -0.00031
Ni1 -0.00996 0.00002 0.00014
Ni2 0.00031 -0.00001 0.00005
Ni3 -0.10945 0.00011 0.00006
Ni4 -0.03253 0.00004 -0.00007
Ni5 0.00015 0.00023 0.00008
Ni6 0.00232 -0.00013 0.00001
Ni7 -0.00001 0.00010 0.00008
Ni8 -0.00996 -0.00006 -0.00023
Ni9 -0.00008 0.00016 0.00028
Ni10 -0.00025 0.00005 0.00018
Ni11 0.00198 0.00016 -0.00010
Ni12 0.00003 -0.00023 0.00067
Ni13 -0.00013 -0.00002 -0.00007
Ni14 0.00007 0.00001 0.00001
Ni15 -0.00003 -0.00008 -0.00003
Ni16 0.00031 0.00006 -0.00004
Ni17 0.00001 0.00019 0.00005
Ni18 -0.00001 -0.00019 -0.00013
Ni19 0.00003 0.00000 0.00008
Ni20 -0.00014 -0.00003 0.00009
Ni21 0.00000 0.00001 -0.00006
Ni22 -0.00009 -0.00002 0.00012
Ni23 -0.00010 0.00020 -0.00049
Ni24 0.00005 -0.00021 0.00012
In1 0.00004 -0.00006 -0.00008
In2 0.00022 0.00004 -0.00001
In3 -0.00004 -0.00012 0.00007
In4 0.00000 0.00009 0.00010
In5 0.00020 0.00013 -0.00004
In6 0.00005 -0.00002 0.00066
In7 -0.00013 0.00017 0.00046
In8 0.00021 -0.00022 -0.00024
In9 0.00001 -0.00008 -0.00002
In10 0.00002 0.00008 0.00008
In11 -0.00002 -0.00002 0.00000
In12 0.00010 -0.00058 -0.00090
In13 0.00011 0.00014 -0.00002
In14 0.00006 -0.00011 -0.00017
In15 -0.00001 0.00025 0.00029
In16 -0.00007 -0.00020 -0.00021

Ni3 moved by -0.01500 0.00000 0.00000; energy -245368.079802
Si1 -0.08203 -0.00187 -0.00127
Si2 0.00007 -0.00017 0.00012
Si3 0.00004 -0.00026 -0.00007
Si4 -0.00163 0.00006 0.00013
Si5 0.00204 0.00011 0.00010
Si6 -0.00006 -0.00002 -0.00006
Si7 0.00004 0.00070 -0.00055
Si8 -0.07610 0.00168 0.00112
Si9 -0.00126 0.00000 -0.00012
Si10 -0.00012 -0.00015 -0.00027
Si11 0.00010 0.00000 -0.00035
Si12 0.00235 0.00001 0.00013
Si13 -0.00005 0.00015 -0.00009
Si14 0.00002 -0.00009 0.00015
Si15 0.00000 -0.00008 0.00004
Si16 0.00003 0.00011 0.00003
Si17 -0.00007 0.00004 0.00010
Si18 0.00005 -0.00010 -0.00011
Si19 0.00003 0.00013 -0.00009
Si20 -0.00003 -0.00026 0.00011
Si21 0.00012 0.00016 0.00062
Si22 0.00000 0.00011 -0.00007
Si23 -0.00004 -0.00003 -0.00015
Si24 -0.00005 -0.00011 -0.00031
Ni1 0.00979 0.00000 0.00017
Ni2 -0.00010 0.00000 0.00001
Ni3 0.10935 0.00012 0.00014
Ni4 0.03280 0.00006 -0.00006
Ni5 -0.00014 0.00022 0.00009
Ni6 -0.00230 -0.00014 0.00002
Ni7 0.00001 0.00010 0.00010
Ni8 0.00995 -0.00004 -0.00024
Ni9 0.00019 0.00017 0.00028
Ni10 -0.00031 0.00005 0.00019
Ni11 -0.00204 0.00016 -0.00012
Ni12 0.00002 -0.00024 0.00068
Ni13 -0.00012 -0.00002 -0.00005
Ni14 0.00007 0.00002 0.00000
Ni15 -0.00004 -0.00008 -0.00004
Ni16 0.00032 0.00006 -0.00004
Ni17 -0.00001 0.00019 0.00004
Ni18 0.00000 -0.00019 -0.00013
Ni19 0.00000 0.00000 0.00009
Ni20 -0.00011 -0.00003 0.00008
Ni21 0.00006 0.00002 -0.00005
Ni22 -0.00012 -0.00002 0.00011
Ni23 -0.00010 0.00020 -0.00050
Ni24 0.00002 -0.00021 0.00013
In1 -0.00006 -0.00005 -0.00008
In2 -0.00023 0.00003 0.00000
In3 0.00001 -0.00012 0.00007
In4 -0.00002 0.00008 0.00010
In5 -0.00016 0.00014 -0.00004
In6 0.00007 -0.00002 0.00067
In7 -0.00014 0.00017 0.00045
In8 -0.00016 -0.00023 -0.00025
In9 0.00001 -0.00009 -0.00002
In10 0.00001 0.00009 0.00006
In11 0.00002 -0.00003 0.00001
In12 0.00010 -0.00059 -0.00090
In13 0.00012 0.00014 -0.00001
In14 -0.00006 -0.00011 -0.00017
In15 -0.00003 0.00024 0.00029
In16 -0.00008 -0.00019 -0.00021

Ni3 moved by 0.00000 0.01500 0.00000; energy -245368.078398
Si1 0.00002 0.02898 0.01306
Si2 0.00006 -0.00020 0.00008
Si3 -0.00003 -0.00031 -0.00005
Si4 0.00003 0.01234 -0.02078
Si5 -0.00004 0.00215 0.00087
Si6 0.00006 0.00015 0.00029
Si7 0.00008 0.00066 -0.00059
Si8 -0.00005 0.02755 0.01386
Si9 -0.00003 0.01208 -0.01946
Si10 -0.00013 -0.00018 -0.00017
Si11 0.00010 -0.00002 -0.00033
Si12 0.00000 0.00187 0.00140
Si13 -0.00005 0.00013 -0.00012
Si14 0.00004 -0.00013 0.00005
Si15 -0.00002 -0.00010 0.00012
Si16 0.00003 0.00012 0.00004
Si17 -0.00008 0.00006 0.00006
Si18 0.00004 -0.00010 -0.00009
Si19 0.00004 0.00016 -0.00007
Si20 -0.00001 -0.00025 0.00010
Si21 0.00012 0.00014 0.00063
Si22 0.00001 0.00012 0.00005
Si23 -0.00001 -0.00006 0.00017
Si24 -0.00005 -0.00014 -0.00027
Ni1 -0.00009 0.00573 0.00742
Ni2 0.00011 -0.00007 -0.00012
Ni3 -0.00011 -0.29139 -0.00771
Ni4 0.00014 0.19459 0.00735
Ni5 0.00001 0.00013 -0.00023
Ni6 0.00002 -0.00025 -0.00200
Ni7 -0.00001 0.00012 -0.00014
Ni8 0.00000 0.00646 0.00906
Ni9 0.00005 0.00031 0.00049
Ni10 -0.00027 0.00009 0.00003
Ni11 -0.00004 -0.00003 -0.00218
Ni12 0.00002 -0.00026 0.00058
Ni13 -0.00013 -0.00003 0.00003
Ni14 0.00007 -0.00003 -0.00011
Ni15 -0.00004 -0.00008 -0.00001
Ni16 0.00032 0.00006 -0.00006
Ni17 0.00000 0.00017 0.00001
Ni18 0.00000 -0.00019 -0.00014
Ni19 0.00001 -0.00005 -0.00005
Ni20 -0.00012 -0.00002 0.00000
Ni21 0.00003 0.00009 0.00005
Ni22 -0.00010 -0.00004 0.00005
Ni23 -0.00010 0.00022 -0.00050
Ni24 0.00003 -0.00028 -0.00020
In1 -0.00001 -0.00021 -0.00055
In2 -0.00001 0.00029 0.00023
In3 -0.00001 -0.00007 -0.00008
In4 -0.00002 0.00033 0.00034
In5 0.00002 0.00032 -0.00006
In6 0.00006 0.00001 0.00066
In7 -0.00014 0.00017 0.00052
In8 0.00003 -0.00041 -0.00076
In9 0.00001 -0.00008 0.00000
In10 0.00001 0.00009 0.00004
In11 0.00000 0.00011 0.00009
In12 0.00010 -0.00063 -0.00089
In13 0.00011 0.00016 0.00000
In14 0.00000 -0.00023 -0.00003
In15 -0.00002 0.00008 0.00026
In16 -0.00007 -0.00022 -0.00020

Ni3 moved by 0.00000 -0.01500 0.00000; energy -245368.078469
Si1 -0.00009 -0.02925 -0.01439
Si2 0.00006 -0.00015 0.00017
Si3 -0.00002 -0.00021 -0.00009
Si4 0.00000 -0.01212 0.01963
Si5 -0.00006 -0.00200 -0.00080
Si6 0.00006 -0.00018 -0.00039
Si7 0.00009 0.00075 -0.00052
Si8 -0.00002 -0.02747 -0.01263
Si9 0.00001 -0.01214 0.02062
Si10 -0.00014 -0.00011 -0.00036
Si11 0.00010 0.00002 -0.00035
Si12 -0.00002 -0.00177 -0.00105
Si13 -0.00004 0.00015 -0.00005
Si14 0.00003 -0.00005 0.00023
Si15 -0.00001 -0.00006 -0.00004
Si16 0.00003 0.00012 0.00002
Si17 -0.00008 0.00002 0.00014
Si18 0.00005 -0.00009 -0.00012
Si19 0.00003 0.00009 -0.00010
Si20 -0.00002 -0.00028 0.00011
Si21 0.00011 0.00017 0.00061
Si22 0.00001 0.00011 -0.00019
Si23 0.00001 0.00000 -0.00047
Si24 -0.00005 -0.00009 -0.00034
Ni1 -0.00008 -0.00605 -0.00788
Ni2 0.00009 0.00006 0.00016
Ni3 0.00000 0.29146 0.00787
Ni4 0.00013 -0.19450 -0.00754
Ni5 0.00000 0.00032 0.00040
Ni6 0.00000 -0.00005 0.00216
Ni7 0.00001 0.00008 0.00033
Ni8 -0.00001 -0.00625 -0.00874
Ni9 0.00005 0.00003 0.00006
Ni10 -0.00029 0.00001 0.00033
Ni11 -0.00002 0.00037 0.00186
Ni12 0.00002 -0.00021 0.00076
Ni13 -0.00012 -0.00001 -0.00016
Ni14 0.00007 0.00006 0.00012
Ni15 -0.00003 -0.00008 -0.00006
Ni16 0.00032 0.00005 -0.00002
Ni17 0.00001 0.00020 0.00008
Ni18 -0.00001 -0.00018 -0.00012
Ni19 0.00001 0.00005 0.00023
Ni20 -0.00012 -0.00003 0.00017
Ni21 0.00003 -0.00006 -0.00017
Ni22 -0.00010 0.00000 0.00017
Ni23 -0.00011 0.00017 -0.00049
Ni24 0.00004 -0.00013 0.00044
In1 -0.00001 0.00009 0.00040
In2 0.00000 -0.00022 -0.00025
In3 -0.00002 -0.00017 0.00023
In4 0.00000 -0.00015 -0.00016
In5 0.00002 -0.00007 0.00001
In6 0.00006 -0.00006 0.00067
In7 -0.00013 0.00018 0.00040
In8 0.00002 -0.00003 0.00025
In9 0.00001 -0.00010 -0.00004
In10 0.00002 0.00009 0.00010
In11 0.00000 -0.00016 -0.00008
In12 0.00011 -0.00055 -0.00090
In13 0.00012 0.00012 -0.00002
In14 0.00000 0.00002 -0.00032
In15 -0.00002 0.00040 0.00033
In16 -0.00008 -0.00017 -0.00022

Ni3 moved by 0.00051 0.00050 0.01498; energy -245368.079579
Si1 0.00273 0.01692 0.01308
Si2 0.00005 -0.00030 -0.00027
Si3 -0.00003 -0.00011 -0.00010
Si4 0.00005 -0.02118 0.04451
Si5 -0.00011 0.00232 -0.00209
Si6 0.00005 -0.00029 -0.00016
Si7 0.00009 0.00070 -0.00068
Si8 0.00266 0.01782 0.01325
Si9 0.00002 -0.02342 0.04509
Si10 -0.00014 -0.00017 -0.00029
Si11 0.00010 -0.00002 -0.00042
Si12 -0.00008 0.00203 -0.00185
Si13 -0.00004 0.00010 -0.00003
Si14 0.00004 -0.00009 -0.00004
Si15 -0.00001 -0.00012 0.00002
Si16 0.00003 0.00017 -0.00002
Si17 -0.00008 0.00007 0.00008
Si18 0.00004 -0.00004 -0.00020
Si19 0.00003 0.00015 -0.00010
Si20 -0.00001 -0.00024 0.00014
Si21 0.00012 0.00015 0.00059
Si22 0.00001 0.00018 -0.00001
Si23 0.00000 -0.00014 0.00014
Si24 -0.00004 -0.00008 -0.00031
Ni1 -0.00042 0.01212 0.01904
Ni2 0.00011 -0.00013 0.00004
Ni3 -0.00381 -0.01751 -0.13540
Ni4 -0.00098 -0.00054 -0.03140
Ni5 0.00001 0.00027 0.00043
Ni6 0.00009 -0.00014 0.00739
Ni7 0.00000 -0.00005 0.00007
Ni8 -0.00037 0.01407 0.02102
Ni9 0.00005 0.00033 0.00049
Ni10 -0.00028 0.00004 0.00023
Ni11 0.00004 0.00042 0.00801
Ni12 0.00002 -0.00023 0.00062
Ni13 -0.00012 0.00001 -0.00010
Ni14 0.00007 -0.00005 0.00007
Ni15 -0.00004 -0.00007 -0.00010
Ni16 0.00032 0.00003 -0.00002
Ni17 0.00000 0.00015 0.00011
Ni18 -0.00001 -0.00021 -0.00004
Ni19 0.00001 0.00000 -0.00029
Ni20 -0.00012 -0.00003 -0.00001
Ni21 0.00003 0.00014 0.00003
Ni22 -0.00010 -0.00015 0.00017
Ni23 -0.00010 0.00017 -0.00045
Ni24 0.00003 -0.00029 0.00011
In1 -0.00001 -0.00072 0.00004
In2 0.00001 -0.00031 0.00000
In3 -0.00002 -0.00006 -0.00014
In4 -0.00001 0.00019 0.00021
In5 0.00002 -0.00061 -0.00064
In6 0.00006 0.00000 0.00072
In7 -0.00014 0.00016 0.00050
In8 0.00004 -0.00070 0.00003
In9 0.00001 -0.00007 -0.00008
In10 0.00002 0.00008 0.00008
In11 0.00001 0.00008 -0.00015
In12 0.00010 -0.00056 -0.00089
In13 0.00011 0.00011 -0.00002
In14 0.00000 -0.00036 0.00017
In15 -0.00002 0.00021 0.00006
In16 -0.00008 -0.00017 -0.00024

Ni3 moved by -0.00051 -0.00050 -0.01498; energy -245368.079617
Si1 -0.00299 -0.01722 -0.01320
Si2 0.00006 -0.00005 0.00053
Si3 -0.00003 -0.00041 -0.00005
Si4 -0.00001 0.02341 -0.04770
Si5 0.00001 -0.00209 0.00215
Si6 0.00006 0.00026 0.00004
Si7 0.00008 0.00072 -0.00042
Si8 -0.00255 -0.01764 -0.01326
Si9 -0.00005 0.02138 -0.04206
Si10 -0.00014 -0.00012 -0.00025
Si11 0.00010 0.00003 -0.00026
Si12 0.00006 -0.00196 0.00220
Si13 -0.00005 0.00018 -0.00014
Si14 0.00004 -0.00008 0.00032
Si15 -0.00001 -0.00004 0.00006
Si16 0.00003 0.00007 0.00008
Si17 -0.00008 0.00001 0.00012
Si18 0.00005 -0.00016 -0.00002
Si19 0.00003 0.00011 -0.00007
Si20 -0.00002 -0.00028 0.00006
Si21 0.00012 0.00017 0.00065
Si22 0.00001 0.00004 -0.00012
Si23 0.00000 0.00006 -0.00043
Si24 -0.00005 -0.00014 -0.00030
Ni1 0.00027 -0.01332 -0.02035
Ni2 0.00009 0.00013 -0.00006
Ni3 0.00371 0.01744 0.13566
Ni4 0.00125 0.00063 0.03128
Ni5 0.00000 0.00017 -0.00021
Ni6 -0.00007 -0.00020 -0.00728
Ni7 0.00000 0.00026 0.00011
Ni8 0.00034 -0.01294 -0.01985
Ni9 0.00006 0.00001 0.00005
Ni10 -0.00029 0.00005 0.00014
Ni11 -0.00009 -0.00001 -0.00824
Ni12 0.00003 -0.00025 0.00073
Ni13 -0.00013 -0.00004 -0.00003
Ni14 0.00007 0.00008 -0.00006
Ni15 -0.00003 -0.00010 0.00002
Ni16 0.00032 0.00008 -0.00007
Ni17 0.00000 0.00023 -0.00003
Ni18 0.00000 -0.00017 -0.00022
Ni19 0.00001 0.00001 0.00045
Ni20 -0.00012 -0.00003 0.00018
Ni21 0.00003 -0.00011 -0.00014
Ni22 -0.00010 0.00011 0.00005
Ni23 -0.00011 0.00022 -0.00054
Ni24 0.00004 -0.00012 0.00012
In1 -0.00001 0.00062 -0.00017
In2 -0.00002 0.00035 0.00002
In3 -0.00001 -0.00018 0.00030
In4 -0.00001 -0.00004 -0.00003
In5 0.00002 0.00088 0.00055
In6 0.00006 -0.00005 0.00061
In7 -0.00013 0.00019 0.00042
In8 0.00001 0.00026 -0.00053
In9 0.00001 -0.00011 0.00004
In10 0.00001 0.00010 0.00007
In11 0.00000 -0.00014 0.00015
In12 0.00010 -0.00061 -0.00091
In13 0.00012 0.00017 -0.00001
In14 0.00000 0.00014 -0.00050
In15 -0.00002 0.00028 0.00053
In16 -0.00008 -0.00022 -0.00019

Ni4 moved by 0.01500 0.00000 0.00000; energy -245368.080185
Si1 0.05241 0.00146 -0.00080
Si2 0.00012 -0.00017 0.00011
Si3 -0.00002 -0.00026 -0.00008
Si4 0.00733 0.00013 0.00007
Si5 0.00155 0.00009 0.00021
Si6 0.00033 -0.00002 -0.00004
Si7 0.00013 0.00071 -0.00055
Si8 0.04905 -0.00141 0.00074
Si9 0.00667 -0.00007 -0.00005
Si10 -0.00012 -0.00015 -0.00027
Si11 0.00009 0.00000 -0.00035
Si12 0.00201 0.00002 0.00002
Si13 -0.00005 0.00015 -0.00009
Si14 0.00003 -0.00009 0.00014
Si15 0.00001 -0.00008 0.00004
Si16 0.00003 0.00011 0.00003
Si17 -0.00008 0.00004 0.00010
Si18 0.00004 -0.00009 -0.00011
Si19 0.00006 0.00012 -0.00008
Si20 -0.00001 -0.00027 0.00011
Si21 0.00010 0.00016 0.00062
Si22 0.00000 0.00011 -0.00007
Si23 -0.00002 -0.00003 -0.00016
Si24 -0.00003 -0.00011 -0.00031
Ni1 -0.01388 -0.00004 0.00022
Ni2 0.00015 0.00000 0.00002
Ni3 -0.03271 -0.00002 0.00001
Ni4 -0.05871 -0.00006 -0.00005
Ni5 0.00012 0.00022 0.00007
Ni6 -0.00048 -0.00021 -0.00005
Ni7 0.00000 0.00011 0.00011
Ni8 -0.01345 0.00001 -0.00031
Ni9 0.00009 0.00016 0.00028
Ni10 -0.00021 0.00005 0.00019
Ni11 -0.00004 0.00024 -0.00004
Ni12 -0.00002 -0.00024 0.00067
Ni13 -0.00014 -0.00002 -0.00006
Ni14 0.00008 0.00002 0.00000
Ni15 -0.00004 -0.00008 -0.00004
Ni16 0.00031 0.00006 -0.00005
Ni17 -0.00002 0.00019 0.00004
Ni18 0.00000 -0.00018 -0.00013
Ni19 -0.00003 0.00000 0.00008
Ni20 -0.00011 -0.00003 0.00008
Ni21 0.00004 0.00002 -0.00005
Ni22 -0.00009 -0.00003 0.00011
Ni23 -0.00010 0.00020 -0.00049
Ni24 0.00003 -0.00021 0.00013
In1 0.00064 -0.00006 -0.00008
In2 -0.00088 0.00005 -0.00001
In3 0.00005 -0.00012 0.00007
In4 -0.00001 0.00008 0.00009
In5 -0.00083 0.00011 -0.00001
In6 0.00008 -0.00002 0.00067
In7 -0.00015 0.00017 0.00045
In8 0.00052 -0.00022 -0.00025
In9 0.00000 -0.00009 -0.00002
In10 0.00002 0.00009 0.00006
In11 -0.00005 -0.00002 0.00001
In12 0.00009 -0.00059 -0.00090
In13 0.00012 0.00014 -0.00001
In14 0.00002 -0.00011 -0.00017
In15 -0.00001 0.00024 0.00029
In16 -0.00009 -0.00019 -0.00021

Ni4 moved by -0.01500 0.00000 0.00000; energy -245368.080170
Si1 -0.05248 0.00133 -0.00079
Si2 0.00000 -0.00017 0.00012
Si3 -0.00004 -0.00027 -0.00007
Si4 -0.00730 0.00012 0.00007
Si5 -0.00165 0.00010 0.00021
Si6 -0.00022 0.00000 -0.00004
Si7 0.00003 0.00070 -0.00056
Si8 -0.04912 -0.00133 0.00073
Si9 -0.00669 -0.00005 -0.00003
Si10 -0.00016 -0.00014 -0.00026
Si11 0.00010 0.00001 -0.00033
Si12 -0.00203 0.00002 0.00003
Si13 -0.00005 0.00014 -0.00009
Si14 0.00004 -0.00010 0.00014
Si15 -0.00004 -0.00008 0.00004
Si16 0.00003 0.00012 0.00003
Si17 -0.00008 0.00004 0.00010
Si18 0.00004 -0.00010 -0.00011
Si19 0.00001 0.00014 -0.00009
Si20 -0.00002 -0.00026 0.00010
Si21 0.00013 0.00015 0.00061
Si22 0.00002 0.00011 -0.00007
Si23 0.00002 -0.00003 -0.00015
Si24 -0.00006 -0.00011 -0.00031
Ni1 0.01371 -0.00004 0.00017
Ni2 0.00006 -0.00001 0.00004
Ni3 0.03261 0.00002 0.00002
Ni4 0.05897 -0.00006 -0.00006
Ni5 -0.00011 0.00024 0.00007
Ni6 0.00050 -0.00020 -0.00001
Ni7 0.00000 0.00010 0.00009
Ni8 0.01344 -0.00001 -0.00026
Ni9 0.00001 0.00016 0.00028
Ni10 -0.00035 0.00006 0.00018
Ni11 -0.00002 0.00023 -0.00005
Ni12 0.00006 -0.00024 0.00067
Ni13 -0.00011 -0.00002 -0.00007
Ni14 0.00006 0.00002 0.00001
Ni15 -0.00003 -0.00008 -0.00003
Ni16 0.00032 0.00006 -0.00004
Ni17 0.00002 0.00018 0.00004
Ni18 -0.00002 -0.00019 -0.00013
Ni19 0.00005 0.00000 0.00007
Ni20 -0.00013 -0.00002 0.00009
Ni21 0.00002 0.00002 -0.00005
Ni22 -0.00011 -0.00002 0.00011
Ni23 -0.00010 0.00020 -0.00049
Ni24 0.00004 -0.00021 0.00012
In1 -0.00066 -0.00006 -0.00009
In2 0.00087 0.00004 -0.00004
In3 -0.00008 -0.00012 0.00007
In4 0.00000 0.00009 0.00009
In5 0.00087 0.00011 -0.00002
In6 0.00004 -0.00002 0.00067
In7 -0.00012 0.00017 0.00046
In8 -0.00047 -0.00021 -0.00024
In9 0.00002 -0.00008 -0.00002
In10 0.00001 0.00008 0.00007
In11 0.00005 -0.00003 0.00001
In12 0.00011 -0.00058 -0.00090
In13 0.00011 0.00014 -0.00002
In14 -0.00002 -0.00009 -0.00016
In15 -0.00003 0.00024 0.00029
In16 -0.00006 -0.00020 -0.00021

Ni4 moved by 0.00000 0.01500 0.00000; energy -245368.078480
Si1 0.00003 0.02586 -0.00902
Si2 0.00006 -0.00026 -0.00006
Si3 -0.00002 -0.00010 0.00007
Si4 0.00000 0.01199 0.01058
Si5 -0.00005 0.00168 0.00125
Si6 0.00005 -0.00015 -0.00019
Si7 0.00009 0.00084 -0.00061
Si8 -0.00007 0.02329 -0.00803
Si9 0.00001 0.01095 0.01022
Si10 -0.00014 -0.00015 -0.00028
Si11 0.00010 0.00001 -0.00041
Si12 -0.00002 0.00120 0.00132
Si13 -0.00005 0.00014 -0.00004
Si14 0.00004 -0.00004 0.00017
Si15 -0.00001 -0.00009 -0.00001
Si16 0.00003 0.00013 -0.00001
Si17 -0.00008 0.00006 0.00013
Si18 0.00004 -0.00004 -0.00019
Si19 0.00003 0.00002 0.00000
Si20 -0.00002 -0.00026 0.00013
Si21 0.00012 0.00016 0.00059
Si22 0.00001 0.00016 -0.00014
Si23 0.00001 0.00001 -0.00025
Si24 -0.00005 -0.00010 -0.00033
Ni1 -0.00008 0.00567 -0.02238
Ni2 0.00010 0.00009 0.00002
Ni3 -0.00004 0.19455 -0.00699
Ni4 0.00008 -0.28568 0.04283
Ni5 0.00001 0.00038 -0.00009
Ni6 0.00000 0.00206 0.00077
Ni7 0.00001 0.00001 0.00034
Ni8 0.00000 0.00543 -0.02223
Ni9 0.00005 0.00020 0.00023
Ni10 -0.00029 -0.00007 0.00045
Ni11 -0.00002 0.00289 0.00119
Ni12 0.00002 -0.00024 0.00070
Ni13 -0.00012 0.00001 -0.00017
Ni14 0.00007 0.00001 0.00011
Ni15 -0.00003 -0.00008 -0.00008
Ni16 0.00032 0.00005 -0.00003
Ni17 0.00001 0.00015 0.00012
Ni18 -0.00001 -0.00019 -0.00009
Ni19 0.00001 0.00005 -0.00003
Ni20 -0.00012 -0.00004 0.00014
Ni21 0.00003 0.00000 -0.00017
Ni22 -0.00010 -0.00003 0.00011
Ni23 -0.00011 0.00018 -0.00047
Ni24 0.00004 -0.00014 0.00042
In1 -0.00001 -0.00011 -0.00009
In2 0.00000 0.00004 0.00046
In3 -0.00002 -0.00022 0.00014
In4 0.00000 -0.00012 0.00019
In5 0.00002 0.00020 0.00031
In6 0.00006 -0.00007 0.00068
In7 -0.00013 0.00019 0.00042
In8 0.00002 -0.00023 -0.00058
In9 0.00001 -0.00010 -0.00005
In10 0.00002 0.00009 0.00010
In11 0.00000 0.00001 -0.00002
In12 0.00011 -0.00054 -0.00091
In13 0.00012 0.00013 0.00000
In14 0.00000 -0.00001 -0.00022
In15 -0.00002 0.00032 0.00020
In16 -0.00008 -0.00019 -0.00022

Ni4 moved by 0.00000 -0.01500 0.00000; energy -245368.078473
Si1 -0.00009 -0.02495 0.00783
Si2 0.00006 -0.00008 0.00030
Si3 -0.00003 -0.00043 -0.00021
Si4 0.00003 -0.01203 -0.01163
Si5 -0.00005 -0.00151 -0.00091
Si6 0.00007 0.00013 0.00011
Si7 0.00008 0.00057 -0.00049
Si8 0.00000 -0.02429 0.00909
Si9 -0.00003 -0.01082 -0.00922
Si10 -0.00013 -0.00014 -0.00025
Si11 0.00010 0.00000 -0.00027
Si12 0.00000 -0.00111 -0.00124
Si13 -0.00005 0.00015 -0.00013
Si14 0.00004 -0.00015 0.00012
Si15 -0.00002 -0.00007 0.00008
Si16 0.00003 0.00010 0.00008
Si17 -0.00008 0.00002 0.00007
Si18 0.00005 -0.00016 -0.00002
Si19 0.00004 0.00024 -0.00017
Si20 -0.00001 -0.00027 0.00008
Si21 0.00012 0.00015 0.00064
Si22 0.00001 0.00007 0.00000
Si23 -0.00001 -0.00007 -0.00005
Si24 -0.00005 -0.00012 -0.00029
Ni1 -0.00009 -0.00571 0.02183
Ni2 0.00010 -0.00010 0.00003
Ni3 -0.00007 -0.19454 0.00712
Ni4 0.00019 0.28571 -0.04289
Ni5 0.00000 0.00008 0.00024
Ni6 0.00002 -0.00236 -0.00079
Ni7 -0.00001 0.00019 -0.00014
Ni8 -0.00001 -0.00547 0.02258
Ni9 0.00006 0.00013 0.00033
Ni10 -0.00028 0.00019 -0.00009
Ni11 -0.00004 -0.00253 -0.00132
Ni12 0.00003 -0.00024 0.00064
Ni13 -0.00013 -0.00005 0.00004
Ni14 0.00008 0.00002 -0.00010
Ni15 -0.00004 -0.00008 0.00000
Ni16 0.00032 0.00006 -0.00005
Ni17 -0.00001 0.00022 -0.00003
Ni18 0.00000 -0.00019 -0.00018
Ni19 0.00001 -0.00005 0.00019
Ni20 -0.00012 -0.00001 0.00003
Ni21 0.00003 0.00003 0.00006
Ni22 -0.00010 -0.00001 0.00012
Ni23 -0.00010 0.00021 -0.00052
Ni24 0.00003 -0.00028 -0.00016
In1 -0.00001 -0.00003 -0.00009
In2 -0.00001 0.00006 -0.00049
In3 -0.00001 -0.00002 0.00000
In4 -0.00001 0.00030 -0.00001
In5 0.00002 0.00002 -0.00036
In6 0.00006 0.00002 0.00065
In7 -0.00013 0.00015 0.00050
In8 0.00003 -0.00019 0.00010
In9 0.00001 -0.00008 0.00002
In10 0.00002 0.00009 0.00004
In11 0.00000 -0.00007 0.00004
In12 0.00009 -0.00064 -0.00088
In13 0.00011 0.00015 -0.00002
In14 0.00000 -0.00019 -0.00013
In15 -0.00002 0.00016 0.00038
In16 -0.00007 -0.00020 -0.00021

Ni4 moved by 0.00051 0.00050 0.01498; energy -245368.079441
Si1 0.00168 -0.00794 0.01372
Si2 0.00005 -0.00005 -0.00011
Si3 -0.00003 -0.00047 -0.00071
Si4 0.00026 0.01114 0.02215
Si5 0.00001 0.00012 0.00691
Si6 0.00008 0.00019 0.00043
Si7 0.00009 0.00049 -0.00047
Si8 0.00172 -0.00847 0.01338
Si9 0.00022 0.01060 0.02170
Si10 -0.00014 -0.00003 -0.00045
Si11 0.00008 -0.00006 -0.00027
Si12 0.00006 0.00028 0.00578
Si13 -0.00005 0.00015 -0.00011
Si14 0.00004 -0.00011 0.00013
Si15 -0.00001 -0.00003 0.00004
Si16 0.00003 0.00009 0.00007
Si17 -0.00009 0.00000 0.00014
Si18 0.00004 -0.00015 -0.00009
Si19 0.00004 0.00022 -0.00001
Si20 -0.00001 -0.00028 0.00006
Si21 0.00012 0.00017 0.00064
Si22 0.00001 0.00004 -0.00004
Si23 0.00000 -0.00020 0.00002
Si24 -0.00005 -0.00008 -0.00026
Ni1 -0.00055 -0.02605 0.04713
Ni2 0.00010 0.00029 0.00079
Ni3 -0.00117 0.01391 -0.03183
Ni4 -0.00184 0.03337 -0.15689
Ni5 0.00001 0.00033 0.00122
Ni6 -0.00002 -0.00131 0.00279
Ni7 0.00000 0.00020 0.00011
Ni8 -0.00051 -0.02696 0.05037
Ni9 0.00006 0.00001 0.00026
Ni10 -0.00028 0.00026 0.00020
Ni11 -0.00003 -0.00085 0.00407
Ni12 0.00003 -0.00019 0.00078
Ni13 -0.00012 -0.00005 0.00001
Ni14 0.00007 0.00006 0.00008
Ni15 -0.00004 -0.00007 0.00001
Ni16 0.00032 0.00008 -0.00006
Ni17 0.00000 0.00024 -0.00003
Ni18 0.00000 -0.00016 -0.00024
Ni19 0.00001 -0.00012 0.00016
Ni20 -0.00012 -0.00003 0.00013
Ni21 0.00003 -0.00006 0.00000
Ni22 -0.00010 -0.00002 0.00006
Ni23 -0.00010 0.00020 -0.00056
Ni24 0.00004 -0.00023 -0.00011
In1 0.00000 -0.00094 0.00013
In2 -0.00003 0.00173 -0.00080
In3 -0.00001 0.00005 0.00016
In4 -0.00001 0.00037 0.00004
In5 -0.00001 0.00158 -0.00089
In6 0.00006 0.00002 0.00068
In7 -0.00012 0.00019 0.00037
In8 0.00004 -0.00055 0.00030
In9 0.00001 -0.00010 -0.00003
In10 0.00002 0.00009 0.00009
In11 0.00000 -0.00009 -0.00055
In12 0.00010 -0.00064 -0.00084
In13 0.00012 0.00011 -0.00006
In14 0.00001 -0.00027 0.00023
In15 -0.00002 0.00018 0.00033
In16 -0.00008 -0.00020 -0.00023

Ni4 moved by -0.00051 -0.00050 -0.01498; energy -245368.079458
Si1 -0.00186 0.00834 -0.01397
Si2 0.00006 -0.00029 0.00035
Si3 -0.00003 -0.00006 0.00058
Si4 -0.00023 -0.01244 -0.02435
Si5 -0.00011 0.00011 -0.00642
Si6 0.00004 -0.00021 -0.00048
Si7 0.00008 0.00091 -0.00064
Si8 -0.00168 0.00788 -0.01326
Si9 -0.00024 -0.00929 -0.01963
Si10 -0.00014 -0.00026 -0.00008
Si11 0.00011 0.00007 -0.00040
Si12 -0.00007 -0.00024 -0.00580
Si13 -0.00004 0.00014 -0.00007
Si14 0.00003 -0.00007 0.00017
Si15 -0.00001 -0.00013 0.00004
Si16 0.00002 0.00015 -0.00001
Si17 -0.00007 0.00008 0.00006
Si18 0.00004 -0.00005 -0.00012
Si19 0.00003 0.00004 -0.00017
Si20 -0.00001 -0.00025 0.00015
Si21 0.00011 0.00015 0.00060
Si22 0.00001 0.00018 -0.00010
Si23 0.00000 0.00014 -0.00034
Si24 -0.00004 -0.00014 -0.00035
Ni1 0.00041 0.02780 -0.04965
Ni2 0.00010 -0.00031 -0.00076
Ni3 0.00106 -0.01387 0.03182
Ni4 0.00211 -0.03320 0.15692
Ni5 0.00000 0.00012 -0.00111
Ni6 0.00003 0.00103 -0.00295
Ni7 0.00000 0.00000 0.00010
Ni8 0.00047 0.02516 -0.04793
Ni9 0.00005 0.00032 0.00031
Ni10 -0.00028 -0.00014 0.00016
Ni11 -0.00002 0.00119 -0.00407
Ni12 0.00002 -0.00029 0.00055
Ni13 -0.00013 0.00001 -0.00014
Ni14 0.00008 -0.00002 -0.00008
Ni15 -0.00003 -0.00009 -0.00008
Ni16 0.00032 0.00003 -0.00002
Ni17 0.00000 0.00014 0.00012
Ni18 -0.00001 -0.00022 -0.00003
Ni19 0.00001 0.00012 0.00001
Ni20 -0.00012 -0.00003 0.00004
Ni21 0.00003 0.00008 -0.00012
Ni22 -0.00010 -0.00003 0.00018
Ni23 -0.00010 0.00020 -0.00043
Ni24 0.00003 -0.00018 0.00038
In1 -0.00003 0.00079 -0.00035
In2 0.00002 -0.00162 0.00075
In3 -0.00002 -0.00029 -0.00001
In4 -0.00001 -0.00019 0.00011
In5 0.00005 -0.00138 0.00087
In6 0.00006 -0.00006 0.00066
In7 -0.00014 0.00016 0.00055
In8 0.00001 0.00017 -0.00073
In9 0.00001 -0.00008 0.00000
In10 0.00001 0.00009 0.00005
In11 0.00000 0.00001 0.00056
In12 0.00010 -0.00053 -0.00096
In13 0.00012 0.00017 0.00003
In14 0.00000 0.00009 -0.00057
In15 -0.00002 0.00032 0.00026
In16 -0.00008 -0.00019 -0.00020

Ni5 moved by 0.01500 0.00000 0.00000; energy -245368.079620
Si1 -0.00003 0.00003 -0.00014
Si2 0.00191 -0.00014 0.00010
Si3 0.05870 -0.00145 -0.00136
Si4 0.00062 0.00011 -0.00007
Si5 -0.00127 0.00009 0.00011
Si6 -0.00206 0.00011 -0.00012
Si7 0.00084 0.00072 -0.00052
Si8 -0.00009 -0.00011 0.00008
Si9 0.00001 -0.00004 0.00011
Si10 -0.00017 -0.00015 -0.00026
Si11 0.00040 -0.00001 -0.00032
Si12 0.00005 0.00003 0.00008
Si13 -0.00002 0.00015 -0.00009
Si14 0.00003 -0.00010 0.00015
Si15 0.00000 -0.00007 0.00004
Si16 0.00000 0.00011 0.00004
Si17 -0.00007 0.00004 0.00010
Si18 0.00004 -0.00010 -0.00011
Si19 0.00003 0.00013 -0.00009
Si20 -0.00002 -0.00027 0.00011
Si21 0.00013 0.00016 0.00062
Si22 0.00001 0.00011 -0.00007
Si23 -0.00001 -0.00004 -0.00015
Si24 -0.00006 -0.00010 -0.00031
Ni1 0.00010 -0.00001 0.00003
Ni2 0.04949 0.00120 -0.00066
Ni3 0.00009 0.00000 0.00003
Ni4 0.00025 0.00004 -0.00006
Ni5 -0.13316 -0.00029 0.00153
Ni6 0.00242 -0.00014 0.00004
Ni7 0.00034 0.00012 0.00008
Ni8 0.00001 -0.00004 -0.00011
Ni9 0.00231 0.00020 0.00029
Ni10 -0.00071 0.00005 0.00015
Ni11 -0.00008 0.00017 -0.00009
Ni12 -0.00058 -0.00024 0.00066
Ni13 -0.00012 -0.00002 -0.00006
Ni14 0.00007 0.00001 0.00000
Ni15 -0.00003 -0.00008 -0.00003
Ni16 0.00030 0.00006 -0.00004
Ni17 0.00000 0.00019 0.00005
Ni18 0.00000 -0.00018 -0.00014
Ni19 0.00001 0.00000 0.00008
Ni20 -0.00010 -0.00002 0.00007
Ni21 0.00003 0.00002 -0.00006
Ni22 -0.00009 -0.00003 0.00012
Ni23 -0.00012 0.00020 -0.00049
Ni24 0.00003 -0.00021 0.00013
In1 0.02023 0.00027 0.00054
In2 0.00028 0.00003 -0.00005
In3 -0.00003 -0.00011 0.00007
In4 -0.00003 0.00008 0.00009
In5 -0.00001 0.00011 -0.00002
In6 0.00013 -0.00003 0.00067
In7 -0.00022 0.00018 0.00047
In8 0.00004 -0.00021 -0.00025
In9 0.00001 -0.00009 -0.00002
In10 0.00002 0.00009 0.00007
In11 0.00000 -0.00002 0.00001
In12 0.00012 -0.00058 -0.00090
In13 0.00014 0.00013 -0.00001
In14 0.00000 -0.00011 -0.00017
In15 0.00000 0.00024 0.00029
In16 -0.00009 -0.00019 -0.00022

Ni5 moved by -0.01500 0.00000 0.00000; energy -245368.079619
Si1 -0.00003 0.00000 -0.00013
Si2 -0.00179 -0.00008 0.00010
Si3 -0.05876 -0.00152 -0.00139
Si4 -0.00059 0.00013 -0.00007
Si5 0.00117 0.00009 0.00011
Si6 0.00218 0.00015 -0.00010
Si7 -0.00067 0.00068 -0.00054
Si8 0.00001 -0.00009 0.00006
Si9 -0.00003 -0.00006 0.00009
Si10 -0.00011 -0.00014 -0.00027
Si11 -0.00021 0.00000 -0.00034
Si12 -0.00007 0.00004 0.00009
Si13 -0.00007 0.00014 -0.00009
Si14 0.00004 -0.00008 0.00015
Si15 -0.00003 -0.00009 0.00004
Si16 0.00006 0.00012 0.00003
Si17 -0.00009 0.00005 0.00010
Si18 0.00004 -0.00010 -0.00010
Si19 0.00003 0.00012 -0.00008
Si20 0.00000 -0.00026 0.00010
Si21 0.00011 0.00016 0.00062
Si22 0.00001 0.00011 -0.00007
Si23 0.00001 -0.00003 -0.00016
Si24 -0.00003 -0.00011 -0.00031
Ni1 -0.00027 0.00000 0.00001
Ni2 -0.04929 0.00123 -0.00067
Ni3 -0.00020 0.00000 0.00003
Ni4 0.00002 0.00003 -0.00007
Ni5 0.13317 -0.00031 0.00161
Ni6 -0.00240 -0.00014 0.00005
Ni7 -0.00034 0.00012 0.00011
Ni8 -0.00002 -0.00005 -0.00008
Ni9 -0.00220 0.00016 0.00030
Ni10 0.00015 0.00008 0.00015
Ni11 0.00002 0.00018 -0.00009
Ni12 0.00063 -0.00023 0.00067
Ni13 -0.00013 -0.00002 -0.00007
Ni14 0.00008 0.00002 0.00000
Ni15 -0.00003 -0.00008 -0.00004
Ni16 0.00033 0.00005 -0.00004
Ni17 0.00000 0.00019 0.00003
Ni18 -0.00001 -0.00019 -0.00013
Ni19 0.00002 0.00000 0.00008
Ni20 -0.00015 -0.00003 0.00009
Ni21 0.00003 0.00002 -0.00005
Ni22 -0.00011 -0.00002 0.00011
Ni23 -0.00008 0.00020 -0.00050
Ni24 0.00004 -0.00021 0.00012
In1 -0.02025 0.00027 0.00049
In2 -0.00028 0.00002 -0.00005
In3 0.00000 -0.00013 0.00007
In4 0.00002 0.00009 0.00010
In5 0.00004 0.00013 -0.00003
In6 -0.00001 -0.00001 0.00067
In7 -0.00005 0.00016 0.00046
In8 0.00001 -0.00023 -0.00026
In9 0.00001 -0.00008 -0.00001
In10 0.00001 0.00008 0.00007
In11 0.00001 -0.00003 0.00001
In12 0.00008 -0.00059 -0.00090
In13 0.00009 0.00015 -0.00001
In14 0.00000 -0.00010 -0.00017
In15 -0.00004 0.00025 0.00029
In16 -0.00006 -0.00020 -0.00021

Ni5 moved by 0.00000 0.01500 0.00000; energy -245368.079455
Si1 -0.00003 0.00007 -0.00013
Si2 0.00006 -0.00252 0.00031
Si3 -0.00001 0.02143 0.01863
Si4 0.00001 0.00046 0.00017
Si5 -0.00005 -0.00046 -0.00051
Si6 0.00006 0.09424 0.00823
Si7 0.00008 0.00135 -0.00080
Si8 -0.00003 -0.00011 -0.00007
Si9 -0.00001 -0.00012 0.00010
Si10 -0.00014 -0.00049 -0.00004
Si11 0.00009 0.00021 -0.00029
Si12 -0.00001 0.00003 0.00015
Si13 -0.00005 0.00017 -0.00008
Si14 0.00003 -0.00011 0.00013
Si15 -0.00001 -0.00005 0.00001
Si16 0.00003 0.00011 0.00000
Si17 -0.00008 0.00005 0.00007
Si18 0.00004 -0.00008 -0.00013
Si19 0.00003 0.00014 -0.00009
Si20 -0.00001 -0.00032 0.00008
Si21 0.00011 0.00021 0.00065
Si22 0.00001 0.00010 -0.00010
Si23 0.00000 -0.00004 -0.00018
Si24 -0.00004 -0.00008 -0.00038
Ni1 -0.00008 -0.00007 0.00101
Ni2 0.00009 0.03612 -0.02266
Ni3 -0.00005 -0.00009 0.00009
Ni4 0.00013 0.00018 0.00004
Ni5 -0.00001 -0.15583 -0.00842
Ni6 0.00001 0.00064 0.00010
Ni7 0.00000 0.00000 0.00038
Ni8 0.00000 -0.00009 -0.00005
Ni9 0.00006 -0.00002 0.00031
Ni10 -0.00029 0.00236 -0.00112
Ni11 -0.00003 0.00025 -0.00006
Ni12 0.00003 -0.00016 0.00048
Ni13 -0.00013 -0.00001 -0.00004
Ni14 0.00007 0.00001 0.00003
Ni15 -0.00003 -0.00006 -0.00007
Ni16 0.00032 0.00002 0.00002
Ni17 0.00000 0.00018 0.00008
Ni18 0.00000 -0.00021 -0.00009
Ni19 0.00001 0.00001 0.00004
Ni20 -0.00012 -0.00003 0.00003
Ni21 0.00003 0.00003 -0.00006
Ni22 -0.00010 -0.00004 0.00014
Ni23 -0.00011 0.00018 -0.00045
Ni24 0.00004 -0.00021 0.00019
In1 0.00000 0.00127 0.01207
In2 -0.00001 0.00196 -0.00817
In3 -0.00002 -0.00011 0.00007
In4 -0.00001 0.00006 0.00008
In5 0.00002 0.00015 0.00007
In6 0.00006 0.00003 0.00079
In7 -0.00013 0.00008 0.00068
In8 0.00002 -0.00026 -0.00026
In9 0.00001 -0.00010 -0.00002
In10 0.00001 0.00010 0.00006
In11 0.00000 0.00001 0.00004
In12 0.00010 -0.00059 -0.00087
In13 0.00012 0.00007 -0.00002
In14 0.00000 -0.00010 -0.00025
In15 -0.00002 0.00021 0.00030
In16 -0.00008 -0.00015 -0.00020

Ni5 moved by 0.00000 -0.01500 0.00000; energy -245368.079417
Si1 -0.00004 -0.00004 -0.00015
Si2 0.00006 0.00240 -0.00033
Si3 -0.00004 -0.02230 -0.01955
Si4 0.00001 -0.00023 -0.00034
Si5 -0.00005 0.00066 0.00076
Si6 0.00006 -0.09713 -0.00826
Si7 0.00008 0.00003 -0.00024
Si8 -0.00004 -0.00009 0.00021
Si9 -0.00001 0.00002 0.00010
Si10 -0.00014 0.00020 -0.00048
Si11 0.00010 -0.00021 -0.00039
Si12 -0.00001 0.00003 0.00002
Si13 -0.00005 0.00011 -0.00010
Si14 0.00004 -0.00007 0.00016
Si15 -0.00001 -0.00011 0.00007
Si16 0.00002 0.00013 0.00006
Si17 -0.00007 0.00003 0.00013
Si18 0.00004 -0.00012 -0.00009
Si19 0.00004 0.00011 -0.00008
Si20 -0.00001 -0.00021 0.00013
Si21 0.00012 0.00010 0.00059
Si22 0.00001 0.00012 -0.00004
Si23 0.00000 -0.00002 -0.00013
Si24 -0.00005 -0.00014 -0.00023
Ni1 -0.00009 0.00007 -0.00094
Ni2 0.00011 -0.03613 0.02171
Ni3 -0.00006 0.00010 -0.00002
Ni4 0.00014 -0.00011 -0.00017
Ni5 0.00002 0.15939 0.01007
Ni6 0.00001 -0.00092 -0.00002
Ni7 0.00000 0.00021 -0.00019
Ni8 -0.00001 0.00000 -0.00015
Ni9 0.00004 0.00033 0.00029
Ni10 -0.00028 -0.00225 0.00140
Ni11 -0.00003 0.00010 -0.00012
Ni12 0.00002 -0.00032 0.00085
Ni13 -0.00012 -0.00003 -0.00008
Ni14 0.00007 0.00002 -0.00002
Ni15 -0.00003 -0.00010 0.00000
Ni16 0.00032 0.00010 -0.00010
Ni17 0.00000 0.00019 0.00000
Ni18 -0.00001 -0.00017 -0.00017
Ni19 0.00001 -0.00001 0.00012
Ni20 -0.00012 -0.00002 0.00013
Ni21 0.00003 0.00001 -0.00005
Ni22 -0.00011 -0.00001 0.00008
Ni23 -0.00010 0.00022 -0.00053
Ni24 0.00003 -0.00020 0.00006
In1 -0.00002 -0.00143 -0.01205
In2 0.00000 -0.00190 0.00840
In3 -0.00001 -0.00013 0.00008
In4 -0.00001 0.00011 0.00011
In5 0.00001 0.00009 -0.00012
In6 0.00006 -0.00008 0.00055
In7 -0.00014 0.00026 0.00024
In8 0.00003 -0.00018 -0.00025
In9 0.00001 -0.00007 -0.00001
In10 0.00002 0.00007 0.00008
In11 0.00000 -0.00006 -0.00002
In12 0.00010 -0.00059 -0.00093
In13 0.00012 0.00021 0.00000
In14 0.00000 -0.00010 -0.00009
In15 -0.00002 0.00028 0.00028
In16 -0.00008 -0.00024 -0.00022

Ni5 moved by 0.00051 0.00050 0.01498; energy -245368.080140
Si1 -0.00004 0.00116 -0.00104
Si2 0.00013 0.00750 -0.00190
Si3 0.00191 0.02090 0.02778
Si4 0.00003 -0.00035 -0.00140
Si5 -0.00008 0.00001 -0.00860
Si6 -0.00002 -0.00251 -0.00236
Si7 0.00010 0.00023 -0.00013
Si8 -0.00005 0.00000 0.00004
Si9 0.00000 0.00004 -0.00005
Si10 -0.00014 -0.00030 -0.00092
Si11 0.00012 0.00000 -0.00116
Si12 -0.00001 -0.00012 0.00002
Si13 -0.00004 0.00016 -0.00007
Si14 0.00003 -0.00007 0.00012
Si15 -0.00001 -0.00012 0.00013
Si16 0.00003 0.00006 0.00016
Si17 -0.00007 -0.00007 0.00018
Si18 0.00005 -0.00015 -0.00005
Si19 0.00004 0.00013 -0.00012
Si20 -0.00002 -0.00030 0.00009
Si21 0.00012 0.00008 0.00075
Si22 0.00000 0.00009 0.00004
Si23 -0.00001 -0.00011 -0.00012
Si24 -0.00005 -0.00010 -0.00015
Ni1 -0.00007 0.00088 -0.00110
Ni2 0.00175 -0.01805 -0.00637
Ni3 -0.00006 -0.00032 0.00034
Ni4 0.00014 -0.00012 0.00114
Ni5 -0.00448 -0.01411 -0.06694
Ni6 0.00009 -0.00010 0.00934
Ni7 0.00002 0.00117 0.00098
Ni8 -0.00001 0.00053 -0.00020
Ni9 0.00013 -0.00174 0.00775
Ni10 -0.00032 0.00067 0.00291
Ni11 -0.00002 0.00014 0.00034
Ni12 -0.00001 -0.00016 0.00221
Ni13 -0.00012 -0.00003 -0.00011
Ni14 0.00008 -0.00001 0.00005
Ni15 -0.00003 -0.00010 0.00012
Ni16 0.00032 0.00023 -0.00022
Ni17 -0.00001 0.00024 -0.00012
Ni18 -0.00001 -0.00013 -0.00035
Ni19 0.00002 -0.00002 0.00019
Ni20 -0.00012 -0.00015 0.00031
Ni21 0.00003 -0.00001 0.00004
Ni22 -0.00011 0.00004 0.00000
Ni23 -0.00010 0.00018 -0.00080
Ni24 0.00004 -0.00015 -0.00005
In1 0.00076 0.00663 0.02263
In2 -0.00002 -0.00149 0.01609
In3 -0.00001 -0.00008 0.00018
In4 -0.00002 0.00006 0.00015
In5 0.00002 0.00015 -0.00013
In6 0.00008 0.00014 0.00055
In7 -0.00016 0.00028 0.00056
In8 0.00003 -0.00011 -0.00012
In9 0.00001 -0.00008 0.00000
In10 0.00002 0.00010 0.00010
In11 0.00001 -0.00011 -0.00017
In12 0.00010 -0.00050 -0.00053
In13 0.00012 0.00019 -0.00021
In14 0.00000 -0.00018 -0.00014
In15 -0.00003 0.00024 0.00043
In16 -0.00007 -0.00029 -0.00012

Ni5 moved by -0.00051 -0.00050 -0.01498; energy -245368.080088
Si1 -0.00003 -0.00115 0.00072
Si2 -0.00001 -0.00737 0.00132
Si3 -0.00217 -0.02243 -0.02823
Si4 0.00000 0.00059 0.00116
Si5 -0.00002 0.00019 0.00874
Si6 0.00014 0.00288 0.00199
Si7 0.00007 0.00110 -0.00101
Si8 -0.00002 -0.00018 0.00009
Si9 -0.00001 -0.00013 0.00024
Si10 -0.00014 0.00001 0.00042
Si11 0.00007 0.00000 0.00053
Si12 0.00000 0.00018 0.00015
Si13 -0.00005 0.00013 -0.00012
Si14 0.00005 -0.00011 0.00018
Si15 -0.00001 -0.00004 -0.00005
Si16 0.00003 0.00017 -0.00009
Si17 -0.00008 0.00016 0.00002
Si18 0.00004 -0.00005 -0.00016
Si19 0.00003 0.00012 -0.00006
Si20 -0.00001 -0.00023 0.00012
Si21 0.00011 0.00024 0.00049
Si22 0.00001 0.00014 -0.00018
Si23 0.00001 0.00005 -0.00019
Si24 -0.00005 -0.00013 -0.00046
Ni1 -0.00010 -0.00087 0.00109
Ni2 -0.00163 0.01802 0.00674
Ni3 -0.00005 0.00031 -0.00032
Ni4 0.00013 0.00019 -0.00122
Ni5 0.00470 0.01485 0.06634
Ni6 -0.00007 -0.00019 -0.00889
Ni7 -0.00002 -0.00093 -0.00082
Ni8 0.00000 -0.00061 0.00002
Ni9 -0.00003 0.00212 -0.00719
Ni10 -0.00025 -0.00069 -0.00264
Ni11 -0.00004 0.00020 -0.00050
Ni12 0.00005 -0.00031 -0.00093
Ni13 -0.00013 -0.00001 0.00000
Ni14 0.00007 0.00005 -0.00005
Ni15 -0.00003 -0.00006 -0.00019
Ni16 0.00031 -0.00011 0.00014
Ni17 0.00001 0.00013 0.00021
Ni18 0.00000 -0.00024 0.00008
Ni19 0.00001 0.00002 -0.00002
Ni20 -0.00013 0.00010 -0.00015
Ni21 0.00003 0.00004 -0.00015
Ni22 -0.00010 -0.00009 0.00023
Ni23 -0.00010 0.00022 -0.00020
Ni24 0.00004 -0.00026 0.00030
In1 -0.00069 -0.00635 -0.02206
In2 0.00001 0.00119 -0.01502
In3 -0.00003 -0.00016 -0.00003
In4 0.00000 0.00011 0.00005
In5 0.00001 0.00009 0.00007
In6 0.00004 -0.00020 0.00080
In7 -0.00011 0.00007 0.00037
In8 0.00002 -0.00032 -0.00040
In9 0.00001 -0.00009 -0.00003
In10 0.00002 0.00008 0.00003
In11 0.00000 0.00006 0.00019
In12 0.00010 -0.00067 -0.00126
In13 0.00012 0.00009 0.00019
In14 0.00000 -0.00002 -0.00021
In15 -0.00002 0.00024 0.00015
In16 -0.00008 -0.00010 -0.00031

Ni6 moved by 0.01500 0.00000 0.00000; energy -245368.079610
Si1 0.00179 -0.00006 -0.00011
Si2 0.00005 -0.00016 0.00011
Si3 0.00057 -0.00027 -0.00007
Si4 0.05958 0.00137 0.00124
Si5 -0.00218 -0.00006 0.00020
Si6 -0.00119 0.00000 -0.00003
Si7 -0.00001 0.00070 -0.00054
Si8 0.00078 -0.00008 0.00004
Si9 -0.00011 -0.00006 0.00011
Si10 -0.00010 -0.00014 -0.00026
Si11 0.00014 0.00001 -0.00034
Si12 0.00037 0.00004 0.00009
Si13 -0.00004 0.00015 -0.00009
Si14 0.00005 -0.00008 0.00014
Si15 -0.00003 -0.00008 0.00003
Si16 0.00004 0.00011 0.00004
Si17 -0.00007 0.00005 0.00009
Si18 0.00007 -0.00010 -0.00010
Si19 0.00002 0.00012 -0.00009
Si20 -0.00001 -0.00027 0.00011
Si21 0.00012 0.00016 0.00062
Si22 0.00002 0.00011 -0.00007
Si23 0.00002 -0.00003 -0.00016
Si24 -0.00006 -0.00012 -0.00032
Ni1 0.04984 -0.00122 0.00071
Ni2 0.00035 -0.00001 0.00003
Ni3 0.00226 -0.00001 0.00002
Ni4 -0.00035 0.00002 -0.00005
Ni5 0.00242 0.00023 0.00005
Ni6 -0.13436 0.00038 -0.00148
Ni7 -0.00001 0.00011 0.00009
Ni8 0.00040 -0.00006 -0.00010
Ni9 0.00022 0.00016 0.00028
Ni10 -0.00017 0.00006 0.00017
Ni11 -0.00065 0.00018 -0.00009
Ni12 -0.00001 -0.00024 0.00067
Ni13 -0.00012 -0.00001 -0.00006
Ni14 0.00007 0.00002 0.00001
Ni15 -0.00004 -0.00008 -0.00004
Ni16 0.00032 0.00005 -0.00004
Ni17 -0.00002 0.00019 0.00004
Ni18 -0.00001 -0.00019 -0.00013
Ni19 0.00003 0.00000 0.00008
Ni20 -0.00014 -0.00003 0.00009
Ni21 0.00004 0.00001 -0.00005
Ni22 -0.00012 -0.00002 0.00011
Ni23 -0.00010 0.00020 -0.00049
Ni24 0.00002 -0.00021 0.00013
In1 0.00029 -0.00004 -0.00006
In2 0.02004 -0.00029 -0.00060
In3 -0.00003 -0.00013 0.00007
In4 -0.00005 0.00009 0.00010
In5 -0.00012 0.00013 -0.00003
In6 0.00009 -0.00001 0.00066
In7 -0.00015 0.00016 0.00046
In8 0.00005 -0.00022 -0.00026
In9 0.00002 -0.00008 -0.00002
In10 0.00000 0.00008 0.00007
In11 -0.00001 -0.00002 0.00001
In12 0.00010 -0.00059 -0.00091
In13 0.00013 0.00014 -0.00001
In14 0.00004 -0.00010 -0.00018
In15 0.00001 0.00024 0.00029
In16 -0.00010 -0.00020 -0.00021

Ni6 moved by -0.01500 0.00000 0.00000; energy -245368.079610
Si1 -0.00186 -0.00003 -0.00009
Si2 0.00006 -0.00017 0.00013
Si3 -0.00062 -0.00027 -0.00008
Si4 -0.05955 0.00134 0.00122
Si5 0.00208 -0.00004 0.00019
Si6 0.00131 0.00000 -0.00003
Si7 0.00018 0.00071 -0.00056
Si8 -0.00085 -0.00011 0.00004
Si9 0.00009 -0.00005 0.00009
Si10 -0.00018 -0.00015 -0.00026
Si11 0.00005 0.00000 -0.00034
Si12 -0.00039 0.00004 0.00007
Si13 -0.00005 0.00014 -0.00009
Si14 0.00002 -0.00010 0.00015
Si15 0.00000 -0.00008 0.00005
Si16 0.00002 0.00012 0.00003
Si17 -0.00008 0.00003 0.00011
Si18 0.00002 -0.00010 -0.00011
Si19 0.00005 0.00013 -0.00009
Si20 -0.00002 -0.00026 0.00010
Si21 0.00012 0.00015 0.00062
Si22 0.00000 0.00011 -0.00007
Si23 -0.00003 -0.00003 -0.00015
Si24 -0.00003 -0.00011 -0.00030
Ni1 -0.05001 -0.00123 0.00072
Ni2 -0.00014 0.00000 0.00002
Ni3 -0.00237 -0.00002 0.00001
Ni4 0.00062 0.00004 -0.00003
Ni5 -0.00241 0.00023 0.00006
Ni6 0.13438 0.00039 -0.00147
Ni7 0.00001 0.00010 0.00010
Ni8 -0.00041 -0.00005 -0.00008
Ni9 -0.00011 0.00017 0.00029
Ni10 -0.00039 0.00005 0.00018
Ni11 0.00059 0.00017 -0.00008
Ni12 0.00005 -0.00023 0.00067
Ni13 -0.00013 -0.00002 -0.00006
Ni14 0.00007 0.00002 -0.00001
Ni15 -0.00003 -0.00008 -0.00003
Ni16 0.00031 0.00006 -0.00004
Ni17 0.00002 0.00018 0.00004
Ni18 0.00000 -0.00019 -0.00013
Ni19 -0.00001 0.00000 0.00008
Ni20 -0.00010 -0.00002 0.00008
Ni21 0.00002 0.00002 -0.00006
Ni22 -0.00008 -0.00003 0.00011
Ni23 -0.00010 0.00020 -0.00049
Ni24 0.00005 -0.00021 0.00012
In1 -0.00031 -0.00004 -0.00004
In2 -0.02004 -0.00028 -0.00063
In3 0.00000 -0.00011 0.00007
In4 0.00003 0.00008 0.00009
In5 0.00016 0.00012 -0.00003
In6 0.00003 -0.00003 0.00067
In7 -0.00012 0.00019 0.00045
In8 0.00000 -0.00021 -0.00026
In9 0.00000 -0.00010 -0.00002
In10 0.00003 0.00009 0.00007
In11 0.00002 -0.00003 0.00001
In12 0.00010 -0.00058 -0.00089
In13 0.00011 0.00014 -0.00002
In14 -0.00004 -0.00010 -0.00016
In15 -0.00005 0.00024 0.00029
In16 -0.00006 -0.00019 -0.00022

Ni6 moved by 0.00000 0.01500 0.00000; energy -245368.079390
Si1 -0.00003 -0.00215 -0.00009
Si2 0.00006 -0.00001 0.00005
Si3 -0.00003 0.00005 0.00024
Si4 0.00003 0.02247 0.01952
Si5 -0.00005 0.09726 0.00838
Si6 0.00006 -0.00064 -0.00075
Si7 0.00008 0.00069 -0.00069
Si8 -0.00003 0.00043 -0.00025
Si9 -0.00001 -0.00039 0.00027
Si10 -0.00014 -0.00021 -0.00027
Si11 0.00010 -0.00001 -0.00023
Si12 -0.00001 0.00009 0.00011
Si13 -0.00005 0.00015 -0.00005
Si14 0.00004 -0.00008 0.00016
Si15 -0.00001 -0.00006 0.00002
Si16 0.00003 0.00014 0.00002
Si17 -0.00008 0.00004 0.00009
Si18 0.00004 -0.00010 -0.00013
Si19 0.00003 0.00012 -0.00005
Si20 -0.00001 -0.00028 0.00010
Si21 0.00012 0.00018 0.00058
Si22 0.00001 0.00013 -0.00007
Si23 0.00000 -0.00003 -0.00031
Si24 -0.00005 -0.00014 -0.00037
Ni1 -0.00007 0.03666 -0.02160
Ni2 0.00010 -0.00016 0.00105
Ni3 -0.00005 -0.00009 0.00005
Ni4 0.00013 0.00224 -0.00127
Ni5 0.00001 0.00101 0.00008
Ni6 -0.00002 -0.16023 -0.00997
Ni7 0.00000 0.00010 0.00020
Ni8 -0.00001 -0.00016 0.00005
Ni9 0.00005 -0.00001 0.00040
Ni10 -0.00028 0.00030 0.00029
Ni11 -0.00003 0.00037 -0.00019
Ni12 0.00002 -0.00017 0.00066
Ni13 -0.00013 -0.00001 -0.00009
Ni14 0.00007 0.00002 0.00001
Ni15 -0.00003 -0.00008 -0.00009
Ni16 0.00032 0.00003 -0.00001
Ni17 0.00001 0.00019 0.00007
Ni18 -0.00001 -0.00020 -0.00009
Ni19 0.00001 0.00005 0.00008
Ni20 -0.00012 0.00000 0.00007
Ni21 0.00003 0.00001 -0.00010
Ni22 -0.00010 -0.00006 0.00016
Ni23 -0.00010 0.00021 -0.00043
Ni24 0.00003 -0.00022 0.00020
In1 -0.00002 0.00187 -0.00837
In2 0.00000 0.00124 0.01188
In3 -0.00001 -0.00015 0.00009
In4 -0.00001 0.00013 0.00014
In5 0.00002 0.00014 0.00012
In6 0.00005 -0.00007 0.00072
In7 -0.00013 0.00017 0.00049
In8 0.00003 -0.00021 0.00001
In9 0.00000 -0.00008 -0.00003
In10 0.00002 0.00008 0.00008
In11 0.00000 -0.00016 -0.00008
In12 0.00010 -0.00058 -0.00100
In13 0.00012 0.00013 0.00006
In14 0.00000 -0.00009 -0.00009
In15 -0.00002 0.00029 0.00038
In16 -0.00008 -0.00017 -0.00020

Ni6 moved by 0.00000 -0.01500 0.00000; energy -245368.079467
Si1 -0.00004 0.00197 0.00010
Si2 0.00006 -0.00032 0.00021
Si3 -0.00003 -0.00058 -0.00036
Si4 0.00000 -0.02189 -0.01888
Si5 -0.00005 -0.09417 -0.00823
Si6 0.00006 0.00062 0.00065
Si7 0.00008 0.00072 -0.00041
Si8 -0.00004 -0.00059 0.00033
Si9 -0.00001 0.00028 -0.00009
Si10 -0.00014 -0.00008 -0.00026
Si11 0.00010 0.00002 -0.00045
Si12 -0.00001 -0.00003 0.00006
Si13 -0.00005 0.00013 -0.00013
Si14 0.00004 -0.00010 0.00014
Si15 -0.00001 -0.00010 0.00006
Si16 0.00003 0.00010 0.00005
Si17 -0.00007 0.00004 0.00011
Si18 0.00004 -0.00010 -0.00008
Si19 0.00004 0.00013 -0.00012
Si20 -0.00002 -0.00025 0.00011
Si21 0.00011 0.00014 0.00066
Si22 0.00001 0.00010 -0.00007
Si23 0.00000 -0.00003 0.00000
Si24 -0.00005 -0.00008 -0.00025
Ni1 -0.00010 -0.03666 0.02265
Ni2 0.00010 0.00014 -0.00103
Ni3 -0.00006 0.00010 -0.00002
Ni4 0.00014 -0.00217 0.00122
Ni5 0.00001 -0.00055 0.00004
Ni6 0.00004 0.15682 0.00852
Ni7 0.00000 0.00011 0.00000
Ni8 0.00000 0.00007 -0.00023
Ni9 0.00005 0.00033 0.00016
Ni10 -0.00028 -0.00019 0.00007
Ni11 -0.00003 -0.00001 0.00002
Ni12 0.00002 -0.00030 0.00068
Ni13 -0.00012 -0.00002 -0.00003
Ni14 0.00007 0.00001 -0.00001
Ni15 -0.00004 -0.00008 0.00001
Ni16 0.00032 0.00008 -0.00007
Ni17 0.00000 0.00019 0.00001
Ni18 0.00000 -0.00017 -0.00017
Ni19 0.00001 -0.00004 0.00009
Ni20 -0.00012 -0.00005 0.00009
Ni21 0.00003 0.00003 -0.00001
Ni22 -0.00010 0.00002 0.00007
Ni23 -0.00010 0.00018 -0.00056
Ni24 0.00004 -0.00020 0.00006
In1 -0.00001 -0.00196 0.00795
In2 -0.00001 -0.00113 -0.01209
In3 -0.00002 -0.00009 0.00005
In4 -0.00001 0.00004 0.00006
In5 0.00002 0.00011 -0.00016
In6 0.00007 0.00002 0.00061
In7 -0.00014 0.00018 0.00042
In8 0.00002 -0.00023 -0.00052
In9 0.00002 -0.00009 -0.00001
In10 0.00001 0.00010 0.00006
In11 0.00001 0.00011 0.00010
In12 0.00010 -0.00059 -0.00080
In13 0.00011 0.00015 -0.00008
In14 0.00000 -0.00011 -0.00026
In15 -0.00002 0.00019 0.00020
In16 -0.00007 -0.00022 -0.00023

Ni6 moved by 0.00051 0.00050 0.01498; energy -245368.080119
Si1 0.00003 0.00661 -0.00104
Si2 0.00005 0.00085 -0.00065
Si3 -0.00001 -0.00061 -0.00127
Si4 0.00219 0.02246 0.02799
Si5 -0.00013 -0.00287 -0.00193
Si6 0.00003 -0.00017 -0.00850
Si7 0.00007 0.00089 -0.00055
Si8 -0.00002 -0.00012 0.00059
Si9 -0.00001 -0.00004 -0.00055
Si10 -0.00014 -0.00024 -0.00035
Si11 0.00009 -0.00006 -0.00043
Si12 0.00001 -0.00012 -0.00071
Si13 -0.00005 0.00018 -0.00016
Si14 0.00004 -0.00011 0.00019
Si15 -0.00002 -0.00006 0.00004
Si16 0.00003 0.00006 0.00009
Si17 -0.00008 0.00002 0.00016
Si18 0.00005 -0.00014 -0.00002
Si19 0.00003 0.00015 -0.00011
Si20 -0.00001 -0.00032 0.00005
Si21 0.00012 0.00015 0.00073
Si22 0.00001 0.00008 -0.00011
Si23 -0.00001 -0.00009 -0.00006
Si24 -0.00005 -0.00008 -0.00029
Ni1 0.00165 -0.01824 -0.00698
Ni2 0.00012 0.00090 -0.00106
Ni3 0.00002 -0.00210 0.00744
Ni4 0.00010 0.00095 0.00278
Ni5 0.00008 0.00032 0.00899
Ni6 -0.00469 -0.01479 -0.06625
Ni7 0.00001 0.00056 0.00008
Ni8 0.00001 0.00118 0.00100
Ni9 0.00005 -0.00012 0.00062
Ni10 -0.00027 -0.00011 0.00119
Ni11 -0.00005 0.00008 0.00163
Ni12 0.00002 -0.00020 0.00093
Ni13 -0.00012 -0.00007 -0.00002
Ni14 0.00007 0.00006 0.00006
Ni15 -0.00003 -0.00006 0.00007
Ni16 0.00032 0.00009 -0.00007
Ni17 0.00000 0.00022 -0.00005
Ni18 0.00000 -0.00014 -0.00027
Ni19 0.00001 -0.00007 0.00025
Ni20 -0.00012 -0.00004 0.00023
Ni21 0.00003 -0.00005 -0.00001
Ni22 -0.00010 0.00008 0.00004
Ni23 -0.00010 0.00018 -0.00073
Ni24 0.00003 -0.00018 0.00014
In1 -0.00002 -0.00116 0.01467
In2 0.00067 0.00631 0.02200
In3 -0.00002 -0.00013 0.00007
In4 0.00000 0.00012 0.00002
In5 0.00000 0.00048 -0.00005
In6 0.00005 -0.00012 0.00076
In7 -0.00012 0.00028 0.00034
In8 0.00003 -0.00019 -0.00016
In9 0.00000 -0.00011 0.00001
In10 0.00002 0.00009 0.00005
In11 0.00000 -0.00016 -0.00007
In12 0.00010 -0.00045 -0.00073
In13 0.00012 0.00003 -0.00003
In14 0.00000 0.00002 -0.00008
In15 -0.00002 0.00027 0.00028
In16 -0.00007 -0.00016 -0.00019

Ni6 moved by -0.00051 -0.00050 -0.01498; energy -245368.080108
Si1 -0.00010 -0.00707 0.00164
Si2 0.00007 -0.00115 0.00095
Si3 -0.00005 0.00006 0.00121
Si4 -0.00195 -0.02124 -0.02785
Si5 0.00003 0.00268 0.00246
Si6 0.00009 0.00014 0.00853
Si7 0.00009 0.00050 -0.00054
Si8 -0.00006 0.00000 -0.00041
Si9 -0.00001 -0.00005 0.00071
Si10 -0.00014 -0.00006 -0.00017
Si11 0.00011 0.00006 -0.00023
Si12 -0.00002 0.00018 0.00083
Si13 -0.00004 0.00011 -0.00002
Si14 0.00003 -0.00007 0.00011
Si15 -0.00001 -0.00009 0.00004
Si16 0.00003 0.00018 -0.00003
Si17 -0.00007 0.00006 0.00004
Si18 0.00004 -0.00006 -0.00020
Si19 0.00003 0.00011 -0.00006
Si20 -0.00002 -0.00021 0.00016
Si21 0.00012 0.00017 0.00050
Si22 0.00001 0.00014 -0.00004
Si23 0.00000 0.00003 -0.00025
Si24 -0.00004 -0.00014 -0.00033
Ni1 -0.00174 0.01825 0.00669
Ni2 0.00008 -0.00093 0.00117
Ni3 -0.00013 0.00206 -0.00738
Ni4 0.00017 -0.00076 -0.00282
Ni5 -0.00007 0.00015 -0.00924
Ni6 0.00450 0.01424 0.06703
Ni7 0.00000 -0.00034 0.00011
Ni8 -0.00002 -0.00129 -0.00114
Ni9 0.00005 0.00045 -0.00002
Ni10 -0.00029 0.00024 -0.00089
Ni11 -0.00001 0.00028 -0.00175
Ni12 0.00002 -0.00027 0.00039
Ni13 -0.00013 0.00003 -0.00010
Ni14 0.00008 -0.00002 -0.00006
Ni15 -0.00003 -0.00010 -0.00014
Ni16 0.00032 0.00002 -0.00001
Ni17 0.00000 0.00016 0.00014
Ni18 -0.00001 -0.00023 0.00000
Ni19 0.00001 0.00007 -0.00009
Ni20 -0.00012 -0.00001 -0.00007
Ni21 0.00003 0.00008 -0.00011
Ni22 -0.00010 -0.00012 0.00019
Ni23 -0.00011 0.00022 -0.00026
Ni24 0.00004 -0.00024 0.00013
In1 0.00001 0.00142 -0.01592
In2 -0.00076 -0.00663 -0.02276
In3 -0.00002 -0.00011 0.00007
In4 -0.00001 0.00005 0.00017
In5 0.00003 -0.00024 -0.00002
In6 0.00007 0.00007 0.00058
In7 -0.00014 0.00007 0.00057
In8 0.00002 -0.00024 -0.00036
In9 0.00002 -0.00007 -0.00004
In10 0.00001 0.00009 0.00009
In11 0.00000 0.00010 0.00010
In12 0.00010 -0.00072 -0.00107
In13 0.00012 0.00024 0.00001
In14 0.00000 -0.00022 -0.00028
In15 -0.00003 0.00021 0.00029
In16 -0.00008 -0.00023 -0.00024

Ni7 moved by 0.01500 0.00000 0.00000; energy -245368.079630
Si1 -0.00003 0.00002 -0.00014
Si2 0.00097 -0.00017 0.00011
Si3 0.00200 -0.00026 -0.00009
Si4 0.00003 0.00011 -0.00008
Si5 0.00006 0.00010 0.00013
Si6 0.00003 -0.00001 -0.00005
Si7 0.04381 0.00084 0.00094
Si8 0.00001 -0.00010 0.00007
Si9 -0.00010 -0.00005 0.00010
Si10 -0.00614 0.00004 -0.00027
Si11 0.06481 -0.00131 -0.00157
Si12 0.00006 0.00003 0.00009
Si13 -0.00005 0.00014 -0.00008
Si14 0.00004 -0.00009 0.00014
Si15 -0.00002 -0.00007 0.00004
Si16 0.00000 0.00012 0.00004
Si17 -0.00007 0.00003 0.00010
Si18 0.00005 -0.00010 -0.00011
Si19 0.00003 0.00012 -0.00009
Si20 -0.00003 -0.00026 0.00010
Si21 0.00015 0.00015 0.00061
Si22 0.00001 0.00011 -0.00006
Si23 -0.00001 -0.00002 -0.00016
Si24 0.00007 -0.00011 -0.00030
Ni1 -0.00010 0.00000 0.00002
Ni2 -0.00066 0.00000 0.00003
Ni3 -0.00006 -0.00001 0.00004
Ni4 0.00014 0.00005 -0.00008
Ni5 0.00034 0.00023 0.00009
Ni6 0.00000 -0.00014 0.00002
Ni7 -0.13240 -0.00026 0.00090
Ni8 0.00002 -0.00005 -0.00010
Ni9 -0.01044 0.00012 0.00018
Ni10 -0.01349 0.00015 -0.00003
Ni11 -0.00004 0.00019 -0.00009
Ni12 0.05474 0.00109 -0.00012
Ni13 -0.00014 -0.00002 -0.00007
Ni14 0.00009 0.00001 0.00000
Ni15 0.00001 -0.00009 -0.00003
Ni16 0.00026 0.00006 -0.00005
Ni17 -0.00002 0.00019 0.00004
Ni18 0.00000 -0.00019 -0.00014
Ni19 0.00000 0.00001 0.00009
Ni20 -0.00003 -0.00003 0.00008
Ni21 0.00002 0.00002 -0.00005
Ni22 -0.00009 -0.00003 0.00012
Ni23 -0.00003 0.00020 -0.00049
Ni24 0.00003 -0.00021 0.00012
In1 -0.00008 -0.00007 -0.00007
In2 0.00006 0.00005 -0.00002
In3 -0.00001 -0.00012 0.00007
In4 -0.00002 0.00008 0.00010
In5 0.00002 0.00012 -0.00002
In6 -0.00092 -0.00002 0.00066
In7 -0.00342 0.00017 0.00048
In8 0.00002 -0.00022 -0.00026
In9 -0.00001 -0.00009 -0.00002
In10 0.00003 0.00009 0.00007
In11 0.00001 -0.00002 0.00001
In12 0.00004 -0.00060 -0.00090
In13 0.00014 0.00014 -0.00001
In14 0.00000 -0.00009 -0.00018
In15 -0.00002 0.00024 0.00029
In16 0.00031 -0.00021 -0.00019

Ni7 moved by -0.01500 0.00000 0.00000; energy -245368.079620
Si1 -0.00004 0.00002 -0.00013
Si2 -0.00086 -0.00016 0.00011
Si3 -0.00205 -0.00027 -0.00010
Si4 0.00000 0.00012 -0.00007
Si5 -0.00016 0.00010 0.00014
Si6 0.00009 -0.00001 -0.00005
Si7 -0.04365 0.00082 0.00084
Si8 -0.00008 -0.00010 0.00007
Si9 0.00008 -0.00006 0.00011
Si10 0.00587 0.00005 -0.00026
Si11 -0.06462 -0.00132 -0.00164
Si12 -0.00008 0.00003 0.00009
Si13 -0.00005 0.00014 -0.00009
Si14 0.00003 -0.00009 0.00015
Si15 -0.00001 -0.00009 0.00004
Si16 0.00006 0.00012 0.00003
Si17 -0.00009 0.00004 0.00010
Si18 0.00003 -0.00010 -0.00011
Si19 0.00003 0.00013 -0.00009
Si20 0.00001 -0.00026 0.00011
Si21 0.00009 0.00016 0.00062
Si22 0.00000 0.00011 -0.00007
Si23 0.00000 -0.00004 -0.00015
Si24 -0.00016 -0.00011 -0.00030
Ni1 -0.00007 -0.00001 0.00001
Ni2 0.00087 -0.00001 0.00005
Ni3 -0.00004 0.00001 0.00004
Ni4 0.00014 0.00003 -0.00007
Ni5 -0.00033 0.00023 0.00007
Ni6 0.00002 -0.00014 0.00001
Ni7 0.13240 -0.00025 0.00105
Ni8 -0.00003 -0.00004 -0.00010
Ni9 0.01054 0.00011 0.00020
Ni10 0.01292 0.00015 -0.00003
Ni11 -0.00002 0.00017 -0.00009
Ni12 -0.05470 0.00110 -0.00009
Ni13 -0.00011 -0.00002 -0.00005
Ni14 0.00005 0.00002 0.00000
Ni15 -0.00007 -0.00008 -0.00003
Ni16 0.00037 0.00006 -0.00004
Ni17 0.00002 0.00019 0.00003
Ni18 -0.00001 -0.00019 -0.00013
Ni19 0.00002 -0.00001 0.00008
Ni20 -0.00021 -0.00002 0.00009
Ni21 0.00004 0.00002 -0.00005
Ni22 -0.00011 -0.00002 0.00011
Ni23 -0.00018 0.00020 -0.00050
Ni24 0.00004 -0.00020 0.00013
In1 0.00005 -0.00005 -0.00007
In2 -0.00007 0.00004 0.00000
In3 -0.00002 -0.00012 0.00008
In4 0.00000 0.00009 0.00009
In5 0.00001 0.00013 -0.00002
In6 0.00104 -0.00004 0.00066
In7 0.00316 0.00016 0.00048
In8 0.00004 -0.00022 -0.00026
In9 0.00003 -0.00008 -0.00002
In10 0.00000 0.00009 0.00007
In11 0.00000 -0.00003 0.00001
In12 0.00016 -0.00058 -0.00091
In13 0.00009 0.00014 -0.00001
In14 0.00001 -0.00011 -0.00017
In15 -0.00003 0.00024 0.00029
In16 -0.00046 -0.00019 -0.00022

Ni7 moved by 0.00000 0.01500 0.00000; energy -245368.079311
Si1 -0.00004 0.00002 -0.00009
Si2 0.00006 -0.00044 -0.00108
Si3 -0.00003 0.00116 -0.00043
Si4 0.00002 0.00019 -0.00020
Si5 -0.00005 0.00002 -0.00023
Si6 0.00006 -0.00029 -0.00118
Si7 0.00009 0.00286 0.00518
Si8 -0.00004 -0.00006 0.00012
Si9 -0.00001 -0.00003 0.00009
Si10 -0.00013 0.08667 0.00072
Si11 0.00010 0.02527 0.01465
Si12 -0.00001 0.00005 0.00005
Si13 -0.00005 0.00023 -0.00020
Si14 0.00004 -0.00014 0.00022
Si15 -0.00002 -0.00004 0.00005
Si16 0.00003 0.00001 0.00019
Si17 -0.00007 0.00005 0.00010
Si18 0.00005 -0.00013 -0.00004
Si19 0.00004 0.00017 -0.00015
Si20 -0.00002 -0.00025 -0.00016
Si21 0.00012 0.00033 0.00110
Si22 0.00001 0.00009 -0.00010
Si23 0.00000 -0.00001 -0.00014
Si24 -0.00004 -0.00040 -0.00064
Ni1 -0.00008 0.00004 -0.00008
Ni2 0.00010 -0.00143 0.00012
Ni3 -0.00005 0.00002 -0.00012
Ni4 0.00014 -0.00005 0.00003
Ni5 0.00000 0.00011 0.00115
Ni6 0.00002 -0.00015 0.00047
Ni7 -0.00004 -0.16950 0.01564
Ni8 -0.00001 -0.00002 -0.00017
Ni9 0.00005 0.00774 0.01591
Ni10 -0.00028 0.00636 -0.02651
Ni11 -0.00003 0.00011 -0.00002
Ni12 0.00003 0.04071 -0.01837
Ni13 -0.00012 -0.00006 0.00006
Ni14 0.00007 0.00004 -0.00009
Ni15 -0.00004 -0.00016 0.00007
Ni16 0.00032 0.00008 0.00012
Ni17 0.00000 0.00023 0.00006
Ni18 -0.00001 -0.00009 -0.00027
Ni19 0.00001 -0.00003 0.00020
Ni20 -0.00013 -0.00005 0.00032
Ni21 0.00003 -0.00001 -0.00008
Ni22 -0.00011 0.00000 0.00008
Ni23 -0.00010 0.00019 -0.00133
Ni24 0.00004 -0.00019 0.00010
In1 -0.00001 -0.00019 0.00007
In2 -0.00001 0.00022 0.00024
In3 -0.00002 -0.00011 0.00005
In4 0.00000 0.00009 0.00013
In5 0.00002 0.00014 -0.00007
In6 0.00006 0.00083 0.00041
In7 -0.00012 0.00185 -0.00605
In8 0.00002 -0.00025 -0.00028
In9 0.00001 -0.00014 0.00007
In10 0.00001 0.00011 0.00002
In11 0.00000 0.00002 -0.00001
In12 0.00011 -0.00191 -0.00022
In13 0.00011 -0.00003 0.00004
In14 0.00000 -0.00012 -0.00018
In15 -0.00002 0.00024 0.00030
In16 -0.00008 0.00004 0.00039

Ni7 moved by 0.00000 -0.01500 0.00000; energy -245368.079370
Si1 -0.00003 0.00004 -0.00017
Si2 0.00006 0.00014 0.00141
Si3 -0.00003 -0.00170 0.00027
Si4 0.00001 0.00003 0.00005
Si5 -0.00005 0.00018 0.00048
Si6 0.00006 0.00027 0.00106
Si7 0.00007 -0.00147 -0.00643
Si8 -0.00003 -0.00014 0.00002
Si9 -0.00001 -0.00007 0.00012
Si10 -0.00014 -0.08906 -0.00065
Si11 0.00010 -0.02537 -0.01593
Si12 -0.00001 0.00001 0.00013
Si13 -0.00005 0.00006 0.00003
Si14 0.00003 -0.00004 0.00007
Si15 -0.00001 -0.00013 0.00003
Si16 0.00003 0.00023 -0.00012
Si17 -0.00008 0.00003 0.00010
Si18 0.00004 -0.00007 -0.00017
Si19 0.00003 0.00008 -0.00003
Si20 -0.00001 -0.00027 0.00038
Si21 0.00012 -0.00002 0.00012
Si22 0.00000 0.00014 -0.00004
Si23 0.00000 -0.00005 -0.00016
Si24 -0.00005 0.00019 0.00003
Ni1 -0.00009 -0.00004 0.00012
Ni2 0.00010 0.00138 -0.00007
Ni3 -0.00005 -0.00002 0.00019
Ni4 0.00013 0.00013 -0.00018
Ni5 0.00001 0.00033 -0.00096
Ni6 0.00000 -0.00014 -0.00043
Ni7 0.00004 0.17144 -0.01522
Ni8 0.00000 -0.00006 -0.00003
Ni9 0.00006 -0.00721 -0.01472
Ni10 -0.00029 -0.00613 0.02719
Ni11 -0.00003 0.00024 -0.00016
Ni12 0.00002 -0.04098 0.01868
Ni13 -0.00013 0.00002 -0.00019
Ni14 0.00007 -0.00001 0.00009
Ni15 -0.00003 -0.00001 -0.00014
Ni16 0.00032 0.00004 -0.00021
Ni17 0.00001 0.00014 0.00001
Ni18 -0.00001 -0.00028 0.00001
Ni19 0.00002 0.00003 -0.00004
Ni20 -0.00012 -0.00001 -0.00016
Ni21 0.00002 0.00005 -0.00002
Ni22 -0.00010 -0.00004 0.00015
Ni23 -0.00010 0.00020 0.00036
Ni24 0.00003 -0.00022 0.00014
In1 -0.00001 0.00007 -0.00021
In2 0.00000 -0.00013 -0.00027
In3 -0.00001 -0.00013 0.00009
In4 -0.00001 0.00007 0.00006
In5 0.00001 0.00010 0.00003
In6 0.00006 -0.00084 0.00087
In7 -0.00015 -0.00159 0.00699
In8 0.00003 -0.00019 -0.00024
In9 0.00001 -0.00003 -0.00010
In10 0.00002 0.00007 0.00012
In11 0.00001 -0.00007 0.00003
In12 0.00009 0.00075 -0.00160
In13 0.00012 0.00032 -0.00007
In14 0.00001 -0.00009 -0.00017
In15 -0.00002 0.00024 0.00028
In16 -0.00008 -0.00045 -0.00081

Ni7 moved by 0.00051 0.00050 0.01498; energy -245368.079509
Si1 -0.00003 0.00006 -0.00011
Si2 0.00009 0.00014 0.00362
Si3 0.00005 -0.00015 0.00195
Si4 0.00001 0.00011 0.00021
Si5 -0.00004 -0.00041 0.00003
Si6 0.00006 -0.00077 0.00170
Si7 0.00173 0.00022 0.02538
Si8 -0.00004 -0.00010 0.00014
Si9 -0.00001 -0.00009 0.00028
Si10 -0.00035 0.00160 0.00301
Si11 0.00224 0.02313 0.02147
Si12 -0.00001 0.00001 0.00011
Si13 -0.00004 0.00006 0.00009
Si14 0.00003 -0.00012 0.00005
Si15 -0.00001 -0.00009 0.00001
Si16 0.00002 0.00021 -0.00023
Si17 -0.00007 0.00007 0.00019
Si18 0.00003 -0.00003 -0.00017
Si19 0.00004 0.00015 -0.00007
Si20 -0.00002 -0.00007 -0.00010
Si21 0.00012 0.00004 0.00036
Si22 0.00001 0.00014 -0.00004
Si23 0.00000 -0.00005 -0.00027
Si24 -0.00005 0.00005 -0.00057
Ni1 -0.00007 0.00010 0.00021
Ni2 0.00008 -0.00010 -0.00918
Ni3 -0.00006 -0.00023 0.00002
Ni4 0.00014 0.00028 -0.00008
Ni5 0.00000 0.00048 0.00102
Ni6 0.00000 -0.00004 0.00001
Ni7 -0.00452 0.00998 -0.14363
Ni8 -0.00001 -0.00010 -0.00008
Ni9 -0.00034 0.01142 0.02383
Ni10 -0.00076 -0.02240 0.05021
Ni11 -0.00003 0.00019 -0.00026
Ni12 0.00184 -0.01838 -0.00165
Ni13 -0.00012 0.00016 -0.00031
Ni14 0.00007 0.00001 0.00020
Ni15 -0.00004 -0.00026 -0.00014
Ni16 0.00032 0.00016 0.00019
Ni17 0.00000 0.00016 0.00010
Ni18 -0.00001 -0.00022 0.00007
Ni19 0.00001 0.00002 -0.00002
Ni20 -0.00012 -0.00008 0.00077
Ni21 0.00003 -0.00002 -0.00009
Ni22 -0.00011 -0.00003 0.00022
Ni23 -0.00009 0.00005 0.00081
Ni24 0.00003 -0.00018 0.00027
In1 -0.00001 0.00045 0.00071
In2 -0.00001 -0.00010 -0.00025
In3 -0.00002 -0.00012 0.00012
In4 -0.00002 0.00012 0.00016
In5 0.00001 0.00004 0.00004
In6 0.00006 0.00137 0.00213
In7 -0.00025 -0.00618 0.02288
In8 0.00003 -0.00017 -0.00022
In9 0.00001 -0.00012 -0.00012
In10 0.00001 0.00009 0.00016
In11 0.00000 -0.00013 -0.00002
In12 0.00010 -0.00037 -0.00458
In13 0.00012 0.00003 -0.00029
In14 0.00002 -0.00008 -0.00024
In15 -0.00002 0.00026 0.00031
In16 -0.00006 -0.00014 -0.00033

Ni7 moved by -0.00051 -0.00050 -0.01498; energy -245368.079592
Si1 -0.00004 0.00000 -0.00015
Si2 0.00003 -0.00041 -0.00328
Si3 -0.00011 -0.00038 -0.00202
Si4 0.00002 0.00010 -0.00035
Si5 -0.00006 0.00061 0.00023
Si6 0.00006 0.00071 -0.00185
Si7 -0.00136 0.00146 -0.02524
Si8 -0.00004 -0.00011 0.00002
Si9 -0.00001 -0.00001 -0.00007
Si10 0.00007 -0.00173 -0.00382
Si11 -0.00224 -0.02386 -0.02252
Si12 -0.00001 0.00005 0.00007
Si13 -0.00005 0.00023 -0.00027
Si14 0.00004 -0.00006 0.00024
Si15 -0.00002 -0.00007 0.00008
Si16 0.00004 0.00003 0.00030
Si17 -0.00008 0.00001 0.00001
Si18 0.00005 -0.00017 -0.00004
Si19 0.00003 0.00010 -0.00012
Si20 -0.00001 -0.00045 0.00030
Si21 0.00012 0.00027 0.00089
Si22 0.00001 0.00009 -0.00010
Si23 0.00000 -0.00001 -0.00003
Si24 -0.00004 -0.00029 -0.00003
Ni1 -0.00009 -0.00010 -0.00018
Ni2 0.00013 0.00001 0.00895
Ni3 -0.00004 0.00024 0.00005
Ni4 0.00013 -0.00020 -0.00008
Ni5 0.00001 -0.00009 -0.00084
Ni6 0.00001 -0.00024 0.00001
Ni7 0.00464 -0.00947 0.14062
Ni8 0.00000 0.00002 -0.00014
Ni9 0.00043 -0.00992 -0.02168
Ni10 0.00017 0.02107 -0.04724
Ni11 -0.00003 0.00016 0.00008
Ni12 -0.00188 0.01786 0.00337
Ni13 -0.00013 -0.00020 0.00020
Ni14 0.00007 0.00001 -0.00020
Ni15 -0.00003 0.00008 0.00008
Ni16 0.00032 -0.00003 -0.00026
Ni17 0.00000 0.00022 -0.00002
Ni18 0.00000 -0.00015 -0.00035
Ni19 0.00001 -0.00003 0.00019
Ni20 -0.00013 0.00003 -0.00059
Ni21 0.00002 0.00006 -0.00002
Ni22 -0.00010 -0.00002 0.00000
Ni23 -0.00011 0.00033 -0.00181
Ni24 0.00004 -0.00023 -0.00002
In1 -0.00001 -0.00056 -0.00080
In2 0.00000 0.00021 0.00020
In3 -0.00002 -0.00012 0.00002
In4 0.00000 0.00004 0.00003
In5 0.00003 0.00020 -0.00008
In6 0.00005 -0.00159 -0.00084
In7 -0.00001 0.00711 -0.02389
In8 0.00002 -0.00027 -0.00030
In9 0.00001 -0.00006 0.00009
In10 0.00002 0.00009 -0.00002
In11 0.00000 0.00009 0.00005
In12 0.00011 -0.00077 0.00281
In13 0.00011 0.00025 0.00027
In14 -0.00002 -0.00012 -0.00011
In15 -0.00003 0.00022 0.00027
In16 -0.00010 -0.00025 -0.00006

Ni8 moved by 0.01500 0.00000 0.00000; energy -245368.079603
Si1 0.00085 0.00001 -0.00011
Si2 0.00002 -0.00017 0.00011
Si3 -0.00001 -0.00026 -0.00008
Si4 0.00196 0.00012 -0.00005
Si5 -0.00011 0.00010 0.00014
Si6 0.00014 -0.00001 -0.00006
Si7 0.00011 0.00070 -0.00055
Si8 0.04244 -0.00025 -0.00134
Si9 -0.00591 -0.00024 0.00011
Si10 -0.00022 -0.00014 -0.00026
Si11 0.00015 0.00001 -0.00034
Si12 0.06748 0.00138 0.00142
Si13 -0.00004 0.00014 -0.00009
Si14 0.00004 -0.00009 0.00014
Si15 -0.00001 -0.00008 0.00004
Si16 0.00003 0.00012 0.00003
Si17 -0.00008 0.00004 0.00009
Si18 0.00004 -0.00010 -0.00010
Si19 0.00003 0.00013 -0.00008
Si20 -0.00002 -0.00026 0.00010
Si21 0.00012 0.00016 0.00062
Si22 -0.00002 0.00011 -0.00007
Si23 0.00005 -0.00003 -0.00015
Si24 -0.00006 -0.00011 -0.00031
Ni1 -0.00078 0.00001 -0.00002
Ni2 0.00013 -0.00002 0.00005
Ni3 -0.01001 0.00006 0.00012
Ni4 -0.01331 -0.00007 0.00014
Ni5 0.00003 0.00023 0.00008
Ni6 0.00041 -0.00014 0.00003
Ni7 0.00003 0.00010 0.00009
Ni8 -0.13468 0.00034 -0.00107
Ni9 0.00006 0.00015 0.00028
Ni10 -0.00029 0.00006 0.00018
Ni11 0.05625 -0.00120 0.00067
Ni12 0.00000 -0.00023 0.00067
Ni13 -0.00010 -0.00002 -0.00006
Ni14 0.00004 0.00002 0.00000
Ni15 -0.00004 -0.00008 -0.00004
Ni16 0.00031 0.00006 -0.00004
Ni17 0.00002 0.00019 0.00004
Ni18 -0.00001 -0.00019 -0.00013
Ni19 -0.00002 0.00000 0.00009
Ni20 -0.00013 -0.00003 0.00008
Ni21 0.00004 0.00002 -0.00005
Ni22 -0.00013 -0.00003 0.00011
Ni23 -0.00010 0.00020 -0.00050
Ni24 0.00002 -0.00020 0.00012
In1 0.00003 -0.00006 -0.00009
In2 -0.00004 0.00004 -0.00003
In3 -0.00004 -0.00013 0.00008
In4 0.00035 0.00009 0.00011
In5 -0.00514 0.00016 -0.00009
In6 0.00008 -0.00002 0.00067
In7 -0.00014 0.00017 0.00046
In8 0.00010 -0.00022 -0.00025
In9 0.00001 -0.00008 -0.00001
In10 0.00001 0.00009 0.00007
In11 0.00003 -0.00003 0.00001
In12 0.00010 -0.00059 -0.00091
In13 0.00012 0.00014 0.00000
In14 -0.00012 -0.00011 -0.00016
In15 0.00001 0.00025 0.00029
In16 -0.00008 -0.00020 -0.00022

Ni8 moved by -0.01500 0.00000 0.00000; energy -245368.079610
Si1 -0.00091 0.00002 -0.00013
Si2 0.00010 -0.00018 0.00012
Si3 -0.00005 -0.00026 -0.00007
Si4 -0.00193 0.00011 -0.00006
Si5 0.00001 0.00010 0.00013
Si6 -0.00002 -0.00002 -0.00005
Si7 0.00006 0.00071 -0.00056
Si8 -0.04251 -0.00024 -0.00139
Si9 0.00590 -0.00023 0.00010
Si10 -0.00006 -0.00015 -0.00028
Si11 0.00004 0.00000 -0.00034
Si12 -0.06750 0.00136 0.00138
Si13 -0.00005 0.00014 -0.00009
Si14 0.00004 -0.00009 0.00015
Si15 -0.00001 -0.00008 0.00004
Si16 0.00003 0.00012 0.00003
Si17 -0.00008 0.00004 0.00011
Si18 0.00004 -0.00010 -0.00011
Si19 0.00003 0.00013 -0.00009
Si20 -0.00001 -0.00026 0.00010
Si21 0.00011 0.00016 0.00062
Si22 0.00003 0.00011 -0.00006
Si23 -0.00005 -0.00003 -0.00016
Si24 -0.00003 -0.00011 -0.00030
Ni1 0.00061 -0.00001 0.00002
Ni2 0.00008 0.00000 0.00002
Ni3 0.00990 0.00004 0.00014
Ni4 0.01358 -0.00006 0.00017
Ni5 -0.00001 0.00023 0.00009
Ni6 -0.00039 -0.00013 0.00002
Ni7 -0.00003 0.00011 0.00011
Ni8 0.13468 0.00039 -0.00105
Ni9 0.00005 0.00017 0.00027
Ni10 -0.00028 0.00004 0.00019
Ni11 -0.05631 -0.00122 0.00070
Ni12 0.00005 -0.00024 0.00067
Ni13 -0.00015 -0.00002 -0.00007
Ni14 0.00010 0.00001 0.00001
Ni15 -0.00003 -0.00008 -0.00003
Ni16 0.00032 0.00006 -0.00004
Ni17 -0.00001 0.00019 0.00005
Ni18 0.00000 -0.00019 -0.00014
Ni19 0.00004 0.00000 0.00008
Ni20 -0.00011 -0.00003 0.00008
Ni21 0.00002 0.00001 -0.00006
Ni22 -0.00007 -0.00002 0.00012
Ni23 -0.00010 0.00020 -0.00049
Ni24 0.00005 -0.00021 0.00012
In1 -0.00005 -0.00006 -0.00009
In2 0.00003 0.00004 -0.00003
In3 0.00001 -0.00012 0.00008
In4 -0.00037 0.00008 0.00012
In5 0.00517 0.00015 -0.00008
In6 0.00004 -0.00002 0.00067
In7 -0.00013 0.00017 0.00046
In8 -0.00005 -0.00021 -0.00023
In9 0.00001 -0.00009 -0.00002
In10 0.00002 0.00009 0.00007
In11 -0.00002 -0.00003 0.00000
In12 0.00010 -0.00059 -0.00089
In13 0.00011 0.00014 -0.00002
In14 0.00012 -0.00011 -0.00018
In15 -0.00005 0.00024 0.00030
In16 -0.00008 -0.00020 -0.00021

Ni8 moved by 0.00000 0.01500 0.00000; energy -245368.079338
Si1 -0.00003 -0.00021 -0.00122
Si2 0.00005 -0.00012 0.00026
Si3 -0.00002 -0.00025 -0.00016
Si4 0.00001 0.00157 -0.00009
Si5 -0.00004 -0.00021 -0.00125
Si6 0.00006 -0.00006 -0.00047
Si7 0.00009 0.00071 -0.00048
Si8 -0.00003 0.00212 0.00571
Si9 0.00000 0.08913 -0.00006
Si10 -0.00014 -0.00010 -0.00030
Si11 0.00010 0.00002 -0.00037
Si12 -0.00001 0.02643 0.01545
Si13 -0.00004 0.00010 -0.00008
Si14 0.00003 -0.00004 0.00011
Si15 -0.00001 -0.00009 0.00008
Si16 0.00003 0.00015 0.00005
Si17 -0.00008 0.00001 0.00009
Si18 0.00004 -0.00010 -0.00006
Si19 0.00003 0.00006 0.00002
Si20 -0.00001 -0.00022 0.00006
Si21 0.00012 0.00014 0.00061
Si22 0.00001 0.00006 -0.00002
Si23 0.00000 0.00001 -0.00018
Si24 -0.00005 -0.00012 -0.00029
Ni1 -0.00008 -0.00128 0.00000
Ni2 0.00010 0.00003 -0.00017
Ni3 -0.00007 0.00625 0.01302
Ni4 0.00015 0.00542 -0.02648
Ni5 0.00001 0.00019 0.00065
Ni6 0.00001 -0.00025 0.00124
Ni7 0.00000 0.00012 0.00004
Ni8 -0.00006 -0.17294 0.02201
Ni9 0.00005 0.00017 0.00013
Ni10 -0.00028 -0.00002 0.00020
Ni11 0.00000 0.04292 -0.01812
Ni12 0.00003 -0.00026 0.00073
Ni13 -0.00013 0.00000 -0.00008
Ni14 0.00007 -0.00006 0.00010
Ni15 -0.00003 -0.00009 -0.00004
Ni16 0.00032 0.00005 -0.00004
Ni17 0.00001 0.00023 -0.00003
Ni18 0.00000 -0.00018 -0.00014
Ni19 0.00002 0.00014 0.00027
Ni20 -0.00012 -0.00006 0.00011
Ni21 0.00003 -0.00003 -0.00005
Ni22 -0.00010 0.00003 0.00000
Ni23 -0.00011 0.00021 -0.00052
Ni24 0.00003 -0.00013 -0.00004
In1 -0.00001 0.00017 0.00011
In2 -0.00001 -0.00019 0.00003
In3 -0.00001 0.00002 0.00045
In4 -0.00001 0.00024 0.00056
In5 0.00003 0.00154 -0.01007
In6 0.00006 -0.00003 0.00064
In7 -0.00013 0.00020 0.00043
In8 0.00003 -0.00054 -0.00072
In9 0.00000 -0.00006 -0.00002
In10 0.00002 0.00006 0.00012
In11 0.00001 -0.00009 -0.00069
In12 0.00010 -0.00060 -0.00086
In13 0.00012 0.00017 -0.00001
In14 0.00001 -0.00045 -0.00046
In15 -0.00003 0.00038 0.00046
In16 -0.00008 -0.00022 -0.00019

Ni8 moved by 0.00000 -0.01500 0.00000; energy -245368.079317
Si1 -0.00003 0.00023 0.00089
Si2 0.00006 -0.00022 -0.00002
Si3 -0.00003 -0.00027 0.00001
Si4 0.00002 -0.00133 -0.00004
Si5 -0.00006 0.00040 0.00154
Si6 0.00006 0.00003 0.00038
Si7 0.00008 0.00070 -0.00063
Si8 -0.00004 -0.00231 -0.00543
Si9 -0.00002 -0.08691 -0.00042
Si10 -0.00014 -0.00019 -0.00023
Si11 0.00010 -0.00001 -0.00031
Si12 -0.00001 -0.02629 -0.01470
Si13 -0.00005 0.00018 -0.00010
Si14 0.00004 -0.00013 0.00017
Si15 -0.00002 -0.00008 0.00000
Si16 0.00003 0.00009 0.00001
Si17 -0.00007 0.00006 0.00011
Si18 0.00005 -0.00009 -0.00015
Si19 0.00004 0.00019 -0.00020
Si20 -0.00002 -0.00030 0.00014
Si21 0.00011 0.00018 0.00063
Si22 0.00001 0.00016 -0.00012
Si23 0.00000 -0.00007 -0.00013
Si24 -0.00004 -0.00010 -0.00033
Ni1 -0.00009 0.00131 0.00003
Ni2 0.00010 -0.00004 0.00023
Ni3 -0.00004 -0.00646 -0.01356
Ni4 0.00012 -0.00548 0.02605
Ni5 0.00000 0.00028 -0.00049
Ni6 0.00001 -0.00002 -0.00124
Ni7 0.00001 0.00008 0.00016
Ni8 0.00005 0.17099 -0.02237
Ni9 0.00005 0.00016 0.00043
Ni10 -0.00028 0.00013 0.00017
Ni11 -0.00006 -0.04283 0.01897
Ni12 0.00002 -0.00021 0.00061
Ni13 -0.00013 -0.00003 -0.00005
Ni14 0.00008 0.00009 -0.00009
Ni15 -0.00003 -0.00008 -0.00003
Ni16 0.00032 0.00006 -0.00004
Ni17 0.00000 0.00014 0.00011
Ni18 -0.00001 -0.00020 -0.00012
Ni19 0.00001 -0.00013 -0.00011
Ni20 -0.00012 0.00000 0.00006
Ni21 0.00003 0.00007 -0.00006
Ni22 -0.00010 -0.00007 0.00023
Ni23 -0.00010 0.00019 -0.00047
Ni24 0.00004 -0.00028 0.00029
In1 -0.00001 -0.00030 -0.00027
In2 0.00000 0.00027 -0.00007
In3 -0.00002 -0.00026 -0.00030
In4 0.00000 -0.00008 -0.00034
In5 0.00001 -0.00116 0.00996
In6 0.00006 -0.00002 0.00070
In7 -0.00014 0.00015 0.00049
In8 0.00002 0.00006 0.00029
In9 0.00002 -0.00011 -0.00002
In10 0.00001 0.00012 0.00002
In11 0.00000 0.00004 0.00071
In12 0.00010 -0.00057 -0.00094
In13 0.00012 0.00011 -0.00002
In14 0.00000 0.00023 0.00010
In15 -0.00002 0.00012 0.00014
In16 -0.00008 -0.00017 -0.00024

Ni8 moved by 0.00051 0.00050 0.01498; energy -245368.079477
Si1 0.00001 0.00002 0.00280
Si2 0.00006 0.00003 0.00000
Si3 -0.00003 -0.00032 0.00021
Si4 0.00007 0.00044 0.00150
Si5 -0.00004 -0.00060 0.00205
Si6 0.00006 -0.00054 -0.00019
Si7 0.00009 0.00061 -0.00062
Si8 0.00134 -0.00054 0.02468
Si9 -0.00021 0.00212 0.00438
Si10 -0.00014 -0.00015 -0.00004
Si11 0.00011 -0.00012 -0.00019
Si12 0.00242 0.02337 0.01947
Si13 -0.00005 0.00015 -0.00006
Si14 0.00004 -0.00005 0.00008
Si15 -0.00001 0.00004 -0.00012
Si16 0.00003 0.00013 -0.00008
Si17 -0.00007 0.00008 0.00015
Si18 0.00004 -0.00004 -0.00015
Si19 0.00003 0.00009 0.00012
Si20 -0.00002 -0.00029 0.00013
Si21 0.00012 0.00021 0.00057
Si22 0.00001 0.00007 -0.00009
Si23 0.00000 -0.00011 0.00002
Si24 -0.00005 -0.00006 -0.00040
Ni1 -0.00012 -0.00007 -0.00822
Ni2 0.00011 0.00004 0.00051
Ni3 -0.00038 0.00856 0.01984
Ni4 -0.00034 -0.02145 0.04763
Ni5 -0.00001 0.00028 -0.00001
Ni6 0.00002 0.00004 0.00113
Ni7 0.00000 0.00003 0.00014
Ni8 -0.00466 0.01635 -0.14726
Ni9 0.00004 -0.00010 0.00040
Ni10 -0.00027 0.00036 0.00017
Ni11 0.00191 -0.01861 -0.00467
Ni12 0.00002 -0.00017 0.00047
Ni13 -0.00013 -0.00002 -0.00019
Ni14 0.00008 0.00007 0.00008
Ni15 -0.00002 -0.00003 -0.00014
Ni16 0.00031 -0.00004 0.00008
Ni17 0.00000 0.00016 0.00022
Ni18 -0.00001 -0.00023 -0.00001
Ni19 0.00001 0.00019 -0.00053
Ni20 -0.00012 0.00004 0.00003
Ni21 0.00003 -0.00011 -0.00040
Ni22 -0.00010 -0.00013 0.00018
Ni23 -0.00010 0.00014 -0.00041
Ni24 0.00004 -0.00031 0.00091
In1 -0.00001 -0.00019 -0.00048
In2 0.00000 0.00034 0.00065
In3 -0.00002 0.00004 0.00020
In4 0.00002 0.00026 -0.00236
In5 -0.00017 -0.00975 0.03747
In6 0.00006 -0.00014 0.00074
In7 -0.00014 0.00019 0.00053
In8 0.00002 0.00076 0.00212
In9 0.00002 -0.00013 -0.00008
In10 0.00001 0.00009 0.00009
In11 0.00001 -0.00104 -0.00166
In12 0.00009 -0.00045 -0.00098
In13 0.00012 0.00005 0.00002
In14 -0.00001 0.00022 -0.00023
In15 -0.00002 0.00035 0.00007
In16 -0.00008 -0.00013 -0.00028

Ni8 moved by -0.00051 -0.00050 -0.01498; energy -245368.079542
Si1 -0.00008 -0.00005 -0.00316
Si2 0.00006 -0.00038 0.00024
Si3 -0.00002 -0.00019 -0.00036
Si4 -0.00004 -0.00020 -0.00172
Si5 -0.00006 0.00082 -0.00176
Si6 0.00006 0.00051 0.00009
Si7 0.00007 0.00081 -0.00050
Si8 -0.00161 0.00009 -0.02565
Si9 0.00020 -0.00237 -0.00390
Si10 -0.00014 -0.00013 -0.00051
Si11 0.00009 0.00013 -0.00049
Si12 -0.00224 -0.02269 -0.01892
Si13 -0.00004 0.00013 -0.00011
Si14 0.00004 -0.00012 0.00021
Si15 -0.00001 -0.00020 0.00019
Si16 0.00003 0.00011 0.00014
Si17 -0.00009 -0.00001 0.00005
Si18 0.00004 -0.00016 -0.00007
Si19 0.00004 0.00015 -0.00030
Si20 -0.00001 -0.00023 0.00008
Si21 0.00012 0.00010 0.00066
Si22 0.00001 0.00016 -0.00006
Si23 0.00000 0.00005 -0.00037
Si24 -0.00004 -0.00016 -0.00021
Ni1 -0.00005 0.00012 0.00845
Ni2 0.00009 -0.00005 -0.00048
Ni3 0.00030 -0.00966 -0.02132
Ni4 0.00064 0.02296 -0.05041
Ni5 0.00002 0.00018 0.00018
Ni6 0.00000 -0.00024 -0.00108
Ni7 0.00000 0.00017 0.00008
Ni8 0.00452 -0.01651 0.14909
Ni9 0.00007 0.00043 0.00014
Ni10 -0.00029 -0.00026 0.00022
Ni11 -0.00189 0.01904 0.00426
Ni12 0.00002 -0.00031 0.00089
Ni13 -0.00012 -0.00001 0.00005
Ni14 0.00007 -0.00004 -0.00005
Ni15 -0.00004 -0.00013 0.00006
Ni16 0.00032 0.00015 -0.00017
Ni17 0.00000 0.00022 -0.00013
Ni18 -0.00001 -0.00014 -0.00025
Ni19 0.00001 -0.00018 0.00072
Ni20 -0.00012 -0.00010 0.00014
Ni21 0.00003 0.00013 0.00028
Ni22 -0.00011 0.00009 0.00006
Ni23 -0.00011 0.00025 -0.00058
Ni24 0.00003 -0.00009 -0.00062
In1 -0.00001 0.00007 0.00032
In2 -0.00001 -0.00027 -0.00073
In3 -0.00001 -0.00030 -0.00003
In4 -0.00003 -0.00015 0.00257
In5 0.00019 0.00933 -0.03488
In6 0.00006 0.00010 0.00058
In7 -0.00012 0.00016 0.00038
In8 0.00003 -0.00111 -0.00249
In9 0.00000 -0.00004 0.00004
In10 0.00002 0.00008 0.00006
In11 0.00000 0.00098 0.00175
In12 0.00011 -0.00072 -0.00081
In13 0.00012 0.00023 -0.00004
In14 0.00001 -0.00043 -0.00018
In15 -0.00003 0.00015 0.00050
In16 -0.00008 -0.00026 -0.00014

Ni9 moved by 0.01500 0.00000 0.00000; energy -245368.079792
Si1 -0.00002 0.00002 -0.00013
Si2 0.08024 0.00162 0.00122
Si3 0.00206 -0.00023 -0.00025
Si4 -0.00008 0.00012 -0.00007
Si5 0.00011 0.00011 0.00014
Si6 -0.00200 -0.00002 -0.00002
Si7 0.07718 -0.00103 -0.00159
Si8 0.00000 -0.00010 0.00006
Si9 -0.00001 -0.00005 0.00010
Si10 0.00149 -0.00018 -0.00007
Si11 -0.00204 0.00002 -0.00038
Si12 -0.00002 0.00003 0.00009
Si13 -0.00004 0.00015 -0.00010
Si14 0.00005 -0.00008 0.00016
Si15 -0.00001 -0.00008 0.00004
Si16 0.00002 0.00012 0.00003
Si17 -0.00008 0.00004 0.00009
Si18 0.00005 -0.00010 -0.00011
Si19 0.00004 0.00012 -0.00009
Si20 -0.00002 -0.00026 0.00010
Si21 0.00014 0.00016 0.00062
Si22 0.00001 0.00011 -0.00007
Si23 -0.00001 -0.00003 -0.00015
Si24 -0.00011 -0.00011 -0.00031
Ni1 0.00007 0.00000 0.00003
Ni2 -0.00991 -0.00002 -0.00010
Ni3 -0.00019 0.00000 0.00004
Ni4 0.00018 0.00003 -0.00007
Ni5 0.00226 0.00023 0.00009
Ni6 0.00017 -0.00014 0.00001
Ni7 -0.01049 0.00012 0.00022
Ni8 0.00000 -0.00004 -0.00011
Ni9 -0.10962 0.00008 0.00018
Ni10 -0.03236 0.00004 0.00018
Ni11 -0.00002 0.00018 -0.00009
Ni12 0.00215 -0.00022 0.00069
Ni13 -0.00013 -0.00002 -0.00006
Ni14 0.00005 0.00002 0.00000
Ni15 -0.00002 -0.00008 -0.00003
Ni16 0.00031 0.00005 -0.00004
Ni17 0.00000 0.00019 0.00004
Ni18 -0.00001 -0.00019 -0.00012
Ni19 0.00001 0.00000 0.00008
Ni20 -0.00012 -0.00003 0.00008
Ni21 0.00003 0.00002 -0.00006
Ni22 -0.00011 -0.00002 0.00011
Ni23 -0.00015 0.00020 -0.00049
Ni24 0.00003 -0.00021 0.00012
In1 0.00015 -0.00005 -0.00009
In2 0.00006 0.00003 -0.00002
In3 -0.00003 -0.00012 0.00007
In4 0.00000 0.00008 0.00009
In5 0.00003 0.00013 -0.00001
In6 0.00017 -0.00003 0.00067
In7 0.00023 0.00017 0.00045
In8 0.00003 -0.00022 -0.00025
In9 0.00001 -0.00009 -0.00001
In10 0.00001 0.00009 0.00007
In11 -0.00001 -0.00002 0.00001
In12 0.00029 -0.00058 -0.00089
In13 0.00011 0.00014 -0.00001
In14 0.00000 -0.00011 -0.00017
In15 -0.00001 0.00024 0.00029
In16 -0.00012 -0.00020 -0.00021

Ni9 moved by -0.01500 0.00000 0.00000; energy -245368.079800
Si1 -0.00004 0.00002 -0.00012
Si2 -0.08013 0.00168 0.00120
Si3 -0.00212 -0.00021 -0.00028
Si4 0.00011 0.00011 -0.00007
Si5 -0.00021 0.00009 0.00014
Si6 0.00212 -0.00003 -0.00001
Si7 -0.07701 -0.00110 -0.00165
Si8 -0.00007 -0.00010 0.00007
Si9 -0.00001 -0.00005 0.00009
Si10 -0.00176 -0.00019 -0.00008
Si11 0.00223 0.00002 -0.00037
Si12 0.00001 0.00003 0.00009
Si13 -0.00005 0.00014 -0.00008
Si14 0.00003 -0.00010 0.00014
Si15 -0.00001 -0.00008 0.00004
Si16 0.00003 0.00012 0.00003
Si17 -0.00008 0.00004 0.00011
Si18 0.00004 -0.00010 -0.00011
Si19 0.00002 0.00013 -0.00009
Si20 0.00000 -0.00026 0.00010
Si21 0.00010 0.00015 0.00061
Si22 0.00001 0.00011 -0.00007
Si23 0.00000 -0.00003 -0.00016
Si24 0.00002 -0.00011 -0.00029
Ni1 -0.00024 0.00000 0.00000
Ni2 0.01011 -0.00001 -0.00012
Ni3 0.00008 0.00000 0.00003
Ni4 0.00010 0.00004 -0.00008
Ni5 -0.00225 0.00021 0.00009
Ni6 -0.00015 -0.00013 0.00002
Ni7 0.01049 0.00012 0.00027
Ni8 -0.00001 -0.00004 -0.00008
Ni9 0.10974 0.00011 0.00028
Ni10 0.03180 0.00004 0.00018
Ni11 -0.00004 0.00018 -0.00010
Ni12 -0.00210 -0.00023 0.00068
Ni13 -0.00012 -0.00002 -0.00007
Ni14 0.00009 0.00001 0.00001
Ni15 -0.00004 -0.00009 -0.00004
Ni16 0.00032 0.00006 -0.00005
Ni17 0.00000 0.00018 0.00004
Ni18 0.00000 -0.00018 -0.00014
Ni19 0.00002 0.00000 0.00008
Ni20 -0.00012 -0.00002 0.00009
Ni21 0.00003 0.00002 -0.00005
Ni22 -0.00010 -0.00003 0.00012
Ni23 -0.00006 0.00020 -0.00050
Ni24 0.00004 -0.00021 0.00013
In1 -0.00017 -0.00006 -0.00008
In2 -0.00006 0.00004 -0.00001
In3 -0.00001 -0.00012 0.00007
In4 -0.00002 0.00008 0.00010
In5 0.00001 0.00011 -0.00003
In6 -0.00005 -0.00002 0.00066
In7 -0.00049 0.00017 0.00048
In8 0.00002 -0.00022 -0.00026
In9 0.00001 -0.00009 -0.00003
In10 0.00002 0.00009 0.00008
In11 0.00001 -0.00003 0.00001
In12 -0.00009 -0.00059 -0.00091
In13 0.00012 0.00014 -0.00002
In14 0.00000 -0.00009 -0.00018
In15 -0.00003 0.00024 0.00029
In16 -0.00004 -0.00020 -0.00022

Ni9 moved by 0.00000 0.01500 0.00000; energy -245368.078395
Si1 -0.00004 0.00003 -0.00010
Si2 0.00004 0.02954 0.01425
Si3 -0.00002 0.01144 -0.01863
Si4 0.00001 0.00012 -0.00003
Si5 -0.00005 0.00030 0.00041
Si6 0.00006 0.00205 0.00055
Si7 0.00013 0.02820 0.01263
Si8 -0.00004 -0.00018 0.00007
Si9 0.00000 -0.00010 0.00015
Si10 -0.00014 0.01187 -0.01957
Si11 0.00010 0.00154 0.00053
Si12 -0.00002 -0.00001 0.00017
Si13 -0.00004 0.00010 -0.00013
Si14 0.00003 -0.00010 0.00014
Si15 -0.00001 -0.00007 0.00006
Si16 0.00002 0.00010 0.00008
Si17 -0.00008 0.00008 0.00010
Si18 0.00005 -0.00012 -0.00011
Si19 0.00003 0.00014 -0.00009
Si20 -0.00001 -0.00011 0.00008
Si21 0.00012 0.00009 0.00070
Si22 0.00001 0.00011 -0.00006
Si23 0.00000 -0.00004 -0.00011
Si24 -0.00006 -0.00039 -0.00025
Ni1 -0.00008 0.00001 -0.00020
Ni2 0.00011 0.00561 0.00731
Ni3 -0.00006 0.00014 0.00019
Ni4 0.00014 0.00008 -0.00023
Ni5 0.00002 0.00007 -0.00191
Ni6 0.00001 -0.00031 -0.00027
Ni7 0.00000 0.00743 0.01027
Ni8 -0.00001 -0.00004 -0.00036
Ni9 -0.00001 -0.29215 -0.01144
Ni10 -0.00026 0.19513 0.00770
Ni11 -0.00002 0.00018 -0.00016
Ni12 0.00001 -0.00055 -0.00101
Ni13 -0.00013 -0.00003 0.00008
Ni14 0.00007 0.00002 -0.00001
Ni15 -0.00003 -0.00010 0.00008
Ni16 0.00031 0.00011 -0.00015
Ni17 0.00000 0.00019 0.00004
Ni18 -0.00001 -0.00017 -0.00019
Ni19 0.00001 0.00000 0.00012
Ni20 -0.00012 0.00004 0.00000
Ni21 0.00003 0.00001 -0.00006
Ni22 -0.00010 -0.00001 0.00011
Ni23 -0.00010 0.00020 -0.00048
Ni24 0.00003 -0.00020 0.00008
In1 -0.00001 0.00020 0.00003
In2 -0.00001 -0.00008 -0.00047
In3 -0.00002 -0.00014 0.00006
In4 -0.00001 0.00004 0.00008
In5 0.00002 0.00018 0.00004
In6 0.00006 0.00004 0.00072
In7 -0.00013 0.00039 0.00039
In8 0.00002 -0.00023 -0.00028
In9 0.00001 -0.00010 0.00000
In10 0.00002 0.00010 0.00004
In11 0.00001 -0.00002 0.00006
In12 0.00010 -0.00077 -0.00112
In13 0.00012 0.00041 0.00015
In14 0.00001 -0.00012 -0.00015
In15 -0.00002 0.00027 0.00026
In16 -0.00008 -0.00039 -0.00015

Ni9 moved by 0.00000 -0.01500 0.00000; energy -245368.078465
Si1 -0.00003 0.00002 -0.00016
Si2 0.00008 -0.02959 -0.01295
Si3 -0.00003 -0.01197 0.01949
Si4 0.00002 0.00010 -0.00012
Si5 -0.00005 -0.00009 -0.00015
Si6 0.00006 -0.00204 -0.00047
Si7 0.00003 -0.02709 -0.01483
Si8 -0.00003 -0.00003 0.00007
Si9 -0.00002 -0.00001 0.00005
Si10 -0.00014 -0.01217 0.01807
Si11 0.00009 -0.00155 -0.00134
Si12 0.00001 0.00007 0.00001
Si13 -0.00006 0.00019 -0.00004
Si14 0.00004 -0.00008 0.00015
Si15 -0.00001 -0.00010 0.00002
Si16 0.00003 0.00014 -0.00002
Si17 -0.00008 0.00000 0.00010
Si18 0.00004 -0.00008 -0.00011
Si19 0.00003 0.00012 -0.00009
Si20 -0.00002 -0.00041 0.00013
Si21 0.00011 0.00023 0.00053
Si22 0.00001 0.00012 -0.00007
Si23 0.00000 -0.00002 -0.00019
Si24 -0.00003 0.00016 -0.00036
Ni1 -0.00009 0.00000 0.00024
Ni2 0.00009 -0.00532 -0.00682
Ni3 -0.00005 -0.00014 -0.00012
Ni4 0.00013 0.00000 0.00008
Ni5 -0.00001 0.00042 0.00194
Ni6 0.00001 0.00003 0.00029
Ni7 0.00000 -0.00751 -0.01057
Ni8 0.00000 -0.00005 0.00017
Ni9 0.00011 0.29250 0.01195
Ni10 -0.00030 -0.19504 -0.00724
Ni11 -0.00004 0.00018 -0.00003
Ni12 0.00003 0.00007 0.00248
Ni13 -0.00012 0.00000 -0.00021
Ni14 0.00007 0.00001 0.00002
Ni15 -0.00003 -0.00007 -0.00016
Ni16 0.00032 0.00000 0.00007
Ni17 0.00000 0.00019 0.00004
Ni18 0.00000 -0.00020 -0.00008
Ni19 0.00001 0.00000 0.00004
Ni20 -0.00012 -0.00009 0.00016
Ni21 0.00002 0.00002 -0.00005
Ni22 -0.00010 -0.00003 0.00012
Ni23 -0.00010 0.00019 -0.00051
Ni24 0.00004 -0.00021 0.00017
In1 -0.00001 -0.00031 -0.00019
In2 0.00000 0.00017 0.00042
In3 -0.00002 -0.00010 0.00009
In4 -0.00001 0.00012 0.00011
In5 0.00001 0.00006 -0.00009
In6 0.00006 -0.00011 0.00062
In7 -0.00014 -0.00005 0.00054
In8 0.00003 -0.00020 -0.00023
In9 0.00001 -0.00008 -0.00003
In10 0.00001 0.00008 0.00010
In11 0.00000 -0.00003 -0.00003
In12 0.00010 -0.00040 -0.00068
In13 0.00011 -0.00014 -0.00017
In14 0.00000 -0.00008 -0.00019
In15 -0.00002 0.00021 0.00032
In16 -0.00007 0.00000 -0.00028

Ni9 moved by 0.00051 0.00050 0.01498; energy -245368.079585
Si1 -0.00004 -0.00016 -0.00042
Si2 0.00289 0.01665 0.01329
Si3 0.00003 -0.02273 0.04692
Si4 0.00001 0.00029 -0.00004
Si5 -0.00004 -0.00013 0.00018
Si6 -0.00001 0.00226 -0.00231
Si7 0.00268 0.01812 0.01330
Si8 -0.00004 -0.00008 -0.00012
Si9 0.00000 -0.00013 0.00010
Si10 -0.00010 -0.02007 0.03982
Si11 0.00003 0.00180 -0.00217
Si12 -0.00002 0.00007 0.00001
Si13 -0.00004 0.00019 -0.00021
Si14 0.00004 -0.00012 0.00015
Si15 -0.00002 -0.00004 -0.00001
Si16 0.00003 0.00012 -0.00016
Si17 -0.00008 0.00019 0.00012
Si18 0.00005 -0.00006 -0.00016
Si19 0.00004 0.00014 -0.00005
Si20 -0.00001 -0.00027 0.00007
Si21 0.00012 0.00019 0.00051
Si22 0.00001 0.00013 -0.00011
Si23 0.00000 -0.00004 -0.00016
Si24 -0.00006 -0.00017 -0.00038
Ni1 -0.00008 -0.00015 -0.00020
Ni2 -0.00024 0.01280 0.02019
Ni3 -0.00006 0.00022 0.00026
Ni4 0.00014 0.00000 -0.00010
Ni5 0.00008 0.00027 0.00744
Ni6 0.00001 -0.00002 0.00029
Ni7 -0.00036 0.01502 0.02197
Ni8 0.00000 -0.00019 0.00003
Ni9 -0.00373 -0.02111 -0.13466
Ni10 -0.00136 -0.00011 -0.03097
Ni11 -0.00002 0.00020 -0.00017
Ni12 0.00009 -0.00031 0.00847
Ni13 -0.00013 -0.00006 0.00013
Ni14 0.00007 0.00006 -0.00006
Ni15 -0.00003 -0.00002 -0.00003
Ni16 0.00031 -0.00006 0.00005
Ni17 0.00000 0.00012 0.00017
Ni18 -0.00001 -0.00023 0.00002
Ni19 0.00001 0.00001 -0.00001
Ni20 -0.00012 0.00006 -0.00012
Ni21 0.00004 0.00004 -0.00012
Ni22 -0.00011 -0.00008 0.00019
Ni23 -0.00010 0.00018 0.00002
Ni24 0.00004 -0.00025 0.00018
In1 0.00000 -0.00038 -0.00023
In2 0.00000 -0.00060 0.00020
In3 -0.00002 -0.00013 0.00005
In4 -0.00001 0.00011 0.00006
In5 0.00002 0.00013 -0.00001
In6 0.00006 -0.00102 0.00124
In7 -0.00012 -0.00017 0.00012
In8 0.00002 -0.00021 -0.00022
In9 0.00001 -0.00015 -0.00001
In10 0.00001 0.00013 0.00002
In11 0.00000 0.00001 0.00000
In12 0.00010 -0.00033 -0.00220
In13 0.00011 0.00006 0.00026
In14 0.00000 -0.00010 -0.00015
In15 -0.00002 0.00025 0.00027
In16 -0.00008 -0.00014 -0.00053

Ni9 moved by -0.00051 -0.00050 -0.01498; energy -245368.079616
Si1 -0.00003 0.00021 0.00015
Si2 -0.00259 -0.01665 -0.01320
Si3 -0.00010 0.02025 -0.04406
Si4 0.00002 -0.00007 -0.00009
Si5 -0.00006 0.00035 0.00011
Si6 0.00013 -0.00230 0.00242
Si7 -0.00269 -0.01711 -0.01426
Si8 -0.00003 -0.00013 0.00025
Si9 -0.00001 0.00003 0.00011
Si10 -0.00017 0.02170 -0.04315
Si11 0.00017 -0.00180 0.00132
Si12 0.00000 -0.00002 0.00018
Si13 -0.00005 0.00010 0.00006
Si14 0.00003 -0.00006 0.00014
Si15 -0.00001 -0.00013 0.00009
Si16 0.00003 0.00013 0.00022
Si17 -0.00008 -0.00011 0.00008
Si18 0.00004 -0.00013 -0.00006
Si19 0.00003 0.00011 -0.00013
Si20 -0.00002 -0.00025 0.00015
Si21 0.00012 0.00012 0.00072
Si22 0.00001 0.00009 -0.00002
Si23 0.00000 -0.00003 -0.00015
Si24 -0.00004 -0.00005 -0.00023
Ni1 -0.00009 0.00014 0.00029
Ni2 0.00043 -0.01167 -0.01882
Ni3 -0.00005 -0.00022 -0.00017
Ni4 0.00013 0.00009 -0.00005
Ni5 -0.00006 0.00026 -0.00737
Ni6 0.00001 -0.00025 -0.00032
Ni7 0.00038 -0.01610 -0.02321
Ni8 -0.00001 0.00011 -0.00022
Ni9 0.00383 0.02169 0.13519
Ni10 0.00080 0.00020 0.03127
Ni11 -0.00004 0.00016 -0.00002
Ni12 -0.00005 -0.00023 -0.00709
Ni13 -0.00013 0.00003 -0.00027
Ni14 0.00007 -0.00003 0.00008
Ni15 -0.00003 -0.00015 -0.00006
Ni16 0.00033 0.00018 -0.00014
Ni17 0.00000 0.00025 -0.00009
Ni18 0.00000 -0.00015 -0.00028
Ni19 0.00001 0.00000 0.00016
Ni20 -0.00012 -0.00011 0.00028
Ni21 0.00002 0.00000 0.00002
Ni22 -0.00010 0.00003 0.00004
Ni23 -0.00011 0.00021 -0.00099
Ni24 0.00004 -0.00017 0.00007
In1 -0.00002 0.00030 0.00002
In2 0.00000 0.00066 -0.00026
In3 -0.00002 -0.00011 0.00010
In4 -0.00001 0.00006 0.00013
In5 0.00002 0.00011 -0.00003
In6 0.00006 0.00096 0.00010
In7 -0.00015 0.00051 0.00083
In8 0.00003 -0.00022 -0.00029
In9 0.00001 -0.00002 -0.00003
In10 0.00002 0.00004 0.00013
In11 0.00000 -0.00006 0.00002
In12 0.00010 -0.00083 0.00039
In13 0.00012 0.00023 -0.00028
In14 0.00000 -0.00010 -0.00020
In15 -0.00003 0.00023 0.00032
In16 -0.00008 -0.00025 0.00011

Ni10 moved by 0.01500 0.00000 0.00000; energy -245368.080165
Si1 0.00002 0.00002 -0.00013
Si2 0.05392 -0.00160 0.00083
Si3 0.00721 -0.00027 -0.00022
Si4 0.00006 0.00011 -0.00008
Si5 0.00016 0.00009 0.00012
Si6 0.00143 -0.00003 -0.00013
Si7 0.04926 0.00202 -0.00126
Si8 0.00000 -0.00009 0.00007
Si9 0.00002 -0.00005 0.00010
Si10 0.00635 -0.00014 -0.00011
Si11 0.00195 0.00001 -0.00028
Si12 -0.00002 0.00003 0.00009
Si13 -0.00006 0.00014 -0.00008
Si14 0.00004 -0.00010 0.00014
Si15 -0.00001 -0.00008 0.00004
Si16 0.00005 0.00012 0.00003
Si17 -0.00008 0.00005 0.00010
Si18 0.00004 -0.00010 -0.00011
Si19 0.00003 0.00014 -0.00009
Si20 -0.00001 -0.00026 0.00010
Si21 0.00013 0.00016 0.00062
Si22 0.00000 0.00012 -0.00007
Si23 0.00000 -0.00003 -0.00016
Si24 -0.00002 -0.00011 -0.00031
Ni1 0.00000 0.00000 0.00001
Ni2 -0.01373 0.00003 -0.00014
Ni3 -0.00002 0.00001 0.00004
Ni4 0.00020 0.00003 -0.00007
Ni5 -0.00042 0.00029 0.00011
Ni6 0.00012 -0.00014 0.00003
Ni7 -0.01320 0.00007 0.00028
Ni8 -0.00001 -0.00004 -0.00009
Ni9 -0.03203 0.00017 0.00031
Ni10 -0.06099 0.00016 0.00015
Ni11 -0.00006 0.00017 -0.00009
Ni12 0.00000 -0.00029 0.00062
Ni13 -0.00012 -0.00002 -0.00006
Ni14 0.00007 0.00001 0.00001
Ni15 -0.00004 -0.00009 -0.00004
Ni16 0.00035 0.00006 -0.00004
Ni17 0.00000 0.00019 0.00004
Ni18 -0.00001 -0.00019 -0.00013
Ni19 0.00001 0.00000 0.00008
Ni20 -0.00012 -0.00003 0.00008
Ni21 0.00003 0.00002 -0.00006
Ni22 -0.00011 -0.00003 0.00011
Ni23 -0.00004 0.00020 -0.00050
Ni24 0.00004 -0.00021 0.00013
In1 -0.00082 -0.00006 -0.00008
In2 0.00063 0.00004 -0.00001
In3 -0.00001 -0.00012 0.00007
In4 -0.00002 0.00009 0.00010
In5 -0.00001 0.00012 -0.00003
In6 0.00036 -0.00003 0.00066
In7 -0.00061 0.00019 0.00046
In8 0.00002 -0.00022 -0.00026
In9 0.00002 -0.00009 -0.00002
In10 0.00001 0.00009 0.00007
In11 0.00001 -0.00003 0.00001
In12 -0.00002 -0.00059 -0.00090
In13 0.00012 0.00014 -0.00001
In14 -0.00001 -0.00010 -0.00018
In15 -0.00002 0.00024 0.00029
In16 -0.00004 -0.00020 -0.00020

Ni10 moved by -0.01500 0.00000 0.00000; energy -245368.080165
Si1 -0.00008 0.00002 -0.00013
Si2 -0.05380 -0.00157 0.00080
Si3 -0.00727 -0.00026 -0.00023
Si4 -0.00003 0.00012 -0.00007
Si5 -0.00026 0.00010 0.00012
Si6 -0.00132 -0.00002 -0.00015
Si7 -0.04909 0.00194 -0.00119
Si8 -0.00008 -0.00010 0.00006
Si9 -0.00004 -0.00005 0.00010
Si10 -0.00662 -0.00014 -0.00011
Si11 -0.00175 0.00002 -0.00027
Si12 0.00000 0.00003 0.00009
Si13 -0.00003 0.00014 -0.00010
Si14 0.00004 -0.00008 0.00015
Si15 -0.00001 -0.00008 0.00004
Si16 0.00001 0.00012 0.00003
Si17 -0.00007 0.00004 0.00010
Si18 0.00004 -0.00010 -0.00011
Si19 0.00003 0.00012 -0.00009
Si20 -0.00002 -0.00026 0.00010
Si21 0.00011 0.00016 0.00062
Si22 0.00001 0.00011 -0.00007
Si23 0.00000 -0.00003 -0.00015
Si24 -0.00007 -0.00011 -0.00031
Ni1 -0.00017 0.00000 0.00003
Ni2 0.01394 0.00004 -0.00017
Ni3 -0.00008 0.00000 0.00003
Ni4 0.00007 0.00004 -0.00007
Ni5 0.00044 0.00030 0.00015
Ni6 -0.00010 -0.00014 0.00003
Ni7 0.01321 0.00007 0.00027
Ni8 0.00000 -0.00004 -0.00011
Ni9 0.03213 0.00017 0.00029
Ni10 0.06042 0.00016 0.00018
Ni11 0.00000 0.00018 -0.00008
Ni12 0.00004 -0.00029 0.00063
Ni13 -0.00013 -0.00002 -0.00006
Ni14 0.00007 0.00002 -0.00001
Ni15 -0.00003 -0.00007 -0.00003
Ni16 0.00029 0.00005 -0.00004
Ni17 0.00000 0.00019 0.00004
Ni18 0.00000 -0.00019 -0.00013
Ni19 0.00001 0.00000 0.00009
Ni20 -0.00012 -0.00002 0.00008
Ni21 0.00003 0.00002 -0.00005
Ni22 -0.00010 -0.00002 0.00011
Ni23 -0.00016 0.00020 -0.00050
Ni24 0.00003 -0.00021 0.00012
In1 0.00080 -0.00006 -0.00009
In2 -0.00064 0.00004 -0.00002
In3 -0.00003 -0.00012 0.00007
In4 0.00000 0.00008 0.00009
In5 0.00005 0.00012 -0.00002
In6 -0.00024 -0.00002 0.00066
In7 0.00034 0.00018 0.00045
In8 0.00003 -0.00022 -0.00026
In9 0.00000 -0.00009 -0.00001
In10 0.00002 0.00009 0.00007
In11 -0.00001 -0.00002 0.00001
In12 0.00022 -0.00059 -0.00089
In13 0.00011 0.00014 -0.00001
In14 0.00001 -0.00010 -0.00017
In15 -0.00003 0.00024 0.00029
In16 -0.00011 -0.00020 -0.00021

Ni10 moved by 0.00000 0.01500 0.00000; energy -245368.078487
Si1 -0.00004 -0.00013 -0.00029
Si2 0.00004 0.02525 -0.00788
Si3 -0.00003 0.01223 0.01177
Si4 0.00002 0.00024 0.00009
Si5 -0.00006 -0.00009 0.00014
Si6 0.00006 0.00155 0.00110
Si7 0.00012 0.02444 -0.00981
Si8 -0.00004 0.00006 -0.00004
Si9 -0.00001 -0.00005 0.00015
Si10 -0.00013 0.00977 0.00743
Si11 0.00009 0.00169 0.00092
Si12 0.00000 0.00011 -0.00005
Si13 -0.00005 0.00018 -0.00004
Si14 0.00004 -0.00009 0.00014
Si15 -0.00002 -0.00007 -0.00003
Si16 0.00003 0.00015 -0.00008
Si17 -0.00008 0.00011 0.00011
Si18 0.00004 -0.00006 -0.00013
Si19 0.00003 0.00013 -0.00006
Si20 -0.00001 -0.00042 0.00016
Si21 0.00011 0.00025 0.00052
Si22 0.00001 0.00012 -0.00011
Si23 0.00000 -0.00002 -0.00018
Si24 -0.00004 0.00008 -0.00047
Ni1 -0.00008 0.00002 -0.00005
Ni2 0.00010 0.00574 -0.02193
Ni3 -0.00005 0.00004 0.00003
Ni4 0.00013 -0.00009 0.00013
Ni5 -0.00001 0.00255 0.00072
Ni6 0.00002 0.00010 -0.00016
Ni7 0.00001 0.00633 -0.02213
Ni8 0.00000 -0.00012 0.00022
Ni9 0.00008 0.19524 -0.00644
Ni10 -0.00033 -0.28647 0.04516
Ni11 -0.00004 0.00018 -0.00014
Ni12 0.00004 0.00209 0.00153
Ni13 -0.00013 -0.00002 -0.00018
Ni14 0.00007 0.00003 0.00000
Ni15 -0.00003 -0.00002 -0.00024
Ni16 0.00032 -0.00013 0.00009
Ni17 0.00000 0.00014 0.00010
Ni18 0.00000 -0.00022 0.00005
Ni19 0.00001 0.00000 -0.00002
Ni20 -0.00012 -0.00003 0.00001
Ni21 0.00003 0.00005 -0.00007
Ni22 -0.00010 -0.00006 0.00017
Ni23 -0.00010 0.00023 -0.00043
Ni24 0.00004 -0.00024 0.00020
In1 -0.00001 -0.00015 0.00041
In2 0.00000 0.00004 -0.00002
In3 -0.00002 -0.00012 0.00006
In4 -0.00001 0.00013 0.00011
In5 0.00002 0.00006 -0.00008
In6 0.00006 -0.00026 0.00035
In7 -0.00014 0.00023 0.00091
In8 0.00002 -0.00018 -0.00022
In9 0.00001 -0.00010 -0.00007
In10 0.00002 0.00008 0.00007
In11 0.00000 -0.00003 -0.00001
In12 0.00010 -0.00065 -0.00115
In13 0.00012 0.00007 0.00005
In14 0.00000 -0.00008 -0.00017
In15 -0.00002 0.00021 0.00029
In16 -0.00008 -0.00005 -0.00052

Ni10 moved by 0.00000 -0.01500 0.00000; energy -245368.078455
Si1 -0.00003 0.00018 0.00003
Si2 0.00007 -0.02647 0.00904
Si3 -0.00002 -0.01248 -0.01100
Si4 0.00001 -0.00001 -0.00025
Si5 -0.00004 0.00028 0.00010
Si6 0.00005 -0.00155 -0.00128
Si7 0.00004 -0.02222 0.00778
Si8 -0.00004 -0.00026 0.00018
Si9 0.00000 -0.00005 0.00005
Si10 -0.00014 -0.01028 -0.00872
Si11 0.00011 -0.00170 -0.00151
Si12 -0.00002 -0.00005 0.00022
Si13 -0.00004 0.00011 -0.00013
Si14 0.00003 -0.00009 0.00015
Si15 -0.00001 -0.00009 0.00011
Si16 0.00002 0.00008 0.00014
Si17 -0.00008 -0.00003 0.00009
Si18 0.00005 -0.00014 -0.00009
Si19 0.00003 0.00013 -0.00012
Si20 -0.00001 -0.00011 0.00005
Si21 0.00012 0.00006 0.00072
Si22 0.00000 0.00010 -0.00003
Si23 0.00000 -0.00004 -0.00012
Si24 -0.00006 -0.00031 -0.00014
Ni1 -0.00009 -0.00002 0.00010
Ni2 0.00010 -0.00572 0.02258
Ni3 -0.00006 -0.00004 0.00004
Ni4 0.00014 0.00016 -0.00027
Ni5 0.00002 -0.00207 -0.00049
Ni6 0.00000 -0.00038 0.00021
Ni7 0.00000 -0.00616 0.02180
Ni8 -0.00001 0.00004 -0.00041
Ni9 0.00003 -0.19492 0.00686
Ni10 -0.00023 0.28658 -0.04490
Ni11 -0.00002 0.00018 -0.00003
Ni12 0.00001 -0.00259 -0.00024
Ni13 -0.00012 -0.00002 0.00006
Ni14 0.00007 0.00000 0.00000
Ni15 -0.00004 -0.00015 0.00017
Ni16 0.00032 0.00024 -0.00017
Ni17 0.00000 0.00023 -0.00002
Ni18 -0.00001 -0.00015 -0.00032
Ni19 0.00001 0.00000 0.00019
Ni20 -0.00012 -0.00002 0.00014
Ni21 0.00003 -0.00001 -0.00004
Ni22 -0.00010 0.00002 0.00006
Ni23 -0.00010 0.00016 -0.00056
Ni24 0.00003 -0.00017 0.00005
In1 -0.00001 0.00001 -0.00058
In2 0.00000 0.00006 0.00000
In3 -0.00001 -0.00012 0.00009
In4 -0.00001 0.00004 0.00008
In5 0.00002 0.00018 0.00003
In6 0.00006 0.00019 0.00096
In7 -0.00013 0.00013 0.00001
In8 0.00003 -0.00026 -0.00029
In9 0.00001 -0.00008 0.00003
In10 0.00002 0.00010 0.00006
In11 0.00000 -0.00002 0.00003
In12 0.00010 -0.00051 -0.00063
In13 0.00011 0.00021 -0.00008
In14 0.00000 -0.00012 -0.00018
In15 -0.00002 0.00027 0.00029
In16 -0.00008 -0.00034 0.00011

Ni10 moved by 0.00051 0.00050 0.01498; energy -245368.079450
Si1 -0.00003 0.00022 -0.00031
Si2 0.00198 -0.00850 0.01405
Si3 0.00021 0.01311 0.02491
Si4 0.00001 -0.00014 -0.00073
Si5 -0.00004 0.00024 0.00061
Si6 0.00011 -0.00014 0.00660
Si7 0.00169 -0.00765 0.01318
Si8 -0.00004 -0.00025 0.00011
Si9 -0.00001 0.00005 -0.00013
Si10 0.00007 0.00763 0.01728
Si11 0.00017 0.00011 0.00633
Si12 -0.00001 -0.00015 0.00011
Si13 -0.00004 0.00017 -0.00007
Si14 0.00003 -0.00008 0.00011
Si15 -0.00001 -0.00011 0.00011
Si16 0.00002 0.00009 0.00013
Si17 -0.00007 -0.00004 0.00014
Si18 0.00004 -0.00016 -0.00008
Si19 0.00003 0.00013 -0.00011
Si20 -0.00002 -0.00018 -0.00018
Si21 0.00012 0.00013 0.00084
Si22 0.00001 0.00012 -0.00001
Si23 0.00000 -0.00001 -0.00021
Si24 -0.00004 -0.00028 -0.00038
Ni1 -0.00008 0.00035 0.00090
Ni2 -0.00039 -0.02832 0.04998
Ni3 -0.00006 -0.00015 0.00008
Ni4 0.00014 0.00030 -0.00005
Ni5 -0.00001 -0.00095 0.00301
Ni6 0.00001 -0.00002 0.00107
Ni7 -0.00045 -0.02564 0.04768
Ni8 -0.00001 -0.00003 -0.00012
Ni9 -0.00104 0.01407 -0.03125
Ni10 -0.00234 0.03535 -0.15792
Ni11 -0.00003 0.00017 0.00005
Ni12 0.00000 -0.00130 0.00467
Ni13 -0.00012 0.00001 -0.00002
Ni14 0.00007 0.00000 0.00002
Ni15 -0.00003 -0.00019 0.00016
Ni16 0.00032 0.00021 0.00014
Ni17 0.00000 0.00025 0.00000
Ni18 -0.00001 -0.00011 -0.00033
Ni19 0.00001 -0.00002 0.00021
Ni20 -0.00013 -0.00003 0.00063
Ni21 0.00003 -0.00003 -0.00001
Ni22 -0.00011 0.00002 0.00006
Ni23 -0.00010 0.00007 -0.00078
Ni24 0.00003 -0.00016 0.00007
In1 -0.00004 0.00158 -0.00078
In2 0.00002 -0.00071 0.00027
In3 -0.00001 -0.00012 0.00009
In4 -0.00002 0.00011 0.00016
In5 0.00002 0.00009 -0.00006
In6 0.00007 0.00026 0.00065
In7 -0.00015 0.00117 -0.00015
In8 0.00003 -0.00015 -0.00024
In9 0.00001 -0.00010 -0.00001
In10 0.00002 0.00009 0.00009
In11 0.00000 -0.00009 -0.00002
In12 0.00010 -0.00037 -0.00075
In13 0.00012 -0.00008 -0.00019
In14 0.00000 -0.00011 -0.00020
In15 -0.00002 0.00027 0.00031
In16 -0.00007 0.00000 0.00029

Ni10 moved by -0.00051 -0.00050 -0.01498; energy -245368.079435
Si1 -0.00003 -0.00017 0.00005
Si2 -0.00175 0.00776 -0.01381
Si3 -0.00027 -0.01205 -0.02298
Si4 0.00002 0.00038 0.00057
Si5 -0.00007 -0.00005 -0.00039
Si6 0.00001 0.00009 -0.00692
Si7 -0.00164 0.00948 -0.01426
Si8 -0.00004 0.00005 0.00003
Si9 -0.00001 -0.00015 0.00033
Si10 -0.00035 -0.00925 -0.01959
Si11 0.00003 -0.00007 -0.00685
Si12 -0.00001 0.00022 0.00007
Si13 -0.00005 0.00013 -0.00010
Si14 0.00004 -0.00010 0.00018
Si15 -0.00002 -0.00005 -0.00003
Si16 0.00003 0.00014 -0.00006
Si17 -0.00008 0.00012 0.00006
Si18 0.00005 -0.00004 -0.00013
Si19 0.00004 0.00013 -0.00007
Si20 -0.00001 -0.00035 0.00038
Si21 0.00011 0.00019 0.00041
Si22 0.00001 0.00011 -0.00013
Si23 0.00000 -0.00005 -0.00009
Si24 -0.00005 0.00005 -0.00025
Ni1 -0.00008 -0.00034 -0.00084
Ni2 0.00056 0.02655 -0.04734
Ni3 -0.00005 0.00015 -0.00003
Ni4 0.00013 -0.00023 -0.00009
Ni5 0.00003 0.00141 -0.00266
Ni6 0.00001 -0.00025 -0.00099
Ni7 0.00048 0.02760 -0.05009
Ni8 0.00000 -0.00005 -0.00009
Ni9 0.00114 -0.01379 0.03193
Ni10 0.00177 -0.03550 0.15789
Ni11 -0.00003 0.00018 -0.00022
Ni12 0.00004 0.00083 -0.00351
Ni13 -0.00013 -0.00006 -0.00009
Ni14 0.00007 0.00003 -0.00003
Ni15 -0.00003 0.00002 -0.00023
Ni16 0.00031 -0.00009 -0.00023
Ni17 0.00000 0.00013 0.00008
Ni18 0.00000 -0.00026 0.00005
Ni19 0.00001 0.00001 -0.00004
Ni20 -0.00012 -0.00002 -0.00047
Ni21 0.00002 0.00007 -0.00009
Ni22 -0.00010 -0.00008 0.00017
Ni23 -0.00011 0.00033 -0.00022
Ni24 0.00004 -0.00025 0.00018
In1 0.00002 -0.00174 0.00063
In2 -0.00002 0.00083 -0.00026
In3 -0.00002 -0.00012 0.00005
In4 0.00000 0.00005 0.00003
In5 0.00002 0.00015 0.00001
In6 0.00004 -0.00035 0.00064
In7 -0.00012 -0.00078 0.00104
In8 0.00002 -0.00029 -0.00028
In9 0.00002 -0.00008 -0.00002
In10 0.00001 0.00009 0.00005
In11 0.00000 0.00004 0.00005
In12 0.00010 -0.00082 -0.00106
In13 0.00012 0.00036 0.00019
In14 0.00000 -0.00009 -0.00015
In15 -0.00002 0.00021 0.00027
In16 -0.00008 -0.00038 -0.00070

Ni11 moved by 0.01500 0.00000 0.00000; energy -245368.079456
Si1 0.00062 0.00001 -0.00011
Si2 0.00010 -0.00018 0.00012
Si3 -0.00005 -0.00026 -0.00007
Si4 -0.00014 0.00012 -0.00007
Si5 0.00033 0.00009 0.00013
Si6 0.00012 -0.00001 -0.00005
Si7 0.00009 0.00071 -0.00056
Si8 0.00162 -0.00002 0.00006
Si9 0.07711 -0.00161 -0.00130
Si10 -0.00015 -0.00015 -0.00027
Si11 0.00011 0.00000 -0.00033
Si12 -0.00207 0.00023 0.00001
Si13 -0.00004 0.00013 -0.00009
Si14 0.00006 -0.00009 0.00015
Si15 0.00001 -0.00008 0.00004
Si16 0.00002 0.00012 0.00003
Si17 -0.00007 0.00004 0.00009
Si18 0.00003 -0.00009 -0.00011
Si19 0.00006 0.00013 -0.00009
Si20 -0.00001 -0.00025 0.00010
Si21 0.00012 0.00015 0.00062
Si22 0.00004 0.00012 -0.00007
Si23 -0.00016 -0.00005 -0.00015
Si24 -0.00004 -0.00011 -0.00030
Ni1 0.00051 0.00002 0.00001
Ni2 0.00012 -0.00001 0.00002
Ni3 0.00196 0.00000 0.00006
Ni4 0.00012 0.00006 -0.00009
Ni5 -0.00004 0.00023 0.00009
Ni6 -0.00061 -0.00014 0.00001
Ni7 -0.00001 0.00010 0.00010
Ni8 0.05628 0.00134 -0.00083
Ni9 0.00006 0.00017 0.00029
Ni10 -0.00031 0.00005 0.00018
Ni11 -0.15482 -0.00018 0.00149
Ni12 0.00003 -0.00023 0.00067
Ni13 -0.00012 -0.00002 -0.00005
Ni14 0.00007 0.00001 0.00000
Ni15 -0.00003 -0.00008 -0.00003
Ni16 0.00032 0.00006 -0.00004
Ni17 -0.00001 0.00018 0.00004
Ni18 -0.00001 -0.00019 -0.00013
Ni19 0.00000 0.00000 0.00009
Ni20 -0.00012 -0.00003 0.00007
Ni21 0.00005 0.00001 -0.00006
Ni22 -0.00011 -0.00002 0.00012
Ni23 -0.00011 0.00020 -0.00049
Ni24 0.00027 -0.00021 0.00013
In1 0.00005 -0.00006 -0.00007
In2 -0.00018 0.00004 -0.00001
In3 0.00009 -0.00011 0.00007
In4 -0.00039 0.00008 0.00011
In5 0.02000 0.00038 0.00056
In6 0.00006 -0.00003 0.00067
In7 -0.00013 0.00018 0.00046
In8 -0.00094 -0.00023 -0.00023
In9 0.00002 -0.00009 -0.00002
In10 0.00002 0.00009 0.00007
In11 0.00043 -0.00003 0.00001
In12 0.00011 -0.00059 -0.00089
In13 0.00011 0.00014 -0.00002
In14 -0.00022 -0.00011 -0.00017
In15 -0.00013 0.00025 0.00029
In16 -0.00008 -0.00020 -0.00021

Ni11 moved by -0.01500 0.00000 0.00000; energy -245368.079459
Si1 -0.00069 0.00002 -0.00011
Si2 0.00002 -0.00017 0.00011
Si3 -0.00001 -0.00026 -0.00008
Si4 0.00017 0.00012 -0.00008
Si5 -0.00044 0.00009 0.00014
Si6 0.00000 -0.00001 -0.00004
Si7 0.00008 0.00070 -0.00054
Si8 -0.00169 -0.00003 0.00004
Si9 -0.07713 -0.00162 -0.00138
Si10 -0.00013 -0.00014 -0.00026
Si11 0.00009 0.00000 -0.00035
Si12 0.00205 0.00023 0.00001
Si13 -0.00005 0.00015 -0.00008
Si14 0.00002 -0.00010 0.00014
Si15 -0.00003 -0.00008 0.00004
Si16 0.00004 0.00012 0.00003
Si17 -0.00009 0.00004 0.00010
Si18 0.00006 -0.00010 -0.00010
Si19 0.00001 0.00013 -0.00008
Si20 -0.00001 -0.00028 0.00011
Si21 0.00011 0.00016 0.00062
Si22 -0.00002 0.00011 -0.00006
Si23 0.00016 -0.00003 -0.00016
Si24 -0.00005 -0.00011 -0.00031
Ni1 -0.00068 0.00002 0.00001
Ni2 0.00008 0.00000 0.00005
Ni3 -0.00207 0.00003 0.00006
Ni4 0.00015 0.00003 -0.00009
Ni5 0.00006 0.00023 0.00007
Ni6 0.00062 -0.00014 0.00000
Ni7 0.00001 0.00010 0.00010
Ni8 -0.05628 0.00131 -0.00078
Ni9 0.00005 0.00015 0.00027
Ni10 -0.00025 0.00006 0.00018
Ni11 0.15476 -0.00013 0.00156
Ni12 0.00002 -0.00024 0.00067
Ni13 -0.00013 -0.00002 -0.00007
Ni14 0.00008 0.00002 0.00001
Ni15 -0.00003 -0.00009 -0.00004
Ni16 0.00031 0.00006 -0.00004
Ni17 0.00002 0.00019 0.00004
Ni18 0.00000 -0.00019 -0.00013
Ni19 0.00002 0.00000 0.00007
Ni20 -0.00012 -0.00003 0.00009
Ni21 0.00001 0.00002 -0.00005
Ni22 -0.00010 -0.00003 0.00011
Ni23 -0.00010 0.00020 -0.00049
Ni24 -0.00020 -0.00020 0.00012
In1 -0.00007 -0.00007 -0.00008
In2 0.00017 0.00005 -0.00002
In3 -0.00012 -0.00012 0.00007
In4 0.00037 0.00008 0.00011
In5 -0.01996 0.00037 0.00052
In6 0.00005 -0.00001 0.00066
In7 -0.00014 0.00017 0.00046
In8 0.00099 -0.00024 -0.00024
In9 0.00000 -0.00009 -0.00002
In10 0.00001 0.00009 0.00007
In11 -0.00042 -0.00001 0.00001
In12 0.00009 -0.00059 -0.00090
In13 0.00012 0.00013 0.00000
In14 0.00023 -0.00010 -0.00018
In15 0.00008 0.00024 0.00029
In16 -0.00008 -0.00019 -0.00021

Ni11 moved by 0.00000 0.01500 0.00000; energy -245368.079446
Si1 -0.00003 0.00046 -0.00030
Si2 0.00006 -0.00027 0.00004
Si3 -0.00003 -0.00018 -0.00013
Si4 0.00002 0.00003 0.00038
Si5 -0.00006 0.00016 0.00027
Si6 0.00006 -0.00004 0.00000
Si7 0.00008 0.00078 -0.00049
Si8 -0.00004 -0.00083 -0.00369
Si9 0.00001 0.02752 0.02142
Si10 -0.00014 -0.00019 -0.00023
Si11 0.00011 0.00001 -0.00034
Si12 0.00000 0.09061 0.00471
Si13 -0.00004 0.00014 -0.00006
Si14 0.00003 -0.00007 0.00011
Si15 -0.00002 -0.00009 0.00002
Si16 0.00003 0.00013 0.00001
Si17 -0.00007 0.00004 0.00008
Si18 0.00005 -0.00006 -0.00012
Si19 0.00003 0.00016 -0.00003
Si20 -0.00001 -0.00026 0.00012
Si21 0.00011 0.00016 0.00060
Si22 0.00001 0.00010 -0.00013
Si23 0.00000 -0.00017 -0.00030
Si24 -0.00004 -0.00010 -0.00034
Ni1 -0.00009 -0.00003 -0.00005
Ni2 0.00010 0.00001 0.00013
Ni3 -0.00005 -0.00020 0.00027
Ni4 0.00014 0.00275 -0.00121
Ni5 0.00000 0.00031 0.00005
Ni6 0.00001 0.00005 -0.00009
Ni7 0.00001 0.00004 0.00012
Ni8 0.00002 0.04290 -0.02088
Ni9 0.00005 0.00016 0.00030
Ni10 -0.00029 0.00006 0.00018
Ni11 -0.00008 -0.16094 -0.00992
Ni12 0.00002 -0.00021 0.00065
Ni13 -0.00013 0.00001 -0.00012
Ni14 0.00008 0.00001 0.00009
Ni15 -0.00003 -0.00007 -0.00007
Ni16 0.00032 0.00003 -0.00001
Ni17 0.00000 0.00017 0.00007
Ni18 0.00000 -0.00020 -0.00008
Ni19 0.00001 0.00008 -0.00003
Ni20 -0.00012 -0.00002 0.00008
Ni21 0.00003 -0.00005 -0.00013
Ni22 -0.00010 0.00004 0.00009
Ni23 -0.00010 0.00017 -0.00044
Ni24 0.00004 -0.00008 0.00047
In1 0.00000 -0.00009 0.00020
In2 -0.00001 0.00001 0.00023
In3 -0.00002 -0.00015 0.00024
In4 0.00000 -0.00071 -0.00013
In5 0.00002 -0.00122 0.01078
In6 0.00007 -0.00005 0.00065
In7 -0.00015 0.00021 0.00046
In8 0.00002 -0.00044 -0.00235
In9 0.00001 -0.00010 -0.00002
In10 0.00001 0.00010 0.00009
In11 0.00000 -0.00047 -0.00022
In12 0.00010 -0.00057 -0.00091
In13 0.00011 0.00014 -0.00005
In14 0.00000 0.00019 -0.00031
In15 -0.00002 0.00030 0.00048
In16 -0.00007 -0.00019 -0.00022

Ni11 moved by 0.00000 -0.01500 0.00000; energy -245368.079350
Si1 -0.00004 -0.00043 0.00009
Si2 0.00006 -0.00007 0.00020
Si3 -0.00003 -0.00034 -0.00001
Si4 0.00001 0.00019 -0.00052
Si5 -0.00004 0.00004 -0.00001
Si6 0.00006 0.00002 -0.00010
Si7 0.00009 0.00063 -0.00062
Si8 -0.00004 0.00088 0.00331
Si9 -0.00002 -0.02796 -0.02213
Si10 -0.00013 -0.00010 -0.00031
Si11 0.00009 0.00000 -0.00034
Si12 -0.00002 -0.09321 -0.00375
Si13 -0.00005 0.00015 -0.00011
Si14 0.00004 -0.00012 0.00018
Si15 -0.00001 -0.00007 0.00006
Si16 0.00003 0.00011 0.00005
Si17 -0.00008 0.00004 0.00011
Si18 0.00004 -0.00014 -0.00010
Si19 0.00004 0.00010 -0.00015
Si20 -0.00001 -0.00027 0.00009
Si21 0.00012 0.00016 0.00063
Si22 0.00001 0.00012 -0.00001
Si23 0.00000 0.00010 -0.00001
Si24 -0.00005 -0.00012 -0.00027
Ni1 -0.00008 0.00005 0.00007
Ni2 0.00010 -0.00002 -0.00006
Ni3 -0.00005 0.00020 -0.00017
Ni4 0.00013 -0.00267 0.00102
Ni5 0.00001 0.00015 0.00011
Ni6 0.00000 -0.00034 0.00012
Ni7 0.00000 0.00017 0.00008
Ni8 -0.00003 -0.04285 0.01968
Ni9 0.00005 0.00016 0.00025
Ni10 -0.00028 0.00005 0.00019
Ni11 0.00002 0.16395 0.01119
Ni12 0.00003 -0.00027 0.00069
Ni13 -0.00012 -0.00005 0.00000
Ni14 0.00006 0.00002 -0.00009
Ni15 -0.00003 -0.00009 0.00000
Ni16 0.00032 0.00008 -0.00007
Ni17 0.00001 0.00020 0.00001
Ni18 -0.00001 -0.00018 -0.00019
Ni19 0.00001 -0.00008 0.00018
Ni20 -0.00012 -0.00003 0.00009
Ni21 0.00003 0.00008 0.00002
Ni22 -0.00011 -0.00009 0.00013
Ni23 -0.00010 0.00022 -0.00054
Ni24 0.00003 -0.00034 -0.00022
In1 -0.00002 -0.00004 -0.00036
In2 0.00000 0.00008 -0.00028
In3 -0.00001 -0.00009 -0.00010
In4 -0.00001 0.00088 0.00036
In5 0.00001 0.00142 -0.01074
In6 0.00005 0.00000 0.00068
In7 -0.00012 0.00014 0.00046
In8 0.00003 0.00001 0.00192
In9 0.00001 -0.00008 -0.00002
In10 0.00002 0.00008 0.00005
In11 0.00000 0.00043 0.00023
In12 0.00010 -0.00060 -0.00089
In13 0.00012 0.00014 0.00002
In14 0.00001 -0.00039 -0.00001
In15 -0.00003 0.00018 0.00009
In16 -0.00008 -0.00020 -0.00021

Ni11 moved by 0.00051 0.00050 0.01498; energy -245368.080111
Si1 -0.00002 0.00055 0.00057
Si2 0.00006 -0.00011 0.00002
Si3 -0.00003 -0.00031 -0.00027
Si4 0.00002 0.00036 -0.00103
Si5 -0.00003 -0.00004 -0.00082
Si6 0.00006 0.00033 -0.00023
Si7 0.00008 0.00060 -0.00045
Si8 0.00002 0.00053 0.00702
Si9 0.00254 0.02631 0.02637
Si10 -0.00014 -0.00006 -0.00031
Si11 0.00010 0.00001 -0.00029
Si12 -0.00008 -0.00359 -0.00011
Si13 -0.00005 0.00013 -0.00011
Si14 0.00003 -0.00015 0.00007
Si15 -0.00001 -0.00004 -0.00004
Si16 0.00003 0.00011 0.00009
Si17 -0.00009 -0.00003 0.00016
Si18 0.00005 -0.00028 -0.00001
Si19 0.00003 0.00033 0.00013
Si20 -0.00001 -0.00023 0.00006
Si21 0.00011 0.00013 0.00064
Si22 0.00001 -0.00015 -0.00049
Si23 -0.00001 0.00005 -0.00046
Si24 -0.00004 -0.00014 -0.00028
Ni1 -0.00006 0.00094 0.00137
Ni2 0.00010 0.00002 0.00045
Ni3 0.00002 -0.00202 0.00824
Ni4 0.00014 0.00131 0.00388
Ni5 0.00000 0.00026 0.00049
Ni6 -0.00002 -0.00024 0.00169
Ni7 0.00000 0.00017 -0.00007
Ni8 0.00187 -0.01716 -0.00451
Ni9 0.00006 0.00010 0.00021
Ni10 -0.00029 0.00000 0.00031
Ni11 -0.00524 -0.01598 -0.06273
Ni12 0.00003 -0.00023 0.00078
Ni13 -0.00013 -0.00004 -0.00001
Ni14 0.00007 0.00012 0.00005
Ni15 -0.00003 -0.00012 0.00001
Ni16 0.00032 0.00012 -0.00007
Ni17 0.00000 0.00026 0.00002
Ni18 0.00000 -0.00012 -0.00030
Ni19 0.00001 -0.00015 0.00086
Ni20 -0.00012 -0.00003 0.00021
Ni21 0.00003 -0.00031 -0.00004
Ni22 -0.00010 0.00028 -0.00014
Ni23 -0.00011 0.00022 -0.00060
Ni24 0.00005 0.00015 0.00124
In1 0.00001 0.00004 -0.00004
In2 -0.00003 0.00015 -0.00007
In3 -0.00001 0.00074 0.00092
In4 -0.00002 -0.00191 -0.00496
In5 0.00076 0.00717 0.02307
In6 0.00007 0.00000 0.00066
In7 -0.00014 0.00015 0.00042
In8 -0.00002 0.00202 0.00154
In9 0.00001 -0.00009 0.00004
In10 0.00002 0.00013 0.00014
In11 0.00001 0.00021 -0.00023
In12 0.00010 -0.00059 -0.00086
In13 0.00011 0.00014 -0.00001
In14 0.00000 0.00047 -0.00230
In15 -0.00003 -0.00027 0.00028
In16 -0.00007 -0.00021 -0.00021

Ni11 moved by -0.00051 -0.00050 -0.01498; energy -245368.080168
Si1 -0.00005 -0.00060 -0.00086
Si2 0.00006 -0.00022 0.00022
Si3 -0.00002 -0.00022 0.00013
Si4 0.00002 -0.00013 0.00092
Si5 -0.00007 0.00024 0.00111
Si6 0.00006 -0.00035 0.00016
Si7 0.00009 0.00081 -0.00065
Si8 -0.00009 0.00022 -0.00826
Si9 -0.00279 -0.02733 -0.02625
Si10 -0.00014 -0.00024 -0.00022
Si11 0.00010 -0.00001 -0.00039
Si12 0.00007 0.00382 -0.00015
Si13 -0.00004 0.00016 -0.00007
Si14 0.00004 -0.00003 0.00022
Si15 -0.00001 -0.00012 0.00012
Si16 0.00002 0.00012 -0.00003
Si17 -0.00007 0.00011 0.00004
Si18 0.00004 0.00008 -0.00021
Si19 0.00004 -0.00007 -0.00031
Si20 -0.00001 -0.00030 0.00015
Si21 0.00012 0.00018 0.00060
Si22 0.00001 0.00037 0.00035
Si23 0.00001 -0.00012 0.00012
Si24 -0.00005 -0.00008 -0.00033
Ni1 -0.00011 -0.00090 -0.00139
Ni2 0.00010 -0.00004 -0.00038
Ni3 -0.00013 0.00203 -0.00817
Ni4 0.00013 -0.00139 -0.00410
Ni5 0.00001 0.00020 -0.00034
Ni6 0.00003 -0.00005 -0.00170
Ni7 0.00000 0.00003 0.00027
Ni8 -0.00196 0.01704 0.00454
Ni9 0.00005 0.00023 0.00036
Ni10 -0.00028 0.00011 0.00005
Ni11 0.00541 0.01593 0.06350
Ni12 0.00002 -0.00024 0.00055
Ni13 -0.00012 0.00000 -0.00011
Ni14 0.00007 -0.00009 -0.00006
Ni15 -0.00003 -0.00005 -0.00008
Ni16 0.00032 0.00000 -0.00001
Ni17 0.00000 0.00011 0.00007
Ni18 -0.00001 -0.00025 0.00003
Ni19 0.00001 0.00015 -0.00069
Ni20 -0.00012 -0.00002 -0.00005
Ni21 0.00003 0.00034 -0.00007
Ni22 -0.00011 -0.00033 0.00038
Ni23 -0.00009 0.00018 -0.00039
Ni24 0.00002 -0.00056 -0.00097
In1 -0.00003 -0.00017 -0.00012
In2 0.00002 -0.00007 0.00004
In3 -0.00002 -0.00095 -0.00078
In4 0.00000 0.00211 0.00517
In5 -0.00064 -0.00653 -0.02244
In6 0.00005 -0.00004 0.00067
In7 -0.00013 0.00019 0.00050
In8 0.00006 -0.00248 -0.00181
In9 0.00001 -0.00008 -0.00007
In10 0.00001 0.00005 -0.00001
In11 -0.00001 -0.00022 0.00022
In12 0.00010 -0.00058 -0.00094
In13 0.00012 0.00013 -0.00002
In14 0.00000 -0.00069 0.00187
In15 -0.00002 0.00076 0.00029
In16 -0.00008 -0.00018 -0.00022

Ni12 moved by 0.01500 0.00000 0.00000; energy -245368.079517
Si1 -0.00001 0.00001 -0.00013
Si2 0.00078 -0.00015 0.00010
Si3 -0.00009 -0.00027 -0.00007
Si4 -0.00002 0.00013 -0.00007
Si5 -0.00001 0.00010 0.00012
Si6 0.00042 -0.00001 -0.00005
Si7 0.00181 0.00062 -0.00053
Si8 -0.00002 -0.00010 0.00007
Si9 -0.00001 -0.00006 0.00009
Si10 0.07493 0.00139 0.00118
Si11 -0.00089 -0.00019 -0.00028
Si12 0.00000 0.00004 0.00009
Si13 -0.00009 0.00014 -0.00009
Si14 0.00005 -0.00009 0.00015
Si15 -0.00002 -0.00008 0.00003
Si16 0.00009 0.00012 0.00004
Si17 -0.00009 0.00004 0.00009
Si18 0.00004 -0.00011 -0.00010
Si19 0.00004 0.00013 -0.00009
Si20 0.00003 -0.00026 0.00011
Si21 0.00008 0.00015 0.00062
Si22 0.00002 0.00012 -0.00007
Si23 0.00001 -0.00003 -0.00017
Si24 0.00006 -0.00012 -0.00030
Ni1 -0.00003 0.00000 0.00001
Ni2 0.00060 -0.00002 0.00003
Ni3 -0.00005 0.00000 0.00003
Ni4 0.00010 0.00003 -0.00007
Ni5 -0.00060 0.00024 0.00008
Ni6 -0.00002 -0.00014 0.00002
Ni7 0.05472 -0.00123 0.00079
Ni8 -0.00003 -0.00004 -0.00010
Ni9 0.00218 0.00014 0.00024
Ni10 -0.00030 0.00005 0.00019
Ni11 -0.00002 0.00017 -0.00008
Ni12 -0.14802 0.00004 -0.00103
Ni13 -0.00015 -0.00002 -0.00007
Ni14 0.00006 0.00001 0.00000
Ni15 -0.00002 -0.00008 -0.00004
Ni16 0.00033 0.00006 -0.00004
Ni17 0.00000 0.00019 0.00003
Ni18 -0.00003 -0.00019 -0.00013
Ni19 0.00002 0.00000 0.00009
Ni20 0.00007 -0.00002 0.00008
Ni21 0.00003 0.00003 -0.00004
Ni22 -0.00011 -0.00003 0.00011
Ni23 0.00001 0.00020 -0.00050
Ni24 0.00004 -0.00021 0.00013
In1 -0.00020 -0.00005 -0.00009
In2 0.00009 0.00003 -0.00003
In3 -0.00002 -0.00013 0.00008
In4 -0.00001 0.00009 0.00010
In5 0.00004 0.00012 -0.00002
In6 -0.00079 0.00004 0.00065
In7 0.01481 -0.00008 -0.00002
In8 0.00003 -0.00022 -0.00026
In9 0.00003 -0.00008 -0.00001
In10 -0.00001 0.00009 0.00007
In11 0.00000 -0.00002 0.00001
In12 -0.00016 -0.00059 -0.00089
In13 0.00027 0.00015 -0.00002
In14 0.00001 -0.00011 -0.00018
In15 -0.00003 0.00025 0.00029
In16 0.00009 -0.00019 -0.00020

Ni12 moved by -0.01500 0.00000 0.00000; energy -245368.079499
Si1 -0.00005 0.00004 -0.00012
Si2 -0.00066 -0.00017 0.00011
Si3 0.00003 -0.00025 -0.00009
Si4 0.00005 0.00010 -0.00008
Si5 -0.00009 0.00010 0.00013
Si6 -0.00031 -0.00001 -0.00006
Si7 -0.00164 0.00062 -0.00052
Si8 -0.00005 -0.00011 0.00006
Si9 0.00000 -0.00005 0.00011
Si10 -0.07521 0.00138 0.00113
Si11 0.00109 -0.00017 -0.00024
Si12 -0.00002 0.00002 0.00009
Si13 -0.00001 0.00015 -0.00009
Si14 0.00002 -0.00009 0.00014
Si15 -0.00001 -0.00008 0.00005
Si16 -0.00003 0.00012 0.00003
Si17 -0.00006 0.00004 0.00010
Si18 0.00005 -0.00009 -0.00011
Si19 0.00003 0.00013 -0.00009
Si20 -0.00006 -0.00026 0.00010
Si21 0.00015 0.00016 0.00062
Si22 0.00000 0.00011 -0.00007
Si23 -0.00001 -0.00003 -0.00014
Si24 -0.00016 -0.00011 -0.00032
Ni1 -0.00014 0.00001 0.00001
Ni2 -0.00040 -0.00002 0.00004
Ni3 -0.00006 0.00000 0.00004
Ni4 0.00018 0.00004 -0.00008
Ni5 0.00061 0.00023 0.00010
Ni6 0.00004 -0.00014 0.00002
Ni7 -0.05472 -0.00121 0.00081
Ni8 0.00002 -0.00004 -0.00010
Ni9 -0.00207 0.00017 0.00025
Ni10 -0.00026 0.00002 0.00022
Ni11 -0.00004 0.00018 -0.00009
Ni12 0.14806 0.00000 -0.00104
Ni13 -0.00010 -0.00002 -0.00006
Ni14 0.00008 0.00002 0.00001
Ni15 -0.00005 -0.00009 -0.00004
Ni16 0.00031 0.00006 -0.00004
Ni17 0.00000 0.00019 0.00005
Ni18 0.00002 -0.00018 -0.00014
Ni19 0.00000 0.00001 0.00008
Ni20 -0.00031 -0.00003 0.00008
Ni21 0.00003 0.00001 -0.00006
Ni22 -0.00010 -0.00002 0.00011
Ni23 -0.00021 0.00020 -0.00049
Ni24 0.00003 -0.00021 0.00012
In1 0.00018 -0.00007 -0.00008
In2 -0.00010 0.00006 -0.00002
In3 -0.00001 -0.00011 0.00007
In4 0.00000 0.00008 0.00009
In5 0.00000 0.00012 -0.00002
In6 0.00092 0.00003 0.00063
In7 -0.01507 -0.00004 -0.00002
In8 0.00002 -0.00021 -0.00026
In9 -0.00001 -0.00010 -0.00003
In10 0.00004 0.00009 0.00007
In11 0.00000 -0.00003 0.00001
In12 0.00036 -0.00061 -0.00089
In13 -0.00004 0.00014 -0.00001
In14 0.00000 -0.00009 -0.00017
In15 -0.00002 0.00023 0.00029
In16 -0.00025 -0.00018 -0.00022

Ni12 moved by 0.00000 0.01500 0.00000; energy -245368.079423
Si1 -0.00003 -0.00007 -0.00026
Si2 0.00005 0.00044 -0.00004
Si3 -0.00002 -0.00043 0.00040
Si4 0.00002 0.00017 -0.00013
Si5 -0.00006 0.00009 0.00012
Si6 0.00006 0.00010 -0.00009
Si7 0.00008 0.00018 -0.00266
Si8 -0.00004 -0.00002 0.00012
Si9 -0.00001 -0.00006 0.00015
Si10 -0.00013 0.02712 0.02102
Si11 0.00011 0.09294 0.00483
Si12 -0.00001 0.00007 0.00003
Si13 -0.00005 0.00021 -0.00012
Si14 0.00004 -0.00007 0.00018
Si15 -0.00001 -0.00007 0.00002
Si16 0.00003 0.00014 -0.00001
Si17 -0.00008 0.00005 0.00003
Si18 0.00004 -0.00011 -0.00010
Si19 0.00003 0.00012 -0.00006
Si20 -0.00001 -0.00043 0.00015
Si21 0.00012 0.00026 0.00065
Si22 0.00001 0.00012 -0.00009
Si23 0.00000 -0.00005 -0.00016
Si24 -0.00005 -0.00013 -0.00029
Ni1 -0.00009 -0.00001 0.00009
Ni2 0.00010 -0.00009 0.00012
Ni3 -0.00005 -0.00002 0.00004
Ni4 0.00014 0.00004 -0.00002
Ni5 0.00000 0.00031 0.00016
Ni6 0.00001 -0.00008 0.00005
Ni7 0.00001 0.04090 -0.01894
Ni8 0.00000 -0.00007 -0.00003
Ni9 0.00006 -0.00014 0.00023
Ni10 -0.00028 0.00239 -0.00093
Ni11 -0.00003 0.00021 -0.00009
Ni12 0.00001 -0.16142 -0.01017
Ni13 -0.00012 -0.00010 -0.00012
Ni14 0.00007 0.00003 -0.00005
Ni15 -0.00004 -0.00002 -0.00019
Ni16 0.00032 -0.00001 0.00001
Ni17 0.00000 0.00017 0.00005
Ni18 -0.00001 -0.00024 -0.00003
Ni19 0.00001 0.00001 0.00003
Ni20 -0.00012 -0.00005 0.00003
Ni21 0.00003 0.00003 -0.00009
Ni22 -0.00010 -0.00004 0.00011
Ni23 -0.00010 0.00028 -0.00064
Ni24 0.00003 -0.00023 0.00016
In1 -0.00001 -0.00010 0.00005
In2 0.00000 0.00005 0.00024
In3 -0.00002 -0.00013 0.00007
In4 -0.00001 0.00008 0.00005
In5 0.00002 0.00012 -0.00004
In6 0.00006 -0.00014 -0.00038
In7 -0.00014 -0.00104 0.00879
In8 0.00003 -0.00020 -0.00026
In9 0.00001 -0.00006 0.00003
In10 0.00002 0.00008 0.00008
In11 0.00000 -0.00005 0.00000
In12 0.00009 -0.00128 -0.00182
In13 0.00012 0.00022 0.00017
In14 0.00000 -0.00007 -0.00015
In15 -0.00002 0.00025 0.00027
In16 -0.00007 -0.00014 -0.00059

Ni12 moved by 0.00000 -0.01500 0.00000; energy -245368.079414
Si1 -0.00003 0.00012 0.00000
Si2 0.00006 -0.00077 0.00024
Si3 -0.00003 -0.00010 -0.00055
Si4 0.00001 0.00005 -0.00002
Si5 -0.00004 0.00011 0.00014
Si6 0.00006 -0.00014 -0.00002
Si7 0.00008 0.00101 0.00201
Si8 -0.00003 -0.00018 0.00001
Si9 -0.00001 -0.00004 0.00006
Si10 -0.00015 -0.02707 -0.02065
Si11 0.00009 -0.09045 -0.00622
Si12 -0.00001 -0.00001 0.00015
Si13 -0.00004 0.00007 -0.00005
Si14 0.00003 -0.00011 0.00011
Si15 -0.00001 -0.00009 0.00006
Si16 0.00003 0.00009 0.00008
Si17 -0.00008 0.00003 0.00017
Si18 0.00004 -0.00009 -0.00012
Si19 0.00003 0.00014 -0.00012
Si20 -0.00001 -0.00010 0.00006
Si21 0.00011 0.00006 0.00059
Si22 0.00001 0.00010 -0.00005
Si23 0.00000 -0.00002 -0.00014
Si24 -0.00004 -0.00010 -0.00032
Ni1 -0.00008 0.00001 -0.00007
Ni2 0.00011 0.00006 -0.00005
Ni3 -0.00005 0.00002 0.00002
Ni4 0.00014 0.00004 -0.00012
Ni5 0.00001 0.00016 0.00002
Ni6 0.00001 -0.00021 -0.00001
Ni7 -0.00001 -0.04078 0.02009
Ni8 -0.00001 -0.00002 -0.00017
Ni9 0.00005 0.00047 0.00029
Ni10 -0.00028 -0.00229 0.00136
Ni11 -0.00003 0.00015 -0.00009
Ni12 0.00003 0.15846 0.01007
Ni13 -0.00013 0.00006 0.00000
Ni14 0.00007 0.00000 0.00005
Ni15 -0.00003 -0.00015 0.00012
Ni16 0.00032 0.00013 -0.00009
Ni17 0.00000 0.00020 0.00003
Ni18 0.00000 -0.00013 -0.00024
Ni19 0.00001 -0.00001 0.00013
Ni20 -0.00012 0.00000 0.00013
Ni21 0.00003 0.00000 -0.00002
Ni22 -0.00010 -0.00001 0.00011
Ni23 -0.00010 0.00012 -0.00035
Ni24 0.00004 -0.00018 0.00009
In1 -0.00001 -0.00003 -0.00021
In2 -0.00001 0.00005 -0.00027
In3 -0.00001 -0.00011 0.00007
In4 -0.00001 0.00009 0.00014
In5 0.00002 0.00012 0.00000
In6 0.00006 0.00010 0.00164
In7 -0.00012 0.00141 -0.00798
In8 0.00002 -0.00023 -0.00026
In9 0.00001 -0.00011 -0.00006
In10 0.00002 0.00010 0.00006
In11 0.00000 0.00000 0.00002
In12 0.00011 0.00007 0.00003
In13 0.00012 0.00006 -0.00019
In14 0.00000 -0.00014 -0.00020
In15 -0.00002 0.00024 0.00031
In16 -0.00008 -0.00025 0.00017

Ni12 moved by 0.00051 0.00050 0.01498; energy -245368.080192
Si1 -0.00003 0.00008 -0.00022
Si2 0.00008 0.00044 0.00096
Si3 -0.00004 -0.00014 -0.00073
Si4 0.00001 0.00001 -0.00024
Si5 -0.00005 0.00039 -0.00012
Si6 0.00008 -0.00022 -0.00100
Si7 0.00013 0.00224 0.00514
Si8 -0.00003 -0.00017 0.00018
Si9 -0.00001 0.00005 0.00009
Si10 0.00257 0.02635 0.02534
Si11 0.00007 -0.00438 0.00017
Si12 -0.00001 -0.00001 0.00012
Si13 -0.00005 0.00008 -0.00007
Si14 0.00003 -0.00006 0.00014
Si15 -0.00001 -0.00010 0.00011
Si16 0.00003 0.00008 0.00026
Si17 -0.00007 -0.00007 0.00021
Si18 0.00003 -0.00021 -0.00005
Si19 0.00004 0.00014 -0.00011
Si20 -0.00002 -0.00014 -0.00024
Si21 0.00012 0.00043 0.00132
Si22 0.00000 0.00008 -0.00003
Si23 0.00001 -0.00002 -0.00013
Si24 -0.00004 -0.00033 -0.00088
Ni1 -0.00008 0.00005 0.00059
Ni2 0.00012 0.00079 0.00092
Ni3 -0.00006 -0.00009 -0.00002
Ni4 0.00013 0.00006 0.00005
Ni5 -0.00002 0.00005 0.00169
Ni6 0.00001 -0.00015 0.00029
Ni7 0.00190 -0.01705 -0.00256
Ni8 0.00000 0.00002 -0.00031
Ni9 0.00013 -0.00160 0.00811
Ni10 -0.00028 0.00109 0.00426
Ni11 -0.00003 0.00016 0.00003
Ni12 -0.00515 -0.01554 -0.05922
Ni13 -0.00013 0.00007 -0.00036
Ni14 0.00006 -0.00001 -0.00002
Ni15 -0.00003 -0.00026 -0.00009
Ni16 0.00032 0.00008 0.00027
Ni17 0.00000 0.00023 -0.00001
Ni18 0.00000 -0.00008 -0.00017
Ni19 0.00001 -0.00002 0.00023
Ni20 -0.00011 0.00006 0.00110
Ni21 0.00003 -0.00002 0.00001
Ni22 -0.00009 0.00006 0.00004
Ni23 -0.00009 -0.00012 -0.00181
Ni24 0.00003 -0.00017 0.00002
In1 -0.00003 0.00008 -0.00009
In2 0.00001 0.00017 -0.00008
In3 -0.00002 -0.00012 0.00008
In4 -0.00001 0.00011 0.00011
In5 0.00002 0.00010 -0.00002
In6 0.00001 0.00588 0.00097
In7 0.00034 0.00478 0.01717
In8 0.00002 -0.00023 -0.00026
In9 0.00001 -0.00011 0.00003
In10 0.00002 0.00010 0.00014
In11 -0.00001 -0.00005 0.00000
In12 0.00010 -0.00339 -0.00198
In13 0.00012 -0.00015 -0.00061
In14 0.00000 -0.00010 -0.00020
In15 -0.00003 0.00024 0.00031
In16 -0.00007 0.00056 0.00119

Ni12 moved by -0.00051 -0.00050 -0.01498; energy -245368.080148
Si1 -0.00004 -0.00004 -0.00004
Si2 0.00004 -0.00070 -0.00068
Si3 -0.00002 -0.00038 0.00056
Si4 0.00002 0.00022 0.00008
Si5 -0.00005 -0.00019 0.00036
Si6 0.00003 0.00020 0.00086
Si7 0.00003 -0.00169 -0.00499
Si8 -0.00004 -0.00003 -0.00005
Si9 -0.00001 -0.00015 0.00011
Si10 -0.00262 -0.02570 -0.02578
Si11 0.00013 0.00428 -0.00040
Si12 -0.00001 0.00008 0.00005
Si13 -0.00005 0.00021 -0.00011
Si14 0.00004 -0.00012 0.00015
Si15 -0.00002 -0.00006 -0.00003
Si16 0.00003 0.00015 -0.00020
Si17 -0.00008 0.00015 -0.00001
Si18 0.00005 0.00001 -0.00016
Si19 0.00003 0.00012 -0.00006
Si20 0.00000 -0.00039 0.00045
Si21 0.00011 -0.00012 -0.00008
Si22 0.00002 0.00015 -0.00011
Si23 -0.00001 -0.00004 -0.00017
Si24 -0.00005 0.00008 0.00026
Ni1 -0.00009 -0.00005 -0.00056
Ni2 0.00009 -0.00085 -0.00082
Ni3 -0.00005 0.00010 0.00008
Ni4 0.00014 0.00001 -0.00019
Ni5 0.00003 0.00041 -0.00147
Ni6 0.00001 -0.00013 -0.00024
Ni7 -0.00182 0.01724 0.00252
Ni8 -0.00001 -0.00010 0.00011
Ni9 -0.00002 0.00191 -0.00757
Ni10 -0.00028 -0.00084 -0.00379
Ni11 -0.00003 0.00019 -0.00020
Ni12 0.00496 0.01533 0.05971
Ni13 -0.00013 -0.00012 0.00025
Ni14 0.00008 0.00004 0.00002
Ni15 -0.00003 0.00009 0.00001
Ni16 0.00032 0.00004 -0.00036
Ni17 0.00000 0.00014 0.00010
Ni18 -0.00001 -0.00029 -0.00010
Ni19 0.00001 0.00002 -0.00007
Ni20 -0.00013 -0.00011 -0.00094
Ni21 0.00003 0.00006 -0.00012
Ni22 -0.00011 -0.00011 0.00019
Ni23 -0.00011 0.00052 0.00084
Ni24 0.00004 -0.00024 0.00023
In1 0.00001 -0.00021 -0.00008
In2 -0.00001 -0.00008 0.00005
In3 -0.00001 -0.00012 0.00007
In4 -0.00001 0.00006 0.00008
In5 0.00002 0.00014 -0.00003
In6 0.00010 -0.00586 0.00017
In7 -0.00068 -0.00485 -0.01695
In8 0.00002 -0.00021 -0.00026
In9 0.00002 -0.00006 -0.00007
In10 0.00000 0.00008 0.00000
In11 0.00001 0.00001 0.00003
In12 0.00010 0.00214 0.00025
In13 0.00011 0.00044 0.00061
In14 0.00000 -0.00010 -0.00015
In15 -0.00002 0.00025 0.00027
In16 -0.00009 -0.00095 -0.00164

Ni13 moved by 0.01500 0.00000 0.00000; energy -245368.079607
Si1 -0.00002 0.00002 -0.00012
Si2 0.00006 -0.00018 0.00011
Si3 -0.00002 -0.00026 -0.00007
Si4 0.00001 0.00011 -0.00008
Si5 -0.00006 0.00010 0.00013
Si6 0.00007 -0.00001 -0.00004
Si7 0.00009 0.00071 -0.00055
Si8 -0.00004 -0.00010 0.00006
Si9 -0.00001 -0.00005 0.00010
Si10 -0.00016 -0.00015 -0.00027
Si11 0.00010 0.00001 -0.00034
Si12 0.00000 0.00002 0.00010
Si13 0.03377 0.00024 0.00110
Si14 0.00008 -0.00009 0.00016
Si15 -0.00001 -0.00008 0.00005
Si16 -0.00653 0.00029 0.00000
Si17 0.08138 -0.00154 -0.00129
Si18 0.00108 -0.00009 -0.00013
Si19 0.00003 0.00013 -0.00009
Si20 0.00081 -0.00025 0.00010
Si21 0.00191 0.00015 0.00061
Si22 -0.00002 0.00011 -0.00008
Si23 0.00000 -0.00003 -0.00015
Si24 -0.00004 -0.00011 -0.00030
Ni1 -0.00009 0.00000 0.00002
Ni2 0.00011 -0.00001 0.00003
Ni3 -0.00005 0.00000 0.00004
Ni4 0.00012 0.00004 -0.00007
Ni5 0.00001 0.00023 0.00008
Ni6 0.00002 -0.00014 0.00002
Ni7 -0.00001 0.00011 0.00010
Ni8 0.00002 -0.00004 -0.00010
Ni9 0.00004 0.00016 0.00028
Ni10 -0.00027 0.00005 0.00018
Ni11 -0.00003 0.00018 -0.00009
Ni12 0.00000 -0.00023 0.00067
Ni13 -0.13337 0.00000 0.00127
Ni14 -0.00022 0.00001 -0.00003
Ni15 -0.01000 -0.00013 -0.00014
Ni16 -0.01344 0.00017 -0.00028
Ni17 0.00022 0.00018 0.00005
Ni18 0.05000 0.00105 -0.00091
Ni19 0.00001 0.00000 0.00008
Ni20 -0.00078 -0.00002 0.00009
Ni21 0.00021 0.00002 -0.00006
Ni22 -0.00005 -0.00003 0.00011
Ni23 0.00049 0.00018 -0.00050
Ni24 0.00007 -0.00020 0.00013
In1 -0.00002 -0.00007 -0.00008
In2 0.00001 0.00005 -0.00002
In3 0.00002 -0.00012 0.00007
In4 -0.00002 0.00008 0.00009
In5 0.00002 0.00012 -0.00002
In6 0.00005 -0.00002 0.00067
In7 -0.00013 0.00018 0.00045
In8 0.00002 -0.00021 -0.00026
In9 0.00021 -0.00008 -0.00003
In10 -0.00582 0.00006 0.00014
In11 0.00000 -0.00002 0.00002
In12 0.00011 -0.00058 -0.00091
In13 0.00015 0.00014 0.00000
In14 -0.00002 -0.00009 -0.00017
In15 -0.00002 0.00024 0.00029
In16 -0.00003 -0.00020 -0.00021

Ni13 moved by -0.01500 0.00000 0.00000; energy -245368.079630
Si1 -0.00005 0.00002 -0.00013
Si2 0.00006 -0.00017 0.00012
Si3 -0.00003 -0.00026 -0.00008
Si4 0.00002 0.00011 -0.00007
Si5 -0.00004 0.00010 0.00013
Si6 0.00005 -0.00002 -0.00005
Si7 0.00007 0.00070 -0.00055
Si8 -0.00003 -0.00011 0.00007
Si9 -0.00001 -0.00005 0.00010
Si10 -0.00012 -0.00014 -0.00026
Si11 0.00009 0.00000 -0.00034
Si12 -0.00001 0.00004 0.00008
Si13 -0.03387 0.00025 0.00122
Si14 -0.00001 -0.00008 0.00015
Si15 -0.00002 -0.00009 0.00003
Si16 0.00658 0.00033 -0.00002
Si17 -0.08154 -0.00159 -0.00138
Si18 -0.00099 -0.00010 -0.00012
Si19 0.00004 0.00012 -0.00008
Si20 -0.00083 -0.00024 0.00009
Si21 -0.00167 0.00016 0.00060
Si22 0.00004 0.00012 -0.00006
Si23 0.00000 -0.00004 -0.00015
Si24 -0.00006 -0.00012 -0.00032
Ni1 -0.00007 0.00000 0.00001
Ni2 0.00009 -0.00001 0.00004
Ni3 -0.00005 0.00001 0.00003
Ni4 0.00015 0.00003 -0.00008
Ni5 0.00001 0.00023 0.00008
Ni6 0.00000 -0.00014 0.00001
Ni7 0.00001 0.00010 0.00010
Ni8 -0.00003 -0.00004 -0.00009
Ni9 0.00006 0.00016 0.00028
Ni10 -0.00029 0.00006 0.00018
Ni11 -0.00003 0.00018 -0.00009
Ni12 0.00005 -0.00024 0.00067
Ni13 0.13313 -0.00002 0.00128
Ni14 0.00037 0.00001 0.00000
Ni15 0.00993 -0.00012 -0.00015
Ni16 0.01407 0.00018 -0.00029
Ni17 -0.00022 0.00018 0.00004
Ni18 -0.05001 0.00108 -0.00094
Ni19 0.00001 0.00000 0.00006
Ni20 0.00054 -0.00003 0.00010
Ni21 -0.00016 0.00002 -0.00006
Ni22 -0.00016 -0.00003 0.00011
Ni23 -0.00069 0.00019 -0.00049
Ni24 0.00000 -0.00021 0.00012
In1 0.00000 -0.00006 -0.00008
In2 -0.00002 0.00004 -0.00003
In3 -0.00005 -0.00012 0.00007
In4 0.00000 0.00009 0.00009
In5 0.00002 0.00012 -0.00003
In6 0.00006 -0.00002 0.00067
In7 -0.00014 0.00017 0.00046
In8 0.00003 -0.00022 -0.00026
In9 -0.00019 -0.00007 -0.00002
In10 0.00584 0.00004 0.00015
In11 0.00000 -0.00002 0.00001
In12 0.00009 -0.00059 -0.00089
In13 0.00008 0.00014 0.00000
In14 0.00002 -0.00011 -0.00017
In15 -0.00002 0.00025 0.00029
In16 -0.00013 -0.00019 -0.00021

Ni13 moved by 0.00000 0.01500 0.00000; energy -245368.079386
Si1 -0.00003 0.00005 -0.00014
Si2 0.00005 -0.00022 0.00017
Si3 -0.00003 -0.00022 -0.00013
Si4 0.00002 0.00007 -0.00005
Si5 -0.00004 0.00010 0.00016
Si6 0.00006 -0.00009 -0.00002
Si7 0.00008 0.00077 -0.00053
Si8 -0.00004 -0.00012 0.00006
Si9 -0.00001 -0.00005 0.00014
Si10 -0.00014 -0.00014 -0.00032
Si11 0.00010 0.00005 -0.00043
Si12 -0.00001 0.00002 0.00011
Si13 -0.00006 0.00228 0.00468
Si14 0.00004 -0.00014 0.00005
Si15 -0.00001 0.00004 -0.00056
Si16 0.00004 0.08295 0.00087
Si17 -0.00006 0.03012 0.01834
Si18 0.00004 0.00069 -0.00030
Si19 0.00004 0.00014 0.00004
Si20 -0.00001 -0.00060 -0.00080
Si21 0.00012 0.00167 0.00077
Si22 0.00000 0.00022 -0.00018
Si23 0.00001 -0.00013 -0.00012
Si24 -0.00004 -0.00053 -0.00199
Ni1 -0.00008 -0.00003 0.00006
Ni2 0.00010 0.00007 -0.00009
Ni3 -0.00005 -0.00001 0.00006
Ni4 0.00014 0.00007 -0.00011
Ni5 0.00000 0.00024 0.00007
Ni6 0.00001 -0.00013 -0.00004
Ni7 0.00001 0.00006 0.00028
Ni8 0.00000 -0.00002 -0.00011
Ni9 0.00005 0.00015 0.00023
Ni10 -0.00028 0.00006 0.00021
Ni11 -0.00003 0.00021 -0.00012
Ni12 0.00003 -0.00032 0.00077
Ni13 -0.00015 -0.16517 0.02002
Ni14 0.00007 0.00057 0.00038
Ni15 -0.00004 0.00584 0.01257
Ni16 0.00032 0.00584 -0.02708
Ni17 0.00000 0.00005 0.00090
Ni18 0.00000 0.03673 -0.01998
Ni19 0.00001 0.00000 0.00010
Ni20 -0.00012 -0.00150 0.00023
Ni21 0.00003 0.00000 -0.00019
Ni22 -0.00010 0.00005 0.00038
Ni23 -0.00010 0.00018 0.00043
Ni24 0.00003 -0.00019 0.00017
In1 -0.00001 -0.00010 -0.00003
In2 -0.00001 0.00009 -0.00004
In3 -0.00002 -0.00012 0.00010
In4 -0.00001 0.00008 0.00014
In5 0.00002 0.00010 -0.00002
In6 0.00005 0.00008 0.00055
In7 -0.00013 0.00023 0.00042
In8 0.00002 -0.00020 -0.00026
In9 0.00002 -0.00026 -0.00096
In10 0.00001 0.00120 -0.00825
In11 0.00000 -0.00004 0.00002
In12 0.00010 -0.00069 -0.00089
In13 0.00011 0.00022 0.00000
In14 0.00001 -0.00010 -0.00022
In15 -0.00002 0.00021 0.00030
In16 -0.00008 -0.00034 0.00015

Ni13 moved by 0.00000 -0.01500 0.00000; energy -245368.079363
Si1 -0.00003 0.00000 -0.00012
Si2 0.00006 -0.00013 0.00007
Si3 -0.00003 -0.00031 -0.00002
Si4 0.00001 0.00016 -0.00010
Si5 -0.00006 0.00010 0.00009
Si6 0.00006 0.00007 -0.00007
Si7 0.00009 0.00064 -0.00057
Si8 -0.00003 -0.00009 0.00007
Si9 -0.00001 -0.00005 0.00006
Si10 -0.00014 -0.00016 -0.00021
Si11 0.00010 -0.00004 -0.00025
Si12 -0.00001 0.00004 0.00007
Si13 -0.00003 -0.00196 -0.00511
Si14 0.00003 -0.00003 0.00023
Si15 -0.00001 -0.00020 0.00066
Si16 0.00002 -0.08402 -0.00015
Si17 -0.00009 -0.03013 -0.01870
Si18 0.00005 -0.00086 0.00008
Si19 0.00003 0.00011 -0.00021
Si20 -0.00002 0.00012 0.00108
Si21 0.00011 -0.00138 0.00045
Si22 0.00001 0.00000 0.00004
Si23 -0.00001 0.00007 -0.00019
Si24 -0.00005 0.00031 0.00135
Ni1 -0.00008 0.00003 -0.00004
Ni2 0.00010 -0.00008 0.00016
Ni3 -0.00005 0.00001 0.00001
Ni4 0.00014 0.00001 -0.00004
Ni5 0.00001 0.00022 0.00009
Ni6 0.00000 -0.00015 0.00007
Ni7 0.00000 0.00014 -0.00008
Ni8 -0.00001 -0.00006 -0.00008
Ni9 0.00005 0.00017 0.00032
Ni10 -0.00029 0.00006 0.00015
Ni11 -0.00003 0.00015 -0.00007
Ni12 0.00002 -0.00015 0.00057
Ni13 -0.00010 0.16616 -0.01994
Ni14 0.00008 -0.00054 -0.00040
Ni15 -0.00003 -0.00580 -0.01209
Ni16 0.00031 -0.00559 0.02737
Ni17 0.00000 0.00033 -0.00085
Ni18 -0.00001 -0.03699 0.01866
Ni19 0.00001 0.00000 0.00005
Ni20 -0.00012 0.00142 -0.00007
Ni21 0.00003 0.00005 0.00009
Ni22 -0.00011 -0.00010 -0.00015
Ni23 -0.00010 0.00020 -0.00137
Ni24 0.00004 -0.00022 0.00008
In1 -0.00001 -0.00003 -0.00012
In2 0.00000 0.00000 0.00000
In3 -0.00001 -0.00011 0.00004
In4 0.00000 0.00009 0.00005
In5 0.00002 0.00013 -0.00004
In6 0.00006 -0.00013 0.00078
In7 -0.00013 0.00012 0.00050
In8 0.00003 -0.00024 -0.00026
In9 0.00000 0.00011 0.00085
In10 0.00001 -0.00117 0.00856
In11 0.00000 0.00000 0.00000
In12 0.00010 -0.00047 -0.00090
In13 0.00012 0.00007 -0.00003
In14 0.00000 -0.00009 -0.00012
In15 -0.00003 0.00027 0.00028
In16 -0.00007 -0.00006 -0.00057

Ni13 moved by 0.00051 0.00050 0.01498; energy -245368.079403
Si1 -0.00003 0.00001 -0.00009
Si2 0.00006 -0.00009 -0.00004
Si3 -0.00002 -0.00035 -0.00011
Si4 0.00001 0.00017 -0.00012
Si5 -0.00005 0.00010 0.00011
Si6 0.00005 0.00006 -0.00004
Si7 0.00010 0.00064 -0.00068
Si8 -0.00004 -0.00011 0.00004
Si9 -0.00001 -0.00004 0.00004
Si10 -0.00015 -0.00008 -0.00006
Si11 0.00010 -0.00020 -0.00027
Si12 -0.00001 0.00008 0.00009
Si13 0.00115 -0.00103 0.02453
Si14 0.00003 -0.00061 -0.00083
Si15 -0.00001 0.00038 -0.00070
Si16 -0.00019 0.00366 0.00722
Si17 0.00263 0.02457 0.01984
Si18 0.00007 -0.00015 -0.00223
Si19 0.00003 0.00035 -0.00066
Si20 0.00002 0.00032 0.00211
Si21 0.00017 0.00007 0.00266
Si22 0.00001 0.00022 -0.00044
Si23 0.00000 -0.00006 -0.00018
Si24 -0.00005 -0.00065 0.00121
Ni1 -0.00008 0.00004 -0.00009
Ni2 0.00009 -0.00017 0.00022
Ni3 -0.00006 0.00010 0.00000
Ni4 0.00014 -0.00007 0.00000
Ni5 0.00001 0.00026 0.00002
Ni6 0.00001 -0.00017 0.00005
Ni7 -0.00001 0.00023 -0.00016
Ni8 0.00000 -0.00006 -0.00021
Ni9 0.00006 0.00030 0.00047
Ni10 -0.00028 -0.00006 0.00021
Ni11 -0.00002 0.00012 -0.00004
Ni12 0.00002 -0.00030 0.00036
Ni13 -0.00457 0.01456 -0.15427
Ni14 0.00005 0.00041 0.00349
Ni15 -0.00039 0.00833 0.02098
Ni16 -0.00017 -0.02269 0.04937
Ni17 0.00002 0.00118 -0.00116
Ni18 0.00167 -0.02092 -0.00684
Ni19 0.00002 -0.00018 0.00049
Ni20 -0.00015 -0.00017 -0.00771
Ni21 0.00005 -0.00008 -0.00013
Ni22 -0.00010 -0.00004 0.00076
Ni23 -0.00009 0.00020 0.00062
Ni24 0.00003 -0.00009 0.00051
In1 -0.00001 0.00002 -0.00014
In2 -0.00001 -0.00004 0.00000
In3 -0.00001 -0.00017 -0.00004
In4 -0.00001 0.00007 0.00010
In5 0.00002 0.00017 -0.00006
In6 0.00007 -0.00016 0.00087
In7 -0.00014 0.00014 0.00052
In8 0.00003 -0.00027 -0.00026
In9 0.00003 -0.00263 0.00283
In10 -0.00019 -0.00491 0.03880
In11 0.00001 0.00006 0.00001
In12 0.00010 -0.00090 -0.00061
In13 0.00013 0.00080 -0.00008
In14 0.00000 -0.00007 -0.00019
In15 -0.00003 0.00034 0.00032
In16 -0.00008 -0.00043 -0.00042

Ni13 moved by -0.00051 -0.00050 -0.01498; energy -245368.079530
Si1 -0.00004 0.00004 -0.00017
Si2 0.00006 -0.00025 0.00026
Si3 -0.00003 -0.00018 -0.00004
Si4 0.00002 0.00006 -0.00002
Si5 -0.00005 0.00010 0.00015
Si6 0.00007 -0.00009 -0.00006
Si7 0.00007 0.00077 -0.00042
Si8 -0.00003 -0.00009 0.00009
Si9 -0.00001 -0.00007 0.00017
Si10 -0.00013 -0.00022 -0.00046
Si11 0.00010 0.00020 -0.00038
Si12 0.00000 -0.00001 0.00008
Si13 -0.00108 0.00152 -0.02364
Si14 0.00004 0.00044 0.00115
Si15 -0.00002 -0.00054 0.00075
Si16 0.00025 -0.00329 -0.00744
Si17 -0.00301 -0.02511 -0.01983
Si18 0.00002 -0.00002 0.00204
Si19 0.00004 -0.00012 0.00049
Si20 -0.00004 -0.00076 -0.00176
Si21 0.00006 0.00022 -0.00129
Si22 0.00001 0.00001 0.00029
Si23 0.00000 -0.00002 -0.00012
Si24 -0.00005 0.00039 -0.00186
Ni1 -0.00009 -0.00004 0.00010
Ni2 0.00011 0.00015 -0.00013
Ni3 -0.00004 -0.00009 0.00007
Ni4 0.00013 0.00014 -0.00015
Ni5 0.00000 0.00021 0.00013
Ni6 0.00001 -0.00011 -0.00002
Ni7 0.00001 -0.00002 0.00034
Ni8 -0.00001 -0.00003 0.00003
Ni9 0.00005 0.00002 0.00009
Ni10 -0.00028 0.00018 0.00014
Ni11 -0.00004 0.00024 -0.00015
Ni12 0.00003 -0.00017 0.00096
Ni13 0.00451 -0.01430 0.15269
Ni14 0.00009 -0.00039 -0.00361
Ni15 0.00030 -0.00744 -0.01958
Ni16 0.00077 0.02136 -0.04690
Ni17 -0.00001 -0.00083 0.00134
Ni18 -0.00177 0.02054 0.00677
Ni19 0.00000 0.00019 -0.00034
Ni20 -0.00010 0.00006 0.00762
Ni21 0.00001 0.00012 0.00000
Ni22 -0.00010 0.00000 -0.00058
Ni23 -0.00012 0.00010 -0.00161
Ni24 0.00004 -0.00033 -0.00025
In1 -0.00001 -0.00015 -0.00001
In2 0.00000 0.00013 -0.00003
In3 -0.00002 -0.00007 0.00019
In4 0.00000 0.00010 0.00009
In5 0.00002 0.00007 0.00002
In6 0.00005 0.00010 0.00047
In7 -0.00013 0.00021 0.00040
In8 0.00002 -0.00016 -0.00025
In9 -0.00001 0.00234 -0.00305
In10 0.00024 0.00570 -0.04173
In11 0.00000 -0.00010 0.00001
In12 0.00010 -0.00026 -0.00117
In13 0.00011 -0.00051 0.00006
In14 0.00000 -0.00014 -0.00016
In15 -0.00002 0.00014 0.00026
In16 -0.00007 0.00007 -0.00003

Ni14 moved by 0.01500 0.00000 0.00000; energy -245368.079623
Si1 -0.00004 0.00003 -0.00013
Si2 0.00007 -0.00018 0.00012
Si3 -0.00004 -0.00026 -0.00008
Si4 0.00001 0.00011 -0.00006
Si5 -0.00005 0.00011 0.00013
Si6 0.00006 -0.00001 -0.00005
Si7 0.00008 0.00071 -0.00055
Si8 -0.00003 -0.00011 0.00007
Si9 0.00000 -0.00005 0.00010
Si10 -0.00014 -0.00014 -0.00027
Si11 0.00009 0.00000 -0.00033
Si12 -0.00001 0.00004 0.00008
Si13 0.00003 0.00014 -0.00011
Si14 0.03387 -0.00020 -0.00108
Si15 -0.00647 -0.00028 0.00009
Si16 0.00004 0.00012 0.00004
Si17 0.00097 0.00005 0.00011
Si18 0.08134 0.00153 0.00135
Si19 0.00078 0.00012 -0.00008
Si20 0.00003 -0.00026 0.00010
Si21 0.00009 0.00016 0.00061
Si22 0.00187 0.00011 -0.00004
Si23 -0.00001 -0.00003 -0.00013
Si24 -0.00008 -0.00011 -0.00031
Ni1 -0.00007 0.00000 0.00000
Ni2 0.00010 0.00000 0.00004
Ni3 -0.00005 0.00000 0.00004
Ni4 0.00015 0.00003 -0.00008
Ni5 0.00000 0.00023 0.00009
Ni6 0.00001 -0.00014 0.00001
Ni7 0.00002 0.00010 0.00010
Ni8 -0.00004 -0.00005 -0.00009
Ni9 0.00004 0.00016 0.00028
Ni10 -0.00028 0.00006 0.00019
Ni11 -0.00004 0.00019 -0.00008
Ni12 0.00001 -0.00024 0.00066
Ni13 -0.00042 -0.00002 -0.00006
Ni14 -0.13307 -0.00001 -0.00138
Ni15 0.00012 -0.00008 -0.00003
Ni16 0.00041 0.00006 -0.00003
Ni17 0.04983 -0.00107 0.00083
Ni18 0.00018 -0.00018 -0.00013
Ni19 -0.00070 0.00001 0.00005
Ni20 -0.00015 -0.00003 0.00011
Ni21 -0.00987 0.00006 0.00005
Ni22 -0.01390 -0.00014 0.00036
Ni23 -0.00006 0.00020 -0.00049
Ni24 0.00062 -0.00021 0.00012
In1 0.00000 -0.00007 -0.00008
In2 0.00000 0.00005 -0.00002
In3 0.00003 -0.00012 0.00007
In4 0.00005 0.00008 0.00009
In5 0.00001 0.00012 -0.00002
In6 0.00008 -0.00001 0.00066
In7 -0.00014 0.00017 0.00048
In8 0.00000 -0.00022 -0.00027
In9 -0.00574 -0.00005 -0.00010
In10 0.00020 0.00008 0.00007
In11 0.00003 -0.00002 0.00002
In12 0.00008 -0.00060 -0.00090
In13 0.00014 0.00015 -0.00002
In14 0.00002 -0.00011 -0.00017
In15 0.00001 0.00023 0.00028
In16 -0.00007 -0.00020 -0.00022

Ni14 moved by -0.01500 0.00000 0.00000; energy -245368.079614
Si1 -0.00003 0.00002 -0.00013
Si2 0.00004 -0.00016 0.00011
Si3 -0.00002 -0.00027 -0.00007
Si4 0.00002 0.00011 -0.00008
Si5 -0.00005 0.00009 0.00012
Si6 0.00006 -0.00001 -0.00005
Si7 0.00008 0.00070 -0.00056
Si8 -0.00004 -0.00009 0.00007
Si9 -0.00002 -0.00005 0.00010
Si10 -0.00014 -0.00015 -0.00026
Si11 0.00011 0.00001 -0.00035
Si12 -0.00001 0.00002 0.00010
Si13 -0.00012 0.00014 -0.00008
Si14 -0.03379 -0.00020 -0.00108
Si15 0.00644 -0.00026 0.00007
Si16 0.00002 0.00012 0.00003
Si17 -0.00113 0.00003 0.00013
Si18 -0.08125 0.00146 0.00129
Si19 -0.00071 0.00012 -0.00009
Si20 -0.00006 -0.00025 0.00010
Si21 0.00015 0.00015 0.00062
Si22 -0.00185 0.00011 -0.00007
Si23 0.00000 -0.00003 -0.00016
Si24 -0.00002 -0.00011 -0.00030
Ni1 -0.00009 0.00000 0.00002
Ni2 0.00010 -0.00001 0.00003
Ni3 -0.00006 0.00000 0.00003
Ni4 0.00012 0.00004 -0.00007
Ni5 0.00001 0.00023 0.00008
Ni6 0.00001 -0.00015 0.00002
Ni7 -0.00002 0.00010 0.00010
Ni8 0.00003 -0.00004 -0.00010
Ni9 0.00007 0.00016 0.00028
Ni10 -0.00028 0.00005 0.00018
Ni11 -0.00002 0.00017 -0.00009
Ni12 0.00003 -0.00024 0.00068
Ni13 0.00017 -0.00001 -0.00004
Ni14 0.13321 0.00001 -0.00130
Ni15 -0.00019 -0.00009 -0.00003
Ni16 0.00022 0.00006 -0.00004
Ni17 -0.04983 -0.00104 0.00082
Ni18 -0.00019 -0.00018 -0.00014
Ni19 0.00072 -0.00001 0.00009
Ni20 -0.00010 -0.00003 0.00009
Ni21 0.00993 0.00006 0.00005
Ni22 0.01369 -0.00014 0.00034
Ni23 -0.00015 0.00020 -0.00050
Ni24 -0.00055 -0.00019 0.00013
In1 -0.00002 -0.00006 -0.00007
In2 0.00000 0.00004 -0.00002
In3 -0.00006 -0.00012 0.00006
In4 -0.00006 0.00009 0.00010
In5 0.00003 0.00012 -0.00003
In6 0.00004 -0.00003 0.00067
In7 -0.00013 0.00018 0.00044
In8 0.00005 -0.00022 -0.00026
In9 0.00576 -0.00005 -0.00010
In10 -0.00017 0.00008 0.00008
In11 -0.00002 -0.00002 0.00001
In12 0.00012 -0.00057 -0.00090
In13 0.00010 0.00013 -0.00001
In14 -0.00001 -0.00010 -0.00017
In15 -0.00006 0.00025 0.00029
In16 -0.00008 -0.00019 -0.00021

Ni14 moved by 0.00000 0.01500 0.00000; energy -245368.079367
Si1 -0.00004 -0.00001 -0.00004
Si2 0.00007 -0.00015 0.00007
Si3 -0.00003 -0.00030 -0.00006
Si4 0.00001 0.00013 -0.00011
Si5 -0.00005 0.00009 0.00014
Si6 0.00006 0.00000 -0.00003
Si7 0.00009 0.00068 -0.00055
Si8 -0.00004 -0.00004 0.00007
Si9 -0.00001 -0.00005 0.00008
Si10 -0.00014 -0.00014 -0.00025
Si11 0.00009 -0.00001 -0.00031
Si12 0.00000 0.00006 -0.00002
Si13 -0.00004 0.00005 -0.00014
Si14 0.00003 0.00233 0.00528
Si15 0.00000 0.08407 0.00017
Si16 0.00002 0.00030 -0.00067
Si17 -0.00007 0.00086 0.00000
Si18 0.00006 0.03003 0.01877
Si19 0.00004 -0.00042 -0.00106
Si20 -0.00001 -0.00027 0.00011
Si21 0.00012 0.00027 0.00053
Si22 0.00001 0.00164 0.00019
Si23 0.00000 -0.00033 -0.00168
Si24 -0.00005 -0.00018 -0.00034
Ni1 -0.00008 0.00011 -0.00008
Ni2 0.00010 -0.00003 0.00008
Ni3 -0.00006 -0.00004 -0.00003
Ni4 0.00014 0.00003 -0.00003
Ni5 0.00001 0.00023 0.00005
Ni6 0.00001 -0.00014 0.00006
Ni7 0.00000 0.00013 0.00010
Ni8 0.00000 -0.00012 -0.00004
Ni9 0.00005 0.00016 0.00032
Ni10 -0.00028 0.00007 0.00017
Ni11 -0.00003 0.00017 0.00002
Ni12 0.00002 -0.00022 0.00065
Ni13 -0.00013 0.00054 0.00033
Ni14 0.00003 -0.16668 0.02008
Ni15 -0.00003 -0.00010 -0.00020
Ni16 0.00032 0.00008 0.00032
Ni17 0.00001 0.03677 -0.01892
Ni18 -0.00001 -0.00029 0.00074
Ni19 0.00002 -0.00128 0.00001
Ni20 -0.00012 -0.00001 0.00016
Ni21 0.00003 0.00576 0.01218
Ni22 -0.00010 0.00562 -0.02723
Ni23 -0.00011 0.00020 -0.00045
Ni24 0.00003 -0.00023 0.00103
In1 -0.00001 -0.00004 -0.00010
In2 0.00000 0.00003 0.00001
In3 -0.00002 -0.00042 0.00021
In4 -0.00001 0.00021 -0.00002
In5 0.00001 0.00017 -0.00005
In6 0.00006 -0.00004 0.00068
In7 -0.00013 0.00016 0.00047
In8 0.00003 -0.00022 -0.00028
In9 0.00002 0.00124 -0.00868
In10 0.00002 -0.00021 -0.00073
In11 0.00000 -0.00007 -0.00011
In12 0.00010 -0.00057 -0.00091
In13 0.00012 0.00010 -0.00001
In14 0.00000 -0.00007 -0.00021
In15 -0.00003 0.00055 0.00050
In16 -0.00007 -0.00017 -0.00021

Ni14 moved by 0.00000 -0.01500 0.00000; energy -245368.079374
Si1 -0.00003 0.00006 -0.00022
Si2 0.00005 -0.00020 0.00017
Si3 -0.00002 -0.00023 -0.00009
Si4 0.00002 0.00009 -0.00004
Si5 -0.00005 0.00011 0.00011
Si6 0.00005 -0.00003 -0.00006
Si7 0.00008 0.00074 -0.00055
Si8 -0.00003 -0.00017 0.00007
Si9 -0.00001 -0.00005 0.00013
Si10 -0.00014 -0.00015 -0.00029
Si11 0.00010 0.00002 -0.00037
Si12 -0.00001 0.00001 0.00020
Si13 -0.00005 0.00023 -0.00003
Si14 0.00004 -0.00252 -0.00472
Si15 -0.00003 -0.08290 -0.00075
Si16 0.00003 -0.00006 0.00071
Si17 -0.00008 -0.00080 0.00021
Si18 0.00003 -0.03012 -0.01841
Si19 0.00003 0.00063 0.00081
Si20 -0.00002 -0.00026 0.00009
Si21 0.00012 0.00004 0.00070
Si22 0.00001 -0.00139 -0.00030
Si23 0.00000 0.00026 0.00140
Si24 -0.00004 -0.00003 -0.00028
Ni1 -0.00009 -0.00011 0.00010
Ni2 0.00010 0.00002 -0.00002
Ni3 -0.00005 0.00005 0.00010
Ni4 0.00014 0.00004 -0.00011
Ni5 0.00001 0.00023 0.00011
Ni6 0.00001 -0.00014 -0.00002
Ni7 0.00001 0.00008 0.00010
Ni8 -0.00001 0.00004 -0.00015
Ni9 0.00005 0.00016 0.00023
Ni10 -0.00028 0.00004 0.00020
Ni11 -0.00003 0.00018 -0.00020
Ni12 0.00003 -0.00025 0.00070
Ni13 -0.00013 -0.00057 -0.00043
Ni14 0.00012 0.16564 -0.02027
Ni15 -0.00003 -0.00007 0.00013
Ni16 0.00032 0.00004 -0.00039
Ni17 -0.00001 -0.03650 0.02005
Ni18 0.00000 -0.00009 -0.00097
Ni19 0.00001 0.00132 0.00015
Ni20 -0.00012 -0.00004 0.00002
Ni21 0.00003 -0.00593 -0.01285
Ni22 -0.00011 -0.00580 0.02709
Ni23 -0.00010 0.00020 -0.00053
Ni24 0.00004 -0.00017 -0.00081
In1 -0.00001 -0.00009 -0.00006
In2 0.00000 0.00006 -0.00005
In3 -0.00001 0.00017 -0.00007
In4 -0.00001 -0.00005 0.00021
In5 0.00003 0.00007 0.00001
In6 0.00006 -0.00001 0.00065
In7 -0.00014 0.00018 0.00045
In8 0.00002 -0.00022 -0.00024
In9 0.00000 -0.00127 0.00848
In10 0.00001 0.00036 0.00094
In11 0.00000 0.00002 0.00014
In12 0.00010 -0.00061 -0.00089
In13 0.00012 0.00018 -0.00001
In14 0.00000 -0.00014 -0.00014
In15 -0.00002 -0.00006 0.00007
In16 -0.00008 -0.00022 -0.00022

Ni14 moved by 0.00051 0.00050 0.01498; energy -245368.079436
Si1 -0.00003 0.00014 -0.00021
Si2 0.00005 -0.00025 0.00022
Si3 -0.00003 -0.00016 -0.00011
Si4 0.00002 0.00003 -0.00011
Si5 -0.00006 0.00009 0.00002
Si6 0.00006 -0.00009 -0.00001
Si7 0.00008 0.00078 -0.00059
Si8 -0.00003 -0.00017 -0.00004
Si9 -0.00001 0.00003 0.00017
Si10 -0.00013 -0.00017 -0.00031
Si11 0.00011 0.00006 -0.00040
Si12 -0.00001 -0.00014 -0.00008
Si13 -0.00004 -0.00048 -0.00126
Si14 0.00111 -0.00131 0.02410
Si15 -0.00024 0.00322 0.00825
Si16 0.00003 0.00062 -0.00075
Si17 -0.00004 -0.00009 -0.00235
Si18 0.00298 0.02501 0.02016
Si19 0.00006 0.00034 0.00209
Si20 -0.00001 0.00004 -0.00031
Si21 0.00012 0.00023 0.00005
Si22 0.00007 0.00079 0.00202
Si23 0.00000 -0.00105 0.00157
Si24 -0.00004 0.00010 -0.00031
Ni1 -0.00009 -0.00008 0.00037
Ni2 0.00011 0.00010 -0.00017
Ni3 -0.00005 -0.00011 0.00010
Ni4 0.00014 0.00013 0.00000
Ni5 0.00001 0.00026 0.00013
Ni6 0.00002 -0.00014 0.00008
Ni7 0.00000 0.00001 0.00030
Ni8 -0.00001 0.00005 -0.00004
Ni9 0.00005 0.00015 0.00020
Ni10 -0.00027 0.00005 0.00021
Ni11 -0.00004 0.00027 -0.00002
Ni12 0.00002 -0.00029 0.00065
Ni13 -0.00015 0.00040 0.00355
Ni14 -0.00459 0.01448 -0.15516
Ni15 -0.00001 -0.00021 -0.00013
Ni16 0.00031 -0.00009 0.00082
Ni17 0.00176 -0.02069 -0.00711
Ni18 0.00001 0.00086 -0.00117
Ni19 -0.00003 -0.00003 -0.00796
Ni20 -0.00012 -0.00019 0.00055
Ni21 -0.00032 0.00721 0.01895
Ni22 -0.00054 -0.02114 0.04712
Ni23 -0.00010 0.00033 0.00009
Ni24 0.00006 -0.00024 0.00154
In1 -0.00002 -0.00013 0.00008
In2 0.00001 0.00012 -0.00013
In3 -0.00001 0.00044 0.00002
In4 0.00000 -0.00009 -0.00014
In5 0.00002 0.00009 0.00016
In6 0.00005 0.00001 0.00061
In7 -0.00013 0.00021 0.00042
In8 0.00003 -0.00015 -0.00014
In9 -0.00021 -0.00576 0.04204
In10 0.00003 -0.00224 0.00308
In11 0.00000 -0.00001 0.00018
In12 0.00010 -0.00054 -0.00100
In13 0.00012 0.00009 -0.00009
In14 0.00000 -0.00046 0.00042
In15 -0.00002 -0.00007 -0.00015
In16 -0.00009 -0.00015 -0.00009

Ni14 moved by -0.00051 -0.00050 -0.01498; energy -245368.079462
Si1 -0.00003 -0.00009 -0.00004
Si2 0.00007 -0.00009 0.00001
Si3 -0.00003 -0.00037 -0.00004
Si4 0.00001 0.00020 -0.00004
Si5 -0.00004 0.00012 0.00024
Si6 0.00006 0.00007 -0.00008
Si7 0.00009 0.00063 -0.00051
Si8 -0.00004 -0.00004 0.00019
Si9 0.00000 -0.00012 0.00003
Si10 -0.00014 -0.00012 -0.00023
Si11 0.00009 -0.00005 -0.00027
Si12 -0.00001 0.00022 0.00024
Si13 -0.00005 0.00076 0.00106
Si14 -0.00120 0.00093 -0.02492
Si15 0.00021 -0.00352 -0.00793
Si16 0.00002 -0.00038 0.00083
Si17 -0.00011 0.00014 0.00254
Si18 -0.00267 -0.02456 -0.02017
Si19 0.00000 -0.00015 -0.00239
Si20 -0.00001 -0.00053 0.00050
Si21 0.00012 0.00007 0.00119
Si22 -0.00005 -0.00054 -0.00225
Si23 0.00000 0.00098 -0.00185
Si24 -0.00005 -0.00032 -0.00031
Ni1 -0.00008 0.00008 -0.00035
Ni2 0.00010 -0.00011 0.00023
Ni3 -0.00006 0.00012 -0.00004
Ni4 0.00014 -0.00007 -0.00015
Ni5 0.00000 0.00020 0.00003
Ni6 0.00000 -0.00015 -0.00004
Ni7 0.00000 0.00019 -0.00011
Ni8 0.00000 -0.00013 -0.00016
Ni9 0.00006 0.00018 0.00035
Ni10 -0.00029 0.00005 0.00016
Ni11 -0.00002 0.00009 -0.00014
Ni12 0.00003 -0.00019 0.00070
Ni13 -0.00010 -0.00042 -0.00355
Ni14 0.00454 -0.01473 0.15683
Ni15 -0.00005 0.00004 0.00008
Ni16 0.00032 0.00021 -0.00085
Ni17 -0.00167 0.02108 0.00697
Ni18 -0.00002 -0.00121 0.00079
Ni19 0.00005 0.00007 0.00831
Ni20 -0.00012 0.00012 -0.00036
Ni21 0.00040 -0.00824 -0.02053
Ni22 0.00037 0.02255 -0.04947
Ni23 -0.00010 0.00007 -0.00108
Ni24 0.00001 -0.00007 -0.00129
In1 0.00000 0.00000 -0.00024
In2 -0.00002 -0.00003 0.00010
In3 -0.00002 -0.00070 0.00013
In4 -0.00001 0.00028 0.00031
In5 0.00002 0.00014 -0.00020
In6 0.00007 -0.00006 0.00072
In7 -0.00013 0.00013 0.00049
In8 0.00003 -0.00028 -0.00037
In9 0.00022 0.00498 -0.03904
In10 0.00000 0.00252 -0.00274
In11 0.00000 -0.00005 -0.00017
In12 0.00010 -0.00063 -0.00079
In13 0.00012 0.00020 0.00005
In14 0.00001 0.00025 -0.00079
In15 -0.00002 0.00055 0.00073
In16 -0.00007 -0.00025 -0.00033

Ni15 moved by 0.01500 0.00000 0.00000; energy -245368.079788
Si1 -0.00003 0.00003 -0.00012
Si2 0.00007 -0.00017 0.00011
Si3 -0.00005 -0.00027 -0.00007
Si4 0.00002 0.00011 -0.00007
Si5 -0.00005 0.00010 0.00013
Si6 0.00006 -0.00001 -0.00005
Si7 0.00007 0.00070 -0.00056
Si8 -0.00003 -0.00011 0.00007
Si9 0.00000 -0.00005 0.00010
Si10 -0.00012 -0.00014 -0.00026
Si11 0.00012 0.00000 -0.00034
Si12 -0.00002 0.00003 0.00008
Si13 0.08070 -0.00171 -0.00117
Si14 0.00005 -0.00008 0.00015
Si15 -0.00010 -0.00008 0.00003
Si16 0.00188 0.00007 0.00024
Si17 -0.00215 0.00006 0.00006
Si18 0.00023 -0.00009 -0.00012
Si19 0.00007 0.00012 -0.00009
Si20 0.07791 0.00155 0.00122
Si21 0.00135 0.00020 0.00041
Si22 0.00001 0.00012 -0.00006
Si23 -0.00001 -0.00004 -0.00015
Si24 -0.00242 -0.00014 -0.00027
Ni1 -0.00009 0.00000 0.00001
Ni2 0.00011 0.00000 0.00004
Ni3 -0.00005 0.00000 0.00003
Ni4 0.00013 0.00004 -0.00008
Ni5 0.00001 0.00023 0.00008
Ni6 0.00001 -0.00014 0.00002
Ni7 0.00004 0.00010 0.00009
Ni8 -0.00001 -0.00004 -0.00009
Ni9 0.00006 0.00016 0.00027
Ni10 -0.00029 0.00005 0.00019
Ni11 -0.00003 0.00018 -0.00009
Ni12 0.00004 -0.00024 0.00068
Ni13 -0.01009 -0.00001 0.00009
Ni14 0.00022 0.00002 0.00001
Ni15 -0.11097 -0.00001 -0.00007
Ni16 -0.03176 0.00005 -0.00003
Ni17 0.00015 0.00018 0.00004
Ni18 0.00239 -0.00018 -0.00013
Ni19 0.00000 0.00000 0.00006
Ni20 -0.01030 -0.00004 -0.00009
Ni21 -0.00010 0.00001 -0.00006
Ni22 -0.00007 -0.00003 0.00012
Ni23 0.00226 0.00018 -0.00050
Ni24 0.00004 -0.00021 0.00013
In1 -0.00001 -0.00006 -0.00008
In2 -0.00001 0.00004 -0.00001
In3 0.00000 -0.00011 0.00007
In4 -0.00001 0.00008 0.00009
In5 0.00001 0.00012 -0.00002
In6 0.00008 -0.00002 0.00067
In7 -0.00008 0.00017 0.00045
In8 0.00003 -0.00022 -0.00025
In9 0.00008 -0.00008 -0.00002
In10 0.00019 0.00008 0.00007
In11 -0.00001 -0.00002 0.00001
In12 -0.00009 -0.00059 -0.00089
In13 0.00045 0.00015 -0.00002
In14 0.00002 -0.00011 -0.00018
In15 -0.00002 0.00024 0.00029
In16 0.00010 -0.00019 -0.00021

Ni15 moved by -0.01500 0.00000 0.00000; energy -245368.079784
Si1 -0.00003 0.00002 -0.00013
Si2 0.00004 -0.00017 0.00012
Si3 -0.00001 -0.00026 -0.00008
Si4 0.00001 0.00011 -0.00007
Si5 -0.00005 0.00010 0.00013
Si6 0.00005 -0.00001 -0.00005
Si7 0.00009 0.00070 -0.00055
Si8 -0.00004 -0.00010 0.00007
Si9 -0.00001 -0.00005 0.00010
Si10 -0.00015 -0.00015 -0.00028
Si11 0.00008 0.00000 -0.00034
Si12 0.00000 0.00003 0.00010
Si13 -0.08079 -0.00166 -0.00119
Si14 0.00002 -0.00009 0.00014
Si15 0.00007 -0.00008 0.00004
Si16 -0.00182 0.00007 0.00021
Si17 0.00199 0.00005 0.00008
Si18 -0.00014 -0.00011 -0.00011
Si19 0.00000 0.00013 -0.00008
Si20 -0.07793 0.00148 0.00116
Si21 -0.00112 0.00019 0.00042
Si22 0.00001 0.00011 -0.00007
Si23 0.00001 -0.00003 -0.00016
Si24 0.00233 -0.00013 -0.00027
Ni1 -0.00007 0.00000 0.00001
Ni2 0.00009 -0.00001 0.00003
Ni3 -0.00006 0.00001 0.00004
Ni4 0.00014 0.00003 -0.00007
Ni5 0.00001 0.00023 0.00008
Ni6 0.00001 -0.00015 0.00002
Ni7 -0.00004 0.00011 0.00010
Ni8 0.00000 -0.00004 -0.00011
Ni9 0.00004 0.00016 0.00027
Ni10 -0.00027 0.00005 0.00019
Ni11 -0.00003 0.00018 -0.00009
Ni12 0.00001 -0.00023 0.00068
Ni13 0.00984 0.00000 0.00009
Ni14 -0.00008 0.00001 -0.00002
Ni15 0.11090 -0.00002 0.00004
Ni16 0.03240 0.00008 -0.00004
Ni17 -0.00014 0.00018 0.00005
Ni18 -0.00240 -0.00018 -0.00015
Ni19 0.00002 0.00000 0.00009
Ni20 0.01006 -0.00004 -0.00005
Ni21 0.00016 0.00002 -0.00005
Ni22 -0.00014 -0.00002 0.00012
Ni23 -0.00246 0.00018 -0.00050
Ni24 0.00003 -0.00021 0.00012
In1 -0.00002 -0.00006 -0.00008
In2 0.00000 0.00005 -0.00002
In3 -0.00003 -0.00013 0.00007
In4 -0.00001 0.00008 0.00010
In5 0.00003 0.00012 -0.00002
In6 0.00004 -0.00002 0.00066
In7 -0.00018 0.00017 0.00046
In8 0.00002 -0.00022 -0.00026
In9 -0.00006 -0.00007 -0.00001
In10 -0.00016 0.00008 0.00008
In11 0.00001 -0.00003 0.00001
In12 0.00029 -0.00058 -0.00090
In13 -0.00022 0.00016 -0.00003
In14 -0.00001 -0.00010 -0.00017
In15 -0.00002 0.00025 0.00029
In16 -0.00026 -0.00022 -0.00021

Ni15 moved by 0.00000 0.01500 0.00000; energy -245368.078393
Si1 -0.00003 0.00001 -0.00014
Si2 0.00007 -0.00016 0.00007
Si3 -0.00003 -0.00029 -0.00005
Si4 0.00001 0.00012 -0.00006
Si5 -0.00005 0.00009 0.00012
Si6 0.00007 0.00000 -0.00004
Si7 0.00009 0.00075 -0.00057
Si8 -0.00004 -0.00008 0.00004
Si9 -0.00001 -0.00006 0.00010
Si10 -0.00014 -0.00018 -0.00017
Si11 0.00009 0.00003 -0.00018
Si12 -0.00002 0.00003 0.00013
Si13 -0.00007 0.02926 0.01338
Si14 0.00004 -0.00009 0.00007
Si15 -0.00002 -0.00007 0.00001
Si16 0.00003 0.01219 -0.02050
Si17 -0.00008 0.00206 0.00069
Si18 0.00005 0.00001 0.00017
Si19 0.00003 0.00007 -0.00007
Si20 0.00003 0.02758 0.01461
Si21 0.00012 0.01234 -0.01801
Si22 0.00001 0.00005 0.00002
Si23 0.00000 -0.00005 -0.00009
Si24 -0.00005 0.00131 0.00082
Ni1 -0.00009 0.00000 -0.00002
Ni2 0.00010 -0.00004 0.00015
Ni3 -0.00005 0.00000 0.00005
Ni4 0.00013 0.00004 -0.00006
Ni5 0.00000 0.00025 0.00006
Ni6 0.00001 -0.00014 0.00004
Ni7 0.00000 0.00003 -0.00007
Ni8 0.00000 -0.00005 -0.00005
Ni9 0.00006 0.00015 0.00034
Ni10 -0.00029 0.00012 0.00007
Ni11 -0.00003 0.00019 -0.00013
Ni12 0.00003 -0.00017 0.00049
Ni13 -0.00013 0.00565 0.00740
Ni14 0.00007 0.00000 -0.00014
Ni15 -0.00007 -0.29174 -0.00935
Ni16 0.00032 0.19480 0.00723
Ni17 0.00000 0.00007 -0.00025
Ni18 0.00001 -0.00036 -0.00205
Ni19 0.00000 0.00000 -0.00016
Ni20 -0.00012 0.00688 0.00928
Ni21 0.00003 0.00017 0.00017
Ni22 -0.00010 0.00001 0.00000
Ni23 -0.00012 -0.00060 -0.00255
Ni24 0.00004 -0.00022 0.00003
In1 -0.00001 -0.00007 -0.00010
In2 0.00000 0.00005 -0.00002
In3 -0.00001 -0.00008 0.00011
In4 -0.00001 0.00006 0.00012
In5 0.00002 0.00011 -0.00004
In6 0.00006 -0.00032 0.00063
In7 -0.00013 0.00017 0.00045
In8 0.00003 -0.00020 -0.00027
In9 0.00001 -0.00023 -0.00050
In10 0.00001 0.00041 0.00017
In11 0.00000 -0.00001 0.00005
In12 0.00010 -0.00018 -0.00091
In13 0.00011 0.00024 0.00002
In14 0.00000 -0.00012 -0.00017
In15 -0.00003 0.00023 0.00026
In16 -0.00007 0.00000 -0.00064

Ni15 moved by 0.00000 -0.01500 0.00000; energy -245368.078472
Si1 -0.00003 0.00004 -0.00011
Si2 0.00005 -0.00018 0.00016
Si3 -0.00002 -0.00024 -0.00010
Si4 0.00002 0.00011 -0.00008
Si5 -0.00005 0.00011 0.00014
Si6 0.00005 -0.00003 -0.00005
Si7 0.00008 0.00066 -0.00053
Si8 -0.00004 -0.00012 0.00010
Si9 -0.00001 -0.00005 0.00010
Si10 -0.00014 -0.00011 -0.00037
Si11 0.00011 -0.00003 -0.00049
Si12 0.00000 0.00004 0.00005
Si13 -0.00003 -0.02927 -0.01460
Si14 0.00004 -0.00009 0.00023
Si15 -0.00001 -0.00008 0.00007
Si16 0.00003 -0.01198 0.01955
Si17 -0.00007 -0.00202 -0.00066
Si18 0.00004 -0.00021 -0.00039
Si19 0.00003 0.00018 -0.00010
Si20 -0.00006 -0.02780 -0.01331
Si21 0.00012 -0.01202 0.02020
Si22 0.00001 0.00017 -0.00015
Si23 0.00000 -0.00001 -0.00022
Si24 -0.00005 -0.00152 -0.00129
Ni1 -0.00008 0.00000 0.00004
Ni2 0.00010 0.00002 -0.00007
Ni3 -0.00005 0.00000 0.00002
Ni4 0.00014 0.00004 -0.00008
Ni5 0.00001 0.00021 0.00010
Ni6 0.00001 -0.00014 0.00000
Ni7 0.00000 0.00018 0.00027
Ni8 -0.00001 -0.00004 -0.00014
Ni9 0.00005 0.00017 0.00021
Ni10 -0.00027 -0.00001 0.00029
Ni11 -0.00003 0.00017 -0.00005
Ni12 0.00002 -0.00030 0.00085
Ni13 -0.00012 -0.00599 -0.00798
Ni14 0.00007 0.00002 0.00012
Ni15 0.00001 0.29158 0.00935
Ni16 0.00031 -0.19464 -0.00737
Ni17 0.00000 0.00030 0.00035
Ni18 -0.00002 -0.00003 0.00190
Ni19 0.00002 0.00000 0.00032
Ni20 -0.00013 -0.00663 -0.00861
Ni21 0.00003 -0.00013 -0.00028
Ni22 -0.00010 -0.00006 0.00023
Ni23 -0.00009 0.00101 0.00143
Ni24 0.00003 -0.00020 0.00022
In1 -0.00001 -0.00005 -0.00006
In2 -0.00001 0.00004 -0.00002
In3 -0.00002 -0.00015 0.00003
In4 -0.00001 0.00011 0.00008
In5 0.00002 0.00013 -0.00001
In6 0.00006 0.00028 0.00071
In7 -0.00013 0.00017 0.00046
In8 0.00002 -0.00023 -0.00024
In9 0.00001 0.00006 0.00048
In10 0.00002 -0.00024 -0.00001
In11 0.00000 -0.00004 -0.00002
In12 0.00010 -0.00098 -0.00092
In13 0.00012 0.00005 -0.00005
In14 0.00000 -0.00009 -0.00018
In15 -0.00002 0.00025 0.00032
In16 -0.00009 -0.00037 0.00021

Ni15 moved by 0.00051 0.00050 0.01498; energy -245368.079568
Si1 -0.00003 0.00000 -0.00010
Si2 0.00006 -0.00016 -0.00011
Si3 -0.00003 -0.00028 -0.00020
Si4 0.00002 0.00014 -0.00013
Si5 -0.00005 0.00014 0.00009
Si6 0.00006 0.00010 -0.00005
Si7 0.00009 0.00068 -0.00066
Si8 -0.00004 -0.00009 0.00011
Si9 -0.00001 -0.00004 0.00006
Si10 -0.00014 -0.00003 -0.00020
Si11 0.00010 0.00013 -0.00039
Si12 -0.00001 0.00003 0.00011
Si13 0.00262 0.01698 0.01315
Si14 0.00003 -0.00030 -0.00023
Si15 -0.00002 0.00010 0.00000
Si16 0.00010 -0.02109 0.04466
Si17 -0.00015 0.00227 -0.00244
Si18 0.00005 -0.00040 -0.00007
Si19 0.00003 0.00019 -0.00031
Si20 0.00279 0.01765 0.01377
Si21 0.00014 -0.02237 0.04526
Si22 0.00001 0.00005 -0.00007
Si23 -0.00001 0.00003 -0.00024
Si24 -0.00012 0.00119 -0.00220
Ni1 -0.00009 0.00004 -0.00007
Ni2 0.00010 -0.00010 0.00013
Ni3 -0.00005 0.00003 -0.00003
Ni4 0.00013 0.00000 -0.00003
Ni5 0.00001 0.00020 0.00023
Ni6 0.00001 -0.00019 0.00013
Ni7 0.00000 0.00021 -0.00002
Ni8 -0.00001 -0.00005 -0.00019
Ni9 0.00005 0.00029 0.00030
Ni10 -0.00029 -0.00015 0.00039
Ni11 -0.00003 0.00014 -0.00005
Ni12 0.00002 -0.00039 0.00062
Ni13 -0.00046 0.01192 0.01941
Ni14 0.00008 -0.00015 -0.00014
Ni15 -0.00386 -0.01922 -0.13720
Ni16 -0.00077 0.00010 -0.03114
Ni17 0.00000 0.00033 0.00042
Ni18 0.00007 -0.00022 0.00736
Ni19 0.00001 -0.00015 0.00026
Ni20 -0.00049 0.01477 0.02156
Ni21 0.00003 0.00024 0.00021
Ni22 -0.00010 -0.00009 0.00015
Ni23 -0.00003 0.00005 0.00806
Ni24 0.00004 -0.00020 0.00004
In1 -0.00001 -0.00002 -0.00013
In2 -0.00001 -0.00002 -0.00001
In3 -0.00001 -0.00012 0.00007
In4 -0.00001 0.00010 0.00014
In5 0.00002 0.00013 -0.00005
In6 0.00007 0.00008 0.00038
In7 -0.00014 -0.00003 0.00039
In8 0.00003 -0.00024 -0.00028
In9 0.00002 -0.00066 0.00023
In10 0.00001 -0.00037 -0.00009
In11 0.00000 0.00001 -0.00002
In12 0.00010 -0.00067 -0.00109
In13 0.00012 -0.00002 -0.00028
In14 0.00001 -0.00008 -0.00021
In15 -0.00003 0.00027 0.00034
In16 -0.00006 -0.00071 0.00042

Ni15 moved by -0.00051 -0.00050 -0.01498; energy -245368.079600
Si1 -0.00003 0.00004 -0.00015
Si2 0.00005 -0.00019 0.00033
Si3 -0.00003 -0.00025 0.00005
Si4 0.00001 0.00009 -0.00002
Si5 -0.00005 0.00006 0.00016
Si6 0.00006 -0.00013 -0.00004
Si7 0.00008 0.00073 -0.00046
Si8 -0.00004 -0.00011 0.00003
Si9 -0.00001 -0.00006 0.00014
Si10 -0.00013 -0.00026 -0.00033
Si11 0.00010 -0.00013 -0.00028
Si12 -0.00001 0.00004 0.00007
Si13 -0.00290 -0.01704 -0.01319
Si14 0.00004 0.00011 0.00054
Si15 -0.00001 -0.00025 0.00007
Si16 -0.00003 0.02331 -0.04765
Si17 -0.00001 -0.00218 0.00243
Si18 0.00003 0.00019 -0.00018
Si19 0.00003 0.00007 0.00014
Si20 -0.00264 -0.01777 -0.01370
Si21 0.00008 0.02073 -0.04120
Si22 0.00000 0.00017 -0.00007
Si23 0.00000 -0.00009 -0.00007
Si24 0.00003 -0.00141 0.00179
Ni1 -0.00008 -0.00003 0.00009
Ni2 0.00010 0.00007 -0.00004
Ni3 -0.00006 -0.00002 0.00009
Ni4 0.00014 0.00008 -0.00012
Ni5 0.00000 0.00026 -0.00008
Ni6 0.00001 -0.00009 -0.00009
Ni7 0.00000 0.00000 0.00022
Ni8 0.00000 -0.00004 0.00000
Ni9 0.00005 0.00004 0.00027
Ni10 -0.00027 0.00026 -0.00001
Ni11 -0.00003 0.00021 -0.00013
Ni12 0.00002 -0.00008 0.00072
Ni13 0.00022 -0.01313 -0.02085
Ni14 0.00007 0.00018 0.00007
Ni15 0.00379 0.01886 0.13720
Ni16 0.00141 0.00000 0.03113
Ni17 0.00000 0.00003 -0.00028
Ni18 -0.00008 -0.00021 -0.00755
Ni19 0.00001 0.00015 -0.00010
Ni20 0.00023 -0.01358 -0.02002
Ni21 0.00003 -0.00020 -0.00034
Ni22 -0.00010 0.00002 0.00008
Ni23 -0.00017 0.00041 -0.00909
Ni24 0.00003 -0.00022 0.00022
In1 -0.00001 -0.00011 -0.00004
In2 0.00000 0.00010 -0.00003
In3 -0.00002 -0.00011 0.00008
In4 -0.00001 0.00007 0.00005
In5 0.00002 0.00011 0.00000
In6 0.00005 -0.00014 0.00097
In7 -0.00013 0.00037 0.00052
In8 0.00002 -0.00020 -0.00024
In9 0.00000 0.00051 -0.00024
In10 0.00002 0.00050 0.00028
In11 0.00000 -0.00006 0.00004
In12 0.00010 -0.00049 -0.00071
In13 0.00011 0.00034 0.00024
In14 0.00000 -0.00012 -0.00013
In15 -0.00002 0.00021 0.00024
In16 -0.00009 0.00033 -0.00086

Ni16 moved by 0.01500 0.00000 0.00000; energy -245368.080180
Si1 -0.00002 0.00002 -0.00013
Si2 0.00004 -0.00017 0.00012
Si3 0.00000 -0.00026 -0.00008
Si4 0.00001 0.00011 -0.00007
Si5 -0.00004 0.00010 0.00013
Si6 0.00005 -0.00001 -0.00005
Si7 0.00007 0.00071 -0.00055
Si8 -0.00003 -0.00009 0.00007
Si9 -0.00002 -0.00005 0.00010
Si10 -0.00014 -0.00014 -0.00027
Si11 0.00009 0.00001 -0.00035
Si12 0.00000 0.00003 0.00009
Si13 0.05303 0.00150 -0.00076
Si14 0.00009 -0.00009 0.00014
Si15 0.00003 -0.00009 0.00004
Si16 0.00732 0.00012 0.00018
Si17 0.00128 0.00005 0.00020
Si18 0.00026 -0.00010 -0.00010
Si19 0.00008 0.00013 -0.00009
Si20 0.04742 -0.00146 0.00074
Si21 0.00685 0.00016 0.00048
Si22 0.00002 0.00011 -0.00007
Si23 -0.00002 -0.00003 -0.00016
Si24 0.00225 -0.00013 -0.00038
Ni1 -0.00009 0.00000 0.00002
Ni2 0.00011 0.00000 0.00003
Ni3 -0.00006 0.00000 0.00003
Ni4 0.00013 0.00004 -0.00007
Ni5 -0.00001 0.00023 0.00009
Ni6 0.00002 -0.00014 0.00002
Ni7 -0.00006 0.00011 0.00010
Ni8 -0.00001 -0.00004 -0.00010
Ni9 0.00005 0.00016 0.00027
Ni10 -0.00025 0.00005 0.00019
Ni11 -0.00003 0.00018 -0.00009
Ni12 0.00003 -0.00024 0.00068
Ni13 -0.01388 -0.00006 0.00013
Ni14 0.00017 0.00002 -0.00001
Ni15 -0.03211 -0.00010 -0.00005
Ni16 -0.05844 -0.00007 -0.00002
Ni17 0.00012 0.00018 0.00003
Ni18 -0.00057 -0.00025 -0.00020
Ni19 0.00001 0.00000 0.00009
Ni20 -0.01311 0.00002 -0.00010
Ni21 0.00006 0.00002 -0.00005
Ni22 -0.00003 -0.00003 0.00012
Ni23 -0.00027 0.00025 -0.00045
Ni24 0.00002 -0.00021 0.00012
In1 -0.00002 -0.00007 -0.00008
In2 0.00001 0.00005 -0.00002
In3 -0.00003 -0.00012 0.00007
In4 -0.00002 0.00009 0.00009
In5 0.00002 0.00012 -0.00002
In6 0.00005 -0.00001 0.00066
In7 -0.00017 0.00017 0.00046
In8 0.00003 -0.00022 -0.00026
In9 0.00066 -0.00008 -0.00002
In10 -0.00084 0.00009 0.00007
In11 0.00001 -0.00003 0.00001
In12 0.00012 -0.00059 -0.00091
In13 -0.00068 0.00014 -0.00001
In14 -0.00001 -0.00009 -0.00017
In15 -0.00003 0.00024 0.00029
In16 0.00047 -0.00020 -0.00020

Ni16 moved by -0.01500 0.00000 0.00000; energy -245368.080178
Si1 -0.00004 0.00003 -0.00012
Si2 0.00008 -0.00017 0.00011
Si3 -0.00006 -0.00026 -0.00007
Si4 0.00002 0.00011 -0.00007
Si5 -0.00006 0.00010 0.00013
Si6 0.00007 -0.00001 -0.00004
Si7 0.00010 0.00071 -0.00056
Si8 -0.00005 -0.00011 0.00007
Si9 0.00000 -0.00005 0.00010
Si10 -0.00013 -0.00015 -0.00027
Si11 0.00010 0.00000 -0.00033
Si12 -0.00001 0.00003 0.00009
Si13 -0.05312 0.00158 -0.00079
Si14 -0.00002 -0.00009 0.00015
Si15 -0.00006 -0.00008 0.00004
Si16 -0.00727 0.00013 0.00018
Si17 -0.00143 0.00006 0.00017
Si18 -0.00017 -0.00009 -0.00010
Si19 -0.00002 0.00013 -0.00009
Si20 -0.04745 -0.00158 0.00077
Si21 -0.00662 0.00016 0.00046
Si22 0.00000 0.00011 -0.00007
Si23 0.00002 -0.00003 -0.00015
Si24 -0.00235 -0.00012 -0.00037
Ni1 -0.00008 0.00000 0.00001
Ni2 0.00009 -0.00001 0.00004
Ni3 -0.00005 0.00000 0.00004
Ni4 0.00014 0.00004 -0.00007
Ni5 0.00002 0.00023 0.00007
Ni6 0.00000 -0.00014 0.00002
Ni7 0.00006 0.00010 0.00010
Ni8 0.00000 -0.00004 -0.00009
Ni9 0.00006 0.00017 0.00029
Ni10 -0.00031 0.00005 0.00019
Ni11 -0.00003 0.00018 -0.00009
Ni12 0.00001 -0.00024 0.00068
Ni13 0.01363 -0.00006 0.00011
Ni14 -0.00002 0.00002 0.00000
Ni15 0.03204 -0.00007 -0.00006
Ni16 0.05908 -0.00007 -0.00001
Ni17 -0.00011 0.00018 0.00003
Ni18 0.00055 -0.00025 -0.00017
Ni19 0.00001 0.00000 0.00008
Ni20 0.01287 -0.00001 -0.00011
Ni21 0.00000 0.00001 -0.00006
Ni22 -0.00018 -0.00002 0.00011
Ni23 0.00006 0.00027 -0.00043
Ni24 0.00005 -0.00020 0.00012
In1 0.00000 -0.00006 -0.00008
In2 -0.00002 0.00004 -0.00001
In3 0.00000 -0.00012 0.00008
In4 0.00000 0.00008 0.00010
In5 0.00001 0.00012 -0.00002
In6 0.00007 -0.00002 0.00066
In7 -0.00010 0.00017 0.00045
In8 0.00002 -0.00022 -0.00026
In9 -0.00064 -0.00008 -0.00003
In10 0.00087 0.00009 0.00007
In11 -0.00001 -0.00002 0.00001
In12 0.00008 -0.00058 -0.00090
In13 0.00091 0.00013 -0.00001
In14 0.00001 -0.00011 -0.00017
In15 -0.00002 0.00024 0.00029
In16 -0.00063 -0.00019 -0.00020

Ni16 moved by 0.00000 0.01500 0.00000; energy -245368.078498
Si1 -0.00003 0.00002 -0.00011
Si2 0.00005 -0.00017 0.00009
Si3 -0.00002 -0.00025 -0.00012
Si4 0.00001 0.00011 -0.00013
Si5 -0.00005 0.00014 0.00012
Si6 0.00006 0.00005 -0.00010
Si7 0.00008 0.00066 -0.00053
Si8 -0.00003 -0.00011 0.00011
Si9 -0.00001 -0.00005 0.00007
Si10 -0.00014 -0.00008 -0.00027
Si11 0.00011 0.00003 -0.00050
Si12 -0.00001 0.00004 0.00007
Si13 -0.00007 0.02624 -0.00920
Si14 0.00004 -0.00024 0.00007
Si15 -0.00001 0.00004 0.00027
Si16 0.00003 0.01226 0.01083
Si17 -0.00008 0.00157 0.00136
Si18 0.00003 -0.00023 -0.00005
Si19 0.00003 0.00028 -0.00019
Si20 0.00005 0.02230 -0.00810
Si21 0.00012 0.01061 0.00938
Si22 0.00001 0.00012 -0.00004
Si23 0.00000 0.00004 -0.00029
Si24 -0.00005 0.00163 0.00088
Ni1 -0.00008 0.00000 0.00005
Ni2 0.00010 0.00003 -0.00005
Ni3 -0.00005 0.00001 0.00001
Ni4 0.00013 0.00003 -0.00005
Ni5 0.00001 0.00019 0.00025
Ni6 0.00001 -0.00017 0.00006
Ni7 0.00001 0.00012 0.00020
Ni8 -0.00001 -0.00004 -0.00019
Ni9 0.00005 0.00022 0.00016
Ni10 -0.00028 -0.00013 0.00034
Ni11 -0.00003 0.00015 -0.00003
Ni12 0.00002 -0.00031 0.00069
Ni13 -0.00013 0.00567 -0.02259
Ni14 0.00007 0.00004 -0.00016
Ni15 -0.00002 0.19462 -0.00642
Ni16 0.00027 -0.28579 0.04355
Ni17 0.00000 0.00039 -0.00016
Ni18 -0.00001 0.00210 0.00040
Ni19 0.00002 -0.00007 0.00038
Ni20 -0.00012 0.00618 -0.02138
Ni21 0.00003 0.00006 -0.00010
Ni22 -0.00010 -0.00014 0.00028
Ni23 -0.00009 0.00271 0.00065
Ni24 0.00003 -0.00020 0.00009
In1 -0.00001 -0.00006 -0.00011
In2 -0.00001 0.00003 -0.00003
In3 -0.00002 -0.00017 0.00004
In4 -0.00001 0.00011 0.00010
In5 0.00002 0.00013 -0.00003
In6 0.00006 0.00012 0.00055
In7 -0.00014 0.00013 0.00047
In8 0.00003 -0.00024 -0.00026
In9 0.00001 -0.00009 0.00000
In10 0.00001 -0.00002 0.00061
In11 0.00000 -0.00003 -0.00002
In12 0.00010 -0.00088 -0.00093
In13 0.00012 0.00028 0.00043
In14 0.00000 -0.00008 -0.00017
In15 -0.00003 0.00028 0.00033
In16 -0.00009 -0.00021 -0.00056

Ni16 moved by 0.00000 -0.01500 0.00000; energy -245368.078451
Si1 -0.00004 0.00002 -0.00014
Si2 0.00006 -0.00018 0.00015
Si3 -0.00003 -0.00027 -0.00002
Si4 0.00002 0.00011 -0.00001
Si5 -0.00005 0.00006 0.00014
Si6 0.00006 -0.00008 0.00000
Si7 0.00009 0.00075 -0.00058
Si8 -0.00004 -0.00009 0.00003
Si9 -0.00001 -0.00006 0.00014
Si10 -0.00014 -0.00021 -0.00027
Si11 0.00009 -0.00002 -0.00017
Si12 -0.00001 0.00003 0.00011
Si13 -0.00003 -0.02508 0.00811
Si14 0.00004 0.00006 0.00023
Si15 -0.00002 -0.00020 -0.00018
Si16 0.00002 -0.01229 -0.01168
Si17 -0.00008 -0.00151 -0.00107
Si18 0.00005 0.00003 -0.00014
Si19 0.00003 -0.00003 0.00002
Si20 -0.00007 -0.02362 0.00922
Si21 0.00012 -0.01006 -0.00737
Si22 0.00001 0.00011 -0.00010
Si23 -0.00001 -0.00010 -0.00002
Si24 -0.00004 -0.00184 -0.00158
Ni1 -0.00009 -0.00001 -0.00002
Ni2 0.00010 -0.00004 0.00012
Ni3 -0.00005 0.00000 0.00006
Ni4 0.00014 0.00004 -0.00010
Ni5 0.00000 0.00027 -0.00009
Ni6 0.00001 -0.00012 -0.00002
Ni7 0.00000 0.00008 0.00001
Ni8 0.00000 -0.00004 0.00000
Ni9 0.00006 0.00011 0.00040
Ni10 -0.00029 0.00024 0.00003
Ni11 -0.00003 0.00020 -0.00015
Ni12 0.00003 -0.00016 0.00065
Ni13 -0.00012 -0.00575 0.02188
Ni14 0.00007 -0.00001 0.00014
Ni15 -0.00004 -0.19482 0.00644
Ni16 0.00037 0.28594 -0.04352
Ni17 0.00000 -0.00002 0.00023
Ni18 0.00000 -0.00249 -0.00073
Ni19 0.00000 0.00007 -0.00022
Ni20 -0.00013 -0.00622 0.02208
Ni21 0.00003 -0.00003 -0.00001
Ni22 -0.00010 0.00010 -0.00006
Ni23 -0.00012 -0.00231 -0.00159
Ni24 0.00004 -0.00022 0.00016
In1 -0.00001 -0.00007 -0.00004
In2 0.00000 0.00006 0.00000
In3 -0.00001 -0.00007 0.00011
In4 -0.00001 0.00006 0.00009
In5 0.00002 0.00012 -0.00001
In6 0.00006 -0.00016 0.00078
In7 -0.00013 0.00021 0.00045
In8 0.00003 -0.00019 -0.00026
In9 0.00001 -0.00010 -0.00006
In10 0.00002 0.00021 -0.00045
In11 0.00000 -0.00002 0.00004
In12 0.00010 -0.00030 -0.00089
In13 0.00011 -0.00001 -0.00045
In14 0.00000 -0.00013 -0.00017
In15 -0.00002 0.00020 0.00025
In16 -0.00007 -0.00017 0.00015

Ni16 moved by 0.00051 0.00050 0.01498; energy -245368.079406
Si1 -0.00004 0.00003 -0.00015
Si2 0.00006 -0.00023 0.00018
Si3 -0.00003 -0.00023 -0.00007
Si4 0.00002 0.00009 -0.00001
Si5 -0.00005 0.00008 0.00016
Si6 0.00006 -0.00006 0.00005
Si7 0.00008 0.00079 -0.00081
Si8 -0.00004 -0.00012 0.00004
Si9 -0.00001 -0.00004 0.00015
Si10 -0.00014 -0.00013 -0.00036
Si11 0.00010 -0.00023 -0.00062
Si12 -0.00001 0.00005 0.00002
Si13 0.00173 -0.00783 0.01371
Si14 0.00004 0.00008 0.00000
Si15 -0.00002 -0.00033 -0.00062
Si16 0.00027 0.01142 0.02262
Si17 -0.00003 -0.00004 0.00680
Si18 0.00005 0.00005 0.00041
Si19 0.00003 -0.00003 -0.00003
Si20 0.00163 -0.00833 0.01368
Si21 0.00034 0.00933 0.02061
Si22 0.00001 0.00021 -0.00029
Si23 -0.00001 -0.00021 -0.00014
Si24 0.00004 -0.00022 0.00624
Ni1 -0.00009 -0.00001 -0.00001
Ni2 0.00010 0.00001 0.00000
Ni3 -0.00005 -0.00002 0.00006
Ni4 0.00013 0.00005 -0.00010
Ni5 0.00000 0.00029 -0.00009
Ni6 0.00001 -0.00012 -0.00001
Ni7 0.00000 0.00026 0.00033
Ni8 0.00000 -0.00004 0.00002
Ni9 0.00006 0.00005 0.00038
Ni10 -0.00028 0.00018 0.00037
Ni11 -0.00003 0.00021 -0.00012
Ni12 0.00002 -0.00019 0.00099
Ni13 -0.00059 -0.02616 0.04696
Ni14 0.00008 0.00037 0.00080
Ni15 -0.00112 0.01368 -0.03168
Ni16 -0.00166 0.03411 -0.15625
Ni17 0.00001 0.00034 0.00104
Ni18 -0.00003 -0.00145 0.00257
Ni19 0.00001 0.00001 0.00008
Ni20 -0.00059 -0.02652 0.04969
Ni21 0.00003 -0.00012 -0.00003
Ni22 -0.00009 0.00023 0.00010
Ni23 -0.00012 -0.00088 0.00354
Ni24 0.00003 -0.00022 0.00025
In1 0.00000 -0.00007 -0.00002
In2 -0.00001 0.00003 -0.00003
In3 -0.00001 -0.00014 0.00002
In4 -0.00001 0.00008 0.00004
In5 0.00002 0.00011 0.00000
In6 0.00006 0.00044 0.00107
In7 -0.00013 0.00007 0.00046
In8 0.00003 -0.00018 -0.00024
In9 0.00002 -0.00092 0.00028
In10 -0.00001 0.00180 -0.00070
In11 0.00000 -0.00007 -0.00002
In12 0.00011 -0.00020 -0.00109
In13 0.00008 0.00202 -0.00087
In14 0.00000 -0.00007 -0.00009
In15 -0.00002 0.00030 0.00030
In16 -0.00005 -0.00136 0.00039

Ni16 moved by -0.00051 -0.00050 -0.01498; energy -245368.079500
Si1 -0.00003 0.00002 -0.00010
Si2 0.00005 -0.00012 0.00005
Si3 -0.00003 -0.00029 -0.00009
Si4 0.00001 0.00014 -0.00014
Si5 -0.00005 0.00012 0.00010
Si6 0.00006 0.00003 -0.00015
Si7 0.00008 0.00063 -0.00030
Si8 -0.00003 -0.00008 0.00010
Si9 -0.00001 -0.00007 0.00006
Si10 -0.00014 -0.00016 -0.00018
Si11 0.00010 0.00024 -0.00006
Si12 -0.00001 0.00001 0.00016
Si13 -0.00194 0.00850 -0.01389
Si14 0.00004 -0.00026 0.00029
Si15 -0.00001 0.00016 0.00072
Si16 -0.00022 -0.01274 -0.02461
Si17 -0.00012 0.00015 -0.00638
Si18 0.00003 -0.00025 -0.00058
Si19 0.00003 0.00028 -0.00015
Si20 -0.00155 0.00740 -0.01348
Si21 -0.00010 -0.00766 -0.01757
Si22 0.00001 0.00001 0.00015
Si23 0.00000 0.00015 -0.00017
Si24 -0.00013 -0.00006 -0.00702
Ni1 -0.00008 0.00001 0.00003
Ni2 0.00011 -0.00002 0.00006
Ni3 -0.00006 0.00002 0.00001
Ni4 0.00014 0.00003 -0.00006
Ni5 0.00001 0.00017 0.00026
Ni6 0.00001 -0.00017 0.00005
Ni7 0.00001 -0.00006 -0.00012
Ni8 -0.00001 -0.00004 -0.00022
Ni9 0.00005 0.00028 0.00018
Ni10 -0.00028 -0.00007 0.00000
Ni11 -0.00003 0.00015 -0.00006
Ni12 0.00002 -0.00029 0.00037
Ni13 0.00037 0.02787 -0.04964
Ni14 0.00006 -0.00034 -0.00084
Ni15 0.00105 -0.01382 0.03150
Ni16 0.00230 -0.03380 0.15645
Ni17 0.00000 0.00003 -0.00100
Ni18 0.00001 0.00108 -0.00304
Ni19 0.00001 -0.00001 0.00010
Ni20 0.00032 0.02476 -0.04692
Ni21 0.00003 0.00016 -0.00007
Ni22 -0.00011 -0.00027 0.00012
Ni23 -0.00008 0.00127 -0.00433
Ni24 0.00004 -0.00020 -0.00001
In1 -0.00002 -0.00006 -0.00014
In2 0.00000 0.00007 -0.00001
In3 -0.00002 -0.00010 0.00012
In4 -0.00001 0.00009 0.00015
In5 0.00002 0.00013 -0.00005
In6 0.00006 -0.00048 0.00024
In7 -0.00014 0.00027 0.00046
In8 0.00002 -0.00026 -0.00028
In9 0.00000 0.00072 -0.00037
In10 0.00004 -0.00160 0.00083
In11 0.00000 0.00002 0.00005
In12 0.00009 -0.00098 -0.00071
In13 0.00015 -0.00176 0.00086
In14 0.00001 -0.00013 -0.00026
In15 -0.00003 0.00018 0.00028
In16 -0.00010 0.00099 -0.00075

Ni17 moved by 0.01500 0.00000 0.00000; energy -245368.079609
Si1 -0.00002 0.00003 -0.00013
Si2 0.00005 -0.00017 0.00012
Si3 -0.00002 -0.00026 -0.00007
Si4 0.00001 0.00011 -0.00008
Si5 -0.00003 0.00009 0.00013
Si6 0.00006 -0.00001 -0.00005
Si7 0.00010 0.00071 -0.00056
Si8 -0.00005 -0.00011 0.00007
Si9 0.00000 -0.00005 0.00011
Si10 -0.00013 -0.00014 -0.00027
Si11 0.00010 0.00000 -0.00035
Si12 0.00002 0.00003 0.00009
Si13 -0.00005 0.00014 -0.00009
Si14 0.00185 -0.00004 0.00012
Si15 0.05957 -0.00129 -0.00126
Si16 0.00064 0.00013 0.00003
Si17 -0.00136 0.00002 0.00009
Si18 -0.00208 0.00002 -0.00015
Si19 0.00083 0.00014 -0.00006
Si20 -0.00012 -0.00027 0.00011
Si21 0.00016 0.00016 0.00062
Si22 -0.00011 0.00011 -0.00007
Si23 0.00038 -0.00004 -0.00015
Si24 0.00002 -0.00011 -0.00031
Ni1 -0.00009 0.00000 0.00002
Ni2 0.00010 -0.00001 0.00003
Ni3 -0.00004 0.00000 0.00004
Ni4 0.00012 0.00004 -0.00008
Ni5 0.00000 0.00023 0.00007
Ni6 -0.00001 -0.00014 0.00002
Ni7 -0.00002 0.00010 0.00010
Ni8 0.00001 -0.00004 -0.00010
Ni9 0.00005 0.00017 0.00028
Ni10 -0.00028 0.00005 0.00019
Ni11 -0.00004 0.00017 -0.00009
Ni12 0.00002 -0.00024 0.00067
Ni13 0.00009 -0.00002 -0.00005
Ni14 0.04990 0.00123 -0.00070
Ni15 0.00011 -0.00008 -0.00004
Ni16 0.00043 0.00006 -0.00003
Ni17 -0.13428 -0.00033 0.00152
Ni18 0.00241 -0.00019 -0.00011
Ni19 0.00039 0.00001 0.00007
Ni20 -0.00010 -0.00002 0.00008
Ni21 0.00241 0.00005 -0.00004
Ni22 -0.00060 -0.00003 0.00008
Ni23 -0.00014 0.00019 -0.00049
Ni24 -0.00057 -0.00020 0.00011
In1 -0.00003 -0.00007 -0.00007
In2 0.00000 0.00005 -0.00002
In3 -0.00014 -0.00012 0.00008
In4 0.00004 0.00009 0.00009
In5 0.00000 0.00011 -0.00002
In6 0.00005 -0.00003 0.00067
In7 -0.00012 0.00018 0.00045
In8 0.00005 -0.00022 -0.00025
In9 0.02008 0.00024 0.00058
In10 0.00031 0.00007 0.00004
In11 -0.00001 -0.00002 0.00001
In12 0.00011 -0.00058 -0.00090
In13 0.00007 0.00013 -0.00001
In14 -0.00005 -0.00011 -0.00017
In15 -0.00001 0.00024 0.00029
In16 -0.00005 -0.00018 -0.00021

Ni17 moved by -0.01500 0.00000 0.00000; energy -245368.079612
Si1 -0.00005 0.00002 -0.00012
Si2 0.00006 -0.00018 0.00011
Si3 -0.00003 -0.00026 -0.00008
Si4 0.00002 0.00012 -0.00007
Si5 -0.00007 0.00011 0.00013
Si6 0.00006 -0.00002 -0.00004
Si7 0.00007 0.00071 -0.00055
Si8 -0.00002 -0.00010 0.00007
Si9 -0.00002 -0.00005 0.00010
Si10 -0.00014 -0.00015 -0.00027
Si11 0.00010 0.00001 -0.00033
Si12 -0.00004 0.00003 0.00009
Si13 -0.00004 0.00013 -0.00009
Si14 -0.00178 0.00000 0.00013
Si15 -0.05960 -0.00134 -0.00127
Si16 -0.00058 0.00012 0.00004
Si17 0.00121 0.00004 0.00007
Si18 0.00216 0.00008 -0.00019
Si19 -0.00076 0.00011 -0.00007
Si20 0.00010 -0.00025 0.00010
Si21 0.00007 0.00015 0.00061
Si22 0.00013 0.00012 -0.00007
Si23 -0.00038 -0.00004 -0.00014
Si24 -0.00011 -0.00011 -0.00031
Ni1 -0.00008 0.00000 0.00001
Ni2 0.00010 -0.00001 0.00004
Ni3 -0.00007 0.00001 0.00003
Ni4 0.00016 0.00003 -0.00007
Ni5 0.00001 0.00023 0.00009
Ni6 0.00003 -0.00015 0.00002
Ni7 0.00002 0.00011 0.00010
Ni8 -0.00002 -0.00004 -0.00009
Ni9 0.00005 0.00016 0.00028
Ni10 -0.00028 0.00006 0.00018
Ni11 -0.00002 0.00018 -0.00009
Ni12 0.00002 -0.00024 0.00067
Ni13 -0.00034 -0.00002 -0.00006
Ni14 -0.04976 0.00124 -0.00071
Ni15 -0.00018 -0.00009 -0.00004
Ni16 0.00020 0.00006 -0.00003
Ni17 0.13429 -0.00035 0.00156
Ni18 -0.00242 -0.00019 -0.00011
Ni19 -0.00037 0.00002 0.00008
Ni20 -0.00014 -0.00004 0.00010
Ni21 -0.00235 0.00002 -0.00003
Ni22 0.00039 -0.00001 0.00009
Ni23 -0.00007 0.00021 -0.00049
Ni24 0.00065 -0.00021 0.00012
In1 0.00000 -0.00006 -0.00009
In2 -0.00001 0.00004 -0.00002
In3 0.00011 -0.00013 0.00008
In4 -0.00005 0.00007 0.00010
In5 0.00004 0.00013 -0.00002
In6 0.00007 -0.00001 0.00066
In7 -0.00014 0.00016 0.00046
In8 0.00000 -0.00022 -0.00026
In9 -0.02006 0.00024 0.00057
In10 -0.00028 0.00007 0.00005
In11 0.00002 -0.00002 0.00001
In12 0.00009 -0.00059 -0.00089
In13 0.00016 0.00015 -0.00001
In14 0.00005 -0.00010 -0.00018
In15 -0.00004 0.00024 0.00030
In16 -0.00011 -0.00021 -0.00021

Ni17 moved by 0.00000 0.01500 0.00000; energy -245368.079453
Si1 -0.00003 0.00003 -0.00012
Si2 0.00006 -0.00016 0.00014
Si3 -0.00003 -0.00024 -0.00009
Si4 0.00002 0.00014 -0.00009
Si5 -0.00005 0.00010 0.00010
Si6 0.00006 -0.00001 -0.00006
Si7 0.00008 0.00071 -0.00055
Si8 -0.00003 -0.00010 0.00011
Si9 -0.00001 -0.00004 0.00011
Si10 -0.00014 -0.00012 -0.00029
Si11 0.00010 -0.00001 -0.00040
Si12 -0.00001 0.00003 -0.00006
Si13 -0.00005 0.00032 -0.00013
Si14 0.00004 -0.00207 -0.00001
Si15 0.00000 0.02192 0.01887
Si16 0.00003 0.00039 0.00031
Si17 -0.00008 -0.00065 -0.00059
Si18 0.00004 0.09414 0.00829
Si19 0.00004 0.00061 -0.00037
Si20 -0.00001 -0.00028 -0.00012
Si21 0.00012 0.00011 0.00060
Si22 0.00001 -0.00022 0.00010
Si23 0.00000 0.00004 -0.00014
Si24 -0.00004 -0.00011 -0.00023
Ni1 -0.00008 0.00000 0.00004
Ni2 0.00010 -0.00001 0.00000
Ni3 -0.00005 -0.00001 -0.00001
Ni4 0.00014 0.00000 -0.00002
Ni5 0.00000 0.00023 0.00014
Ni6 0.00001 -0.00014 0.00005
Ni7 0.00000 0.00015 0.00007
Ni8 0.00000 0.00000 -0.00013
Ni9 0.00005 0.00016 0.00022
Ni10 -0.00028 0.00001 0.00024
Ni11 -0.00003 0.00016 -0.00002
Ni12 0.00002 -0.00025 0.00071
Ni13 -0.00013 -0.00015 0.00097
Ni14 0.00007 0.03665 -0.02265
Ni15 -0.00003 -0.00020 0.00012
Ni16 0.00032 0.00026 0.00011
Ni17 -0.00002 -0.15662 -0.00846
Ni18 -0.00001 0.00059 -0.00011
Ni19 0.00001 -0.00010 0.00025
Ni20 -0.00012 -0.00004 0.00020
Ni21 0.00003 -0.00013 0.00001
Ni22 -0.00011 0.00220 -0.00117
Ni23 -0.00010 0.00022 -0.00050
Ni24 0.00004 -0.00002 0.00001
In1 0.00000 -0.00006 -0.00008
In2 -0.00001 0.00004 -0.00003
In3 -0.00001 -0.00012 0.00022
In4 -0.00001 0.00010 0.00016
In5 0.00003 0.00010 -0.00001
In6 0.00006 -0.00001 0.00068
In7 -0.00014 0.00018 0.00045
In8 0.00002 -0.00018 -0.00017
In9 0.00001 0.00100 0.01207
In10 0.00001 0.00209 -0.00807
In11 0.00000 -0.00016 -0.00008
In12 0.00010 -0.00063 -0.00092
In13 0.00012 0.00008 0.00006
In14 0.00000 -0.00006 -0.00012
In15 -0.00002 0.00028 0.00057
In16 -0.00008 -0.00013 -0.00019

Ni17 moved by 0.00000 -0.01500 0.00000; energy -245368.079408
Si1 -0.00003 0.00002 -0.00014
Si2 0.00006 -0.00019 0.00010
Si3 -0.00003 -0.00029 -0.00006
Si4 0.00001 0.00009 -0.00005
Si5 -0.00005 0.00010 0.00015
Si6 0.00006 -0.00001 -0.00004
Si7 0.00009 0.00070 -0.00056
Si8 -0.00004 -0.00010 0.00003
Si9 -0.00001 -0.00006 0.00009
Si10 -0.00014 -0.00017 -0.00024
Si11 0.00010 0.00002 -0.00028
Si12 -0.00001 0.00003 0.00024
Si13 -0.00005 -0.00006 -0.00007
Si14 0.00003 0.00212 0.00003
Si15 -0.00003 -0.02245 -0.01957
Si16 0.00002 -0.00015 -0.00027
Si17 -0.00008 0.00072 0.00078
Si18 0.00004 -0.09723 -0.00840
Si19 0.00003 -0.00039 0.00026
Si20 -0.00001 -0.00024 0.00032
Si21 0.00012 0.00020 0.00063
Si22 0.00001 0.00045 -0.00022
Si23 0.00000 -0.00009 -0.00016
Si24 -0.00005 -0.00011 -0.00039
Ni1 -0.00008 0.00000 -0.00001
Ni2 0.00010 -0.00001 0.00007
Ni3 -0.00005 0.00002 0.00008
Ni4 0.00013 0.00007 -0.00012
Ni5 0.00001 0.00024 0.00002
Ni6 0.00001 -0.00014 -0.00001
Ni7 0.00000 0.00006 0.00013
Ni8 -0.00001 -0.00009 -0.00006
Ni9 0.00005 0.00016 0.00034
Ni10 -0.00028 0.00010 0.00012
Ni11 -0.00002 0.00019 -0.00017
Ni12 0.00002 -0.00022 0.00063
Ni13 -0.00012 0.00012 -0.00106
Ni14 0.00007 -0.03663 0.02162
Ni15 -0.00003 0.00003 -0.00019
Ni16 0.00032 -0.00015 -0.00018
Ni17 0.00002 0.16012 0.01003
Ni18 -0.00001 -0.00096 -0.00011
Ni19 0.00002 0.00011 -0.00010
Ni20 -0.00012 -0.00002 -0.00003
Ni21 0.00003 0.00016 -0.00008
Ni22 -0.00010 -0.00224 0.00130
Ni23 -0.00010 0.00018 -0.00048
Ni24 0.00003 -0.00040 0.00023
In1 -0.00002 -0.00007 -0.00008
In2 0.00000 0.00005 -0.00001
In3 -0.00002 -0.00012 -0.00008
In4 -0.00001 0.00006 0.00003
In5 0.00001 0.00014 -0.00003
In6 0.00006 -0.00003 0.00065
In7 -0.00013 0.00017 0.00046
In8 0.00003 -0.00026 -0.00035
In9 0.00001 -0.00121 -0.01193
In10 0.00002 -0.00194 0.00848
In11 0.00000 0.00012 0.00011
In12 0.00010 -0.00055 -0.00088
In13 0.00012 0.00020 -0.00008
In14 0.00001 -0.00015 -0.00023
In15 -0.00003 0.00021 0.00001
In16 -0.00007 -0.00026 -0.00023

Ni17 moved by 0.00051 0.00050 0.01498; energy -245368.080069
Si1 -0.00003 -0.00001 -0.00009
Si2 0.00006 -0.00013 0.00008
Si3 -0.00003 -0.00032 -0.00002
Si4 0.00001 0.00013 -0.00006
Si5 -0.00004 0.00008 0.00019
Si6 0.00006 -0.00002 0.00000
Si7 0.00009 0.00065 -0.00064
Si8 -0.00004 -0.00008 0.00004
Si9 -0.00001 -0.00009 0.00006
Si10 -0.00014 -0.00016 -0.00020
Si11 0.00010 -0.00006 -0.00034
Si12 -0.00001 -0.00002 0.00021
Si13 -0.00005 0.00122 -0.00085
Si14 0.00009 0.00699 -0.00152
Si15 0.00195 0.02129 0.02794
Si16 0.00005 -0.00026 -0.00126
Si17 -0.00010 -0.00008 -0.00838
Si18 -0.00003 -0.00254 -0.00242
Si19 0.00006 0.00001 0.00038
Si20 -0.00002 -0.00009 0.00009
Si21 0.00012 0.00014 0.00043
Si22 0.00001 0.00008 -0.00067
Si23 0.00001 -0.00017 -0.00090
Si24 -0.00005 -0.00016 -0.00045
Ni1 -0.00008 0.00004 0.00007
Ni2 0.00010 -0.00007 0.00015
Ni3 -0.00005 -0.00003 0.00011
Ni4 0.00013 0.00011 -0.00015
Ni5 0.00001 0.00027 -0.00009
Ni6 0.00001 -0.00011 -0.00008
Ni7 0.00001 0.00013 0.00016
Ni8 -0.00001 -0.00011 0.00008
Ni9 0.00005 0.00016 0.00040
Ni10 -0.00028 0.00012 0.00014
Ni11 -0.00003 0.00021 -0.00012
Ni12 0.00002 -0.00023 0.00062
Ni13 -0.00011 0.00086 -0.00133
Ni14 0.00174 -0.01824 -0.00697
Ni15 -0.00003 -0.00039 0.00030
Ni16 0.00032 -0.00014 0.00102
Ni17 -0.00450 -0.01419 -0.06682
Ni18 0.00007 -0.00010 0.00896
Ni19 0.00003 0.00122 0.00115
Ni20 -0.00012 0.00037 0.00014
Ni21 0.00011 -0.00200 0.00742
Ni22 -0.00014 0.00073 0.00282
Ni23 -0.00011 0.00027 -0.00017
Ni24 0.00002 -0.00031 0.00178
In1 0.00000 -0.00006 -0.00011
In2 -0.00002 0.00002 0.00000
In3 -0.00002 0.00023 0.00006
In4 -0.00002 0.00019 0.00021
In5 0.00002 0.00011 -0.00003
In6 0.00007 0.00001 0.00074
In7 -0.00014 0.00011 0.00048
In8 0.00003 -0.00020 -0.00024
In9 0.00076 0.00668 0.02260
In10 0.00000 -0.00156 0.01609
In11 0.00000 -0.00013 -0.00008
In12 0.00010 -0.00057 -0.00091
In13 0.00013 0.00027 -0.00003
In14 0.00001 -0.00006 -0.00027
In15 -0.00002 0.00024 0.00042
In16 -0.00008 -0.00027 -0.00012

Ni17 moved by -0.00051 -0.00050 -0.01498; energy -245368.080162
Si1 -0.00004 0.00006 -0.00017
Si2 0.00006 -0.00022 0.00016
Si3 -0.00003 -0.00021 -0.00013
Si4 0.00002 0.00009 -0.00008
Si5 -0.00006 0.00012 0.00007
Si6 0.00006 -0.00001 -0.00010
Si7 0.00008 0.00076 -0.00047
Si8 -0.00003 -0.00012 0.00010
Si9 -0.00001 -0.00001 0.00015
Si10 -0.00014 -0.00014 -0.00033
Si11 0.00009 0.00007 -0.00033
Si12 0.00000 0.00008 -0.00003
Si13 -0.00004 -0.00098 0.00062
Si14 -0.00002 -0.00666 0.00095
Si15 -0.00219 -0.02245 -0.02814
Si16 0.00001 0.00052 0.00124
Si17 -0.00005 0.00017 0.00848
Si18 0.00012 0.00273 0.00193
Si19 0.00001 0.00016 -0.00059
Si20 0.00000 -0.00040 0.00011
Si21 0.00012 0.00017 0.00079
Si22 0.00000 0.00014 0.00057
Si23 -0.00001 0.00011 0.00065
Si24 -0.00004 -0.00006 -0.00018
Ni1 -0.00009 -0.00004 -0.00004
Ni2 0.00010 0.00007 -0.00008
Ni3 -0.00006 0.00004 -0.00003
Ni4 0.00014 -0.00004 0.00000
Ni5 0.00000 0.00019 0.00025
Ni6 0.00001 -0.00017 0.00011
Ni7 0.00000 0.00007 0.00004
Ni8 0.00000 0.00002 -0.00027
Ni9 0.00005 0.00016 0.00015
Ni10 -0.00028 -0.00001 0.00022
Ni11 -0.00003 0.00015 -0.00008
Ni12 0.00003 -0.00025 0.00072
Ni13 -0.00014 -0.00088 0.00116
Ni14 -0.00168 0.01824 0.00729
Ni15 -0.00004 0.00022 -0.00042
Ni16 0.00031 0.00024 -0.00104
Ni17 0.00471 0.01484 0.06616
Ni18 -0.00008 -0.00029 -0.00882
Ni19 0.00000 -0.00119 -0.00104
Ni20 -0.00013 -0.00043 0.00003
Ni21 -0.00005 0.00207 -0.00753
Ni22 -0.00007 -0.00090 -0.00268
Ni23 -0.00010 0.00013 -0.00078
Ni24 0.00005 -0.00010 -0.00158
In1 -0.00002 -0.00007 -0.00005
In2 0.00001 0.00007 -0.00004
In3 -0.00001 -0.00048 0.00010
In4 0.00000 -0.00004 -0.00001
In5 0.00002 0.00013 -0.00001
In6 0.00006 -0.00006 0.00059
In7 -0.00013 0.00023 0.00043
In8 0.00002 -0.00024 -0.00027
In9 -0.00066 -0.00644 -0.02192
In10 0.00003 0.00135 -0.01484
In11 0.00000 0.00008 0.00010
In12 0.00010 -0.00060 -0.00088
In13 0.00011 0.00002 0.00000
In14 0.00000 -0.00015 -0.00008
In15 -0.00003 0.00023 0.00017
In16 -0.00007 -0.00013 -0.00030

Ni18 moved by 0.01500 0.00000 0.00000; energy -245368.079614
Si1 -0.00004 0.00002 -0.00013
Si2 0.00007 -0.00017 0.00012
Si3 -0.00008 -0.00026 -0.00007
Si4 0.00003 0.00012 -0.00006
Si5 -0.00005 0.00011 0.00012
Si6 0.00008 -0.00002 -0.00005
Si7 0.00007 0.00070 -0.00055
Si8 -0.00004 -0.00010 0.00007
Si9 -0.00001 -0.00005 0.00010
Si10 -0.00013 -0.00014 -0.00027
Si11 0.00015 0.00001 -0.00034
Si12 -0.00002 0.00003 0.00009
Si13 0.00172 0.00006 -0.00008
Si14 0.00005 -0.00008 0.00016
Si15 0.00059 -0.00009 0.00003
Si16 0.05956 0.00138 0.00135
Si17 -0.00216 -0.00012 0.00016
Si18 -0.00119 -0.00010 -0.00008
Si19 -0.00001 0.00012 -0.00008
Si20 0.00083 -0.00024 0.00008
Si21 -0.00006 0.00016 0.00062
Si22 0.00002 0.00012 -0.00006
Si23 0.00006 -0.00003 -0.00016
Si24 0.00041 -0.00012 -0.00032
Ni1 -0.00009 0.00000 0.00001
Ni2 0.00011 0.00000 0.00004
Ni3 -0.00005 0.00000 0.00003
Ni4 0.00015 0.00003 -0.00007
Ni5 0.00001 0.00024 0.00008
Ni6 0.00000 -0.00014 0.00002
Ni7 0.00001 0.00010 0.00010
Ni8 -0.00001 -0.00004 -0.00010
Ni9 0.00005 0.00016 0.00028
Ni10 -0.00028 0.00006 0.00018
Ni11 -0.00003 0.00018 -0.00009
Ni12 0.00000 -0.00024 0.00067
Ni13 0.04988 -0.00126 0.00065
Ni14 0.00026 0.00001 0.00000
Ni15 0.00236 -0.00009 -0.00006
Ni16 -0.00024 0.00004 -0.00001
Ni17 0.00242 0.00018 0.00001
Ni18 -0.13427 0.00035 -0.00168
Ni19 0.00006 0.00001 0.00007
Ni20 0.00017 -0.00004 0.00008
Ni21 0.00017 0.00002 -0.00006
Ni22 0.00000 -0.00002 0.00011
Ni23 -0.00071 0.00020 -0.00048
Ni24 -0.00001 -0.00022 0.00013
In1 0.00000 -0.00006 -0.00008
In2 -0.00001 0.00004 -0.00003
In3 -0.00005 -0.00013 0.00007
In4 -0.00001 0.00008 0.00009
In5 0.00001 0.00013 -0.00002
In6 0.00007 -0.00002 0.00067
In7 -0.00015 0.00016 0.00045
In8 0.00005 -0.00022 -0.00026
In9 0.00034 -0.00007 0.00002
In10 0.01990 -0.00023 -0.00050
In11 0.00000 -0.00002 0.00001
In12 0.00005 -0.00059 -0.00089
In13 -0.00002 0.00015 -0.00002
In14 -0.00002 -0.00010 -0.00018
In15 -0.00001 0.00025 0.00029
In16 0.00006 -0.00020 -0.00021

Ni18 moved by -0.01500 0.00000 0.00000; energy -245368.079609
Si1 -0.00002 0.00003 -0.00012
Si2 0.00004 -0.00018 0.00011
Si3 0.00002 -0.00026 -0.00008
Si4 0.00000 0.00011 -0.00008
Si5 -0.00005 0.00009 0.00013
Si6 0.00003 -0.00001 -0.00005
Si7 0.00010 0.00071 -0.00056
Si8 -0.00003 -0.00010 0.00007
Si9 -0.00001 -0.00005 0.00010
Si10 -0.00015 -0.00015 -0.00027
Si11 0.00005 0.00000 -0.00034
Si12 0.00000 0.00003 0.00009
Si13 -0.00181 0.00009 -0.00007
Si14 0.00002 -0.00009 0.00014
Si15 -0.00062 -0.00009 0.00005
Si16 -0.05950 0.00134 0.00131
Si17 0.00200 -0.00009 0.00017
Si18 0.00128 -0.00008 -0.00009
Si19 0.00008 0.00013 -0.00009
Si20 -0.00085 -0.00027 0.00008
Si21 0.00029 0.00015 0.00061
Si22 -0.00001 0.00011 -0.00007
Si23 -0.00006 -0.00003 -0.00015
Si24 -0.00051 -0.00009 -0.00031
Ni1 -0.00008 0.00000 0.00001
Ni2 0.00009 -0.00001 0.00003
Ni3 -0.00005 0.00000 0.00004
Ni4 0.00013 0.00004 -0.00008
Ni5 0.00000 0.00023 0.00008
Ni6 0.00002 -0.00014 0.00002
Ni7 0.00000 0.00010 0.00011
Ni8 0.00000 -0.00004 -0.00010
Ni9 0.00006 0.00016 0.00028
Ni10 -0.00028 0.00005 0.00019
Ni11 -0.00003 0.00018 -0.00009
Ni12 0.00005 -0.00024 0.00067
Ni13 -0.05014 -0.00124 0.00064
Ni14 -0.00012 0.00002 -0.00002
Ni15 -0.00243 -0.00011 -0.00005
Ni16 0.00088 0.00006 -0.00001
Ni17 -0.00242 0.00019 0.00002
Ni18 0.13426 0.00033 -0.00159
Ni19 -0.00003 0.00000 0.00009
Ni20 -0.00042 -0.00004 0.00010
Ni21 -0.00011 0.00002 -0.00004
Ni22 -0.00020 -0.00003 0.00010
Ni23 0.00050 0.00020 -0.00049
Ni24 0.00008 -0.00020 0.00012
In1 -0.00002 -0.00007 -0.00007
In2 0.00001 0.00005 -0.00001
In3 0.00002 -0.00011 0.00007
In4 -0.00001 0.00008 0.00010
In5 0.00003 0.00012 -0.00003
In6 0.00005 -0.00003 0.00066
In7 -0.00012 0.00018 0.00046
In8 0.00000 -0.00021 -0.00026
In9 -0.00032 -0.00007 0.00001
In10 -0.01986 -0.00024 -0.00053
In11 0.00000 -0.00003 0.00001
In12 0.00015 -0.00058 -0.00090
In13 0.00025 0.00014 -0.00001
In14 0.00003 -0.00010 -0.00017
In15 -0.00004 0.00023 0.00029
In16 -0.00022 -0.00019 -0.00022

Ni18 moved by 0.00000 0.01500 0.00000; energy -245368.079405
Si1 -0.00004 0.00002 -0.00014
Si2 0.00006 -0.00016 0.00014
Si3 -0.00002 -0.00027 -0.00009
Si4 0.00001 0.00013 -0.00010
Si5 -0.00005 0.00011 0.00011
Si6 0.00006 0.00000 -0.00009
Si7 0.00009 0.00067 -0.00057
Si8 -0.00004 -0.00010 0.00008
Si9 -0.00001 -0.00005 0.00007
Si10 -0.00014 -0.00012 -0.00026
Si11 0.00011 0.00003 -0.00043
Si12 -0.00001 0.00002 0.00006
Si13 -0.00005 -0.00220 0.00005
Si14 0.00004 0.00000 0.00012
Si15 -0.00001 0.00025 0.00030
Si16 0.00005 0.02243 0.01970
Si17 -0.00008 0.09692 0.00820
Si18 0.00004 -0.00065 -0.00074
Si19 0.00003 0.00012 -0.00028
Si20 -0.00001 0.00030 -0.00016
Si21 0.00012 -0.00015 0.00090
Si22 0.00001 0.00005 -0.00007
Si23 0.00000 -0.00004 -0.00006
Si24 -0.00005 0.00000 -0.00013
Ni1 -0.00008 0.00000 0.00003
Ni2 0.00010 0.00000 0.00003
Ni3 -0.00006 0.00000 0.00002
Ni4 0.00014 0.00004 -0.00005
Ni5 0.00001 0.00021 0.00014
Ni6 0.00001 -0.00016 0.00006
Ni7 0.00000 0.00020 0.00006
Ni8 -0.00001 -0.00003 -0.00014
Ni9 0.00005 0.00018 0.00024
Ni10 -0.00028 0.00002 0.00026
Ni11 -0.00003 0.00017 -0.00002
Ni12 0.00002 -0.00029 0.00078
Ni13 -0.00013 0.03684 -0.02153
Ni14 0.00007 -0.00009 0.00102
Ni15 -0.00003 -0.00024 -0.00006
Ni16 0.00032 0.00235 -0.00134
Ni17 0.00000 0.00096 0.00009
Ni18 -0.00003 -0.15992 -0.01007
Ni19 0.00001 -0.00004 0.00012
Ni20 -0.00012 -0.00009 0.00021
Ni21 0.00003 -0.00009 0.00004
Ni22 -0.00011 0.00013 0.00026
Ni23 -0.00010 0.00025 -0.00075
Ni24 0.00004 -0.00012 0.00015
In1 -0.00002 -0.00005 -0.00008
In2 0.00000 0.00004 -0.00002
In3 -0.00002 -0.00010 0.00017
In4 -0.00001 0.00008 0.00003
In5 0.00002 0.00012 -0.00002
In6 0.00006 0.00003 0.00066
In7 -0.00013 0.00015 0.00043
In8 0.00003 -0.00024 -0.00026
In9 0.00001 0.00184 -0.00830
In10 0.00002 0.00118 0.01184
In11 0.00000 -0.00001 0.00005
In12 0.00009 -0.00059 -0.00081
In13 0.00012 -0.00001 0.00023
In14 0.00000 -0.00011 -0.00019
In15 -0.00003 0.00021 0.00028
In16 -0.00008 -0.00012 -0.00015

Ni18 moved by 0.00000 -0.01500 0.00000; energy -245368.079458
Si1 -0.00003 0.00003 -0.00011
Si2 0.00006 -0.00019 0.00010
Si3 -0.00003 -0.00026 -0.00006
Si4 0.00001 0.00009 -0.00004
Si5 -0.00005 0.00009 0.00015
Si6 0.00006 -0.00003 -0.00001
Si7 0.00008 0.00074 -0.00054
Si8 -0.00004 -0.00011 0.00005
Si9 -0.00001 -0.00005 0.00013
Si10 -0.00014 -0.00017 -0.00028
Si11 0.00009 -0.00002 -0.00025
Si12 -0.00001 0.00004 0.00012
Si13 -0.00005 0.00225 0.00003
Si14 0.00004 -0.00016 0.00019
Si15 -0.00002 -0.00041 -0.00020
Si16 0.00001 -0.02183 -0.01886
Si17 -0.00008 -0.09400 -0.00809
Si18 0.00004 0.00045 0.00054
Si19 0.00004 0.00012 0.00010
Si20 -0.00002 -0.00078 0.00031
Si21 0.00011 0.00045 0.00032
Si22 0.00000 0.00017 -0.00007
Si23 0.00000 -0.00002 -0.00024
Si24 -0.00004 -0.00023 -0.00049
Ni1 -0.00008 0.00000 -0.00001
Ni2 0.00010 -0.00001 0.00003
Ni3 -0.00005 0.00001 0.00005
Ni4 0.00013 0.00004 -0.00010
Ni5 0.00000 0.00025 0.00003
Ni6 0.00001 -0.00013 -0.00003
Ni7 0.00000 0.00001 0.00014
Ni8 0.00000 -0.00005 -0.00005
Ni9 0.00006 0.00015 0.00032
Ni10 -0.00028 0.00009 0.00011
Ni11 -0.00003 0.00019 -0.00016
Ni12 0.00002 -0.00018 0.00057
Ni13 -0.00012 -0.03688 0.02244
Ni14 0.00007 0.00011 -0.00106
Ni15 -0.00003 0.00009 -0.00006
Ni16 0.00032 -0.00224 0.00135
Ni17 0.00000 -0.00059 -0.00005
Ni18 0.00002 0.15649 0.00830
Ni19 0.00001 0.00004 0.00004
Ni20 -0.00012 0.00003 -0.00004
Ni21 0.00003 0.00013 -0.00014
Ni22 -0.00010 -0.00017 -0.00005
Ni23 -0.00011 0.00015 -0.00022
Ni24 0.00003 -0.00029 0.00009
In1 -0.00001 -0.00008 -0.00007
In2 -0.00001 0.00005 -0.00002
In3 -0.00002 -0.00014 -0.00003
In4 0.00000 0.00009 0.00016
In5 0.00002 0.00012 -0.00003
In6 0.00006 -0.00007 0.00067
In7 -0.00013 0.00019 0.00049
In8 0.00002 -0.00020 -0.00026
In9 0.00001 -0.00198 0.00800
In10 0.00001 -0.00097 -0.01187
In11 0.00000 -0.00004 -0.00002
In12 0.00011 -0.00059 -0.00098
In13 0.00011 0.00030 -0.00026
In14 0.00000 -0.00009 -0.00016
In15 -0.00002 0.00027 0.00030
In16 -0.00008 -0.00028 -0.00028

Ni18 moved by 0.00051 0.00050 0.01498; energy -245368.080146
Si1 -0.00004 0.00005 -0.00014
Si2 0.00006 -0.00017 0.00015
Si3 -0.00003 -0.00029 -0.00001
Si4 0.00002 0.00007 0.00001
Si5 -0.00005 0.00005 0.00020
Si6 0.00007 -0.00009 0.00006
Si7 0.00008 0.00068 -0.00056
Si8 -0.00004 -0.00011 0.00003
Si9 -0.00001 -0.00006 0.00020
Si10 -0.00013 -0.00022 -0.00027
Si11 0.00009 -0.00007 -0.00025
Si12 0.00000 -0.00006 0.00012
Si13 0.00001 0.00671 -0.00052
Si14 0.00003 0.00111 -0.00070
Si15 0.00000 -0.00057 -0.00113
Si16 0.00219 0.02271 0.02814
Si17 -0.00015 -0.00282 -0.00173
Si18 0.00001 -0.00020 -0.00864
Si19 0.00003 0.00017 -0.00004
Si20 0.00001 -0.00045 0.00055
Si21 0.00012 -0.00006 -0.00025
Si22 0.00001 0.00023 -0.00022
Si23 -0.00001 -0.00019 -0.00020
Si24 -0.00003 0.00000 -0.00105
Ni1 -0.00009 -0.00002 0.00003
Ni2 0.00010 -0.00001 0.00001
Ni3 -0.00006 -0.00001 0.00012
Ni4 0.00014 0.00008 -0.00018
Ni5 0.00000 0.00027 -0.00013
Ni6 0.00001 -0.00010 -0.00012
Ni7 0.00000 -0.00004 0.00031
Ni8 0.00000 -0.00005 0.00002
Ni9 0.00006 0.00011 0.00043
Ni10 -0.00028 0.00024 -0.00001
Ni11 -0.00003 0.00023 -0.00025
Ni12 0.00003 -0.00013 0.00064
Ni13 0.00164 -0.01807 -0.00710
Ni14 0.00009 0.00086 -0.00096
Ni15 0.00006 -0.00209 0.00749
Ni16 0.00029 0.00076 0.00275
Ni17 0.00008 0.00022 0.00873
Ni18 -0.00474 -0.01476 -0.06666
Ni19 0.00001 0.00054 -0.00010
Ni20 -0.00011 0.00094 0.00115
Ni21 0.00003 -0.00032 0.00031
Ni22 -0.00010 -0.00013 0.00122
Ni23 -0.00012 0.00040 0.00130
Ni24 0.00003 -0.00025 0.00055
In1 -0.00002 -0.00008 -0.00003
In2 0.00000 0.00006 0.00000
In3 -0.00001 -0.00006 -0.00002
In4 0.00000 -0.00002 0.00011
In5 0.00002 0.00014 0.00008
In6 0.00005 -0.00007 0.00081
In7 -0.00012 0.00023 0.00042
In8 0.00003 -0.00019 -0.00015
In9 0.00000 -0.00123 0.01460
In10 0.00069 0.00633 0.02197
In11 0.00000 -0.00009 -0.00013
In12 0.00010 -0.00041 -0.00101
In13 0.00010 0.00049 -0.00003
In14 -0.00001 -0.00014 -0.00009
In15 -0.00002 0.00030 0.00040
In16 -0.00006 -0.00037 -0.00023

Ni18 moved by -0.00051 -0.00050 -0.01498; energy -245368.080079
Si1 -0.00003 0.00000 -0.00011
Si2 0.00006 -0.00018 0.00009
Si3 -0.00003 -0.00023 -0.00015
Si4 0.00001 0.00016 -0.00015
Si5 -0.00005 0.00015 0.00006
Si6 0.00005 0.00006 -0.00015
Si7 0.00009 0.00074 -0.00054
Si8 -0.00003 -0.00010 0.00011
Si9 0.00000 -0.00005 0.00001
Si10 -0.00014 -0.00007 -0.00027
Si11 0.00011 0.00009 -0.00043
Si12 -0.00002 0.00012 0.00006
Si13 -0.00010 -0.00693 0.00121
Si14 0.00004 -0.00125 0.00104
Si15 -0.00003 0.00039 0.00130
Si16 -0.00193 -0.02148 -0.02779
Si17 -0.00001 0.00252 0.00222
Si18 0.00007 -0.00001 0.00855
Si19 0.00004 0.00006 -0.00013
Si20 -0.00004 0.00001 -0.00031
Si21 0.00011 0.00038 0.00145
Si22 0.00000 -0.00001 0.00009
Si23 0.00001 0.00012 -0.00009
Si24 -0.00006 -0.00022 0.00039
Ni1 -0.00008 0.00001 0.00000
Ni2 0.00010 0.00000 0.00005
Ni3 -0.00005 0.00001 -0.00005
Ni4 0.00013 -0.00001 0.00003
Ni5 0.00001 0.00019 0.00030
Ni6 0.00001 -0.00018 0.00015
Ni7 0.00000 0.00024 -0.00011
Ni8 -0.00001 -0.00003 -0.00022
Ni9 0.00004 0.00021 0.00012
Ni10 -0.00028 -0.00013 0.00038
Ni11 -0.00003 0.00012 0.00007
Ni12 0.00002 -0.00034 0.00071
Ni13 -0.00181 0.01806 0.00668
Ni14 0.00005 -0.00084 0.00100
Ni15 -0.00012 0.00187 -0.00755
Ni16 0.00035 -0.00052 -0.00274
Ni17 -0.00008 0.00016 -0.00906
Ni18 0.00452 0.01413 0.06705
Ni19 0.00001 -0.00054 0.00026
Ni20 -0.00013 -0.00102 -0.00093
Ni21 0.00003 0.00037 -0.00038
Ni22 -0.00011 0.00009 -0.00105
Ni23 -0.00008 0.00000 -0.00222
Ni24 0.00004 -0.00015 -0.00032
In1 -0.00001 -0.00005 -0.00013
In2 -0.00001 0.00003 -0.00004
In3 -0.00002 -0.00018 0.00016
In4 -0.00001 0.00018 0.00008
In5 0.00002 0.00010 -0.00013
In6 0.00007 0.00003 0.00051
In7 -0.00014 0.00012 0.00049
In8 0.00003 -0.00025 -0.00036
In9 0.00003 0.00145 -0.01574
In10 -0.00074 -0.00657 -0.02255
In11 0.00000 0.00005 0.00016
In12 0.00010 -0.00077 -0.00078
In13 0.00013 -0.00020 -0.00002
In14 0.00001 -0.00007 -0.00026
In15 -0.00002 0.00018 0.00019
In16 -0.00009 -0.00003 -0.00020

Ni19 moved by 0.01500 0.00000 0.00000; energy -245368.079610
Si1 -0.00003 0.00002 -0.00013
Si2 0.00006 -0.00017 0.00012
Si3 -0.00002 -0.00027 -0.00007
Si4 0.00001 0.00011 -0.00008
Si5 -0.00005 0.00010 0.00014
Si6 0.00005 -0.00001 -0.00005
Si7 0.00008 0.00070 -0.00056
Si8 -0.00003 -0.00010 0.00007
Si9 -0.00003 -0.00005 0.00010
Si10 -0.00013 -0.00014 -0.00027
Si11 0.00009 0.00000 -0.00034
Si12 0.00004 0.00003 0.00009
Si13 -0.00007 0.00014 -0.00009
Si14 0.00092 -0.00009 0.00015
Si15 0.00194 -0.00008 0.00002
Si16 0.00005 0.00012 0.00002
Si17 0.00000 0.00004 0.00011
Si18 -0.00001 -0.00010 -0.00010
Si19 0.04250 0.00027 0.00138
Si20 0.00002 -0.00026 0.00011
Si21 0.00003 0.00015 0.00062
Si22 -0.00595 0.00029 -0.00007
Si23 0.06745 -0.00135 -0.00146
Si24 0.00001 -0.00011 -0.00030
Ni1 -0.00012 0.00000 0.00001
Ni2 0.00012 0.00000 0.00003
Ni3 -0.00004 0.00000 0.00004
Ni4 0.00010 0.00004 -0.00007
Ni5 0.00000 0.00023 0.00008
Ni6 0.00003 -0.00014 0.00002
Ni7 -0.00001 0.00010 0.00010
Ni8 -0.00004 -0.00003 -0.00010
Ni9 0.00005 0.00016 0.00027
Ni10 -0.00028 0.00006 0.00019
Ni11 -0.00004 0.00017 -0.00008
Ni12 0.00003 -0.00024 0.00067
Ni13 -0.00013 -0.00002 -0.00005
Ni14 -0.00064 0.00002 0.00000
Ni15 -0.00005 -0.00009 -0.00003
Ni16 0.00032 0.00007 -0.00005
Ni17 0.00038 0.00018 0.00004
Ni18 0.00004 -0.00018 -0.00014
Ni19 -0.13458 -0.00042 0.00103
Ni20 -0.00008 -0.00003 0.00008
Ni21 -0.00999 -0.00002 -0.00016
Ni22 -0.01350 0.00007 -0.00012
Ni23 -0.00013 0.00021 -0.00050
Ni24 0.05637 0.00118 -0.00065
In1 -0.00002 -0.00006 -0.00008
In2 0.00000 0.00005 -0.00002
In3 -0.00517 -0.00016 0.00013
In4 -0.00014 0.00009 0.00010
In5 0.00000 0.00012 -0.00003
In6 0.00005 -0.00003 0.00067
In7 -0.00012 0.00018 0.00046
In8 0.00006 -0.00022 -0.00026
In9 -0.00003 -0.00008 -0.00001
In10 0.00006 0.00009 0.00008
In11 0.00003 -0.00003 0.00002
In12 0.00010 -0.00058 -0.00089
In13 0.00013 0.00014 -0.00002
In14 0.00037 -0.00009 -0.00020
In15 0.00004 0.00024 0.00028
In16 -0.00009 -0.00020 -0.00021

Ni19 moved by -0.01500 0.00000 0.00000; energy -245368.079605
Si1 -0.00004 0.00003 -0.00012
Si2 0.00006 -0.00018 0.00011
Si3 -0.00004 -0.00026 -0.00008
Si4 0.00002 0.00011 -0.00006
Si5 -0.00005 0.00010 0.00012
Si6 0.00007 -0.00001 -0.00005
Si7 0.00008 0.00071 -0.00055
Si8 -0.00004 -0.00011 0.00006
Si9 0.00002 -0.00005 0.00010
Si10 -0.00014 -0.00015 -0.00026
Si11 0.00010 0.00000 -0.00034
Si12 -0.00006 0.00004 0.00010
Si13 -0.00002 0.00015 -0.00009
Si14 -0.00085 -0.00007 0.00013
Si15 -0.00197 -0.00009 0.00002
Si16 0.00001 0.00011 0.00004
Si17 -0.00016 0.00004 0.00010
Si18 0.00010 -0.00009 -0.00012
Si19 -0.04243 0.00026 0.00129
Si20 -0.00004 -0.00027 0.00010
Si21 0.00020 0.00016 0.00062
Si22 0.00596 0.00029 -0.00007
Si23 -0.06745 -0.00138 -0.00145
Si24 -0.00011 -0.00012 -0.00031
Ni1 -0.00004 0.00000 0.00001
Ni2 0.00008 -0.00001 0.00004
Ni3 -0.00007 0.00000 0.00004
Ni4 0.00018 0.00004 -0.00008
Ni5 0.00001 0.00024 0.00007
Ni6 -0.00001 -0.00014 0.00002
Ni7 0.00002 0.00011 0.00010
Ni8 0.00003 -0.00005 -0.00010
Ni9 0.00006 0.00016 0.00028
Ni10 -0.00028 0.00005 0.00018
Ni11 -0.00002 0.00018 -0.00009
Ni12 0.00002 -0.00024 0.00067
Ni13 -0.00013 -0.00002 -0.00007
Ni14 0.00078 0.00001 0.00002
Ni15 -0.00002 -0.00007 -0.00003
Ni16 0.00032 0.00005 -0.00004
Ni17 -0.00037 0.00019 0.00004
Ni18 -0.00005 -0.00019 -0.00014
Ni19 0.13460 -0.00039 0.00106
Ni20 -0.00016 -0.00002 0.00009
Ni21 0.01005 -0.00004 -0.00014
Ni22 0.01329 0.00008 -0.00011
Ni23 -0.00007 0.00019 -0.00049
Ni24 -0.05630 0.00119 -0.00065
In1 -0.00001 -0.00006 -0.00007
In2 -0.00001 0.00004 -0.00002
In3 0.00514 -0.00015 0.00014
In4 0.00012 0.00009 0.00008
In5 0.00004 0.00013 -0.00003
In6 0.00007 -0.00002 0.00066
In7 -0.00014 0.00017 0.00046
In8 0.00000 -0.00023 -0.00026
In9 0.00005 -0.00008 0.00000
In10 -0.00003 0.00009 0.00008
In11 -0.00003 -0.00001 0.00001
In12 0.00010 -0.00059 -0.00091
In13 0.00010 0.00014 -0.00001
In14 -0.00036 -0.00012 -0.00018
In15 -0.00009 0.00024 0.00028
In16 -0.00007 -0.00019 -0.00021

Ni19 moved by 0.00000 0.01500 0.00000; energy -245368.079318
Si1 -0.00004 0.00006 -0.00015
Si2 0.00006 -0.00022 0.00013
Si3 -0.00003 -0.00024 -0.00005
Si4 0.00002 0.00010 -0.00003
Si5 -0.00005 0.00010 0.00018
Si6 0.00006 -0.00003 -0.00006
Si7 0.00008 0.00075 -0.00058
Si8 -0.00003 -0.00017 0.00018
Si9 -0.00001 -0.00010 0.00015
Si10 -0.00014 -0.00017 -0.00026
Si11 0.00009 0.00000 -0.00031
Si12 -0.00002 0.00007 0.00007
Si13 -0.00005 0.00018 0.00003
Si14 0.00004 -0.00027 -0.00086
Si15 -0.00002 0.00133 0.00002
Si16 0.00003 0.00015 -0.00003
Si17 -0.00008 -0.00001 -0.00034
Si18 0.00005 -0.00038 -0.00150
Si19 0.00003 0.00234 0.00543
Si20 -0.00001 -0.00025 0.00017
Si21 0.00011 0.00018 0.00061
Si22 0.00002 0.08705 0.00044
Si23 0.00000 0.02625 0.01460
Si24 -0.00004 -0.00010 -0.00032
Ni1 -0.00009 -0.00007 0.00009
Ni2 0.00010 0.00001 0.00002
Ni3 -0.00005 -0.00005 0.00003
Ni4 0.00014 0.00009 -0.00019
Ni5 0.00001 0.00024 0.00006
Ni6 0.00001 -0.00010 -0.00005
Ni7 0.00001 0.00007 0.00012
Ni8 0.00000 0.00009 0.00008
Ni9 0.00005 0.00016 0.00028
Ni10 -0.00028 0.00006 0.00017
Ni11 -0.00003 0.00026 -0.00024
Ni12 0.00002 -0.00023 0.00065
Ni13 -0.00013 -0.00001 -0.00024
Ni14 0.00008 -0.00130 -0.00001
Ni15 -0.00004 -0.00008 -0.00019
Ni16 0.00032 -0.00002 -0.00003
Ni17 -0.00001 0.00007 0.00127
Ni18 0.00000 -0.00023 0.00041
Ni19 -0.00004 -0.17105 0.02240
Ni20 -0.00012 0.00001 0.00000
Ni21 0.00002 0.00640 0.01351
Ni22 -0.00009 0.00547 -0.02597
Ni23 -0.00010 0.00017 -0.00040
Ni24 0.00005 0.04289 -0.01893
In1 -0.00001 -0.00010 -0.00004
In2 -0.00001 0.00007 -0.00001
In3 -0.00001 0.00118 -0.00995
In4 -0.00001 -0.00025 -0.00018
In5 0.00003 0.00027 0.00035
In6 0.00007 -0.00002 0.00067
In7 -0.00014 0.00020 0.00044
In8 0.00002 -0.00009 -0.00009
In9 0.00001 -0.00029 0.00006
In10 0.00001 0.00030 0.00026
In11 0.00001 -0.00008 -0.00071
In12 0.00011 -0.00059 -0.00088
In13 0.00012 0.00015 -0.00005
In14 0.00000 0.00006 0.00026
In15 -0.00002 -0.00003 -0.00025
In16 -0.00008 -0.00021 -0.00025

Ni19 moved by 0.00000 -0.01500 0.00000; energy -245368.079337
Si1 -0.00003 -0.00001 -0.00011
Si2 0.00006 -0.00013 0.00010
Si3 -0.00003 -0.00029 -0.00010
Si4 0.00001 0.00012 -0.00012
Si5 -0.00005 0.00010 0.00007
Si6 0.00006 0.00001 -0.00004
Si7 0.00009 0.00066 -0.00053
Si8 -0.00004 -0.00003 -0.00004
Si9 -0.00001 -0.00001 0.00005
Si10 -0.00014 -0.00012 -0.00027
Si11 0.00010 0.00000 -0.00037
Si12 0.00000 0.00000 0.00012
Si13 -0.00004 0.00010 -0.00021
Si14 0.00003 0.00013 0.00122
Si15 -0.00001 -0.00151 0.00004
Si16 0.00003 0.00008 0.00008
Si17 -0.00007 0.00010 0.00054
Si18 0.00004 0.00019 0.00126
Si19 0.00003 -0.00209 -0.00574
Si20 -0.00002 -0.00028 0.00004
Si21 0.00012 0.00014 0.00063
Si22 0.00000 -0.08915 0.00011
Si23 0.00000 -0.02639 -0.01548
Si24 -0.00006 -0.00013 -0.00029
Ni1 -0.00008 0.00007 -0.00007
Ni2 0.00011 -0.00002 0.00006
Ni3 -0.00005 0.00005 0.00004
Ni4 0.00013 -0.00001 0.00004
Ni5 0.00000 0.00022 0.00010
Ni6 0.00001 -0.00019 0.00009
Ni7 -0.00001 0.00013 0.00008
Ni8 -0.00001 -0.00018 -0.00028
Ni9 0.00005 0.00016 0.00028
Ni10 -0.00028 0.00006 0.00020
Ni11 -0.00003 0.00010 0.00006
Ni12 0.00003 -0.00024 0.00069
Ni13 -0.00012 -0.00002 0.00012
Ni14 0.00006 0.00130 0.00000
Ni15 -0.00003 -0.00008 0.00011
Ni16 0.00032 0.00013 -0.00005
Ni17 0.00001 0.00028 -0.00116
Ni18 -0.00001 -0.00015 -0.00067
Ni19 0.00006 0.17294 -0.02208
Ni20 -0.00012 -0.00006 0.00017
Ni21 0.00004 -0.00615 -0.01301
Ni22 -0.00012 -0.00538 0.02648
Ni23 -0.00010 0.00023 -0.00059
Ni24 0.00002 -0.04303 0.01814
In1 -0.00001 -0.00003 -0.00012
In2 0.00000 0.00002 -0.00002
In3 -0.00003 -0.00156 0.01016
In4 -0.00001 0.00043 0.00039
In5 0.00001 -0.00002 -0.00040
In6 0.00006 -0.00002 0.00066
In7 -0.00013 0.00015 0.00048
In8 0.00003 -0.00035 -0.00044
In9 0.00001 0.00012 -0.00009
In10 0.00002 -0.00012 -0.00012
In11 0.00000 0.00004 0.00074
In12 0.00009 -0.00058 -0.00092
In13 0.00012 0.00013 0.00002
In14 0.00000 -0.00025 -0.00063
In15 -0.00002 0.00056 0.00074
In16 -0.00007 -0.00018 -0.00018

Ni19 moved by 0.00051 0.00050 0.01498; energy -245368.079521
Si1 -0.00003 0.00007 -0.00019
Si2 0.00006 -0.00017 0.00012
Si3 -0.00002 -0.00027 -0.00015
Si4 0.00001 0.00024 -0.00025
Si5 -0.00005 0.00019 0.00011
Si6 0.00006 0.00007 0.00001
Si7 0.00008 0.00071 -0.00053
Si8 -0.00003 -0.00016 0.00029
Si9 -0.00001 -0.00008 0.00009
Si10 -0.00014 -0.00010 -0.00030
Si11 0.00009 0.00000 -0.00045
Si12 0.00000 -0.00003 0.00029
Si13 -0.00005 0.00034 -0.00019
Si14 0.00008 0.00001 0.00308
Si15 0.00005 0.00020 0.00161
Si16 0.00003 0.00003 0.00039
Si17 -0.00008 -0.00040 0.00003
Si18 0.00005 -0.00076 0.00166
Si19 0.00162 -0.00009 0.02565
Si20 -0.00001 -0.00036 -0.00005
Si21 0.00011 0.00014 0.00090
Si22 -0.00020 0.00238 0.00389
Si23 0.00224 0.02262 0.01890
Si24 -0.00004 -0.00024 -0.00025
Ni1 -0.00009 0.00006 0.00010
Ni2 0.00010 -0.00002 -0.00006
Ni3 -0.00006 -0.00013 -0.00033
Ni4 0.00014 -0.00007 0.00000
Ni5 0.00001 0.00019 0.00018
Ni6 0.00001 -0.00015 0.00018
Ni7 0.00000 0.00022 -0.00001
Ni8 0.00000 0.00014 -0.00074
Ni9 0.00006 0.00021 0.00019
Ni10 -0.00029 -0.00005 0.00031
Ni11 -0.00002 0.00007 0.00066
Ni12 0.00003 -0.00029 0.00082
Ni13 -0.00011 0.00000 0.00036
Ni14 0.00003 -0.00013 -0.00824
Ni15 -0.00005 -0.00032 0.00016
Ni16 0.00032 0.00036 -0.00007
Ni17 0.00001 0.00031 0.00117
Ni18 -0.00001 -0.00015 -0.00031
Ni19 -0.00452 0.01652 -0.14921
Ni20 -0.00011 -0.00010 0.00016
Ni21 -0.00033 0.00965 0.02125
Ni22 -0.00061 -0.02290 0.05045
Ni23 -0.00011 0.00022 -0.00073
Ni24 0.00190 -0.01901 -0.00417
In1 -0.00002 -0.00005 -0.00010
In2 0.00000 -0.00001 -0.00008
In3 -0.00020 -0.00934 0.03502
In4 -0.00003 0.00037 0.00006
In5 0.00002 0.00031 0.00009
In6 0.00005 0.00009 0.00065
In7 -0.00012 0.00012 0.00049
In8 0.00003 -0.00011 -0.00047
In9 0.00002 0.00025 0.00064
In10 0.00001 -0.00009 -0.00024
In11 0.00001 -0.00096 -0.00171
In12 0.00010 -0.00071 -0.00086
In13 0.00013 0.00016 0.00002
In14 0.00003 0.00006 -0.00266
In15 -0.00002 0.00112 0.00254
In16 -0.00009 -0.00020 -0.00019

Ni19 moved by -0.00051 -0.00050 -0.01498; energy -245368.079496
Si1 -0.00003 -0.00003 -0.00007
Si2 0.00006 -0.00017 0.00011
Si3 -0.00003 -0.00026 0.00000
Si4 0.00002 -0.00001 0.00011
Si5 -0.00005 0.00001 0.00016
Si6 0.00006 -0.00010 -0.00010
Si7 0.00008 0.00070 -0.00058
Si8 -0.00004 -0.00003 -0.00014
Si9 0.00000 -0.00003 0.00012
Si10 -0.00014 -0.00019 -0.00023
Si11 0.00011 0.00000 -0.00023
Si12 -0.00002 0.00009 -0.00007
Si13 -0.00005 -0.00005 0.00000
Si14 0.00000 -0.00011 -0.00268
Si15 -0.00008 -0.00038 -0.00147
Si16 0.00003 0.00019 -0.00033
Si17 -0.00008 0.00049 0.00018
Si18 0.00004 0.00054 -0.00191
Si19 -0.00136 0.00059 -0.02471
Si20 -0.00002 -0.00018 0.00026
Si21 0.00013 0.00018 0.00035
Si22 0.00022 -0.00201 -0.00431
Si23 -0.00244 -0.02331 -0.01957
Si24 -0.00005 0.00001 -0.00036
Ni1 -0.00008 -0.00005 -0.00009
Ni2 0.00010 0.00001 0.00014
Ni3 -0.00005 0.00015 0.00041
Ni4 0.00013 0.00014 -0.00015
Ni5 0.00000 0.00028 -0.00003
Ni6 0.00001 -0.00014 -0.00015
Ni7 0.00000 -0.00002 0.00020
Ni8 -0.00001 -0.00024 0.00052
Ni9 0.00005 0.00012 0.00037
Ni10 -0.00027 0.00016 0.00005
Ni11 -0.00004 0.00028 -0.00089
Ni12 0.00002 -0.00019 0.00052
Ni13 -0.00014 -0.00005 -0.00045
Ni14 0.00011 0.00010 0.00803
Ni15 -0.00002 0.00016 -0.00021
Ni16 0.00031 -0.00024 -0.00003
Ni17 0.00000 -0.00002 -0.00109
Ni18 0.00000 -0.00022 0.00002
Ni19 0.00467 -0.01643 0.14735
Ni20 -0.00013 0.00005 0.00000
Ni21 0.00037 -0.00850 -0.01982
Ni22 0.00037 0.02141 -0.04758
Ni23 -0.00010 0.00018 -0.00027
Ni24 -0.00191 0.01852 0.00465
In1 0.00000 -0.00007 -0.00006
In2 -0.00001 0.00010 0.00004
In3 0.00018 0.00976 -0.03751
In4 0.00001 -0.00019 0.00020
In5 0.00002 -0.00005 -0.00016
In6 0.00007 -0.00013 0.00068
In7 -0.00015 0.00022 0.00043
In8 0.00002 -0.00034 -0.00004
In9 0.00000 -0.00040 -0.00063
In10 0.00002 0.00027 0.00038
In11 -0.00001 0.00093 0.00167
In12 0.00010 -0.00047 -0.00094
In13 0.00011 0.00011 -0.00004
In14 -0.00002 -0.00021 0.00228
In15 -0.00003 -0.00072 -0.00209
In16 -0.00006 -0.00019 -0.00023

Ni20 moved by 0.01500 0.00000 0.00000; energy -245368.079585
Si1 -0.00004 0.00002 -0.00013
Si2 0.00006 -0.00017 0.00012
Si3 -0.00006 -0.00026 -0.00007
Si4 0.00001 0.00012 -0.00008
Si5 -0.00006 0.00010 0.00013
Si6 0.00006 -0.00002 -0.00005
Si7 0.00007 0.00070 -0.00055
Si8 -0.00004 -0.00010 0.00007
Si9 -0.00001 -0.00005 0.00010
Si10 -0.00007 -0.00014 -0.00027
Si11 0.00011 0.00000 -0.00035
Si12 -0.00001 0.00004 0.00009
Si13 0.00090 0.00013 -0.00007
Si14 0.00005 -0.00010 0.00014
Si15 -0.00001 -0.00008 0.00004
Si16 0.00186 0.00012 0.00005
Si17 -0.00009 0.00004 0.00011
Si18 0.00013 -0.00010 -0.00011
Si19 0.00009 0.00014 -0.00009
Si20 0.04308 -0.00038 -0.00130
Si21 -0.00583 -0.00004 0.00062
Si22 -0.00007 0.00011 -0.00007
Si23 0.00006 -0.00003 -0.00016
Si24 0.06887 0.00126 0.00102
Ni1 -0.00006 0.00000 0.00001
Ni2 0.00009 0.00000 0.00003
Ni3 -0.00007 0.00000 0.00003
Ni4 0.00015 0.00004 -0.00007
Ni5 0.00003 0.00023 0.00009
Ni6 -0.00001 -0.00015 0.00002
Ni7 0.00009 0.00010 0.00010
Ni8 -0.00002 -0.00004 -0.00010
Ni9 0.00005 0.00016 0.00027
Ni10 -0.00028 0.00005 0.00019
Ni11 -0.00003 0.00018 -0.00009
Ni12 0.00022 -0.00024 0.00067
Ni13 -0.00079 -0.00002 -0.00007
Ni14 0.00005 0.00001 0.00000
Ni15 -0.01022 -0.00003 0.00005
Ni16 -0.01267 -0.00004 0.00017
Ni17 0.00002 0.00019 0.00005
Ni18 0.00029 -0.00019 -0.00014
Ni19 0.00005 0.00000 0.00009
Ni20 -0.13738 0.00031 -0.00094
Ni21 0.00002 0.00001 -0.00005
Ni22 -0.00012 -0.00002 0.00012
Ni23 0.05550 -0.00117 0.00030
Ni24 0.00002 -0.00020 0.00012
In1 0.00000 -0.00006 -0.00008
In2 -0.00001 0.00004 -0.00002
In3 -0.00002 -0.00012 0.00007
In4 -0.00001 0.00008 0.00010
In5 0.00002 0.00012 -0.00002
In6 0.00012 -0.00003 0.00067
In7 -0.00011 0.00018 0.00046
In8 0.00003 -0.00022 -0.00026
In9 0.00007 -0.00008 -0.00003
In10 0.00001 0.00008 0.00006
In11 0.00000 -0.00002 0.00001
In12 -0.00017 -0.00058 -0.00088
In13 -0.00372 0.00017 -0.00005
In14 0.00000 -0.00010 -0.00018
In15 -0.00003 0.00024 0.00030
In16 -0.00021 -0.00020 -0.00021

Ni20 moved by -0.01500 0.00000 0.00000; energy -245368.079591
Si1 -0.00003 0.00002 -0.00013
Si2 0.00005 -0.00017 0.00011
Si3 0.00000 -0.00026 -0.00008
Si4 0.00002 0.00011 -0.00007
Si5 -0.00005 0.00010 0.00013
Si6 0.00006 -0.00001 -0.00005
Si7 0.00009 0.00071 -0.00056
Si8 -0.00004 -0.00010 0.00007
Si9 -0.00001 -0.00005 0.00010
Si10 -0.00021 -0.00014 -0.00026
Si11 0.00009 0.00000 -0.00034
Si12 -0.00001 0.00003 0.00009
Si13 -0.00099 0.00014 -0.00008
Si14 0.00002 -0.00008 0.00016
Si15 -0.00002 -0.00008 0.00005
Si16 -0.00180 0.00012 0.00005
Si17 -0.00007 0.00004 0.00010
Si18 -0.00004 -0.00010 -0.00011
Si19 -0.00002 0.00012 -0.00010
Si20 -0.04311 -0.00040 -0.00135
Si21 0.00606 -0.00003 0.00061
Si22 0.00009 0.00012 -0.00007
Si23 -0.00006 -0.00003 -0.00015
Si24 -0.06896 0.00125 0.00098
Ni1 -0.00011 0.00000 0.00001
Ni2 0.00011 -0.00001 0.00004
Ni3 -0.00004 0.00000 0.00004
Ni4 0.00013 0.00004 -0.00007
Ni5 -0.00002 0.00023 0.00008
Ni6 0.00003 -0.00014 0.00002
Ni7 -0.00009 0.00011 0.00010
Ni8 0.00001 -0.00004 -0.00010
Ni9 0.00005 0.00017 0.00027
Ni10 -0.00028 0.00005 0.00019
Ni11 -0.00003 0.00018 -0.00009
Ni12 -0.00017 -0.00024 0.00067
Ni13 0.00054 -0.00002 -0.00006
Ni14 0.00010 0.00002 0.00000
Ni15 0.01015 -0.00004 0.00007
Ni16 0.01331 -0.00004 0.00016
Ni17 -0.00002 0.00019 0.00004
Ni18 -0.00030 -0.00018 -0.00013
Ni19 -0.00003 0.00000 0.00008
Ni20 0.13713 0.00031 -0.00083
Ni21 0.00004 0.00002 -0.00006
Ni22 -0.00009 -0.00003 0.00012
Ni23 -0.05570 -0.00114 0.00029
Ni24 0.00005 -0.00021 0.00013
In1 -0.00003 -0.00007 -0.00008
In2 0.00000 0.00005 -0.00002
In3 -0.00001 -0.00012 0.00007
In4 -0.00001 0.00009 0.00009
In5 0.00002 0.00012 -0.00002
In6 0.00000 -0.00002 0.00067
In7 -0.00016 0.00016 0.00045
In8 0.00002 -0.00022 -0.00026
In9 -0.00005 -0.00009 -0.00002
In10 0.00003 0.00009 0.00006
In11 0.00000 -0.00003 0.00001
In12 0.00037 -0.00059 -0.00088
In13 0.00395 0.00016 -0.00004
In14 0.00000 -0.00010 -0.00017
In15 -0.00002 0.00025 0.00029
In16 0.00005 -0.00019 -0.00021

Ni20 moved by 0.00000 0.01500 0.00000; energy -245368.079339
Si1 -0.00003 0.00001 -0.00011
Si2 0.00006 -0.00011 0.00013
Si3 -0.00003 -0.00032 0.00002
Si4 0.00001 0.00014 -0.00005
Si5 -0.00005 0.00009 0.00012
Si6 0.00006 0.00000 -0.00012
Si7 0.00009 0.00059 -0.00051
Si8 -0.00003 -0.00009 0.00003
Si9 -0.00001 -0.00006 0.00008
Si10 -0.00014 -0.00023 -0.00036
Si11 0.00011 0.00008 -0.00034
Si12 -0.00001 0.00005 0.00008
Si13 -0.00005 0.00005 -0.00149
Si14 0.00003 -0.00008 0.00026
Si15 -0.00001 0.00001 -0.00010
Si16 0.00003 0.00158 -0.00038
Si17 -0.00008 -0.00029 -0.00108
Si18 0.00005 -0.00018 -0.00042
Si19 0.00003 0.00015 -0.00004
Si20 -0.00002 0.00160 0.00636
Si21 0.00012 0.08836 0.00041
Si22 0.00001 0.00014 -0.00008
Si23 0.00000 -0.00001 -0.00019
Si24 -0.00003 0.02689 0.01600
Ni1 -0.00008 0.00002 -0.00003
Ni2 0.00010 -0.00006 0.00016
Ni3 -0.00005 0.00000 0.00003
Ni4 0.00013 0.00002 -0.00007
Ni5 0.00001 0.00023 -0.00004
Ni6 0.00000 -0.00011 0.00001
Ni7 0.00000 0.00008 0.00004
Ni8 -0.00001 -0.00007 -0.00003
Ni9 0.00005 0.00023 0.00036
Ni10 -0.00028 0.00005 0.00018
Ni11 -0.00003 0.00018 -0.00010
Ni12 0.00002 -0.00026 0.00075
Ni13 -0.00012 -0.00146 -0.00012
Ni14 0.00007 0.00003 -0.00016
Ni15 -0.00004 0.00657 0.01363
Ni16 0.00034 0.00620 -0.02606
Ni17 0.00001 0.00018 0.00044
Ni18 -0.00001 -0.00024 0.00084
Ni19 0.00001 0.00003 0.00001
Ni20 -0.00016 -0.17323 0.01671
Ni21 0.00003 0.00005 -0.00023
Ni22 -0.00010 -0.00012 0.00019
Ni23 -0.00009 0.04206 -0.01902
Ni24 0.00004 -0.00027 0.00021
In1 -0.00002 -0.00002 -0.00012
In2 0.00000 0.00001 0.00002
In3 -0.00001 -0.00013 0.00002
In4 0.00000 0.00008 0.00009
In5 0.00002 0.00014 -0.00003
In6 0.00006 -0.00001 0.00080
In7 -0.00013 0.00020 0.00060
In8 0.00002 -0.00023 -0.00023
In9 0.00001 0.00005 0.00034
In10 0.00002 -0.00001 0.00028
In11 0.00000 0.00001 0.00001
In12 0.00009 0.00008 -0.00100
In13 0.00012 0.00147 -0.00552
In14 0.00000 -0.00010 -0.00016
In15 -0.00002 0.00024 0.00026
In16 -0.00008 -0.00023 -0.00125

Ni20 moved by 0.00000 -0.01500 0.00000; energy -245368.079310
Si1 -0.00004 0.00004 -0.00014
Si2 0.00006 -0.00023 0.00010
Si3 -0.00003 -0.00021 -0.00017
Si4 0.00002 0.00009 -0.00009
Si5 -0.00005 0.00011 0.00014
Si6 0.00006 -0.00002 0.00002
Si7 0.00008 0.00082 -0.00060
Si8 -0.00004 -0.00011 0.00011
Si9 -0.00001 -0.00004 0.00013
Si10 -0.00014 -0.00007 -0.00016
Si11 0.00009 -0.00007 -0.00033
Si12 -0.00001 0.00002 0.00009
Si13 -0.00004 0.00021 0.00122
Si14 0.00004 -0.00010 0.00004
Si15 -0.00002 -0.00017 0.00019
Si16 0.00003 -0.00133 0.00045
Si17 -0.00008 0.00036 0.00130
Si18 0.00004 -0.00002 0.00022
Si19 0.00004 0.00010 -0.00014
Si20 0.00000 -0.00211 -0.00603
Si21 0.00011 -0.08610 0.00016
Si22 0.00001 0.00008 -0.00006
Si23 0.00000 -0.00005 -0.00012
Si24 -0.00006 -0.02702 -0.01602
Ni1 -0.00009 -0.00002 0.00005
Ni2 0.00010 0.00005 -0.00009
Ni3 -0.00005 0.00000 0.00004
Ni4 0.00014 0.00005 -0.00007
Ni5 0.00001 0.00024 0.00021
Ni6 0.00001 -0.00017 0.00003
Ni7 0.00001 0.00012 0.00015
Ni8 0.00000 -0.00001 -0.00017
Ni9 0.00006 0.00010 0.00020
Ni10 -0.00028 0.00006 0.00019
Ni11 -0.00003 0.00017 -0.00008
Ni12 0.00002 -0.00021 0.00058
Ni13 -0.00013 0.00146 0.00002
Ni14 0.00007 0.00000 0.00015
Ni15 -0.00003 -0.00694 -0.01427
Ni16 0.00030 -0.00620 0.02567
Ni17 -0.00001 0.00020 -0.00037
Ni18 0.00000 -0.00012 -0.00113
Ni19 0.00001 -0.00003 0.00016
Ni20 -0.00009 0.17159 -0.01672
Ni21 0.00003 -0.00002 0.00012
Ni22 -0.00011 0.00007 0.00003
Ni23 -0.00011 -0.04186 0.01911
Ni24 0.00004 -0.00014 0.00004
In1 0.00000 -0.00010 -0.00004
In2 -0.00001 0.00008 -0.00006
In3 -0.00002 -0.00011 0.00013
In4 -0.00001 0.00009 0.00010
In5 0.00002 0.00011 -0.00002
In6 0.00006 -0.00003 0.00054
In7 -0.00013 0.00015 0.00031
In8 0.00003 -0.00020 -0.00028
In9 0.00001 -0.00022 -0.00037
In10 0.00001 0.00018 -0.00014
In11 0.00001 -0.00006 0.00002
In12 0.00011 -0.00127 -0.00076
In13 0.00011 -0.00110 0.00541
In14 0.00000 -0.00011 -0.00019
In15 -0.00002 0.00024 0.00032
In16 -0.00008 -0.00019 0.00088

Ni20 moved by 0.00051 0.00050 0.01498; energy -245368.079550
Si1 -0.00004 0.00001 -0.00015
Si2 0.00006 -0.00026 0.00008
Si3 -0.00004 -0.00020 -0.00027
Si4 0.00002 0.00011 -0.00017
Si5 -0.00005 0.00013 0.00013
Si6 0.00007 0.00004 0.00002
Si7 0.00008 0.00087 -0.00100
Si8 -0.00004 -0.00009 0.00015
Si9 -0.00001 -0.00003 0.00012
Si10 -0.00013 -0.00002 -0.00043
Si11 0.00010 -0.00017 -0.00089
Si12 0.00000 0.00001 -0.00002
Si13 -0.00002 0.00024 0.00273
Si14 0.00005 -0.00004 -0.00002
Si15 -0.00002 -0.00009 0.00029
Si16 0.00009 0.00042 0.00143
Si17 -0.00008 -0.00057 0.00193
Si18 0.00005 -0.00053 -0.00022
Si19 0.00004 0.00012 -0.00011
Si20 0.00140 -0.00088 0.02533
Si21 -0.00009 0.00193 0.00570
Si22 0.00001 0.00012 0.00009
Si23 -0.00001 -0.00007 -0.00016
Si24 0.00244 0.02262 0.02165
Ni1 -0.00008 -0.00001 0.00012
Ni2 0.00011 0.00006 -0.00014
Ni3 -0.00005 -0.00008 -0.00006
Ni4 0.00013 0.00009 -0.00003
Ni5 0.00000 0.00018 0.00031
Ni6 0.00001 -0.00015 0.00017
Ni7 0.00000 0.00034 0.00077
Ni8 -0.00001 -0.00001 -0.00015
Ni9 0.00005 0.00009 0.00008
Ni10 -0.00028 -0.00001 0.00074
Ni11 -0.00004 0.00017 0.00004
Ni12 0.00003 -0.00029 0.00167
Ni13 -0.00015 0.00010 -0.00761
Ni14 0.00008 0.00008 0.00044
Ni15 -0.00039 0.00854 0.02017
Ni16 -0.00012 -0.02074 0.04681
Ni17 -0.00001 0.00031 0.00011
Ni18 -0.00001 -0.00002 0.00092
Ni19 0.00001 -0.00008 0.00017
Ni20 -0.00491 0.01073 -0.14453
Ni21 0.00002 -0.00021 -0.00002
Ni22 -0.00010 0.00018 0.00024
Ni23 0.00184 -0.01814 -0.00416
Ni24 0.00004 -0.00018 -0.00001
In1 -0.00001 -0.00007 -0.00003
In2 -0.00001 0.00002 -0.00006
In3 -0.00001 -0.00019 0.00010
In4 0.00000 0.00010 0.00005
In5 0.00001 0.00013 0.00002
In6 0.00006 0.00085 0.00048
In7 -0.00012 0.00011 0.00030
In8 0.00002 -0.00019 -0.00027
In9 0.00000 -0.00030 -0.00034
In10 0.00003 0.00048 0.00064
In11 0.00000 -0.00017 -0.00002
In12 0.00011 -0.00057 -0.00372
In13 -0.00004 -0.00445 0.02788
In14 0.00000 -0.00001 -0.00012
In15 -0.00002 0.00028 0.00034
In16 -0.00007 -0.00065 0.00252

Ni20 moved by -0.00051 -0.00050 -0.01498; energy -245368.079491
Si1 -0.00003 0.00004 -0.00010
Si2 0.00005 -0.00008 0.00015
Si3 -0.00002 -0.00033 0.00013
Si4 0.00001 0.00012 0.00002
Si5 -0.00005 0.00008 0.00012
Si6 0.00005 -0.00006 -0.00012
Si7 0.00009 0.00053 -0.00010
Si8 -0.00004 -0.00012 -0.00001
Si9 -0.00001 -0.00008 0.00009
Si10 -0.00015 -0.00027 -0.00009
Si11 0.00010 0.00018 0.00024
Si12 -0.00002 0.00005 0.00020
Si13 -0.00008 0.00000 -0.00303
Si14 0.00002 -0.00015 0.00032
Si15 -0.00001 -0.00006 -0.00020
Si16 -0.00004 -0.00017 -0.00147
Si17 -0.00008 0.00068 -0.00167
Si18 0.00004 0.00032 0.00001
Si19 0.00002 0.00014 -0.00009
Si20 -0.00162 0.00006 -0.02634
Si21 0.00032 -0.00177 -0.00424
Si22 0.00001 0.00011 -0.00023
Si23 0.00000 0.00001 -0.00015
Si24 -0.00233 -0.02214 -0.02195
Ni1 -0.00009 0.00001 -0.00010
Ni2 0.00009 -0.00008 0.00022
Ni3 -0.00006 0.00009 0.00013
Ni4 0.00014 -0.00002 -0.00012
Ni5 0.00001 0.00028 -0.00014
Ni6 0.00001 -0.00014 -0.00013
Ni7 0.00000 -0.00015 -0.00057
Ni8 0.00000 -0.00007 -0.00005
Ni9 0.00006 0.00024 0.00047
Ni10 -0.00028 0.00011 -0.00037
Ni11 -0.00002 0.00018 -0.00022
Ni12 0.00002 -0.00019 -0.00037
Ni13 -0.00010 -0.00009 0.00773
Ni14 0.00006 -0.00005 -0.00046
Ni15 0.00035 -0.00980 -0.02175
Ni16 0.00078 0.02227 -0.04952
Ni17 0.00001 0.00007 -0.00002
Ni18 0.00000 -0.00027 -0.00122
Ni19 0.00001 0.00008 0.00001
Ni20 0.00454 -0.01115 0.14764
Ni21 0.00004 0.00024 -0.00010
Ni22 -0.00011 -0.00023 0.00000
Ni23 -0.00196 0.01864 0.00285
Ni24 0.00003 -0.00023 0.00026
In1 -0.00001 -0.00005 -0.00014
In2 0.00000 0.00007 0.00002
In3 -0.00002 -0.00005 0.00004
In4 -0.00001 0.00007 0.00015
In5 0.00003 0.00011 -0.00007
In6 0.00006 -0.00093 0.00082
In7 -0.00014 0.00023 0.00060
In8 0.00003 -0.00025 -0.00024
In9 0.00002 0.00012 0.00031
In10 0.00000 -0.00032 -0.00054
In11 0.00001 0.00012 0.00005
In12 0.00009 -0.00065 0.00195
In13 0.00026 0.00425 -0.02580
In14 0.00000 -0.00019 -0.00023
In15 -0.00002 0.00020 0.00024
In16 -0.00008 0.00043 -0.00286

Ni21 moved by 0.01500 0.00000 0.00000; energy -245368.079799
Si1 -0.00002 0.00002 -0.00013
Si2 0.00006 -0.00017 0.00011
Si3 -0.00003 -0.00026 -0.00008
Si4 0.00000 0.00011 -0.00007
Si5 -0.00006 0.00010 0.00013
Si6 0.00006 -0.00002 -0.00005
Si7 0.00010 0.00071 -0.00055
Si8 -0.00004 -0.00010 0.00007
Si9 0.00000 -0.00005 0.00010
Si10 -0.00014 -0.00015 -0.00027
Si11 0.00009 0.00000 -0.00034
Si12 0.00004 0.00003 0.00009
Si13 -0.00005 0.00014 -0.00009
Si14 0.08191 0.00176 0.00128
Si15 0.00163 -0.00002 -0.00016
Si16 -0.00003 0.00011 0.00003
Si17 0.00003 0.00005 0.00011
Si18 -0.00210 -0.00011 -0.00007
Si19 0.07610 -0.00163 -0.00112
Si20 0.00002 -0.00027 0.00009
Si21 0.00011 0.00016 0.00062
Si22 0.00124 0.00007 0.00014
Si23 -0.00237 -0.00001 -0.00020
Si24 -0.00004 -0.00011 -0.00030
Ni1 -0.00008 0.00000 0.00001
Ni2 0.00010 -0.00001 0.00003
Ni3 -0.00009 0.00000 0.00003
Ni4 0.00015 0.00004 -0.00007
Ni5 0.00000 0.00023 0.00008
Ni6 0.00002 -0.00015 0.00002
Ni7 -0.00001 0.00011 0.00011
Ni8 0.00001 -0.00004 -0.00010
Ni9 0.00006 0.00017 0.00028
Ni10 -0.00029 0.00005 0.00019
Ni11 -0.00001 0.00018 -0.00009
Ni12 0.00002 -0.00024 0.00067
Ni13 0.00006 -0.00002 -0.00005
Ni14 -0.00982 0.00001 -0.00016
Ni15 -0.00016 -0.00008 -0.00003
Ni16 0.00035 0.00006 -0.00005
Ni17 0.00238 0.00018 0.00004
Ni18 0.00013 -0.00018 -0.00014
Ni19 -0.01001 0.00000 0.00022
Ni20 -0.00013 -0.00003 0.00008
Ni21 -0.10922 -0.00008 -0.00016
Ni22 -0.03278 -0.00005 0.00011
Ni23 -0.00009 0.00019 -0.00050
Ni24 0.00207 -0.00019 0.00015
In1 -0.00001 -0.00006 -0.00007
In2 0.00000 0.00005 -0.00002
In3 0.00021 -0.00014 0.00009
In4 0.00005 0.00009 0.00010
In5 -0.00001 0.00012 -0.00003
In6 0.00007 -0.00002 0.00067
In7 -0.00014 0.00017 0.00046
In8 0.00005 -0.00022 -0.00026
In9 0.00028 -0.00008 -0.00003
In10 0.00006 0.00008 0.00006
In11 -0.00003 -0.00002 0.00002
In12 0.00010 -0.00059 -0.00090
In13 0.00011 0.00013 0.00000
In14 0.00001 -0.00011 -0.00018
In15 0.00015 0.00025 0.00029
In16 -0.00007 -0.00019 -0.00021

Ni21 moved by -0.01500 0.00000 0.00000; energy -245368.079798
Si1 -0.00005 0.00002 -0.00013
Si2 0.00005 -0.00017 0.00012
Si3 -0.00003 -0.00026 -0.00007
Si4 0.00003 0.00011 -0.00007
Si5 -0.00004 0.00010 0.00013
Si6 0.00006 -0.00001 -0.00005
Si7 0.00007 0.00071 -0.00055
Si8 -0.00003 -0.00010 0.00007
Si9 -0.00002 -0.00005 0.00010
Si10 -0.00014 -0.00014 -0.00026
Si11 0.00010 0.00000 -0.00034
Si12 -0.00006 0.00003 0.00009
Si13 -0.00004 0.00014 -0.00009
Si14 -0.08184 0.00175 0.00124
Si15 -0.00166 -0.00003 -0.00017
Si16 0.00009 0.00012 0.00004
Si17 -0.00018 0.00004 0.00010
Si18 0.00219 -0.00011 -0.00007
Si19 -0.07603 -0.00162 -0.00117
Si20 -0.00004 -0.00026 0.00010
Si21 0.00013 0.00015 0.00061
Si22 -0.00122 0.00006 0.00013
Si23 0.00237 -0.00002 -0.00019
Si24 -0.00005 -0.00011 -0.00031
Ni1 -0.00009 0.00000 0.00001
Ni2 0.00010 -0.00001 0.00004
Ni3 -0.00002 0.00000 0.00003
Ni4 0.00012 0.00004 -0.00007
Ni5 0.00001 0.00024 0.00008
Ni6 0.00000 -0.00014 0.00001
Ni7 0.00001 0.00010 0.00009
Ni8 -0.00002 -0.00004 -0.00009
Ni9 0.00005 0.00016 0.00027
Ni10 -0.00028 0.00006 0.00018
Ni11 -0.00005 0.00018 -0.00008
Ni12 0.00003 -0.00024 0.00067
Ni13 -0.00031 -0.00002 -0.00007
Ni14 0.00997 0.00000 -0.00012
Ni15 0.00009 -0.00008 -0.00004
Ni16 0.00028 0.00006 -0.00004
Ni17 -0.00238 0.00018 0.00004
Ni18 -0.00015 -0.00018 -0.00013
Ni19 0.01003 0.00002 0.00022
Ni20 -0.00011 -0.00003 0.00010
Ni21 0.10928 -0.00011 -0.00008
Ni22 0.03257 -0.00002 0.00010
Ni23 -0.00011 0.00020 -0.00049
Ni24 -0.00200 -0.00018 0.00013
In1 -0.00001 -0.00006 -0.00008
In2 0.00000 0.00004 -0.00002
In3 -0.00024 -0.00013 0.00009
In4 -0.00007 0.00009 0.00008
In5 0.00005 0.00012 -0.00002
In6 0.00005 -0.00002 0.00067
In7 -0.00013 0.00017 0.00046
In8 0.00000 -0.00023 -0.00026
In9 -0.00026 -0.00007 -0.00003
In10 -0.00003 0.00008 0.00008
In11 0.00003 -0.00002 0.00002
In12 0.00011 -0.00058 -0.00090
In13 0.00012 0.00014 -0.00002
In14 -0.00001 -0.00010 -0.00018
In15 -0.00019 0.00025 0.00028
In16 -0.00009 -0.00020 -0.00021

Ni21 moved by 0.00000 0.01500 0.00000; energy -245368.078477
Si1 -0.00004 -0.00002 -0.00023
Si2 0.00006 -0.00018 0.00011
Si3 -0.00003 -0.00026 -0.00006
Si4 0.00002 0.00009 0.00002
Si5 -0.00005 0.00009 0.00014
Si6 0.00006 0.00000 -0.00008
Si7 0.00009 0.00070 -0.00056
Si8 -0.00004 -0.00007 0.00008
Si9 -0.00001 -0.00005 0.00022
Si10 -0.00013 -0.00015 -0.00025
Si11 0.00009 -0.00001 -0.00030
Si12 -0.00001 0.00001 0.00040
Si13 -0.00005 0.00015 -0.00017
Si14 0.00006 0.02912 0.01443
Si15 0.00000 0.01221 -0.01968
Si16 0.00003 0.00007 0.00000
Si17 -0.00008 0.00017 0.00047
Si18 0.00005 0.00195 0.00086
Si19 0.00005 0.02753 0.01265
Si20 -0.00002 -0.00034 0.00013
Si21 0.00012 0.00014 0.00067
Si22 0.00000 0.01224 -0.02064
Si23 0.00000 0.00174 0.00098
Si24 -0.00005 -0.00012 -0.00030
Ni1 -0.00008 -0.00005 -0.00007
Ni2 0.00010 -0.00002 0.00014
Ni3 -0.00006 0.00008 0.00016
Ni4 0.00014 0.00002 -0.00014
Ni5 0.00001 0.00024 0.00005
Ni6 0.00001 -0.00015 -0.00005
Ni7 0.00000 0.00007 0.00006
Ni8 0.00000 -0.00009 -0.00022
Ni9 0.00005 0.00016 0.00030
Ni10 -0.00028 0.00008 0.00014
Ni11 -0.00003 0.00011 -0.00041
Ni12 0.00003 -0.00022 0.00063
Ni13 -0.00012 -0.00005 -0.00015
Ni14 0.00007 0.00602 0.00777
Ni15 -0.00004 0.00007 0.00018
Ni16 0.00032 0.00010 -0.00018
Ni17 0.00002 0.00005 -0.00206
Ni18 -0.00001 -0.00029 -0.00048
Ni19 0.00002 0.00613 0.00869
Ni20 -0.00013 0.00001 -0.00014
Ni21 0.00000 -0.29129 -0.00779
Ni22 -0.00012 0.19450 0.00754
Ni23 -0.00010 0.00017 -0.00056
Ni24 0.00002 -0.00043 -0.00184
In1 -0.00001 -0.00007 -0.00010
In2 -0.00001 0.00006 -0.00001
In3 -0.00001 0.00010 0.00004
In4 0.00000 -0.00001 0.00026
In5 0.00002 0.00017 -0.00018
In6 0.00006 -0.00007 0.00068
In7 -0.00012 0.00018 0.00050
In8 0.00002 -0.00039 -0.00029
In9 0.00000 0.00019 0.00017
In10 0.00002 -0.00005 -0.00042
In11 0.00000 0.00010 0.00013
In12 0.00010 -0.00057 -0.00091
In13 0.00012 0.00012 0.00005
In14 0.00000 0.00013 0.00007
In15 -0.00003 0.00004 -0.00022
In16 -0.00007 -0.00015 -0.00022

Ni21 moved by 0.00000 -0.01500 0.00000; energy -245368.078393
Si1 -0.00003 0.00006 -0.00002
Si2 0.00006 -0.00017 0.00012
Si3 -0.00003 -0.00026 -0.00009
Si4 0.00001 0.00014 -0.00016
Si5 -0.00005 0.00011 0.00012
Si6 0.00006 -0.00002 -0.00001
Si7 0.00008 0.00071 -0.00055
Si8 -0.00004 -0.00014 0.00006
Si9 -0.00001 -0.00005 -0.00001
Si10 -0.00014 -0.00014 -0.00028
Si11 0.00010 0.00002 -0.00037
Si12 -0.00001 0.00005 -0.00023
Si13 -0.00004 0.00013 -0.00002
Si14 0.00001 -0.02898 -0.01306
Si15 -0.00003 -0.01236 0.02076
Si16 0.00003 0.00016 0.00006
Si17 -0.00007 -0.00008 -0.00027
Si18 0.00004 -0.00211 -0.00089
Si19 0.00002 -0.02756 -0.01392
Si20 -0.00001 -0.00019 0.00008
Si21 0.00011 0.00017 0.00056
Si22 0.00002 -0.01205 0.01955
Si23 0.00000 -0.00183 -0.00145
Si24 -0.00004 -0.00010 -0.00032
Ni1 -0.00008 0.00006 0.00009
Ni2 0.00010 0.00001 -0.00006
Ni3 -0.00005 -0.00007 -0.00009
Ni4 0.00014 0.00005 0.00000
Ni5 0.00000 0.00022 0.00011
Ni6 0.00001 -0.00014 0.00008
Ni7 0.00000 0.00013 0.00014
Ni8 -0.00001 0.00001 0.00002
Ni9 0.00005 0.00017 0.00026
Ni10 -0.00028 0.00002 0.00023
Ni11 -0.00003 0.00024 0.00024
Ni12 0.00001 -0.00025 0.00072
Ni13 -0.00013 0.00001 0.00005
Ni14 0.00007 -0.00567 -0.00729
Ni15 -0.00003 -0.00024 -0.00025
Ni16 0.00031 0.00002 0.00011
Ni17 -0.00001 0.00033 0.00202
Ni18 0.00000 -0.00007 0.00020
Ni19 0.00000 -0.00642 -0.00904
Ni20 -0.00012 -0.00006 0.00032
Ni21 0.00006 0.29126 0.00759
Ni22 -0.00009 -0.19456 -0.00726
Ni23 -0.00011 0.00023 -0.00043
Ni24 0.00005 0.00003 0.00223
In1 -0.00001 -0.00006 -0.00006
In2 0.00000 0.00003 -0.00003
In3 -0.00002 -0.00035 0.00011
In4 -0.00001 0.00019 -0.00007
In5 0.00002 0.00007 0.00013
In6 0.00006 0.00002 0.00065
In7 -0.00014 0.00017 0.00042
In8 0.00003 -0.00005 -0.00023
In9 0.00002 -0.00034 -0.00022
In10 0.00001 0.00022 0.00056
In11 0.00000 -0.00016 -0.00009
In12 0.00011 -0.00060 -0.00089
In13 0.00012 0.00016 -0.00008
In14 0.00000 -0.00034 -0.00041
In15 -0.00002 0.00044 0.00080
In16 -0.00008 -0.00024 -0.00020

Ni21 moved by 0.00051 0.00050 0.01498; energy -245368.079597
Si1 -0.00004 0.00003 -0.00031
Si2 0.00006 -0.00024 0.00017
Si3 -0.00003 -0.00021 -0.00013
Si4 0.00002 0.00007 -0.00008
Si5 -0.00005 0.00014 0.00005
Si6 0.00006 0.00001 -0.00005
Si7 0.00009 0.00075 -0.00055
Si8 -0.00003 -0.00009 0.00005
Si9 -0.00001 0.00002 0.00015
Si10 -0.00014 -0.00015 -0.00029
Si11 0.00010 0.00003 -0.00039
Si12 -0.00001 -0.00006 0.00034
Si13 -0.00005 -0.00001 -0.00047
Si14 0.00296 0.01713 0.01333
Si15 0.00002 -0.02334 0.04762
Si16 0.00003 0.00023 0.00004
Si17 -0.00008 -0.00024 0.00007
Si18 -0.00002 0.00202 -0.00210
Si19 0.00257 0.01769 0.01329
Si20 -0.00001 -0.00026 -0.00008
Si21 0.00011 0.00013 0.00057
Si22 0.00005 -0.02135 0.04212
Si23 -0.00009 0.00193 -0.00227
Si24 -0.00005 -0.00007 -0.00035
Ni1 -0.00008 -0.00007 0.00009
Ni2 0.00010 0.00004 -0.00002
Ni3 -0.00006 0.00012 0.00012
Ni4 0.00014 -0.00008 -0.00001
Ni5 0.00000 0.00023 0.00017
Ni6 0.00001 -0.00019 0.00007
Ni7 0.00000 0.00007 0.00006
Ni8 0.00000 -0.00004 -0.00045
Ni9 0.00005 0.00016 0.00021
Ni10 -0.00028 0.00004 0.00023
Ni11 -0.00003 0.00009 -0.00007
Ni12 0.00003 -0.00027 0.00074
Ni13 -0.00012 -0.00017 -0.00008
Ni14 -0.00028 0.01332 0.02025
Ni15 -0.00004 0.00014 0.00025
Ni16 0.00032 0.00003 -0.00002
Ni17 0.00008 0.00026 0.00741
Ni18 -0.00001 -0.00009 0.00017
Ni19 -0.00033 0.01286 0.01979
Ni20 -0.00012 -0.00020 0.00013
Ni21 -0.00373 -0.01731 -0.13585
Ni22 -0.00122 -0.00058 -0.03128
Ni23 -0.00010 0.00021 -0.00053
Ni24 0.00010 -0.00002 0.00830
In1 -0.00001 -0.00008 -0.00007
In2 0.00000 0.00008 -0.00009
In3 -0.00001 -0.00088 -0.00048
In4 0.00000 -0.00018 0.00040
In5 0.00002 0.00018 -0.00024
In6 0.00005 0.00004 0.00062
In7 -0.00012 0.00016 0.00047
In8 0.00003 -0.00025 -0.00050
In9 0.00002 -0.00044 -0.00006
In10 0.00002 -0.00053 0.00016
In11 0.00000 0.00011 -0.00012
In12 0.00010 -0.00061 -0.00094
In13 0.00012 0.00013 0.00005
In14 0.00000 -0.00001 -0.00004
In15 -0.00002 -0.00024 0.00057
In16 -0.00008 -0.00018 -0.00012

Ni21 moved by -0.00051 -0.00050 -0.01498; energy -245368.079595
Si1 -0.00003 0.00001 0.00006
Si2 0.00005 -0.00011 0.00006
Si3 -0.00002 -0.00032 -0.00002
Si4 0.00001 0.00016 -0.00007
Si5 -0.00005 0.00007 0.00021
Si6 0.00006 -0.00003 -0.00004
Si7 0.00008 0.00065 -0.00055
Si8 -0.00004 -0.00012 0.00008
Si9 -0.00001 -0.00012 0.00005
Si10 -0.00014 -0.00013 -0.00025
Si11 0.00010 -0.00002 -0.00028
Si12 -0.00001 0.00014 -0.00017
Si13 -0.00004 0.00030 0.00027
Si14 -0.00270 -0.01697 -0.01317
Si15 -0.00006 0.02118 -0.04450
Si16 0.00003 0.00000 0.00003
Si17 -0.00007 0.00033 0.00016
Si18 0.00011 -0.00225 0.00209
Si19 -0.00268 -0.01782 -0.01332
Si20 -0.00001 -0.00028 0.00027
Si21 0.00012 0.00019 0.00067
Si22 -0.00002 0.02352 -0.04508
Si23 0.00008 -0.00199 0.00179
Si24 -0.00005 -0.00015 -0.00026
Ni1 -0.00009 0.00008 -0.00008
Ni2 0.00010 -0.00006 0.00010
Ni3 -0.00005 -0.00011 -0.00005
Ni4 0.00014 0.00015 -0.00013
Ni5 0.00001 0.00024 -0.00001
Ni6 0.00001 -0.00010 -0.00003
Ni7 0.00000 0.00014 0.00013
Ni8 -0.00001 -0.00004 0.00025
Ni9 0.00005 0.00017 0.00035
Ni10 -0.00028 0.00007 0.00015
Ni11 -0.00003 0.00026 -0.00009
Ni12 0.00001 -0.00020 0.00061
Ni13 -0.00013 0.00011 0.00004
Ni14 0.00040 -0.01210 -0.01891
Ni15 -0.00003 -0.00031 -0.00030
Ni16 0.00031 0.00010 -0.00005
Ni17 -0.00007 0.00017 -0.00740
Ni18 0.00000 -0.00026 -0.00050
Ni19 0.00037 -0.01407 -0.02099
Ni20 -0.00013 0.00015 0.00006
Ni21 0.00378 0.01742 0.13556
Ni22 0.00102 0.00052 0.03147
Ni23 -0.00010 0.00019 -0.00046
Ni24 -0.00003 -0.00045 -0.00800
In1 -0.00001 -0.00005 -0.00009
In2 0.00000 0.00001 0.00006
In3 -0.00002 0.00061 0.00068
In4 -0.00001 0.00037 -0.00023
In5 0.00002 0.00006 0.00018
In6 0.00007 -0.00008 0.00072
In7 -0.00014 0.00018 0.00044
In8 0.00003 -0.00020 -0.00002
In9 0.00000 0.00032 -0.00002
In10 0.00001 0.00068 -0.00005
In11 0.00000 -0.00015 0.00016
In12 0.00010 -0.00057 -0.00086
In13 0.00011 0.00015 -0.00007
In14 0.00000 -0.00019 -0.00030
In15 -0.00003 0.00072 0.00000
In16 -0.00008 -0.00020 -0.00031

Ni22 moved by 0.01500 0.00000 0.00000; energy -245368.080174
Si1 -0.00005 0.00003 -0.00013
Si2 0.00006 -0.00017 0.00012
Si3 -0.00003 -0.00026 -0.00007
Si4 0.00004 0.00011 -0.00007
Si5 -0.00005 0.00011 0.00013
Si6 0.00006 -0.00001 -0.00004
Si7 0.00008 0.00070 -0.00055
Si8 -0.00001 -0.00011 0.00007
Si9 -0.00002 -0.00005 0.00010
Si10 -0.00015 -0.00014 -0.00026
Si11 0.00011 0.00001 -0.00034
Si12 -0.00003 0.00003 0.00008
Si13 0.00004 0.00014 -0.00009
Si14 0.05239 -0.00142 0.00081
Si15 0.00731 -0.00010 -0.00011
Si16 0.00002 0.00013 0.00003
Si17 0.00019 0.00003 0.00008
Si18 0.00168 -0.00010 -0.00018
Si19 0.04913 0.00139 -0.00077
Si20 0.00004 -0.00025 0.00011
Si21 0.00014 0.00015 0.00062
Si22 0.00671 0.00012 0.00007
Si23 0.00203 -0.00002 -0.00009
Si24 -0.00006 -0.00011 -0.00031
Ni1 -0.00007 0.00000 0.00000
Ni2 0.00009 -0.00001 0.00004
Ni3 -0.00004 0.00000 0.00003
Ni4 0.00015 0.00004 -0.00007
Ni5 0.00002 0.00024 0.00008
Ni6 -0.00001 -0.00014 0.00002
Ni7 0.00001 0.00010 0.00009
Ni8 -0.00004 -0.00004 -0.00009
Ni9 0.00005 0.00016 0.00027
Ni10 -0.00028 0.00005 0.00018
Ni11 -0.00003 0.00018 -0.00009
Ni12 0.00002 -0.00024 0.00068
Ni13 -0.00007 -0.00002 -0.00006
Ni14 -0.01372 0.00006 -0.00016
Ni15 0.00000 -0.00008 -0.00004
Ni16 0.00039 0.00005 -0.00003
Ni17 -0.00049 0.00024 0.00007
Ni18 0.00010 -0.00019 -0.00012
Ni19 -0.01338 -0.00003 0.00025
Ni20 -0.00014 -0.00002 0.00009
Ni21 -0.03264 -0.00002 -0.00004
Ni22 -0.05890 0.00008 0.00011
Ni23 -0.00013 0.00019 -0.00049
Ni24 0.00001 -0.00026 0.00008
In1 -0.00001 -0.00006 -0.00008
In2 -0.00002 0.00004 -0.00002
In3 -0.00088 -0.00010 0.00007
In4 0.00002 0.00008 0.00008
In5 0.00009 0.00012 -0.00002
In6 0.00005 -0.00002 0.00067
In7 -0.00013 0.00018 0.00045
In8 0.00003 -0.00022 -0.00025
In9 -0.00088 -0.00008 0.00000
In10 0.00067 0.00008 0.00009
In11 -0.00005 -0.00002 0.00002
In12 0.00011 -0.00059 -0.00090
In13 0.00010 0.00014 -0.00002
In14 -0.00001 -0.00011 -0.00017
In15 0.00048 0.00023 0.00027
In16 -0.00008 -0.00019 -0.00021

Ni22 moved by -0.01500 0.00000 0.00000; energy -245368.080182
Si1 -0.00002 0.00002 -0.00013
Si2 0.00005 -0.00018 0.00012
Si3 -0.00002 -0.00026 -0.00007
Si4 -0.00001 0.00011 -0.00007
Si5 -0.00005 0.00009 0.00013
Si6 0.00006 -0.00002 -0.00005
Si7 0.00009 0.00071 -0.00056
Si8 -0.00007 -0.00009 0.00007
Si9 0.00000 -0.00005 0.00010
Si10 -0.00013 -0.00015 -0.00027
Si11 0.00008 0.00000 -0.00034
Si12 0.00001 0.00003 0.00009
Si13 -0.00013 0.00015 -0.00008
Si14 -0.05232 -0.00150 0.00081
Si15 -0.00733 -0.00009 -0.00009
Si16 0.00004 0.00011 0.00004
Si17 -0.00035 0.00004 0.00010
Si18 -0.00159 -0.00009 -0.00020
Si19 -0.04906 0.00140 -0.00074
Si20 -0.00007 -0.00027 0.00010
Si21 0.00010 0.00016 0.00062
Si22 -0.00669 0.00013 0.00008
Si23 -0.00203 -0.00002 -0.00009
Si24 -0.00003 -0.00011 -0.00030
Ni1 -0.00010 0.00000 0.00001
Ni2 0.00011 0.00000 0.00003
Ni3 -0.00007 0.00000 0.00004
Ni4 0.00012 0.00004 -0.00008
Ni5 0.00000 0.00023 0.00008
Ni6 0.00003 -0.00014 0.00002
Ni7 -0.00001 0.00010 0.00011
Ni8 0.00003 -0.00004 -0.00010
Ni9 0.00006 0.00016 0.00028
Ni10 -0.00028 0.00006 0.00019
Ni11 -0.00003 0.00018 -0.00010
Ni12 0.00002 -0.00024 0.00066
Ni13 -0.00018 -0.00002 -0.00006
Ni14 0.01386 0.00006 -0.00022
Ni15 -0.00007 -0.00008 -0.00003
Ni16 0.00024 0.00006 -0.00005
Ni17 0.00050 0.00025 0.00010
Ni18 -0.00011 -0.00018 -0.00013
Ni19 0.01341 -0.00005 0.00029
Ni20 -0.00011 -0.00003 0.00008
Ni21 0.03270 0.00005 -0.00003
Ni22 0.05870 0.00006 0.00008
Ni23 -0.00008 0.00020 -0.00049
Ni24 0.00006 -0.00027 0.00007
In1 -0.00001 -0.00007 -0.00008
In2 0.00001 0.00005 -0.00002
In3 0.00085 -0.00011 0.00006
In4 -0.00004 0.00009 0.00010
In5 -0.00005 0.00012 -0.00002
In6 0.00007 -0.00002 0.00067
In7 -0.00013 0.00017 0.00046
In8 0.00002 -0.00022 -0.00025
In9 0.00090 -0.00009 -0.00002
In10 -0.00064 0.00009 0.00007
In11 0.00005 -0.00003 0.00001
In12 0.00009 -0.00059 -0.00090
In13 0.00013 0.00014 0.00000
In14 0.00002 -0.00010 -0.00017
In15 -0.00052 0.00024 0.00028
In16 -0.00008 -0.00019 -0.00021

Ni22 moved by 0.00000 0.01500 0.00000; energy -245368.078466
Si1 -0.00003 0.00009 -0.00009
Si2 0.00006 -0.00018 0.00013
Si3 -0.00003 -0.00025 -0.00013
Si4 0.00002 0.00010 -0.00012
Si5 -0.00005 0.00016 0.00004
Si6 0.00006 0.00002 -0.00003
Si7 0.00008 0.00072 -0.00052
Si8 -0.00003 -0.00022 0.00015
Si9 -0.00001 0.00000 0.00003
Si10 -0.00014 -0.00014 -0.00031
Si11 0.00010 0.00002 -0.00038
Si12 -0.00001 0.00007 -0.00002
Si13 -0.00004 0.00000 -0.00023
Si14 0.00007 0.02491 -0.00783
Si15 -0.00002 0.01212 0.01162
Si16 0.00003 0.00027 0.00019
Si17 -0.00009 -0.00008 -0.00007
Si18 0.00005 0.00152 0.00090
Si19 0.00003 0.02427 -0.00916
Si20 -0.00001 -0.00006 0.00001
Si21 0.00011 0.00014 0.00064
Si22 0.00002 0.01089 0.00923
Si23 0.00000 0.00112 0.00116
Si24 -0.00004 -0.00014 -0.00037
Ni1 -0.00009 0.00001 0.00008
Ni2 0.00010 0.00003 -0.00006
Ni3 -0.00005 -0.00002 -0.00009
Ni4 0.00013 0.00002 -0.00007
Ni5 0.00000 0.00021 0.00014
Ni6 0.00001 -0.00018 0.00012
Ni7 0.00000 0.00012 0.00009
Ni8 -0.00001 0.00001 -0.00020
Ni9 0.00006 0.00017 0.00022
Ni10 -0.00028 0.00002 0.00023
Ni11 -0.00003 0.00024 0.00021
Ni12 0.00002 -0.00025 0.00076
Ni13 -0.00013 0.00006 -0.00008
Ni14 0.00008 0.00575 -0.02177
Ni15 -0.00003 -0.00005 -0.00009
Ni16 0.00031 -0.00006 0.00022
Ni17 -0.00001 0.00241 0.00081
Ni18 0.00000 -0.00004 -0.00025
Ni19 0.00001 0.00540 -0.02254
Ni20 -0.00012 -0.00012 0.00029
Ni21 0.00004 0.19455 -0.00711
Ni22 -0.00015 -0.28570 0.04296
Ni23 -0.00011 0.00018 -0.00048
Ni24 0.00005 0.00251 0.00138
In1 -0.00002 -0.00006 -0.00006
In2 0.00000 0.00003 -0.00005
In3 -0.00002 -0.00005 0.00039
In4 -0.00001 0.00015 0.00005
In5 0.00002 0.00003 0.00004
In6 0.00006 0.00003 0.00065
In7 -0.00014 0.00016 0.00043
In8 0.00003 -0.00013 -0.00036
In9 0.00001 -0.00012 0.00047
In10 0.00002 0.00007 0.00009
In11 0.00000 0.00002 -0.00003
In12 0.00010 -0.00061 -0.00086
In13 0.00011 0.00019 -0.00008
In14 0.00000 -0.00032 -0.00006
In15 -0.00002 0.00025 -0.00006
In16 -0.00008 -0.00025 -0.00020

Ni22 moved by 0.00000 -0.01500 0.00000; energy -245368.078486
Si1 -0.00004 -0.00004 -0.00016
Si2 0.00006 -0.00017 0.00011
Si3 -0.00003 -0.00028 -0.00002
Si4 0.00001 0.00012 -0.00002
Si5 -0.00005 0.00004 0.00021
Si6 0.00006 -0.00004 -0.00007
Si7 0.00009 0.00069 -0.00059
Si8 -0.00004 0.00001 -0.00001
Si9 -0.00001 -0.00010 0.00017
Si10 -0.00014 -0.00016 -0.00022
Si11 0.00009 -0.00002 -0.00030
Si12 -0.00001 -0.00001 0.00020
Si13 -0.00005 0.00028 0.00005
Si14 0.00000 -0.02595 0.00905
Si15 0.00000 -0.01201 -0.01063
Si16 0.00003 -0.00002 -0.00014
Si17 -0.00007 0.00016 0.00024
Si18 0.00004 -0.00169 -0.00120
Si19 0.00004 -0.02322 0.00806
Si20 -0.00002 -0.00046 0.00020
Si21 0.00012 0.00018 0.00059
Si22 0.00000 -0.01090 -0.01017
Si23 0.00000 -0.00121 -0.00136
Si24 -0.00005 -0.00008 -0.00024
Ni1 -0.00008 -0.00001 -0.00005
Ni2 0.00010 -0.00004 0.00013
Ni3 -0.00005 0.00003 0.00016
Ni4 0.00014 0.00005 -0.00008
Ni5 0.00001 0.00025 0.00001
Ni6 0.00001 -0.00010 -0.00008
Ni7 0.00000 0.00008 0.00011
Ni8 0.00000 -0.00009 0.00001
Ni9 0.00005 0.00015 0.00033
Ni10 -0.00028 0.00009 0.00013
Ni11 -0.00003 0.00012 -0.00040
Ni12 0.00003 -0.00022 0.00058
Ni13 -0.00012 -0.00009 -0.00003
Ni14 0.00007 -0.00568 0.02235
Ni15 -0.00003 -0.00012 0.00002
Ni16 0.00032 0.00017 -0.00029
Ni17 0.00001 -0.00203 -0.00068
Ni18 -0.00001 -0.00033 -0.00001
Ni19 0.00001 -0.00544 0.02217
Ni20 -0.00013 0.00007 -0.00012
Ni21 0.00002 -0.19451 0.00693
Ni22 -0.00006 0.28569 -0.04283
Ni23 -0.00010 0.00022 -0.00050
Ni24 0.00003 -0.00293 -0.00119
In1 -0.00001 -0.00007 -0.00010
In2 -0.00001 0.00006 0.00001
In3 -0.00001 -0.00017 -0.00025
In4 -0.00001 0.00001 0.00015
In5 0.00002 0.00022 -0.00008
In6 0.00006 -0.00008 0.00069
In7 -0.00013 0.00018 0.00049
In8 0.00002 -0.00031 -0.00016
In9 0.00001 -0.00006 -0.00051
In10 0.00002 0.00012 0.00008
In11 0.00001 -0.00006 0.00006
In12 0.00010 -0.00056 -0.00094
In13 0.00012 0.00009 0.00006
In14 0.00000 0.00011 -0.00027
In15 -0.00003 0.00022 0.00061
In16 -0.00007 -0.00014 -0.00022

Ni22 moved by 0.00051 0.00050 0.01498; energy -245368.079457
Si1 -0.00003 -0.00002 -0.00016
Si2 0.00006 -0.00018 0.00013
Si3 -0.00003 -0.00028 -0.00003
Si4 0.00001 0.00015 -0.00007
Si5 -0.00005 0.00005 0.00014
Si6 0.00006 -0.00005 0.00001
Si7 0.00008 0.00071 -0.00061
Si8 -0.00004 0.00000 0.00016
Si9 -0.00001 -0.00011 0.00014
Si10 -0.00014 -0.00016 -0.00023
Si11 0.00010 0.00002 -0.00034
Si12 -0.00001 -0.00014 0.00028
Si13 -0.00005 0.00024 -0.00031
Si14 0.00188 -0.00840 0.01401
Si15 0.00023 0.01249 0.02433
Si16 0.00002 -0.00005 -0.00061
Si17 -0.00006 0.00022 0.00059
Si18 0.00010 -0.00018 0.00652
Si19 0.00166 -0.00782 0.01325
Si20 -0.00002 -0.00047 0.00016
Si21 0.00012 0.00025 0.00039
Si22 0.00023 0.00930 0.01969
Si23 0.00006 0.00023 0.00579
Si24 -0.00005 -0.00013 -0.00030
Ni1 -0.00008 0.00005 0.00011
Ni2 0.00010 -0.00002 0.00006
Ni3 -0.00005 -0.00005 0.00009
Ni4 0.00014 0.00004 -0.00014
Ni5 0.00001 0.00026 -0.00003
Ni6 0.00001 -0.00010 -0.00006
Ni7 0.00001 0.00007 0.00021
Ni8 -0.00001 -0.00016 -0.00004
Ni9 0.00005 0.00016 0.00036
Ni10 -0.00028 0.00011 0.00013
Ni11 -0.00003 0.00016 -0.00035
Ni12 0.00002 -0.00024 0.00060
Ni13 -0.00012 0.00025 0.00062
Ni14 -0.00042 -0.02781 0.04974
Ni15 -0.00003 -0.00020 0.00000
Ni16 0.00032 0.00021 -0.00004
Ni17 -0.00002 -0.00098 0.00295
Ni18 0.00000 -0.00002 0.00101
Ni19 -0.00046 -0.02517 0.04791
Ni20 -0.00012 0.00005 0.00020
Ni21 -0.00108 0.01384 -0.03187
Ni22 -0.00207 0.03325 -0.15711
Ni23 -0.00010 0.00024 -0.00036
Ni24 0.00003 -0.00120 0.00406
In1 -0.00001 -0.00008 -0.00006
In2 -0.00001 0.00004 -0.00005
In3 -0.00005 0.00141 -0.00082
In4 -0.00001 -0.00011 0.00051
In5 0.00003 0.00028 0.00007
In6 0.00005 -0.00003 0.00065
In7 -0.00014 0.00018 0.00047
In8 0.00002 -0.00029 -0.00022
In9 -0.00001 0.00158 -0.00074
In10 0.00002 -0.00079 0.00038
In11 0.00000 -0.00005 -0.00053
In12 0.00009 -0.00054 -0.00094
In13 0.00012 0.00013 -0.00002
In14 0.00000 0.00018 -0.00021
In15 -0.00001 -0.00017 0.00074
In16 -0.00008 -0.00016 -0.00020

Ni22 moved by -0.00051 -0.00050 -0.01498; energy -245368.079438
Si1 -0.00003 0.00007 -0.00010
Si2 0.00006 -0.00017 0.00011
Si3 -0.00003 -0.00024 -0.00012
Si4 0.00002 0.00007 -0.00007
Si5 -0.00005 0.00015 0.00011
Si6 0.00006 0.00003 -0.00011
Si7 0.00008 0.00071 -0.00050
Si8 -0.00004 -0.00021 -0.00002
Si9 -0.00001 0.00001 0.00007
Si10 -0.00014 -0.00013 -0.00030
Si11 0.00009 -0.00001 -0.00034
Si12 -0.00001 0.00021 -0.00009
Si13 -0.00004 0.00003 0.00014
Si14 -0.00169 0.00786 -0.01371
Si15 -0.00026 -0.01112 -0.02219
Si16 0.00003 0.00030 0.00066
Si17 -0.00010 -0.00014 -0.00044
Si18 -0.00001 -0.00004 -0.00695
Si19 -0.00171 0.00847 -0.01341
Si20 -0.00001 -0.00005 0.00005
Si21 0.00011 0.00006 0.00085
Si22 -0.00022 -0.01048 -0.02171
Si23 -0.00007 -0.00027 -0.00590
Si24 -0.00004 -0.00009 -0.00032
Ni1 -0.00009 -0.00005 -0.00007
Ni2 0.00010 0.00001 0.00001
Ni3 -0.00006 0.00006 -0.00002
Ni4 0.00014 0.00004 -0.00002
Ni5 0.00000 0.00020 0.00019
Ni6 0.00001 -0.00019 0.00009
Ni7 0.00000 0.00014 -0.00001
Ni8 0.00000 0.00007 -0.00016
Ni9 0.00006 0.00017 0.00020
Ni10 -0.00028 0.00000 0.00024
Ni11 -0.00003 0.00020 0.00015
Ni12 0.00002 -0.00024 0.00074
Ni13 -0.00013 -0.00028 -0.00070
Ni14 0.00054 0.02609 -0.04719
Ni15 -0.00004 0.00003 -0.00007
Ni16 0.00031 -0.00011 -0.00003
Ni17 0.00002 0.00135 -0.00268
Ni18 -0.00001 -0.00034 -0.00124
Ni19 0.00051 0.02689 -0.05038
Ni20 -0.00012 -0.00011 -0.00005
Ni21 0.00114 -0.01385 0.03185
Ni22 0.00186 -0.03339 0.15715
Ni23 -0.00010 0.00015 -0.00061
Ni24 0.00003 0.00080 -0.00399
In1 -0.00001 -0.00006 -0.00010
In2 0.00000 0.00005 0.00000
In3 0.00001 -0.00160 0.00094
In4 0.00000 0.00026 -0.00033
In5 0.00001 -0.00005 -0.00012
In6 0.00006 -0.00001 0.00068
In7 -0.00013 0.00017 0.00045
In8 0.00003 -0.00016 -0.00030
In9 0.00003 -0.00177 0.00072
In10 0.00000 0.00099 -0.00018
In11 0.00000 0.00004 0.00057
In12 0.00011 -0.00064 -0.00085
In13 0.00011 0.00016 -0.00001
In14 0.00000 -0.00040 -0.00010
In15 -0.00004 0.00060 -0.00025
In16 -0.00008 -0.00023 -0.00023

Ni23 moved by 0.01500 0.00000 0.00000; energy -245368.079509
Si1 -0.00002 0.00002 -0.00012
Si2 0.00006 -0.00018 0.00011
Si3 0.00001 -0.00026 -0.00007
Si4 0.00001 0.00012 -0.00009
Si5 -0.00005 0.00009 0.00013
Si6 0.00004 -0.00001 -0.00005
Si7 0.00008 0.00071 -0.00056
Si8 -0.00004 -0.00010 0.00007
Si9 0.00000 -0.00005 0.00010
Si10 -0.00016 -0.00015 -0.00027
Si11 0.00010 0.00000 -0.00034
Si12 0.00001 0.00003 0.00009
Si13 0.00059 0.00013 -0.00008
Si14 0.00006 -0.00010 0.00014
Si15 -0.00004 -0.00008 0.00005
Si16 -0.00001 0.00012 0.00004
Si17 0.00034 0.00003 0.00011
Si18 0.00010 -0.00009 -0.00011
Si19 0.00004 0.00013 -0.00009
Si20 0.00165 -0.00018 0.00008
Si21 0.07645 -0.00140 -0.00081
Si22 0.00000 0.00012 -0.00007
Si23 0.00001 -0.00003 -0.00015
Si24 -0.00141 0.00008 -0.00039
Ni1 -0.00008 0.00000 0.00001
Ni2 0.00009 -0.00001 0.00003
Ni3 -0.00006 0.00001 0.00004
Ni4 0.00014 0.00003 -0.00007
Ni5 -0.00001 0.00023 0.00008
Ni6 0.00001 -0.00014 0.00002
Ni7 0.00008 0.00011 0.00011
Ni8 0.00000 -0.00004 -0.00009
Ni9 0.00001 0.00017 0.00028
Ni10 -0.00022 0.00005 0.00019
Ni11 -0.00003 0.00018 -0.00010
Ni12 0.00013 -0.00024 0.00068
Ni13 0.00047 0.00000 -0.00007
Ni14 0.00012 0.00001 0.00000
Ni15 0.00233 -0.00008 -0.00001
Ni16 0.00015 0.00008 -0.00007
Ni17 -0.00003 0.00019 0.00003
Ni18 -0.00061 -0.00019 -0.00014
Ni19 -0.00002 0.00000 0.00008
Ni20 0.05548 0.00131 -0.00062
Ni21 0.00004 0.00002 -0.00005
Ni22 -0.00013 -0.00003 0.00011
Ni23 -0.14662 -0.00002 0.00135
Ni24 0.00004 -0.00021 0.00013
In1 -0.00002 -0.00007 -0.00008
In2 0.00001 0.00005 -0.00001
In3 0.00001 -0.00012 0.00007
In4 -0.00001 0.00009 0.00009
In5 0.00001 0.00012 -0.00002
In6 -0.00020 -0.00002 0.00066
In7 0.00003 0.00018 0.00046
In8 0.00002 -0.00022 -0.00026
In9 0.00010 -0.00009 -0.00002
In10 -0.00022 0.00009 0.00008
In11 0.00000 -0.00003 0.00001
In12 -0.00052 -0.00061 -0.00090
In13 0.01259 0.00033 0.00037
In14 0.00000 -0.00010 -0.00017
In15 -0.00003 0.00024 0.00029
In16 -0.00082 -0.00022 -0.00020

Ni23 moved by -0.01500 0.00000 0.00000; energy -245368.079528
Si1 -0.00004 0.00003 -0.00014
Si2 0.00006 -0.00017 0.00012
Si3 -0.00006 -0.00026 -0.00008
Si4 0.00002 0.00011 -0.00006
Si5 -0.00005 0.00011 0.00013
Si6 0.00008 -0.00002 -0.00004
Si7 0.00009 0.00070 -0.00055
Si8 -0.00004 -0.00011 0.00007
Si9 -0.00001 -0.00005 0.00010
Si10 -0.00012 -0.00014 -0.00025
Si11 0.00010 0.00001 -0.00034
Si12 -0.00002 0.00003 0.00009
Si13 -0.00068 0.00014 -0.00008
Si14 0.00001 -0.00009 0.00015
Si15 0.00001 -0.00008 0.00003
Si16 0.00007 0.00011 0.00003
Si17 -0.00049 0.00003 0.00011
Si18 -0.00002 -0.00011 -0.00010
Si19 0.00003 0.00013 -0.00009
Si20 -0.00168 -0.00020 0.00008
Si21 -0.07622 -0.00137 -0.00085
Si22 0.00002 0.00011 -0.00006
Si23 -0.00001 -0.00003 -0.00016
Si24 0.00132 0.00009 -0.00041
Ni1 -0.00009 0.00000 0.00001
Ni2 0.00011 0.00000 0.00004
Ni3 -0.00005 0.00000 0.00003
Ni4 0.00014 0.00004 -0.00008
Ni5 0.00003 0.00024 0.00008
Ni6 0.00001 -0.00014 0.00002
Ni7 -0.00007 0.00010 0.00009
Ni8 -0.00001 -0.00004 -0.00010
Ni9 0.00010 0.00016 0.00027
Ni10 -0.00034 0.00005 0.00018
Ni11 -0.00003 0.00018 -0.00008
Ni12 -0.00009 -0.00024 0.00067
Ni13 -0.00072 0.00000 -0.00006
Ni14 0.00003 0.00002 0.00000
Ni15 -0.00239 -0.00005 0.00001
Ni16 0.00048 0.00005 -0.00004
Ni17 0.00004 0.00019 0.00004
Ni18 0.00060 -0.00019 -0.00014
Ni19 0.00004 0.00000 0.00009
Ni20 -0.05572 0.00132 -0.00061
Ni21 0.00002 0.00001 -0.00005
Ni22 -0.00008 -0.00002 0.00011
Ni23 0.14642 -0.00007 0.00137
Ni24 0.00003 -0.00020 0.00012
In1 0.00000 -0.00006 -0.00008
In2 -0.00002 0.00004 -0.00003
In3 -0.00004 -0.00012 0.00007
In4 -0.00001 0.00008 0.00010
In5 0.00003 0.00012 -0.00002
In6 0.00032 -0.00002 0.00067
In7 -0.00030 0.00017 0.00045
In8 0.00003 -0.00022 -0.00026
In9 -0.00008 -0.00008 -0.00001
In10 0.00025 0.00009 0.00008
In11 0.00000 -0.00002 0.00001
In12 0.00072 -0.00060 -0.00089
In13 -0.01236 0.00034 0.00034
In14 0.00001 -0.00010 -0.00018
In15 -0.00002 0.00024 0.00029
In16 0.00066 -0.00022 -0.00019

Ni23 moved by 0.00000 0.01500 0.00000; energy -245368.079406
Si1 -0.00003 0.00002 -0.00011
Si2 0.00006 -0.00014 0.00005
Si3 -0.00003 -0.00028 -0.00004
Si4 0.00002 0.00014 -0.00011
Si5 -0.00005 0.00008 0.00013
Si6 0.00006 0.00002 -0.00006
Si7 0.00008 0.00063 -0.00039
Si8 -0.00004 -0.00010 0.00010
Si9 -0.00001 -0.00005 0.00010
Si10 -0.00014 -0.00016 -0.00023
Si11 0.00010 -0.00002 -0.00004
Si12 -0.00001 0.00002 0.00009
Si13 -0.00004 0.00060 -0.00015
Si14 0.00004 -0.00019 0.00003
Si15 -0.00002 -0.00004 0.00003
Si16 0.00003 0.00003 0.00054
Si17 -0.00008 0.00028 0.00000
Si18 0.00004 -0.00003 -0.00018
Si19 0.00004 0.00020 -0.00004
Si20 -0.00001 -0.00099 -0.00336
Si21 0.00012 0.02696 0.02105
Si22 0.00001 0.00011 -0.00005
Si23 0.00000 -0.00003 -0.00021
Si24 -0.00005 0.09178 0.00554
Ni1 -0.00009 0.00000 0.00003
Ni2 0.00010 -0.00009 0.00002
Ni3 -0.00005 0.00002 0.00001
Ni4 0.00014 0.00002 -0.00007
Ni5 0.00000 0.00021 0.00006
Ni6 0.00001 -0.00013 0.00000
Ni7 0.00000 0.00010 -0.00004
Ni8 0.00000 -0.00003 -0.00015
Ni9 0.00005 0.00017 0.00027
Ni10 -0.00028 0.00009 0.00006
Ni11 -0.00003 0.00015 -0.00007
Ni12 0.00002 -0.00016 0.00036
Ni13 -0.00013 -0.00002 0.00000
Ni14 0.00007 0.00002 0.00013
Ni15 -0.00003 -0.00089 -0.00018
Ni16 0.00031 0.00257 -0.00124
Ni17 -0.00001 0.00020 0.00011
Ni18 -0.00001 -0.00014 0.00006
Ni19 0.00002 -0.00003 0.00010
Ni20 -0.00012 0.04196 -0.02024
Ni21 0.00003 -0.00001 -0.00004
Ni22 -0.00011 -0.00004 0.00016
Ni23 -0.00011 -0.16117 -0.00660
Ni24 0.00004 -0.00017 0.00014
In1 -0.00001 -0.00004 -0.00007
In2 -0.00001 0.00003 0.00002
In3 -0.00002 -0.00009 0.00007
In4 0.00000 0.00010 0.00012
In5 0.00002 0.00012 -0.00003
In6 0.00006 -0.00019 0.00060
In7 -0.00014 0.00022 0.00056
In8 0.00002 -0.00021 -0.00029
In9 0.00002 -0.00005 0.00018
In10 0.00001 -0.00006 0.00019
In11 0.00000 -0.00003 0.00001
In12 0.00011 -0.00121 -0.00120
In13 0.00012 -0.00031 0.00805
In14 0.00000 -0.00013 -0.00020
In15 -0.00002 0.00024 0.00031
In16 -0.00008 0.00012 -0.00387

Ni23 moved by 0.00000 -0.01500 0.00000; energy -245368.079388
Si1 -0.00003 0.00003 -0.00015
Si2 0.00006 -0.00020 0.00018
Si3 -0.00003 -0.00024 -0.00012
Si4 0.00001 0.00009 -0.00004
Si5 -0.00005 0.00012 0.00012
Si6 0.00006 -0.00004 -0.00003
Si7 0.00008 0.00079 -0.00072
Si8 -0.00004 -0.00010 0.00004
Si9 -0.00001 -0.00005 0.00010
Si10 -0.00014 -0.00012 -0.00030
Si11 0.00010 0.00003 -0.00066
Si12 -0.00001 0.00005 0.00009
Si13 -0.00005 -0.00032 0.00002
Si14 0.00003 0.00001 0.00027
Si15 -0.00001 -0.00012 0.00006
Si16 0.00003 0.00020 -0.00048
Si17 -0.00008 -0.00019 0.00021
Si18 0.00005 -0.00017 -0.00003
Si19 0.00003 0.00005 -0.00014
Si20 -0.00002 0.00070 0.00313
Si21 0.00011 -0.02701 -0.02071
Si22 0.00001 0.00012 -0.00009
Si23 0.00000 -0.00004 -0.00010
Si24 -0.00005 -0.09471 -0.00543
Ni1 -0.00008 0.00000 -0.00001
Ni2 0.00010 0.00008 0.00004
Ni3 -0.00005 -0.00002 0.00006
Ni4 0.00013 0.00005 -0.00007
Ni5 0.00001 0.00025 0.00011
Ni6 0.00001 -0.00016 0.00004
Ni7 0.00000 0.00012 0.00025
Ni8 -0.00001 -0.00005 -0.00004
Ni9 0.00005 0.00016 0.00029
Ni10 -0.00028 0.00002 0.00032
Ni11 -0.00003 0.00020 -0.00011
Ni12 0.00002 -0.00032 0.00101
Ni13 -0.00012 -0.00001 -0.00011
Ni14 0.00007 0.00001 -0.00013
Ni15 -0.00003 0.00072 0.00014
Ni16 0.00033 -0.00245 0.00108
Ni17 0.00001 0.00017 -0.00003
Ni18 -0.00001 -0.00024 -0.00034
Ni19 0.00000 0.00003 0.00006
Ni20 -0.00012 -0.04196 0.01938
Ni21 0.00003 0.00004 -0.00006
Ni22 -0.00010 -0.00001 0.00007
Ni23 -0.00009 0.16437 0.00702
Ni24 0.00003 -0.00025 0.00011
In1 -0.00002 -0.00009 -0.00008
In2 0.00000 0.00005 -0.00006
In3 -0.00001 -0.00015 0.00007
In4 -0.00001 0.00007 0.00007
In5 0.00002 0.00012 -0.00001
In6 0.00006 0.00015 0.00073
In7 -0.00013 0.00012 0.00034
In8 0.00003 -0.00023 -0.00022
In9 0.00000 -0.00013 -0.00022
In10 0.00002 0.00024 -0.00005
In11 0.00000 -0.00002 0.00002
In12 0.00009 0.00003 -0.00059
In13 0.00012 0.00057 -0.00795
In14 0.00000 -0.00007 -0.00014
In15 -0.00002 0.00025 0.00027
In16 -0.00008 -0.00052 0.00356

Ni23 moved by 0.00051 0.00050 0.01498; energy -245368.080077
Si1 -0.00004 0.00001 -0.00010
Si2 0.00006 -0.00026 0.00028
Si3 -0.00002 -0.00034 0.00018
Si4 0.00001 0.00012 0.00006
Si5 -0.00005 0.00003 0.00017
Si6 0.00005 -0.00022 0.00001
Si7 0.00008 0.00068 -0.00046
Si8 -0.00004 -0.00009 0.00005
Si9 -0.00001 -0.00009 0.00016
Si10 -0.00014 -0.00028 -0.00065
Si11 0.00011 0.00045 0.00027
Si12 -0.00001 0.00004 0.00012
Si13 -0.00001 0.00077 0.00063
Si14 0.00003 -0.00003 0.00002
Si15 -0.00001 -0.00018 -0.00011
Si16 0.00002 0.00021 -0.00075
Si17 -0.00005 -0.00016 -0.00086
Si18 0.00004 0.00025 -0.00044
Si19 0.00003 0.00004 0.00004
Si20 0.00004 0.00198 0.00540
Si21 0.00263 0.02601 0.02670
Si22 0.00001 0.00018 -0.00006
Si23 -0.00001 -0.00010 -0.00008
Si24 -0.00009 -0.00387 0.00002
Ni1 -0.00009 -0.00001 0.00000
Ni2 0.00010 -0.00001 -0.00030
Ni3 -0.00005 0.00000 0.00008
Ni4 0.00014 0.00006 -0.00014
Ni5 0.00001 0.00027 -0.00022
Ni6 0.00001 -0.00008 -0.00022
Ni7 0.00001 -0.00074 0.00146
Ni8 -0.00001 -0.00007 -0.00002
Ni9 0.00005 0.00018 0.00079
Ni10 -0.00028 0.00011 -0.00010
Ni11 -0.00003 0.00023 -0.00019
Ni12 0.00002 -0.00040 -0.00065
Ni13 -0.00011 0.00090 0.00100
Ni14 0.00008 0.00005 0.00059
Ni15 0.00005 -0.00208 0.00860
Ni16 0.00030 0.00119 0.00376
Ni17 0.00000 0.00018 0.00034
Ni18 -0.00002 -0.00045 0.00161
Ni19 0.00001 0.00010 -0.00015
Ni20 0.00174 -0.01769 -0.00334
Ni21 0.00003 -0.00005 -0.00009
Ni22 -0.00010 -0.00001 0.00024
Ni23 -0.00500 -0.01205 -0.05863
Ni24 0.00004 -0.00022 0.00022
In1 0.00001 0.00002 -0.00004
In2 -0.00002 0.00002 0.00004
In3 -0.00001 -0.00012 0.00006
In4 -0.00001 0.00006 0.00005
In5 0.00002 0.00013 0.00001
In6 0.00006 0.00028 -0.00031
In7 -0.00014 0.00020 0.00105
In8 0.00002 -0.00022 -0.00024
In9 0.00002 0.00000 0.00001
In10 0.00000 0.00029 0.00002
In11 0.00000 -0.00004 0.00001
In12 0.00009 -0.00031 -0.00539
In13 0.00060 0.00581 0.01379
In14 0.00000 -0.00007 -0.00015
In15 -0.00003 0.00021 0.00031
In16 -0.00013 -0.00082 0.00556

Ni23 moved by -0.00051 -0.00050 -0.01498; energy -245368.080277
Si1 -0.00003 0.00003 -0.00015
Si2 0.00006 -0.00008 -0.00005
Si3 -0.00003 -0.00019 -0.00033
Si4 0.00001 0.00011 -0.00020
Si5 -0.00005 0.00018 0.00008
Si6 0.00007 0.00019 -0.00010
Si7 0.00009 0.00073 -0.00066
Si8 -0.00004 -0.00011 0.00009
Si9 -0.00001 -0.00002 0.00005
Si10 -0.00014 0.00000 0.00011
Si11 0.00009 -0.00041 -0.00095
Si12 -0.00001 0.00002 0.00006
Si13 -0.00008 -0.00058 -0.00084
Si14 0.00004 -0.00014 0.00027
Si15 -0.00001 0.00001 0.00020
Si16 0.00004 0.00003 0.00085
Si17 -0.00010 0.00023 0.00112
Si18 0.00004 -0.00044 0.00025
Si19 0.00003 0.00021 -0.00022
Si20 -0.00006 -0.00160 -0.00653
Si21 -0.00262 -0.02662 -0.02558
Si22 0.00001 0.00004 -0.00007
Si23 0.00000 0.00004 -0.00022
Si24 -0.00001 0.00380 -0.00112
Ni1 -0.00008 0.00001 0.00003
Ni2 0.00011 0.00001 0.00035
Ni3 -0.00006 0.00000 -0.00001
Ni4 0.00014 0.00002 -0.00001
Ni5 0.00000 0.00019 0.00038
Ni6 0.00001 -0.00021 0.00026
Ni7 -0.00001 0.00094 -0.00121
Ni8 0.00000 -0.00002 -0.00018
Ni9 0.00005 0.00016 -0.00022
Ni10 -0.00028 -0.00002 0.00048
Ni11 -0.00003 0.00013 0.00001
Ni12 0.00002 -0.00011 0.00201
Ni13 -0.00014 -0.00090 -0.00117
Ni14 0.00006 -0.00003 -0.00058
Ni15 -0.00011 0.00195 -0.00867
Ni16 0.00033 -0.00122 -0.00395
Ni17 0.00001 0.00019 -0.00028
Ni18 0.00001 0.00007 -0.00194
Ni19 0.00001 -0.00009 0.00031
Ni20 -0.00207 0.01760 0.00372
Ni21 0.00003 0.00008 -0.00002
Ni22 -0.00010 -0.00003 -0.00002
Ni23 0.00504 0.01239 0.05862
Ni24 0.00004 -0.00019 0.00002
In1 -0.00003 -0.00015 -0.00012
In2 0.00001 0.00007 -0.00007
In3 -0.00002 -0.00012 0.00008
In4 0.00000 0.00011 0.00014
In5 0.00002 0.00011 -0.00005
In6 0.00006 -0.00031 0.00158
In7 -0.00013 0.00013 -0.00018
In8 0.00003 -0.00022 -0.00027
In9 0.00000 -0.00017 -0.00006
In10 0.00003 -0.00012 0.00014
In11 0.00001 -0.00001 0.00002
In12 0.00011 -0.00083 0.00355
In13 -0.00031 -0.00524 -0.01333
In14 0.00000 -0.00013 -0.00020
In15 -0.00002 0.00027 0.00027
In16 -0.00003 0.00026 -0.00548

Ni24 moved by 0.01500 0.00000 0.00000; energy -245368.079457
Si1 -0.00001 0.00002 -0.00013
Si2 0.00006 -0.00018 0.00011
Si3 -0.00004 -0.00026 -0.00008
Si4 0.00003 0.00012 -0.00007
Si5 -0.00006 0.00010 0.00012
Si6 0.00007 -0.00002 -0.00005
Si7 0.00008 0.00071 -0.00055
Si8 -0.00002 -0.00010 0.00007
Si9 0.00002 -0.00005 0.00010
Si10 -0.00013 -0.00015 -0.00026
Si11 0.00010 0.00001 -0.00033
Si12 -0.00017 0.00003 0.00010
Si13 -0.00003 0.00014 -0.00008
Si14 0.00070 -0.00009 0.00012
Si15 -0.00018 -0.00008 0.00004
Si16 0.00003 0.00011 0.00004
Si17 -0.00002 0.00005 0.00009
Si18 0.00041 -0.00009 -0.00013
Si19 0.00168 0.00006 -0.00006
Si20 -0.00001 -0.00026 0.00010
Si21 0.00013 0.00016 0.00062
Si22 0.07732 0.00167 0.00140
Si23 -0.00206 -0.00024 -0.00005
Si24 -0.00005 -0.00011 -0.00030
Ni1 -0.00008 0.00000 0.00002
Ni2 0.00011 -0.00001 0.00005
Ni3 -0.00004 0.00000 0.00003
Ni4 0.00013 0.00004 -0.00007
Ni5 0.00000 0.00024 0.00008
Ni6 -0.00001 -0.00015 0.00002
Ni7 0.00000 0.00010 0.00009
Ni8 -0.00002 -0.00004 -0.00009
Ni9 0.00005 0.00016 0.00028
Ni10 -0.00027 0.00006 0.00018
Ni11 0.00021 0.00018 -0.00009
Ni12 0.00002 -0.00024 0.00067
Ni13 -0.00009 -0.00002 -0.00007
Ni14 0.00066 -0.00001 0.00001
Ni15 -0.00003 -0.00008 -0.00003
Ni16 0.00030 0.00005 -0.00005
Ni17 -0.00061 0.00019 0.00005
Ni18 -0.00005 -0.00018 -0.00013
Ni19 0.05634 -0.00137 0.00077
Ni20 -0.00014 -0.00003 0.00009
Ni21 0.00206 -0.00001 -0.00008
Ni22 -0.00013 -0.00002 0.00013
Ni23 -0.00010 0.00020 -0.00049
Ni24 -0.15499 0.00013 -0.00153
In1 -0.00001 -0.00006 -0.00008
In2 0.00000 0.00004 -0.00002
In3 0.01995 -0.00037 -0.00047
In4 -0.00024 0.00009 0.00010
In5 0.00012 0.00012 -0.00002
In6 0.00006 -0.00002 0.00067
In7 -0.00014 0.00017 0.00046
In8 -0.00008 -0.00022 -0.00026
In9 -0.00016 -0.00009 -0.00002
In10 0.00007 0.00009 0.00007
In11 0.00042 -0.00003 0.00002
In12 0.00010 -0.00059 -0.00090
In13 0.00012 0.00014 -0.00001
In14 -0.00037 -0.00009 -0.00019
In15 -0.00098 0.00026 0.00027
In16 -0.00008 -0.00019 -0.00021

Ni24 moved by -0.01500 0.00000 0.00000; energy -245368.079453
Si1 -0.00005 0.00002 -0.00013
Si2 0.00005 -0.00017 0.00012
Si3 -0.00002 -0.00026 -0.00007
Si4 0.00000 0.00011 -0.00008
Si5 -0.00004 0.00010 0.00014
Si6 0.00005 -0.00001 -0.00005
Si7 0.00009 0.00070 -0.00056
Si8 -0.00005 -0.00010 0.00007
Si9 -0.00004 -0.00005 0.00010
Si10 -0.00014 -0.00014 -0.00027
Si11 0.00009 0.00000 -0.00034
Si12 0.00015 0.00004 0.00009
Si13 -0.00007 0.00014 -0.00009
Si14 -0.00063 -0.00007 0.00013
Si15 0.00015 -0.00008 0.00004
Si16 0.00003 0.00012 0.00002
Si17 -0.00014 0.00003 0.00011
Si18 -0.00032 -0.00009 -0.00010
Si19 -0.00162 0.00004 -0.00008
Si20 -0.00002 -0.00026 0.00011
Si21 0.00011 0.00016 0.00062
Si22 -0.07730 0.00168 0.00135
Si23 0.00206 -0.00022 -0.00009
Si24 -0.00004 -0.00011 -0.00031
Ni1 -0.00009 0.00000 0.00000
Ni2 0.00009 -0.00001 0.00002
Ni3 -0.00007 0.00000 0.00004
Ni4 0.00014 0.00004 -0.00008
Ni5 0.00001 0.00023 0.00008
Ni6 0.00003 -0.00014 0.00002
Ni7 0.00000 0.00010 0.00011
Ni8 0.00001 -0.00004 -0.00010
Ni9 0.00005 0.00017 0.00028
Ni10 -0.00029 0.00005 0.00019
Ni11 -0.00027 0.00018 -0.00009
Ni12 0.00002 -0.00024 0.00067
Ni13 -0.00016 -0.00001 -0.00006
Ni14 -0.00051 0.00000 0.00000
Ni15 -0.00004 -0.00008 -0.00004
Ni16 0.00033 0.00006 -0.00004
Ni17 0.00061 0.00018 0.00005
Ni18 0.00004 -0.00019 -0.00013
Ni19 -0.05632 -0.00137 0.00081
Ni20 -0.00011 -0.00003 0.00008
Ni21 -0.00200 0.00002 -0.00008
Ni22 -0.00008 -0.00004 0.00012
Ni23 -0.00011 0.00020 -0.00049
Ni24 0.15506 0.00012 -0.00146
In1 -0.00002 -0.00007 -0.00008
In2 -0.00001 0.00005 -0.00001
In3 -0.01999 -0.00038 -0.00052
In4 0.00022 0.00009 0.00010
In5 -0.00008 0.00011 -0.00002
In6 0.00006 -0.00003 0.00067
In7 -0.00012 0.00017 0.00046
In8 0.00013 -0.00022 -0.00025
In9 0.00018 -0.00008 -0.00002
In10 -0.00004 0.00009 0.00006
In11 -0.00042 -0.00002 0.00001
In12 0.00010 -0.00058 -0.00090
In13 0.00011 0.00014 -0.00001
In14 0.00038 -0.00010 -0.00019
In15 0.00093 0.00026 0.00026
In16 -0.00008 -0.00020 -0.00021

Ni24 moved by 0.00000 0.01500 0.00000; energy -245368.079350
Si1 -0.00004 0.00005 -0.00016
Si2 0.00006 -0.00018 0.00013
Si3 -0.00003 -0.00026 -0.00009
Si4 0.00001 0.00010 -0.00010
Si5 -0.00005 0.00014 0.00012
Si6 0.00006 -0.00001 -0.00006
Si7 0.00009 0.00072 -0.00056
Si8 -0.00004 -0.00007 0.00014
Si9 -0.00001 -0.00006 0.00003
Si10 -0.00014 -0.00014 -0.00028
Si11 0.00010 0.00002 -0.00039
Si12 -0.00001 -0.00010 -0.00006
Si13 -0.00005 0.00003 -0.00016
Si14 0.00004 0.00034 -0.00010
Si15 -0.00001 -0.00015 0.00050
Si16 0.00003 0.00019 -0.00002
Si17 -0.00008 0.00003 0.00016
Si18 0.00004 0.00000 0.00004
Si19 0.00004 -0.00081 -0.00337
Si20 -0.00002 -0.00018 0.00016
Si21 0.00011 0.00013 0.00064
Si22 0.00000 0.02804 0.02218
Si23 0.00001 0.09316 0.00362
Si24 -0.00004 -0.00012 -0.00032
Ni1 -0.00008 -0.00001 0.00011
Ni2 0.00010 0.00002 -0.00003
Ni3 -0.00005 -0.00007 -0.00004
Ni4 0.00014 0.00011 -0.00010
Ni5 0.00001 0.00023 0.00014
Ni6 0.00001 -0.00015 0.00005
Ni7 0.00000 0.00012 0.00013
Ni8 0.00000 0.00004 -0.00020
Ni9 0.00005 0.00017 0.00024
Ni10 -0.00028 0.00002 0.00023
Ni11 -0.00003 0.00031 0.00026
Ni12 0.00002 -0.00026 0.00071
Ni13 -0.00012 -0.00001 0.00005
Ni14 0.00006 -0.00002 -0.00008
Ni15 -0.00003 -0.00010 -0.00003
Ni16 0.00031 0.00006 -0.00005
Ni17 0.00001 0.00038 -0.00006
Ni18 -0.00002 -0.00010 -0.00019
Ni19 0.00002 0.04290 -0.01963
Ni20 -0.00012 -0.00009 0.00011
Ni21 0.00003 -0.00021 0.00015
Ni22 -0.00010 0.00269 -0.00095
Ni23 -0.00010 0.00024 -0.00051
Ni24 0.00001 -0.16405 -0.01115
In1 -0.00002 -0.00006 -0.00006
In2 0.00000 0.00003 -0.00002
In3 -0.00001 -0.00143 0.01076
In4 -0.00001 0.00037 -0.00005
In5 0.00001 0.00009 0.00015
In6 0.00005 0.00001 0.00066
In7 -0.00012 0.00016 0.00045
In8 0.00003 -0.00016 -0.00006
In9 0.00001 -0.00015 0.00022
In10 0.00002 0.00007 0.00035
In11 0.00000 -0.00048 -0.00020
In12 0.00010 -0.00061 -0.00091
In13 0.00012 0.00020 -0.00003
In14 0.00001 -0.00089 -0.00043
In15 -0.00002 0.00000 -0.00187
In16 -0.00008 -0.00025 -0.00020

Ni24 moved by 0.00000 -0.01500 0.00000; energy -245368.079445
Si1 -0.00003 0.00000 -0.00009
Si2 0.00005 -0.00017 0.00010
Si3 -0.00003 -0.00027 -0.00006
Si4 0.00002 0.00012 -0.00005
Si5 -0.00005 0.00006 0.00014
Si6 0.00006 -0.00001 -0.00004
Si7 0.00008 0.00070 -0.00055
Si8 -0.00003 -0.00013 0.00000
Si9 -0.00001 -0.00004 0.00017
Si10 -0.00013 -0.00016 -0.00025
Si11 0.00010 -0.00001 -0.00028
Si12 -0.00001 0.00017 0.00024
Si13 -0.00005 0.00025 -0.00002
Si14 0.00003 -0.00051 0.00034
Si15 -0.00002 -0.00001 -0.00043
Si16 0.00003 0.00005 0.00008
Si17 -0.00008 0.00005 0.00004
Si18 0.00005 -0.00020 -0.00026
Si19 0.00003 0.00082 0.00371
Si20 -0.00001 -0.00034 0.00004
Si21 0.00012 0.00018 0.00059
Si22 0.00001 -0.02748 -0.02141
Si23 -0.00001 -0.09056 -0.00472
Si24 -0.00005 -0.00010 -0.00030
Ni1 -0.00009 0.00001 -0.00009
Ni2 0.00010 -0.00004 0.00010
Ni3 -0.00005 0.00008 0.00012
Ni4 0.00014 -0.00003 -0.00005
Ni5 0.00001 0.00024 0.00003
Ni6 0.00001 -0.00013 -0.00001
Ni7 0.00001 0.00009 0.00008
Ni8 -0.00001 -0.00012 0.00002
Ni9 0.00005 0.00016 0.00032
Ni10 -0.00028 0.00009 0.00014
Ni11 -0.00003 0.00005 -0.00044
Ni12 0.00002 -0.00021 0.00063
Ni13 -0.00013 -0.00003 -0.00018
Ni14 0.00008 0.00004 0.00008
Ni15 -0.00003 -0.00007 -0.00005
Ni16 0.00032 0.00005 -0.00003
Ni17 -0.00001 0.00000 0.00016
Ni18 0.00000 -0.00027 -0.00008
Ni19 0.00000 -0.04303 0.02080
Ni20 -0.00013 0.00004 0.00005
Ni21 0.00003 0.00025 -0.00029
Ni22 -0.00011 -0.00274 0.00123
Ni23 -0.00010 0.00016 -0.00047
Ni24 0.00006 0.16099 0.00995
In1 -0.00001 -0.00007 -0.00010
In2 -0.00001 0.00006 -0.00002
In3 -0.00002 0.00124 -0.01071
In4 0.00000 -0.00021 0.00022
In5 0.00003 0.00015 -0.00019
In6 0.00007 -0.00005 0.00067
In7 -0.00014 0.00018 0.00046
In8 0.00002 -0.00028 -0.00045
In9 0.00001 -0.00003 -0.00025
In10 0.00001 0.00011 -0.00020
In11 0.00000 0.00042 0.00023
In12 0.00010 -0.00056 -0.00089
In13 0.00012 0.00008 0.00000
In14 0.00000 0.00068 0.00005
In15 -0.00003 0.00047 0.00237
In16 -0.00008 -0.00014 -0.00023

Ni24 moved by 0.00051 0.00050 0.01498; energy -245368.080183
Si1 -0.00004 -0.00006 -0.00021
Si2 0.00005 -0.00017 0.00012
Si3 -0.00002 -0.00028 0.00000
Si4 0.00002 0.00017 -0.00015
Si5 -0.00006 -0.00009 0.00022
Si6 0.00006 -0.00008 0.00004
Si7 0.00009 0.00073 -0.00061
Si8 -0.00004 0.00011 0.00031
Si9 0.00000 -0.00031 -0.00032
Si10 -0.00014 -0.00017 -0.00023
Si11 0.00010 -0.00001 -0.00031
Si12 -0.00002 0.00011 -0.00017
Si13 -0.00005 0.00018 -0.00018
Si14 0.00005 0.00054 0.00088
Si15 -0.00002 0.00014 -0.00092
Si16 0.00003 0.00010 -0.00018
Si17 -0.00007 0.00036 -0.00012
Si18 0.00005 -0.00026 -0.00108
Si19 0.00009 -0.00029 0.00833
Si20 -0.00002 -0.00035 0.00023
Si21 0.00012 0.00021 0.00057
Si22 0.00279 0.02742 0.02626
Si23 -0.00006 -0.00380 0.00014
Si24 -0.00005 -0.00006 -0.00026
Ni1 -0.00008 0.00011 0.00007
Ni2 0.00010 -0.00002 0.00006
Ni3 -0.00006 -0.00032 0.00004
Ni4 0.00014 0.00034 -0.00034
Ni5 0.00001 0.00030 -0.00010
Ni6 0.00001 -0.00008 0.00002
Ni7 0.00000 0.00008 0.00025
Ni8 -0.00001 -0.00020 0.00067
Ni9 0.00005 0.00012 0.00033
Ni10 -0.00028 0.00013 0.00013
Ni11 -0.00002 0.00053 0.00100
Ni12 0.00002 -0.00020 0.00056
Ni13 -0.00012 0.00003 0.00032
Ni14 0.00009 0.00091 0.00140
Ni15 -0.00003 -0.00018 -0.00013
Ni16 0.00032 0.00002 0.00009
Ni17 -0.00002 0.00009 0.00174
Ni18 -0.00001 -0.00015 0.00030
Ni19 0.00198 -0.01706 -0.00450
Ni20 -0.00012 0.00006 -0.00005
Ni21 0.00010 -0.00202 0.00817
Ni22 -0.00010 0.00143 0.00409
Ni23 -0.00010 0.00021 -0.00039
Ni24 -0.00541 -0.01595 -0.06365
In1 -0.00002 -0.00001 0.00000
In2 0.00001 0.00003 0.00002
In3 0.00063 0.00653 0.02254
In4 -0.00002 0.00069 -0.00194
In5 0.00002 0.00095 0.00082
In6 0.00005 -0.00007 0.00069
In7 -0.00014 0.00017 0.00044
In8 0.00003 -0.00074 -0.00027
In9 0.00000 0.00006 -0.00007
In10 0.00001 0.00016 0.00013
In11 0.00002 0.00013 -0.00020
In12 0.00010 -0.00054 -0.00094
In13 0.00011 0.00010 -0.00002
In14 -0.00001 -0.00210 -0.00524
In15 -0.00005 0.00252 0.00181
In16 -0.00008 -0.00018 -0.00023

Ni24 moved by -0.00051 -0.00050 -0.01498; energy -245368.080092
Si1 -0.00003 0.00011 -0.00005
Si2 0.00006 -0.00018 0.00012
Si3 -0.00003 -0.00024 -0.00015
Si4 0.00001 0.00006 0.00001
Si5 -0.00004 0.00030 0.00004
Si6 0.00006 0.00005 -0.00013
Si7 0.00008 0.00068 -0.00050
Si8 -0.00003 -0.00032 -0.00016
Si9 -0.00001 0.00020 0.00053
Si10 -0.00014 -0.00012 -0.00031
Si11 0.00010 0.00002 -0.00038
Si12 0.00000 -0.00004 0.00038
Si13 -0.00005 0.00009 0.00000
Si14 0.00002 -0.00063 -0.00054
Si15 -0.00001 -0.00030 0.00096
Si16 0.00003 0.00015 0.00023
Si17 -0.00009 -0.00028 0.00030
Si18 0.00004 0.00006 0.00083
Si19 -0.00003 -0.00041 -0.00712
Si20 -0.00001 -0.00017 -0.00002
Si21 0.00011 0.00010 0.00065
Si22 -0.00254 -0.02628 -0.02632
Si23 0.00006 0.00357 0.00000
Si24 -0.00005 -0.00016 -0.00035
Ni1 -0.00009 -0.00012 -0.00003
Ni2 0.00010 0.00001 0.00000
Ni3 -0.00005 0.00033 0.00003
Ni4 0.00013 -0.00026 0.00018
Ni5 0.00000 0.00016 0.00026
Ni6 0.00001 -0.00021 0.00001
Ni7 0.00000 0.00012 -0.00004
Ni8 0.00000 0.00013 -0.00087
Ni9 0.00006 0.00021 0.00022
Ni10 -0.00029 -0.00002 0.00024
Ni11 -0.00004 -0.00017 -0.00121
Ni12 0.00002 -0.00027 0.00078
Ni13 -0.00013 -0.00006 -0.00045
Ni14 0.00006 -0.00092 -0.00136
Ni15 -0.00004 0.00001 0.00005
Ni16 0.00032 0.00009 -0.00017
Ni17 0.00003 0.00029 -0.00162
Ni18 -0.00001 -0.00022 -0.00056
Ni19 -0.00188 0.01710 0.00444
Ni20 -0.00012 -0.00011 0.00022
Ni21 -0.00005 0.00205 -0.00828
Ni22 -0.00010 -0.00132 -0.00379
Ni23 -0.00011 0.00018 -0.00059
Ni24 0.00526 0.01595 0.06293
In1 0.00000 -0.00011 -0.00016
In2 -0.00002 0.00006 -0.00006
In3 -0.00075 -0.00717 -0.02308
In4 0.00001 -0.00051 0.00220
In5 0.00002 -0.00073 -0.00086
In6 0.00007 0.00002 0.00064
In7 -0.00013 0.00017 0.00047
In8 0.00002 0.00029 -0.00024
In9 0.00002 -0.00023 0.00002
In10 0.00002 0.00001 0.00002
In11 -0.00002 -0.00022 0.00025
In12 0.00010 -0.00064 -0.00086
In13 0.00012 0.00018 -0.00001
In14 0.00001 0.00187 0.00488
In15 0.00001 -0.00201 -0.00147
In16 -0.00008 -0.00021 -0.00020

In1 moved by 0.01500 0.00000 0.00000; energy -245368.080167
Si1 0.00007 0.00002 -0.00014
Si2 0.00059 -0.00017 0.00011
Si3 0.00226 -0.00028 -0.00002
Si4 0.00070 0.00010 -0.00005
Si5 -0.00278 0.00005 -0.00003
Si6 0.01794 0.00024 -0.00045
Si7 0.00058 0.00071 -0.00055
Si8 -0.00010 -0.00010 0.00007
Si9 -0.00004 -0.00005 0.00009
Si10 -0.00020 -0.00014 -0.00027
Si11 0.00023 0.00001 -0.00034
Si12 0.00003 0.00003 0.00010
Si13 -0.00003 0.00015 -0.00009
Si14 0.00003 -0.00008 0.00014
Si15 -0.00001 -0.00009 0.00004
Si16 0.00001 0.00012 0.00003
Si17 -0.00008 0.00004 0.00009
Si18 0.00004 -0.00010 -0.00011
Si19 0.00004 0.00012 -0.00009
Si20 -0.00003 -0.00026 0.00010
Si21 0.00012 0.00016 0.00061
Si22 0.00001 0.00012 -0.00006
Si23 -0.00001 -0.00004 -0.00015
Si24 -0.00005 -0.00011 -0.00031
Ni1 0.00010 0.00001 0.00008
Ni2 -0.00568 -0.00002 0.00008
Ni3 -0.00001 0.00000 0.00004
Ni4 0.00079 0.00004 -0.00007
Ni5 0.02024 -0.00009 -0.00055
Ni6 0.00031 -0.00013 -0.00006
Ni7 -0.00006 0.00010 0.00011
Ni8 0.00004 -0.00004 -0.00010
Ni9 0.00021 0.00016 0.00027
Ni10 -0.00109 0.00006 0.00018
Ni11 0.00004 0.00019 -0.00007
Ni12 -0.00017 -0.00024 0.00066
Ni13 -0.00014 -0.00002 -0.00006
Ni14 0.00008 0.00001 -0.00001
Ni15 -0.00003 -0.00008 -0.00003
Ni16 0.00030 0.00006 -0.00003
Ni17 -0.00001 0.00019 0.00005
Ni18 0.00001 -0.00019 -0.00014
Ni19 0.00001 0.00000 0.00007
Ni20 -0.00011 -0.00003 0.00008
Ni21 0.00003 0.00002 -0.00005
Ni22 -0.00010 -0.00003 0.00012
Ni23 -0.00011 0.00020 -0.00048
Ni24 0.00004 -0.00021 0.00011
In1 -0.06030 0.00051 0.00072
In2 0.02619 -0.00039 0.00027
In3 0.00000 -0.00011 0.00007
In4 -0.00003 0.00008 0.00011
In5 0.00000 0.00012 -0.00002
In6 0.00014 -0.00001 0.00066
In7 -0.00020 0.00016 0.00048
In8 0.00008 -0.00022 -0.00026
In9 0.00000 -0.00008 -0.00002
In10 0.00002 0.00008 0.00007
In11 -0.00002 -0.00002 0.00001
In12 0.00010 -0.00059 -0.00090
In13 0.00016 0.00015 -0.00002
In14 0.00002 -0.00010 -0.00019
In15 -0.00004 0.00024 0.00029
In16 -0.00011 -0.00020 -0.00022

In1 moved by -0.01500 0.00000 0.00000; energy -245368.080163
Si1 -0.00014 0.00002 -0.00015
Si2 -0.00048 -0.00015 0.00011
Si3 -0.00232 -0.00029 0.00000
Si4 -0.00067 0.00011 -0.00007
Si5 0.00268 0.00005 -0.00001
Si6 -0.01782 0.00027 -0.00046
Si7 -0.00042 0.00069 -0.00056
Si8 0.00003 -0.00010 0.00007
Si9 0.00003 -0.00005 0.00011
Si10 -0.00008 -0.00014 -0.00027
Si11 -0.00003 0.00000 -0.00034
Si12 -0.00005 0.00004 0.00008
Si13 -0.00006 0.00014 -0.00008
Si14 0.00005 -0.00010 0.00015
Si15 -0.00002 -0.00008 0.00004
Si16 0.00004 0.00012 0.00003
Si17 -0.00008 0.00004 0.00011
Si18 0.00004 -0.00010 -0.00011
Si19 0.00003 0.00013 -0.00009
Si20 0.00000 -0.00026 0.00011
Si21 0.00012 0.00015 0.00063
Si22 0.00001 0.00011 -0.00008
Si23 0.00001 -0.00003 -0.00015
Si24 -0.00004 -0.00011 -0.00031
Ni1 -0.00027 0.00000 0.00004
Ni2 0.00588 -0.00003 0.00010
Ni3 -0.00010 0.00000 0.00003
Ni4 -0.00051 0.00004 -0.00006
Ni5 -0.02023 -0.00011 -0.00062
Ni6 -0.00029 -0.00012 -0.00002
Ni7 0.00007 0.00010 0.00010
Ni8 -0.00005 -0.00004 -0.00009
Ni9 -0.00011 0.00016 0.00027
Ni10 0.00053 0.00006 0.00018
Ni11 -0.00010 0.00017 -0.00010
Ni12 0.00021 -0.00023 0.00068
Ni13 -0.00012 -0.00002 -0.00007
Ni14 0.00006 0.00001 0.00001
Ni15 -0.00004 -0.00008 -0.00004
Ni16 0.00033 0.00006 -0.00005
Ni17 0.00002 0.00018 0.00003
Ni18 -0.00002 -0.00018 -0.00013
Ni19 0.00002 0.00000 0.00009
Ni20 -0.00014 -0.00002 0.00009
Ni21 0.00003 0.00002 -0.00005
Ni22 -0.00011 -0.00002 0.00011
Ni23 -0.00009 0.00019 -0.00051
Ni24 0.00003 -0.00020 0.00014
In1 0.06028 0.00047 0.00080
In2 -0.02620 -0.00036 0.00024
In3 -0.00003 -0.00013 0.00007
In4 0.00001 0.00009 0.00009
In5 0.00004 0.00013 -0.00003
In6 -0.00002 -0.00003 0.00067
In7 -0.00007 0.00018 0.00044
In8 -0.00003 -0.00022 -0.00026
In9 0.00002 -0.00009 -0.00002
In10 0.00001 0.00010 0.00007
In11 0.00002 -0.00002 0.00001
In12 0.00010 -0.00058 -0.00090
In13 0.00008 0.00013 0.00000
In14 -0.00001 -0.00010 -0.00016
In15 -0.00001 0.00025 0.00029
In16 -0.00005 -0.00019 -0.00021

In1 moved by 0.00000 0.01500 0.00000; energy -245368.080037
Si1 -0.00003 0.00140 0.00116
Si2 0.00005 -0.00167 -0.00021
Si3 -0.00002 0.00612 0.00147
Si4 0.00001 -0.00012 -0.00128
Si5 -0.00006 0.00555 0.01829
Si6 0.00005 0.01370 -0.01309
Si7 0.00009 0.00110 -0.00028
Si8 -0.00003 -0.00050 0.00028
Si9 0.00000 -0.00012 0.00012
Si10 -0.00014 0.00003 -0.00047
Si11 0.00009 -0.00002 -0.00053
Si12 -0.00002 0.00007 0.00001
Si13 -0.00005 0.00016 -0.00015
Si14 0.00004 -0.00012 0.00018
Si15 -0.00002 -0.00005 0.00004
Si16 0.00003 0.00010 0.00001
Si17 -0.00008 0.00004 0.00009
Si18 0.00004 -0.00010 -0.00009
Si19 0.00003 0.00013 -0.00011
Si20 -0.00001 -0.00028 0.00010
Si21 0.00011 0.00018 0.00062
Si22 0.00001 0.00008 -0.00011
Si23 0.00001 0.00001 -0.00018
Si24 -0.00005 -0.00012 -0.00031
Ni1 -0.00008 -0.00019 -0.00247
Ni2 0.00011 0.00103 -0.00521
Ni3 -0.00006 -0.00015 -0.00063
Ni4 0.00014 0.00000 -0.00092
Ni5 0.00001 0.00165 0.00634
Ni6 0.00001 0.00181 -0.00122
Ni7 -0.00001 -0.00003 0.00060
Ni8 0.00000 0.00019 -0.00023
Ni9 0.00006 0.00042 -0.00007
Ni10 -0.00028 -0.00002 0.00185
Ni11 -0.00003 0.00015 0.00002
Ni12 0.00003 -0.00027 0.00082
Ni13 -0.00013 -0.00005 0.00002
Ni14 0.00007 0.00004 -0.00006
Ni15 -0.00003 -0.00009 0.00001
Ni16 0.00031 0.00006 -0.00005
Ni17 0.00000 0.00019 0.00005
Ni18 0.00000 -0.00017 -0.00015
Ni19 0.00001 -0.00003 0.00009
Ni20 -0.00012 0.00001 0.00007
Ni21 0.00003 0.00001 -0.00007
Ni22 -0.00010 -0.00002 0.00011
Ni23 -0.00011 0.00022 -0.00041
Ni24 0.00004 -0.00020 0.00017
In1 -0.00001 -0.08442 0.00674
In2 0.00000 0.05480 -0.01087
In3 -0.00001 -0.00009 0.00009
In4 -0.00002 0.00013 0.00017
In5 0.00003 0.00004 -0.00001
In6 0.00006 0.00003 0.00070
In7 -0.00013 0.00007 0.00041
In8 0.00002 -0.00007 -0.00025
In9 0.00002 -0.00013 0.00001
In10 0.00001 0.00012 0.00006
In11 0.00001 -0.00004 -0.00005
In12 0.00010 -0.00067 -0.00091
In13 0.00012 0.00013 0.00001
In14 0.00001 -0.00007 -0.00037
In15 -0.00003 0.00019 0.00032
In16 -0.00008 -0.00016 -0.00028

In1 moved by 0.00000 -0.01500 0.00000; energy -245368.079929
Si1 -0.00004 -0.00137 -0.00144
Si2 0.00006 0.00132 0.00045
Si3 -0.00003 -0.00659 -0.00165
Si4 0.00002 0.00033 0.00115
Si5 -0.00004 -0.00550 -0.01763
Si6 0.00006 -0.01367 0.01262
Si7 0.00008 0.00031 -0.00082
Si8 -0.00004 0.00031 -0.00016
Si9 -0.00001 0.00002 0.00009
Si10 -0.00014 -0.00032 -0.00006
Si11 0.00010 0.00003 -0.00015
Si12 0.00000 -0.00001 0.00016
Si13 -0.00005 0.00012 -0.00003
Si14 0.00004 -0.00006 0.00011
Si15 -0.00001 -0.00011 0.00004
Si16 0.00002 0.00014 0.00005
Si17 -0.00008 0.00004 0.00011
Si18 0.00005 -0.00010 -0.00013
Si19 0.00003 0.00012 -0.00007
Si20 -0.00002 -0.00025 0.00011
Si21 0.00012 0.00014 0.00061
Si22 0.00001 0.00014 -0.00003
Si23 -0.00001 -0.00007 -0.00013
Si24 -0.00004 -0.00010 -0.00030
Ni1 -0.00009 0.00020 0.00256
Ni2 0.00010 -0.00117 0.00544
Ni3 -0.00005 0.00015 0.00071
Ni4 0.00013 0.00008 0.00081
Ni5 0.00000 -0.00104 -0.00655
Ni6 0.00001 -0.00202 0.00148
Ni7 0.00001 0.00023 -0.00041
Ni8 -0.00001 -0.00028 0.00004
Ni9 0.00005 -0.00010 0.00063
Ni10 -0.00028 0.00013 -0.00148
Ni11 -0.00003 0.00020 -0.00019
Ni12 0.00001 -0.00020 0.00052
Ni13 -0.00012 0.00002 -0.00015
Ni14 0.00007 -0.00001 0.00007
Ni15 -0.00003 -0.00007 -0.00008
Ni16 0.00032 0.00005 -0.00003
Ni17 0.00001 0.00018 0.00004
Ni18 -0.00001 -0.00020 -0.00012
Ni19 0.00001 0.00003 0.00007
Ni20 -0.00013 -0.00007 0.00009
Ni21 0.00003 0.00002 -0.00004
Ni22 -0.00011 -0.00003 0.00012
Ni23 -0.00010 0.00017 -0.00058
Ni24 0.00003 -0.00022 0.00007
In1 -0.00001 0.08475 -0.00786
In2 0.00000 -0.05517 0.01167
In3 -0.00002 -0.00015 0.00006
In4 0.00000 0.00004 0.00003
In5 0.00001 0.00020 -0.00004
In6 0.00006 -0.00008 0.00063
In7 -0.00014 0.00028 0.00052
In8 0.00003 -0.00037 -0.00026
In9 0.00000 -0.00005 -0.00004
In10 0.00002 0.00006 0.00008
In11 0.00000 -0.00001 0.00007
In12 0.00010 -0.00050 -0.00089
In13 0.00011 0.00015 -0.00004
In14 -0.00001 -0.00014 0.00002
In15 -0.00002 0.00029 0.00026
In16 -0.00007 -0.00023 -0.00014

In1 moved by 0.00051 0.00050 0.01498; energy -245368.079435
Si1 -0.00003 0.00053 0.00151
Si2 0.00007 0.00001 0.00328
Si3 0.00005 0.00120 0.00870
Si4 0.00004 0.00067 0.00564
Si5 -0.00017 0.02181 0.04035
Si6 0.00065 -0.01330 0.01038
Si7 0.00010 0.00014 -0.00030
Si8 -0.00004 -0.00027 0.00010
Si9 -0.00001 -0.00006 0.00018
Si10 -0.00014 -0.00012 -0.00060
Si11 0.00009 0.00002 -0.00067
Si12 0.00001 -0.00024 0.00021
Si13 -0.00005 0.00015 -0.00005
Si14 0.00005 -0.00008 0.00009
Si15 -0.00002 -0.00010 0.00003
Si16 0.00003 0.00012 0.00003
Si17 -0.00009 0.00006 0.00011
Si18 0.00005 -0.00004 -0.00012
Si19 0.00003 0.00009 -0.00008
Si20 -0.00001 -0.00028 0.00006
Si21 0.00011 0.00018 0.00058
Si22 0.00001 0.00015 -0.00007
Si23 -0.00001 -0.00007 -0.00019
Si24 -0.00004 -0.00009 -0.00040
Ni1 -0.00008 -0.00088 0.00296
Ni2 -0.00010 -0.00798 0.03835
Ni3 -0.00005 -0.00048 0.00014
Ni4 0.00016 0.00004 0.00017
Ni5 0.00068 0.01205 0.02185
Ni6 0.00001 -0.00852 0.01614
Ni7 0.00000 0.00024 0.00087
Ni8 0.00000 0.00016 -0.00050
Ni9 0.00005 0.00028 0.00013
Ni10 -0.00030 0.00055 -0.00050
Ni11 -0.00003 0.00045 -0.00005
Ni12 0.00001 -0.00011 0.00067
Ni13 -0.00013 0.00003 -0.00013
Ni14 0.00007 -0.00001 0.00016
Ni15 -0.00004 -0.00010 -0.00008
Ni16 0.00032 0.00002 0.00002
Ni17 0.00001 0.00019 0.00001
Ni18 -0.00001 -0.00019 -0.00008
Ni19 0.00000 0.00004 0.00006
Ni20 -0.00012 -0.00006 0.00014
Ni21 0.00003 0.00000 -0.00004
Ni22 -0.00010 0.00000 0.00013
Ni23 -0.00010 0.00020 -0.00045
Ni24 0.00003 -0.00018 0.00021
In1 -0.00203 0.00374 -0.14955
In2 0.00093 -0.00948 0.00064
In3 -0.00002 -0.00015 0.00011
In4 0.00000 0.00013 0.00004
In5 0.00002 0.00021 0.00002
In6 0.00005 0.00022 0.00078
In7 -0.00011 0.00012 0.00048
In8 0.00002 -0.00032 -0.00032
In9 0.00000 -0.00010 -0.00004
In10 0.00002 0.00010 0.00008
In11 0.00000 -0.00006 0.00014
In12 0.00010 -0.00069 -0.00121
In13 0.00012 0.00013 0.00000
In14 0.00000 -0.00007 -0.00020
In15 -0.00002 0.00024 0.00026
In16 -0.00008 -0.00017 -0.00012

In1 moved by -0.00051 -0.00050 -0.01498; energy -245368.079554
Si1 -0.00004 -0.00050 -0.00179
Si2 0.00005 -0.00033 -0.00312
Si3 -0.00011 -0.00181 -0.00897
Si4 -0.00001 -0.00045 -0.00572
Si5 0.00005 -0.02035 -0.03792
Si6 -0.00059 0.01373 -0.01068
Si7 0.00007 0.00124 -0.00081
Si8 -0.00003 0.00007 0.00002
Si9 0.00000 -0.00003 0.00002
Si10 -0.00014 -0.00015 0.00007
Si11 0.00011 -0.00002 0.00000
Si12 -0.00002 0.00030 -0.00004
Si13 -0.00004 0.00013 -0.00012
Si14 0.00003 -0.00010 0.00020
Si15 -0.00001 -0.00007 0.00005
Si16 0.00003 0.00012 0.00004
Si17 -0.00007 0.00002 0.00009
Si18 0.00004 -0.00016 -0.00009
Si19 0.00003 0.00017 -0.00010
Si20 -0.00002 -0.00024 0.00015
Si21 0.00012 0.00014 0.00066
Si22 0.00001 0.00008 -0.00007
Si23 0.00001 0.00001 -0.00011
Si24 -0.00005 -0.00014 -0.00021
Ni1 -0.00008 0.00090 -0.00279
Ni2 0.00032 0.00866 -0.04142
Ni3 -0.00006 0.00048 -0.00005
Ni4 0.00011 0.00004 -0.00026
Ni5 -0.00076 -0.01215 -0.02247
Ni6 0.00001 0.00766 -0.01490
Ni7 0.00000 -0.00003 -0.00067
Ni8 -0.00001 -0.00024 0.00032
Ni9 0.00005 0.00004 0.00040
Ni10 -0.00026 -0.00043 0.00084
Ni11 -0.00003 -0.00010 -0.00012
Ni12 0.00003 -0.00036 0.00067
Ni13 -0.00013 -0.00006 0.00000
Ni14 0.00008 0.00004 -0.00015
Ni15 -0.00003 -0.00007 0.00001
Ni16 0.00032 0.00009 -0.00010
Ni17 -0.00001 0.00019 0.00007
Ni18 0.00000 -0.00018 -0.00018
Ni19 0.00002 -0.00004 0.00010
Ni20 -0.00012 0.00001 0.00003
Ni21 0.00003 0.00004 -0.00007
Ni22 -0.00010 -0.00004 0.00009
Ni23 -0.00010 0.00019 -0.00054
Ni24 0.00004 -0.00023 0.00004
In1 0.00212 -0.00516 0.15047
In2 -0.00091 0.00969 -0.00099
In3 -0.00001 -0.00009 0.00004
In4 -0.00001 0.00004 0.00016
In5 0.00002 0.00004 -0.00008
In6 0.00007 -0.00026 0.00055
In7 -0.00015 0.00023 0.00045
In8 0.00002 -0.00011 -0.00019
In9 0.00002 -0.00007 0.00001
In10 0.00001 0.00008 0.00006
In11 0.00001 0.00001 -0.00012
In12 0.00011 -0.00048 -0.00059
In13 0.00012 0.00015 -0.00002
In14 0.00000 -0.00014 -0.00014
In15 -0.00003 0.00024 0.00032
In16 -0.00008 -0.00022 -0.00030

In2 moved by 0.01500 0.00000 0.00000; energy -245368.080162
Si1 0.00044 0.00002 -0.00013
Si2 0.00012 -0.00017 0.00014
Si3 0.00068 -0.00026 -0.00009
Si4 0.00226 0.00013 -0.00015
Si5 0.01796 -0.00017 0.00054
Si6 -0.00264 0.00003 0.00010
Si7 -0.00003 0.00070 -0.00055
Si8 0.00047 -0.00010 0.00007
Si9 -0.00015 -0.00005 0.00011
Si10 -0.00016 -0.00015 -0.00027
Si11 0.00011 0.00000 -0.00034
Si12 0.00014 0.00003 0.00008
Si13 -0.00006 0.00014 -0.00009
Si14 0.00005 -0.00009 0.00015
Si15 -0.00003 -0.00008 0.00004
Si16 0.00004 0.00011 0.00004
Si17 -0.00007 0.00004 0.00010
Si18 0.00006 -0.00010 -0.00011
Si19 0.00004 0.00013 -0.00009
Si20 -0.00001 -0.00027 0.00011
Si21 0.00013 0.00016 0.00063
Si22 0.00001 0.00011 -0.00008
Si23 0.00000 -0.00002 -0.00015
Si24 -0.00005 -0.00011 -0.00031
Ni1 -0.00579 0.00002 -0.00005
Ni2 0.00031 -0.00001 0.00000
Ni3 0.00017 -0.00001 0.00004
Ni4 -0.00074 0.00004 -0.00007
Ni5 0.00029 0.00021 0.00012
Ni6 0.02005 0.00019 0.00070
Ni7 0.00006 0.00010 0.00009
Ni8 -0.00004 -0.00004 -0.00010
Ni9 0.00011 0.00016 0.00028
Ni10 0.00035 0.00005 0.00017
Ni11 -0.00021 0.00017 -0.00010
Ni12 0.00012 -0.00023 0.00068
Ni13 -0.00011 -0.00002 -0.00007
Ni14 0.00007 0.00001 0.00001
Ni15 -0.00004 -0.00008 -0.00004
Ni16 0.00033 0.00005 -0.00004
Ni17 0.00001 0.00018 0.00002
Ni18 -0.00002 -0.00018 -0.00012
Ni19 0.00001 0.00000 0.00009
Ni20 -0.00013 -0.00002 0.00008
Ni21 0.00003 0.00001 -0.00005
Ni22 -0.00012 -0.00002 0.00011
Ni23 -0.00009 0.00019 -0.00051
Ni24 0.00004 -0.00020 0.00014
In1 0.02619 0.00034 -0.00033
In2 -0.06026 -0.00048 -0.00087
In3 -0.00003 -0.00013 0.00007
In4 0.00003 0.00009 0.00009
In5 0.00005 0.00013 -0.00003
In6 0.00002 -0.00003 0.00068
In7 -0.00009 0.00018 0.00044
In8 -0.00001 -0.00022 -0.00025
In9 0.00001 -0.00010 -0.00001
In10 0.00000 0.00010 0.00006
In11 0.00001 -0.00002 0.00001
In12 0.00008 -0.00058 -0.00090
In13 0.00008 0.00013 0.00000
In14 -0.00002 -0.00011 -0.00016
In15 0.00000 0.00025 0.00029
In16 -0.00004 -0.00019 -0.00021

In2 moved by -0.01500 0.00000 0.00000; energy -245368.080169
Si1 -0.00051 0.00002 -0.00012
Si2 -0.00001 -0.00017 0.00014
Si3 -0.00074 -0.00026 -0.00010
Si4 -0.00223 0.00013 -0.00013
Si5 -0.01806 -0.00015 0.00054
Si6 0.00276 0.00004 0.00010
Si7 0.00019 0.00071 -0.00055
Si8 -0.00054 -0.00009 0.00007
Si9 0.00014 -0.00006 0.00009
Si10 -0.00012 -0.00015 -0.00026
Si11 0.00009 0.00001 -0.00034
Si12 -0.00016 0.00003 0.00010
Si13 -0.00003 0.00014 -0.00008
Si14 0.00002 -0.00009 0.00014
Si15 0.00000 -0.00009 0.00004
Si16 0.00002 0.00012 0.00003
Si17 -0.00008 0.00004 0.00010
Si18 0.00003 -0.00010 -0.00010
Si19 0.00003 0.00013 -0.00009
Si20 -0.00002 -0.00026 0.00010
Si21 0.00011 0.00015 0.00060
Si22 0.00001 0.00012 -0.00006
Si23 0.00000 -0.00004 -0.00016
Si24 -0.00004 -0.00011 -0.00031
Ni1 0.00563 0.00001 -0.00004
Ni2 -0.00011 -0.00002 -0.00003
Ni3 -0.00028 0.00001 0.00003
Ni4 0.00101 0.00003 -0.00007
Ni5 -0.00027 0.00022 0.00016
Ni6 -0.02003 0.00018 0.00064
Ni7 -0.00006 0.00011 0.00011
Ni8 0.00003 -0.00004 -0.00011
Ni9 -0.00001 0.00017 0.00028
Ni10 -0.00091 0.00005 0.00018
Ni11 0.00015 0.00018 -0.00007
Ni12 -0.00007 -0.00024 0.00066
Ni13 -0.00014 -0.00001 -0.00006
Ni14 0.00007 0.00001 -0.00001
Ni15 -0.00003 -0.00008 -0.00004
Ni16 0.00030 0.00006 -0.00004
Ni17 -0.00001 0.00019 0.00006
Ni18 0.00000 -0.00019 -0.00014
Ni19 0.00001 0.00000 0.00007
Ni20 -0.00011 -0.00003 0.00009
Ni21 0.00003 0.00002 -0.00005
Ni22 -0.00009 -0.00003 0.00012
Ni23 -0.00012 0.00020 -0.00048
Ni24 0.00003 -0.00022 0.00011
In1 -0.02621 0.00037 -0.00038
In2 0.06025 -0.00052 -0.00082
In3 0.00000 -0.00011 0.00007
In4 -0.00004 0.00008 0.00011
In5 -0.00002 0.00012 -0.00002
In6 0.00010 -0.00001 0.00066
In7 -0.00017 0.00016 0.00048
In8 0.00006 -0.00022 -0.00026
In9 0.00001 -0.00008 -0.00002
In10 0.00003 0.00008 0.00008
In11 0.00000 -0.00003 0.00001
In12 0.00012 -0.00059 -0.00090
In13 0.00015 0.00015 -0.00002
In14 0.00002 -0.00009 -0.00019
In15 -0.00005 0.00024 0.00029
In16 -0.00012 -0.00020 -0.00022

In2 moved by 0.00000 0.01500 0.00000; energy -245368.079929
Si1 -0.00004 -0.00138 -0.00038
Si2 0.00006 0.00111 0.00145
Si3 -0.00003 -0.00041 -0.00131
Si4 0.00002 0.00640 0.00151
Si5 -0.00005 0.01387 -0.01259
Si6 0.00005 0.00556 0.01744
Si7 0.00008 0.00042 -0.00041
Si8 -0.00004 0.00020 0.00027
Si9 -0.00001 0.00021 -0.00007
Si10 -0.00014 -0.00025 -0.00032
Si11 0.00010 -0.00002 -0.00046
Si12 0.00000 -0.00004 -0.00006
Si13 -0.00005 0.00013 -0.00002
Si14 0.00004 -0.00006 0.00012
Si15 -0.00001 -0.00012 0.00003
Si16 0.00003 0.00014 0.00005
Si17 -0.00008 0.00005 0.00012
Si18 0.00005 -0.00008 -0.00011
Si19 0.00004 0.00012 -0.00007
Si20 -0.00002 -0.00025 0.00013
Si21 0.00012 0.00014 0.00061
Si22 0.00001 0.00015 -0.00002
Si23 -0.00001 -0.00005 -0.00012
Si24 -0.00005 -0.00008 -0.00035
Ni1 -0.00008 0.00127 -0.00544
Ni2 0.00010 -0.00018 -0.00249
Ni3 -0.00005 0.00025 -0.00031
Ni4 0.00014 0.00003 0.00160
Ni5 0.00001 0.00212 -0.00143
Ni6 0.00001 0.00097 0.00663
Ni7 0.00001 0.00028 -0.00006
Ni8 -0.00001 -0.00027 0.00022
Ni9 0.00005 0.00004 -0.00035
Ni10 -0.00028 0.00004 -0.00060
Ni11 -0.00003 0.00014 0.00002
Ni12 0.00001 -0.00024 0.00079
Ni13 -0.00012 0.00002 -0.00015
Ni14 0.00007 0.00000 0.00008
Ni15 -0.00004 -0.00008 -0.00010
Ni16 0.00032 0.00004 -0.00006
Ni17 0.00001 0.00018 0.00002
Ni18 -0.00001 -0.00020 -0.00012
Ni19 0.00001 0.00002 0.00002
Ni20 -0.00013 -0.00006 0.00006
Ni21 0.00003 0.00003 -0.00002
Ni22 -0.00011 -0.00004 0.00011
Ni23 -0.00010 0.00019 -0.00052
Ni24 0.00003 -0.00022 0.00011
In1 -0.00002 0.05516 -0.01193
In2 0.00000 -0.08466 0.00828
In3 -0.00001 -0.00014 0.00003
In4 0.00000 0.00002 -0.00006
In5 0.00001 0.00001 0.00009
In6 0.00006 0.00004 0.00068
In7 -0.00013 0.00015 0.00048
In8 0.00003 -0.00027 -0.00024
In9 0.00000 -0.00004 -0.00005
In10 0.00003 0.00005 0.00008
In11 0.00000 0.00006 0.00007
In12 0.00010 -0.00051 -0.00093
In13 0.00011 0.00014 -0.00002
In14 0.00000 -0.00015 -0.00002
In15 -0.00002 0.00026 0.00022
In16 -0.00007 -0.00021 -0.00016

In2 moved by 0.00000 -0.01500 0.00000; energy -245368.080039
Si1 -0.00003 0.00144 0.00013
Si2 0.00005 -0.00144 -0.00119
Si3 -0.00002 -0.00009 0.00115
Si4 0.00001 -0.00623 -0.00162
Si5 -0.00005 -0.01372 0.01322
Si6 0.00007 -0.00544 -0.01794
Si7 0.00009 0.00099 -0.00069
Si8 -0.00003 -0.00040 -0.00014
Si9 -0.00001 -0.00031 0.00027
Si10 -0.00014 -0.00004 -0.00023
Si11 0.00010 0.00003 -0.00021
Si12 -0.00002 0.00011 0.00023
Si13 -0.00005 0.00016 -0.00016
Si14 0.00004 -0.00012 0.00018
Si15 -0.00001 -0.00004 0.00005
Si16 0.00003 0.00009 0.00002
Si17 -0.00008 0.00004 0.00008
Si18 0.00004 -0.00011 -0.00010
Si19 0.00003 0.00014 -0.00010
Si20 -0.00001 -0.00027 0.00008
Si21 0.00011 0.00018 0.00063
Si22 0.00001 0.00008 -0.00012
Si23 0.00001 -0.00001 -0.00018
Si24 -0.00004 -0.00014 -0.00027
Ni1 -0.00009 -0.00114 0.00530
Ni2 0.00010 0.00015 0.00249
Ni3 -0.00006 -0.00025 0.00038
Ni4 0.00014 0.00004 -0.00175
Ni5 0.00000 -0.00174 0.00136
Ni6 0.00001 -0.00139 -0.00623
Ni7 -0.00001 -0.00007 0.00026
Ni8 0.00000 0.00019 -0.00040
Ni9 0.00006 0.00029 0.00090
Ni10 -0.00028 0.00006 0.00094
Ni11 -0.00003 0.00021 -0.00020
Ni12 0.00004 -0.00024 0.00055
Ni13 -0.00013 -0.00006 0.00002
Ni14 0.00007 0.00003 -0.00007
Ni15 -0.00003 -0.00009 0.00002
Ni16 0.00031 0.00007 -0.00002
Ni17 -0.00001 0.00020 0.00007
Ni18 0.00000 -0.00018 -0.00015
Ni19 0.00001 -0.00002 0.00014
Ni20 -0.00012 0.00001 0.00010
Ni21 0.00003 0.00000 -0.00009
Ni22 -0.00010 -0.00001 0.00012
Ni23 -0.00011 0.00021 -0.00046
Ni24 0.00004 -0.00020 0.00014
In1 -0.00001 -0.05482 0.01093
In2 -0.00001 0.08430 -0.00736
In3 -0.00002 -0.00010 0.00012
In4 -0.00001 0.00015 0.00025
In5 0.00002 0.00023 -0.00014
In6 0.00006 -0.00008 0.00065
In7 -0.00013 0.00019 0.00044
In8 0.00002 -0.00017 -0.00028
In9 0.00002 -0.00013 0.00002
In10 0.00000 0.00013 0.00006
In11 0.00001 -0.00011 -0.00004
In12 0.00010 -0.00067 -0.00087
In13 0.00012 0.00014 -0.00001
In14 0.00001 -0.00006 -0.00033
In15 -0.00002 0.00022 0.00036
In16 -0.00009 -0.00018 -0.00027

In2 moved by 0.00051 0.00050 0.01498; energy -245368.079518
Si1 -0.00002 0.00011 0.00303
Si2 0.00007 0.00044 0.00187
Si3 -0.00001 0.00028 0.00562
Si4 0.00009 0.00186 0.00865
Si5 0.00059 -0.01391 0.01075
Si6 -0.00004 0.02018 0.03724
Si7 0.00009 0.00048 -0.00058
Si8 -0.00002 -0.00049 0.00042
Si9 -0.00002 -0.00025 -0.00013
Si10 -0.00014 -0.00020 -0.00020
Si11 0.00011 -0.00026 -0.00023
Si12 -0.00001 -0.00001 -0.00037
Si13 -0.00004 0.00020 -0.00011
Si14 0.00003 -0.00012 0.00020
Si15 -0.00001 -0.00004 0.00003
Si16 0.00003 0.00006 0.00004
Si17 -0.00007 0.00008 0.00009
Si18 0.00004 -0.00011 -0.00008
Si19 0.00003 0.00014 -0.00004
Si20 -0.00002 -0.00030 0.00013
Si21 0.00012 0.00019 0.00061
Si22 0.00001 0.00009 -0.00006
Si23 0.00000 -0.00004 -0.00022
Si24 -0.00006 -0.00016 -0.00037
Ni1 -0.00030 -0.00888 0.04228
Ni2 0.00010 -0.00091 0.00275
Ni3 -0.00005 0.00025 0.00002
Ni4 0.00012 0.00051 -0.00079
Ni5 0.00002 -0.00768 0.01525
Ni6 0.00076 0.01217 0.02261
Ni7 0.00000 0.00036 -0.00015
Ni8 0.00000 0.00001 0.00061
Ni9 0.00005 -0.00028 0.00049
Ni10 -0.00025 0.00004 0.00039
Ni11 -0.00004 0.00043 -0.00015
Ni12 0.00002 0.00002 0.00060
Ni13 -0.00012 -0.00004 -0.00005
Ni14 0.00007 0.00004 -0.00011
Ni15 -0.00003 -0.00008 -0.00003
Ni16 0.00031 0.00004 -0.00005
Ni17 0.00000 0.00017 0.00006
Ni18 -0.00001 -0.00019 -0.00011
Ni19 0.00001 0.00001 0.00002
Ni20 -0.00012 0.00001 0.00004
Ni21 0.00003 0.00003 -0.00013
Ni22 -0.00010 -0.00005 0.00009
Ni23 -0.00009 0.00024 -0.00044
Ni24 0.00003 -0.00021 0.00016
In1 0.00089 -0.00955 0.00089
In2 -0.00212 0.00565 -0.15075
In3 -0.00001 -0.00007 0.00010
In4 -0.00001 0.00015 0.00000
In5 0.00003 0.00007 -0.00005
In6 0.00006 -0.00008 0.00068
In7 -0.00014 0.00020 0.00055
In8 0.00002 -0.00003 -0.00010
In9 0.00001 -0.00012 0.00003
In10 0.00002 0.00012 0.00004
In11 0.00000 -0.00013 -0.00016
In12 0.00009 -0.00057 -0.00103
In13 0.00012 0.00015 0.00007
In14 0.00000 -0.00007 -0.00019
In15 -0.00003 0.00024 0.00039
In16 -0.00008 -0.00018 -0.00016

In2 moved by -0.00051 -0.00050 -0.01498; energy -245368.079467
Si1 -0.00005 -0.00008 -0.00320
Si2 0.00005 -0.00077 -0.00159
Si3 -0.00005 -0.00079 -0.00584
Si4 -0.00006 -0.00155 -0.00867
Si5 -0.00064 0.01365 -0.01029
Si6 0.00018 -0.02146 -0.03947
Si7 0.00008 0.00093 -0.00052
Si8 -0.00005 0.00032 -0.00030
Si9 0.00000 0.00014 0.00032
Si10 -0.00014 -0.00010 -0.00034
Si11 0.00008 0.00028 -0.00043
Si12 -0.00001 0.00008 0.00054
Si13 -0.00005 0.00009 -0.00007
Si14 0.00004 -0.00006 0.00009
Si15 -0.00002 -0.00012 0.00004
Si16 0.00003 0.00017 0.00002
Si17 -0.00009 0.00000 0.00011
Si18 0.00004 -0.00008 -0.00013
Si19 0.00003 0.00011 -0.00014
Si20 -0.00001 -0.00023 0.00007
Si21 0.00011 0.00012 0.00062
Si22 0.00001 0.00014 -0.00008
Si23 0.00000 -0.00002 -0.00008
Si24 -0.00004 -0.00006 -0.00025
Ni1 0.00012 0.00818 -0.03910
Ni2 0.00010 0.00088 -0.00283
Ni3 -0.00006 -0.00024 0.00008
Ni4 0.00016 -0.00044 0.00068
Ni5 0.00000 0.00874 -0.01632
Ni6 -0.00065 -0.01188 -0.02178
Ni7 0.00001 -0.00016 0.00035
Ni8 0.00000 -0.00009 -0.00079
Ni9 0.00006 0.00061 0.00004
Ni10 -0.00031 0.00006 -0.00008
Ni11 -0.00002 -0.00008 -0.00003
Ni12 0.00002 -0.00049 0.00073
Ni13 -0.00013 0.00000 -0.00007
Ni14 0.00008 -0.00001 0.00012
Ni15 -0.00004 -0.00009 -0.00005
Ni16 0.00032 0.00007 -0.00003
Ni17 0.00000 0.00020 0.00003
Ni18 0.00000 -0.00019 -0.00015
Ni19 0.00001 -0.00001 0.00014
Ni20 -0.00012 -0.00006 0.00012
Ni21 0.00003 0.00001 0.00002
Ni22 -0.00010 0.00000 0.00014
Ni23 -0.00011 0.00016 -0.00054
Ni24 0.00004 -0.00021 0.00009
In1 -0.00094 0.00930 -0.00073
In2 0.00200 -0.00428 0.14957
In3 -0.00002 -0.00017 0.00005
In4 0.00000 0.00002 0.00020
In5 0.00001 0.00017 0.00000
In6 0.00006 0.00004 0.00065
In7 -0.00013 0.00015 0.00037
In8 0.00003 -0.00041 -0.00041
In9 0.00001 -0.00006 -0.00006
In10 0.00001 0.00006 0.00010
In11 0.00000 0.00008 0.00018
In12 0.00011 -0.00061 -0.00077
In13 0.00012 0.00013 -0.00009
In14 0.00000 -0.00014 -0.00016
In15 -0.00002 0.00025 0.00019
In16 -0.00008 -0.00021 -0.00026

In3 moved by 0.01500 0.00000 0.00000; energy -245368.080248
Si1 -0.00004 0.00002 -0.00013
Si2 0.00005 -0.00017 0.00012
Si3 -0.00002 -0.00027 -0.00008
Si4 0.00000 0.00011 -0.00007
Si5 -0.00005 0.00010 0.00013
Si6 0.00005 -0.00001 -0.00006
Si7 0.00008 0.00070 -0.00055
Si8 -0.00004 -0.00009 0.00007
Si9 -0.00004 -0.00005 0.00010
Si10 -0.00013 -0.00014 -0.00026
Si11 0.00011 0.00001 -0.00034
Si12 0.00008 0.00002 0.00008
Si13 -0.00005 0.00014 -0.00009
Si14 0.00057 -0.00008 0.00013
Si15 -0.00027 -0.00008 0.00003
Si16 0.00001 0.00012 0.00003
Si17 -0.00009 0.00004 0.00010
Si18 0.00026 -0.00011 -0.00010
Si19 0.00048 0.00011 -0.00007
Si20 -0.00004 -0.00026 0.00010
Si21 0.00015 0.00016 0.00061
Si22 0.00314 0.00014 -0.00011
Si23 0.01499 -0.00031 0.00021
Si24 -0.00007 -0.00012 -0.00031
Ni1 -0.00009 0.00000 0.00001
Ni2 0.00010 0.00000 0.00003
Ni3 -0.00008 0.00001 0.00004
Ni4 0.00020 0.00003 -0.00007
Ni5 -0.00001 0.00023 0.00009
Ni6 -0.00001 -0.00014 0.00002
Ni7 0.00000 0.00010 0.00010
Ni8 -0.00003 -0.00004 -0.00010
Ni9 0.00004 0.00016 0.00028
Ni10 -0.00027 0.00005 0.00018
Ni11 0.00007 0.00017 -0.00009
Ni12 0.00002 -0.00024 0.00067
Ni13 -0.00009 -0.00002 -0.00006
Ni14 0.00012 0.00001 0.00001
Ni15 -0.00002 -0.00008 -0.00003
Ni16 0.00030 0.00006 -0.00004
Ni17 -0.00012 0.00019 0.00004
Ni18 -0.00004 -0.00019 -0.00013
Ni19 -0.00515 0.00004 0.00001
Ni20 -0.00012 -0.00002 0.00009
Ni21 0.00026 0.00002 -0.00005
Ni22 -0.00097 -0.00003 0.00012
Ni23 -0.00008 0.00020 -0.00049
Ni24 0.02000 0.00006 0.00077
In1 0.00001 -0.00006 -0.00008
In2 -0.00002 0.00005 -0.00002
In3 -0.05025 -0.00056 -0.00063
In4 -0.00058 0.00007 0.00011
In5 0.00002 0.00013 -0.00002
In6 0.00005 -0.00002 0.00066
In7 -0.00013 0.00017 0.00045
In8 0.00030 -0.00022 -0.00025
In9 0.00006 -0.00008 -0.00001
In10 -0.00003 0.00009 0.00007
In11 0.00040 -0.00003 -0.00001
In12 0.00010 -0.00058 -0.00089
In13 0.00011 0.00014 -0.00002
In14 -0.00316 -0.00007 -0.00008
In15 0.02004 0.00063 0.00000
In16 -0.00008 -0.00020 -0.00021

In3 moved by -0.01500 0.00000 0.00000; energy -245368.080238
Si1 -0.00003 0.00002 -0.00013
Si2 0.00007 -0.00018 0.00011
Si3 -0.00003 -0.00026 -0.00007
Si4 0.00003 0.00011 -0.00007
Si5 -0.00005 0.00010 0.00013
Si6 0.00006 -0.00001 -0.00004
Si7 0.00008 0.00071 -0.00055
Si8 -0.00003 -0.00010 0.00007
Si9 0.00002 -0.00006 0.00011
Si10 -0.00014 -0.00014 -0.00027
Si11 0.00009 0.00000 -0.00034
Si12 -0.00010 0.00004 0.00009
Si13 -0.00004 0.00015 -0.00009
Si14 -0.00050 -0.00009 0.00014
Si15 0.00024 -0.00009 0.00005
Si16 0.00004 0.00011 0.00004
Si17 -0.00006 0.00004 0.00011
Si18 -0.00017 -0.00009 -0.00012
Si19 -0.00041 0.00012 -0.00008
Si20 0.00002 -0.00027 0.00011
Si21 0.00008 0.00016 0.00062
Si22 -0.00312 0.00015 -0.00013
Si23 -0.01499 -0.00031 0.00019
Si24 -0.00002 -0.00010 -0.00031
Ni1 -0.00008 0.00001 0.00001
Ni2 0.00010 -0.00001 0.00004
Ni3 -0.00003 0.00000 0.00003
Ni4 0.00007 0.00004 -0.00008
Ni5 0.00002 0.00023 0.00007
Ni6 0.00002 -0.00014 0.00001
Ni7 0.00000 0.00010 0.00010
Ni8 0.00002 -0.00005 -0.00010
Ni9 0.00006 0.00016 0.00028
Ni10 -0.00029 0.00006 0.00018
Ni11 -0.00013 0.00018 -0.00010
Ni12 0.00003 -0.00024 0.00067
Ni13 -0.00016 -0.00002 -0.00006
Ni14 0.00003 0.00002 0.00000
Ni15 -0.00005 -0.00009 -0.00004
Ni16 0.00034 0.00006 -0.00004
Ni17 0.00013 0.00018 0.00005
Ni18 0.00003 -0.00019 -0.00014
Ni19 0.00517 0.00002 0.00003
Ni20 -0.00012 -0.00003 0.00008
Ni21 -0.00020 0.00001 -0.00005
Ni22 0.00076 -0.00003 0.00012
Ni23 -0.00013 0.00020 -0.00050
Ni24 -0.01993 0.00006 0.00075
In1 -0.00003 -0.00007 -0.00008
In2 0.00001 0.00004 -0.00002
In3 0.05022 -0.00053 -0.00062
In4 0.00056 0.00007 0.00008
In5 0.00002 0.00011 0.00000
In6 0.00006 -0.00002 0.00067
In7 -0.00014 0.00017 0.00046
In8 -0.00026 -0.00020 -0.00026
In9 -0.00004 -0.00009 -0.00002
In10 0.00005 0.00009 0.00007
In11 -0.00040 -0.00002 -0.00001
In12 0.00011 -0.00059 -0.00091
In13 0.00012 0.00013 0.00000
In14 0.00316 -0.00008 -0.00003
In15 -0.02008 0.00061 -0.00003
In16 -0.00007 -0.00020 -0.00021

In3 moved by 0.00000 0.01500 0.00000; energy -245368.080180
Si1 -0.00003 0.00005 -0.00008
Si2 0.00005 -0.00016 0.00007
Si3 -0.00003 -0.00027 -0.00012
Si4 0.00001 0.00014 -0.00016
Si5 -0.00005 0.00010 0.00012
Si6 0.00006 -0.00002 -0.00003
Si7 0.00008 0.00069 -0.00052
Si8 -0.00004 -0.00004 0.00007
Si9 0.00000 -0.00005 -0.00028
Si10 -0.00015 -0.00014 -0.00028
Si11 0.00012 0.00001 -0.00035
Si12 -0.00002 0.00009 -0.00005
Si13 -0.00005 0.00010 -0.00007
Si14 0.00004 -0.00014 0.00028
Si15 -0.00002 0.00016 -0.00014
Si16 0.00003 0.00013 0.00005
Si17 -0.00007 0.00004 0.00011
Si18 0.00005 -0.00016 -0.00059
Si19 0.00003 -0.00075 0.00018
Si20 -0.00002 -0.00023 0.00009
Si21 0.00011 0.00016 0.00061
Si22 0.00001 0.00593 0.00226
Si23 0.00000 0.01389 -0.01096
Si24 -0.00004 -0.00013 -0.00030
Ni1 -0.00008 0.00006 -0.00003
Ni2 0.00010 -0.00002 0.00012
Ni3 -0.00006 0.00005 0.00009
Ni4 0.00014 -0.00006 0.00010
Ni5 0.00001 0.00024 0.00012
Ni6 0.00000 -0.00017 0.00001
Ni7 0.00000 0.00012 0.00010
Ni8 -0.00001 0.00010 0.00007
Ni9 0.00005 0.00015 0.00027
Ni10 -0.00028 0.00006 0.00018
Ni11 -0.00002 0.00015 0.00075
Ni12 0.00001 -0.00025 0.00067
Ni13 -0.00012 -0.00002 -0.00011
Ni14 0.00007 -0.00028 0.00059
Ni15 -0.00003 -0.00005 -0.00004
Ni16 0.00031 0.00001 -0.00006
Ni17 0.00001 0.00019 0.00040
Ni18 -0.00001 -0.00017 -0.00007
Ni19 0.00001 0.00142 -0.00954
Ni20 -0.00012 -0.00003 0.00002
Ni21 0.00002 0.00024 -0.00082
Ni22 -0.00010 0.00003 0.00161
Ni23 -0.00010 0.00023 -0.00050
Ni24 0.00004 -0.00165 0.00707
In1 0.00000 -0.00003 -0.00011
In2 -0.00002 0.00003 0.00003
In3 -0.00005 -0.05966 0.01139
In4 -0.00001 0.00059 0.00100
In5 0.00003 -0.00037 0.00004
In6 0.00008 -0.00001 0.00068
In7 -0.00016 0.00014 0.00046
In8 0.00002 0.00028 -0.00001
In9 0.00002 -0.00023 -0.00005
In10 0.00001 0.00006 0.00013
In11 -0.00001 -0.00033 -0.00086
In12 0.00010 -0.00060 -0.00089
In13 0.00011 0.00016 0.00000
In14 -0.00001 0.00053 0.01105
In15 0.00001 0.03988 -0.01357
In16 -0.00007 -0.00019 -0.00022

In3 moved by 0.00000 -0.01500 0.00000; energy -245368.080165
Si1 -0.00003 0.00000 -0.00017
Si2 0.00006 -0.00018 0.00016
Si3 -0.00003 -0.00025 -0.00003
Si4 0.00002 0.00008 0.00001
Si5 -0.00005 0.00010 0.00014
Si6 0.00006 0.00000 -0.00006
Si7 0.00008 0.00072 -0.00059
Si8 -0.00004 -0.00017 0.00006
Si9 -0.00001 -0.00005 0.00049
Si10 -0.00013 -0.00015 -0.00025
Si11 0.00008 0.00000 -0.00033
Si12 0.00000 -0.00002 0.00023
Si13 -0.00005 0.00019 -0.00010
Si14 0.00004 -0.00004 0.00001
Si15 -0.00001 -0.00032 0.00022
Si16 0.00003 0.00010 0.00001
Si17 -0.00008 0.00004 0.00008
Si18 0.00003 -0.00003 0.00037
Si19 0.00003 0.00102 -0.00032
Si20 -0.00001 -0.00029 0.00011
Si21 0.00012 0.00015 0.00063
Si22 0.00001 -0.00574 -0.00232
Si23 0.00000 -0.01415 0.01105
Si24 -0.00005 -0.00009 -0.00032
Ni1 -0.00009 -0.00006 0.00006
Ni2 0.00010 0.00001 -0.00004
Ni3 -0.00005 -0.00005 -0.00002
Ni4 0.00014 0.00013 -0.00025
Ni5 0.00000 0.00022 0.00004
Ni6 0.00001 -0.00011 0.00003
Ni7 0.00000 0.00009 0.00010
Ni8 0.00000 -0.00018 -0.00026
Ni9 0.00005 0.00018 0.00028
Ni10 -0.00028 0.00005 0.00018
Ni11 -0.00004 0.00021 -0.00093
Ni12 0.00003 -0.00023 0.00067
Ni13 -0.00013 -0.00001 -0.00001
Ni14 0.00007 0.00031 -0.00058
Ni15 -0.00004 -0.00012 -0.00003
Ni16 0.00032 0.00011 -0.00002
Ni17 0.00000 0.00019 -0.00031
Ni18 0.00000 -0.00021 -0.00019
Ni19 0.00001 -0.00131 0.00967
Ni20 -0.00013 -0.00002 0.00015
Ni21 0.00003 -0.00021 0.00068
Ni22 -0.00011 -0.00009 -0.00140
Ni23 -0.00010 0.00017 -0.00049
Ni24 0.00003 0.00104 -0.00671
In1 -0.00002 -0.00010 -0.00004
In2 0.00001 0.00006 -0.00007
In3 0.00001 0.05927 -0.01085
In4 -0.00001 -0.00041 -0.00082
In5 0.00001 0.00061 -0.00009
In6 0.00004 -0.00004 0.00066
In7 -0.00011 0.00020 0.00045
In8 0.00003 -0.00071 -0.00049
In9 0.00000 0.00006 0.00001
In10 0.00002 0.00012 0.00001
In11 0.00001 0.00028 0.00088
In12 0.00010 -0.00058 -0.00091
In13 0.00013 0.00011 -0.00003
In14 0.00001 -0.00061 -0.01154
In15 -0.00006 -0.03908 0.01332
In16 -0.00009 -0.00020 -0.00021

In3 moved by 0.00051 0.00050 0.01498; energy -245368.079676
Si1 -0.00003 0.00013 -0.00008
Si2 0.00006 -0.00019 0.00012
Si3 -0.00003 -0.00026 -0.00011
Si4 0.00001 0.00015 -0.00014
Si5 -0.00005 0.00016 0.00020
Si6 0.00006 0.00002 -0.00011
Si7 0.00009 0.00072 -0.00056
Si8 -0.00004 -0.00023 -0.00013
Si9 -0.00001 0.00004 0.00004
Si10 -0.00014 -0.00014 -0.00027
Si11 0.00010 0.00002 -0.00035
Si12 -0.00001 -0.00023 -0.00046
Si13 -0.00005 0.00004 0.00009
Si14 0.00005 -0.00048 0.00106
Si15 -0.00002 -0.00014 0.00033
Si16 0.00003 0.00015 0.00020
Si17 -0.00008 0.00007 -0.00008
Si18 0.00005 0.00004 -0.00051
Si19 0.00005 -0.00023 0.00399
Si20 -0.00002 -0.00021 0.00001
Si21 0.00012 0.00011 0.00049
Si22 0.00012 0.00275 0.00941
Si23 0.00053 -0.01289 0.00883
Si24 -0.00005 -0.00005 -0.00026
Ni1 -0.00009 -0.00003 0.00020
Ni2 0.00010 0.00002 0.00000
Ni3 -0.00006 -0.00015 -0.00017
Ni4 0.00014 0.00010 0.00001
Ni5 0.00001 0.00023 0.00019
Ni6 0.00001 -0.00013 0.00001
Ni7 0.00000 0.00008 0.00015
Ni8 -0.00001 0.00034 0.00000
Ni9 0.00005 0.00015 0.00025
Ni10 -0.00028 0.00004 0.00021
Ni11 -0.00003 0.00035 0.00078
Ni12 0.00003 -0.00024 0.00068
Ni13 -0.00013 0.00001 -0.00017
Ni14 0.00007 0.00015 -0.00004
Ni15 -0.00003 -0.00004 -0.00004
Ni16 0.00031 0.00002 -0.00009
Ni17 0.00000 0.00033 0.00003
Ni18 -0.00001 -0.00009 -0.00023
Ni19 -0.00019 -0.01039 0.03771
Ni20 -0.00012 -0.00008 0.00012
Ni21 0.00004 0.00000 -0.00065
Ni22 -0.00013 0.00029 -0.00071
Ni23 -0.00010 0.00020 -0.00051
Ni24 0.00078 0.01072 0.02320
In1 -0.00001 -0.00005 -0.00004
In2 0.00000 0.00000 0.00001
In3 -0.00177 0.00961 -0.11879
In4 -0.00004 0.00131 -0.00076
In5 0.00001 0.00018 -0.00026
In6 0.00005 -0.00005 0.00067
In7 -0.00013 0.00020 0.00043
In8 0.00005 -0.00016 -0.00037
In9 0.00000 0.00000 -0.00004
In10 0.00002 0.00011 0.00010
In11 0.00001 -0.00147 0.00117
In12 0.00010 -0.00058 -0.00090
In13 0.00012 0.00014 0.00009
In14 -0.00009 0.01067 0.03421
In15 0.00063 -0.01097 0.00204
In16 -0.00007 -0.00022 -0.00017

In3 moved by -0.00051 -0.00050 -0.01498; energy -245368.079802
Si1 -0.00004 -0.00008 -0.00017
Si2 0.00005 -0.00015 0.00012
Si3 -0.00003 -0.00026 -0.00004
Si4 0.00002 0.00008 -0.00001
Si5 -0.00005 0.00004 0.00006
Si6 0.00006 -0.00004 0.00001
Si7 0.00008 0.00069 -0.00055
Si8 -0.00004 0.00002 0.00026
Si9 -0.00001 -0.00016 0.00017
Si10 -0.00014 -0.00015 -0.00026
Si11 0.00010 -0.00001 -0.00032
Si12 -0.00001 0.00031 0.00065
Si13 -0.00004 0.00024 -0.00027
Si14 0.00002 0.00031 -0.00078
Si15 -0.00001 -0.00004 -0.00027
Si16 0.00003 0.00009 -0.00014
Si17 -0.00007 0.00001 0.00029
Si18 0.00004 -0.00023 0.00029
Si19 0.00002 0.00047 -0.00403
Si20 -0.00001 -0.00031 0.00019
Si21 0.00011 0.00021 0.00075
Si22 -0.00010 -0.00239 -0.00931
Si23 -0.00049 0.01242 -0.00903
Si24 -0.00004 -0.00017 -0.00035
Ni1 -0.00008 0.00003 -0.00018
Ni2 0.00010 -0.00003 0.00007
Ni3 -0.00005 0.00016 0.00025
Ni4 0.00013 -0.00003 -0.00016
Ni5 0.00001 0.00024 -0.00002
Ni6 0.00001 -0.00016 0.00002
Ni7 0.00001 0.00012 0.00005
Ni8 0.00000 -0.00042 -0.00021
Ni9 0.00006 0.00018 0.00031
Ni10 -0.00028 0.00007 0.00016
Ni11 -0.00003 0.00001 -0.00096
Ni12 0.00002 -0.00024 0.00067
Ni13 -0.00013 -0.00005 0.00006
Ni14 0.00007 -0.00012 0.00004
Ni15 -0.00003 -0.00013 -0.00003
Ni16 0.00032 0.00010 0.00001
Ni17 0.00000 0.00003 0.00005
Ni18 0.00000 -0.00029 -0.00004
Ni19 0.00020 0.00961 -0.03485
Ni20 -0.00012 0.00003 0.00005
Ni21 0.00002 0.00005 0.00056
Ni22 -0.00008 -0.00035 0.00097
Ni23 -0.00011 0.00020 -0.00048
Ni24 -0.00063 -0.01065 -0.02217
In1 -0.00001 -0.00008 -0.00012
In2 -0.00001 0.00009 -0.00005
In3 0.00164 -0.00860 0.11659
In4 0.00002 -0.00111 0.00091
In5 0.00002 0.00008 0.00025
In6 0.00007 0.00000 0.00066
In7 -0.00014 0.00015 0.00048
In8 0.00000 -0.00031 -0.00012
In9 0.00002 -0.00018 0.00001
In10 0.00001 0.00006 0.00005
In11 -0.00001 0.00140 -0.00120
In12 0.00011 -0.00060 -0.00090
In13 0.00011 0.00014 -0.00011
In14 0.00011 -0.01158 -0.03648
In15 -0.00071 0.01149 -0.00118
In16 -0.00008 -0.00017 -0.00026

In4 moved by 0.01500 0.00000 0.00000; energy -245368.080441
Si1 0.00005 0.00002 -0.00012
Si2 0.00005 -0.00019 0.00012
Si3 -0.00002 -0.00026 -0.00006
Si4 -0.00004 0.00011 -0.00007
Si5 -0.00002 0.00010 0.00012
Si6 0.00005 0.00000 -0.00005
Si7 0.00010 0.00072 -0.00054
Si8 0.00021 -0.00011 0.00006
Si9 -0.00029 -0.00005 0.00010
Si10 -0.00015 -0.00015 -0.00026
Si11 0.00010 0.00001 -0.00033
Si12 0.00049 0.00005 0.00008
Si13 -0.00005 0.00015 -0.00009
Si14 0.00004 -0.00009 0.00015
Si15 -0.00007 -0.00008 0.00004
Si16 0.00003 0.00011 0.00003
Si17 -0.00010 0.00005 0.00009
Si18 0.00007 -0.00009 -0.00010
Si19 0.00013 0.00013 -0.00008
Si20 -0.00002 -0.00027 0.00010
Si21 0.00012 0.00016 0.00061
Si22 0.00006 0.00011 -0.00005
Si23 0.00033 -0.00004 -0.00014
Si24 -0.00004 -0.00011 -0.00030
Ni1 -0.00008 0.00000 0.00001
Ni2 0.00008 -0.00001 0.00004
Ni3 -0.00004 -0.00001 0.00004
Ni4 0.00013 0.00004 -0.00007
Ni5 -0.00002 0.00023 0.00007
Ni6 -0.00003 -0.00014 0.00002
Ni7 -0.00001 0.00011 0.00009
Ni8 0.00036 -0.00006 -0.00007
Ni9 0.00006 0.00016 0.00028
Ni10 -0.00029 0.00006 0.00018
Ni11 -0.00041 0.00018 -0.00009
Ni12 0.00002 -0.00024 0.00068
Ni13 -0.00014 -0.00002 -0.00007
Ni14 0.00013 0.00001 0.00001
Ni15 -0.00003 -0.00008 -0.00004
Ni16 0.00031 0.00006 -0.00004
Ni17 0.00005 0.00019 0.00003
Ni18 -0.00001 -0.00019 -0.00013
Ni19 -0.00012 0.00000 0.00006
Ni20 -0.00012 -0.00002 0.00009
Ni21 0.00009 0.00002 -0.00005
Ni22 -0.00007 -0.00002 0.00011
Ni23 -0.00010 0.00020 -0.00050
Ni24 -0.00019 -0.00021 0.00012
In1 -0.00003 -0.00008 -0.00007
In2 0.00003 0.00005 -0.00003
In3 -0.00058 -0.00011 0.00006
In4 -0.02308 0.00020 0.00003
In5 -0.00314 0.00012 0.00007
In6 0.00007 -0.00002 0.00067
In7 -0.00014 0.00018 0.00046
In8 0.01329 0.00000 -0.00054
In9 -0.00002 -0.00009 -0.00001
In10 0.00003 0.00010 0.00006
In11 0.01515 -0.00036 0.00035
In12 0.00009 -0.00059 -0.00091
In13 0.00012 0.00014 0.00000
In14 -0.00250 -0.00011 -0.00024
In15 0.00017 0.00023 0.00028
In16 -0.00007 -0.00020 -0.00022

In4 moved by -0.01500 0.00000 0.00000; energy -245368.080449
Si1 -0.00012 0.00002 -0.00013
Si2 0.00007 -0.00016 0.00012
Si3 -0.00003 -0.00026 -0.00009
Si4 0.00007 0.00012 -0.00008
Si5 -0.00008 0.00009 0.00015
Si6 0.00007 -0.00003 -0.00004
Si7 0.00006 0.00070 -0.00057
Si8 -0.00028 -0.00010 0.00007
Si9 0.00027 -0.00006 0.00009
Si10 -0.00013 -0.00014 -0.00027
Si11 0.00010 0.00000 -0.00034
Si12 -0.00051 0.00004 0.00010
Si13 -0.00005 0.00013 -0.00008
Si14 0.00003 -0.00009 0.00014
Si15 0.00004 -0.00008 0.00004
Si16 0.00002 0.00012 0.00003
Si17 -0.00006 0.00003 0.00011
Si18 0.00002 -0.00010 -0.00011
Si19 -0.00006 0.00013 -0.00009
Si20 -0.00001 -0.00025 0.00010
Si21 0.00012 0.00015 0.00062
Si22 -0.00004 0.00011 -0.00008
Si23 -0.00034 -0.00003 -0.00016
Si24 -0.00005 -0.00011 -0.00031
Ni1 -0.00009 0.00000 0.00001
Ni2 0.00012 0.00000 0.00003
Ni3 -0.00007 0.00001 0.00004
Ni4 0.00014 0.00003 -0.00007
Ni5 0.00003 0.00023 0.00009
Ni6 0.00005 -0.00014 0.00001
Ni7 0.00001 0.00010 0.00011
Ni8 -0.00037 -0.00004 -0.00009
Ni9 0.00004 0.00016 0.00028
Ni10 -0.00027 0.00005 0.00019
Ni11 0.00035 0.00017 -0.00009
Ni12 0.00003 -0.00024 0.00067
Ni13 -0.00012 -0.00002 -0.00006
Ni14 0.00002 0.00002 0.00000
Ni15 -0.00004 -0.00008 -0.00004
Ni16 0.00032 0.00006 -0.00004
Ni17 -0.00004 0.00018 0.00005
Ni18 0.00000 -0.00018 -0.00014
Ni19 0.00014 0.00000 0.00009
Ni20 -0.00012 -0.00003 0.00008
Ni21 -0.00003 0.00001 -0.00006
Ni22 -0.00013 -0.00002 0.00012
Ni23 -0.00010 0.00019 -0.00049
Ni24 0.00026 -0.00021 0.00013
In1 0.00001 -0.00006 -0.00009
In2 -0.00004 0.00004 -0.00001
In3 0.00055 -0.00011 0.00008
In4 0.02306 0.00005 0.00018
In5 0.00318 0.00014 0.00011
In6 0.00005 -0.00002 0.00067
In7 -0.00013 0.00017 0.00045
In8 -0.01324 0.00010 -0.00068
In9 0.00004 -0.00008 -0.00003
In10 0.00000 0.00008 0.00008
In11 -0.01514 -0.00031 0.00032
In12 0.00011 -0.00058 -0.00088
In13 0.00012 0.00014 -0.00003
In14 0.00250 -0.00011 -0.00028
In15 -0.00022 0.00024 0.00028
In16 -0.00008 -0.00019 -0.00021

In4 moved by 0.00000 0.01500 0.00000; energy -245368.080296
Si1 -0.00004 0.00024 -0.00032
Si2 0.00006 -0.00011 0.00012
Si3 -0.00003 -0.00029 -0.00012
Si4 0.00002 0.00007 0.00007
Si5 -0.00006 0.00004 0.00030
Si6 0.00006 0.00000 -0.00003
Si7 0.00007 0.00065 -0.00058
Si8 -0.00004 -0.00014 -0.00047
Si9 -0.00002 0.00007 0.00117
Si10 -0.00013 -0.00014 -0.00028
Si11 0.00010 0.00003 -0.00036
Si12 0.00000 -0.00012 -0.00052
Si13 -0.00005 0.00017 -0.00005
Si14 0.00005 -0.00015 0.00011
Si15 -0.00002 -0.00012 0.00009
Si16 0.00003 0.00008 0.00008
Si17 -0.00008 0.00015 0.00010
Si18 0.00004 -0.00009 -0.00005
Si19 0.00003 0.00002 0.00032
Si20 -0.00001 -0.00027 0.00011
Si21 0.00012 0.00015 0.00061
Si22 0.00001 0.00021 -0.00021
Si23 -0.00001 0.00029 -0.00031
Si24 -0.00004 -0.00010 -0.00034
Ni1 -0.00010 0.00005 -0.00039
Ni2 0.00010 -0.00003 0.00008
Ni3 -0.00005 0.00024 0.00014
Ni4 0.00013 -0.00017 0.00022
Ni5 0.00000 0.00020 0.00005
Ni6 0.00001 -0.00010 0.00006
Ni7 -0.00001 0.00011 0.00014
Ni8 0.00000 0.00012 0.00010
Ni9 0.00005 0.00012 0.00031
Ni10 -0.00027 0.00010 0.00021
Ni11 -0.00003 -0.00061 -0.00206
Ni12 0.00002 -0.00024 0.00070
Ni13 -0.00013 -0.00002 -0.00008
Ni14 0.00007 0.00014 -0.00019
Ni15 -0.00003 -0.00011 -0.00002
Ni16 0.00032 0.00008 -0.00005
Ni17 0.00001 0.00021 0.00015
Ni18 -0.00001 -0.00019 -0.00024
Ni19 0.00001 -0.00035 0.00038
Ni20 -0.00012 -0.00003 0.00010
Ni21 0.00003 -0.00009 -0.00032
Ni22 -0.00011 0.00005 -0.00008
Ni23 -0.00010 0.00021 -0.00052
Ni24 0.00003 0.00008 0.00072
In1 -0.00001 -0.00002 -0.00004
In2 0.00000 -0.00002 0.00005
In3 -0.00001 0.00037 0.00128
In4 0.00006 -0.03907 0.01197
In5 0.00002 0.00079 0.01105
In6 0.00005 -0.00004 0.00064
In7 -0.00013 0.00016 0.00047
In8 -0.00002 0.01479 -0.01680
In9 0.00001 -0.00014 -0.00002
In10 0.00002 0.00012 0.00012
In11 -0.00001 0.02405 -0.01330
In12 0.00010 -0.00055 -0.00092
In13 0.00012 0.00014 0.00000
In14 0.00001 -0.00077 0.00660
In15 -0.00003 -0.00006 0.00024
In16 -0.00007 -0.00019 -0.00019

In4 moved by 0.00000 -0.01500 0.00000; energy -245368.080351
Si1 -0.00003 -0.00021 0.00007
Si2 0.00006 -0.00024 0.00011
Si3 -0.00003 -0.00024 -0.00004
Si4 0.00001 0.00016 -0.00022
Si5 -0.00004 0.00016 -0.00003
Si6 0.00006 -0.00002 -0.00007
Si7 0.00010 0.00075 -0.00052
Si8 -0.00004 -0.00005 0.00058
Si9 0.00000 -0.00017 -0.00097
Si10 -0.00015 -0.00015 -0.00025
Si11 0.00010 -0.00003 -0.00032
Si12 -0.00001 0.00021 0.00067
Si13 -0.00004 0.00011 -0.00012
Si14 0.00003 -0.00002 0.00018
Si15 -0.00001 -0.00005 0.00000
Si16 0.00002 0.00016 -0.00001
Si17 -0.00008 -0.00007 0.00009
Si18 0.00004 -0.00010 -0.00015
Si19 0.00004 0.00023 -0.00048
Si20 -0.00001 -0.00026 0.00010
Si21 0.00011 0.00016 0.00062
Si22 0.00001 0.00001 0.00007
Si23 0.00001 -0.00036 -0.00001
Si24 -0.00005 -0.00012 -0.00028
Ni1 -0.00007 -0.00003 0.00042
Ni2 0.00010 0.00001 -0.00001
Ni3 -0.00006 -0.00023 -0.00007
Ni4 0.00014 0.00024 -0.00036
Ni5 0.00001 0.00026 0.00011
Ni6 0.00001 -0.00019 -0.00002
Ni7 0.00001 0.00009 0.00006
Ni8 -0.00001 -0.00020 -0.00030
Ni9 0.00005 0.00020 0.00025
Ni10 -0.00029 0.00001 0.00015
Ni11 -0.00003 0.00098 0.00191
Ni12 0.00002 -0.00023 0.00064
Ni13 -0.00012 -0.00001 -0.00005
Ni14 0.00007 -0.00012 0.00018
Ni15 -0.00003 -0.00006 -0.00005
Ni16 0.00031 0.00003 -0.00003
Ni17 -0.00001 0.00016 -0.00007
Ni18 0.00000 -0.00018 -0.00003
Ni19 0.00001 0.00034 -0.00020
Ni20 -0.00012 -0.00002 0.00007
Ni21 0.00003 0.00012 0.00022
Ni22 -0.00010 -0.00009 0.00029
Ni23 -0.00010 0.00018 -0.00047
Ni24 0.00004 -0.00049 -0.00047
In1 -0.00001 -0.00011 -0.00013
In2 -0.00001 0.00011 -0.00009
In3 -0.00002 -0.00063 -0.00111
In4 -0.00008 0.03935 -0.01191
In5 0.00002 -0.00039 -0.01120
In6 0.00006 -0.00001 0.00069
In7 -0.00014 0.00019 0.00044
In8 0.00007 -0.01516 0.01580
In9 0.00002 -0.00004 0.00000
In10 0.00001 0.00005 0.00003
In11 0.00002 -0.02430 0.01397
In12 0.00010 -0.00062 -0.00087
In13 0.00011 0.00014 -0.00002
In14 0.00000 0.00044 -0.00691
In15 -0.00002 0.00054 0.00036
In16 -0.00008 -0.00020 -0.00024

In4 moved by 0.00051 0.00050 0.01498; energy -245368.080062
Si1 -0.00003 -0.00036 -0.00053
Si2 0.00005 -0.00011 0.00009
Si3 -0.00002 -0.00023 -0.00017
Si4 0.00001 0.00031 -0.00041
Si5 -0.00004 0.00001 0.00017
Si6 0.00005 -0.00012 0.00015
Si7 0.00009 0.00066 -0.00060
Si8 -0.00003 0.00017 0.00009
Si9 -0.00001 0.00042 0.00160
Si10 -0.00014 -0.00012 -0.00032
Si11 0.00011 -0.00001 -0.00040
Si12 0.00000 -0.00125 0.00282
Si13 -0.00004 0.00017 -0.00008
Si14 0.00004 -0.00006 0.00001
Si15 -0.00002 -0.00026 0.00027
Si16 0.00003 0.00011 0.00012
Si17 -0.00008 -0.00001 0.00005
Si18 0.00004 0.00002 -0.00014
Si19 0.00004 0.00014 -0.00066
Si20 -0.00001 -0.00027 0.00009
Si21 0.00011 0.00014 0.00065
Si22 0.00001 0.00026 0.00074
Si23 0.00001 0.00051 -0.00084
Si24 -0.00004 -0.00015 -0.00025
Ni1 -0.00008 -0.00002 0.00059
Ni2 0.00010 -0.00005 0.00004
Ni3 -0.00005 0.00027 0.00016
Ni4 0.00014 0.00012 -0.00011
Ni5 0.00000 0.00022 0.00013
Ni6 0.00001 -0.00011 -0.00006
Ni7 0.00001 0.00014 0.00016
Ni8 0.00000 0.00040 -0.00258
Ni9 0.00005 0.00014 0.00025
Ni10 -0.00028 0.00007 0.00025
Ni11 -0.00004 -0.00011 -0.00522
Ni12 0.00003 -0.00028 0.00069
Ni13 -0.00013 0.00003 -0.00006
Ni14 0.00007 -0.00010 -0.00023
Ni15 -0.00004 -0.00006 0.00001
Ni16 0.00032 0.00006 -0.00009
Ni17 0.00000 0.00025 0.00015
Ni18 -0.00001 -0.00025 -0.00012
Ni19 0.00001 -0.00029 0.00004
Ni20 -0.00011 -0.00003 0.00003
Ni21 0.00004 0.00018 0.00025
Ni22 -0.00011 -0.00007 0.00053
Ni23 -0.00011 0.00022 -0.00054
Ni24 0.00003 -0.00034 -0.00192
In1 0.00000 0.00001 -0.00014
In2 -0.00001 -0.00011 -0.00011
In3 -0.00002 0.00078 -0.00079
In4 -0.00085 0.01070 -0.07779
In5 -0.00012 0.01111 0.03447
In6 0.00007 -0.00003 0.00065
In7 -0.00015 0.00019 0.00048
In8 0.00051 -0.01414 0.01378
In9 0.00001 0.00001 -0.00005
In10 0.00002 -0.00005 0.00003
In11 0.00056 -0.01526 0.00702
In12 0.00009 -0.00056 -0.00096
In13 0.00012 0.00016 0.00005
In14 -0.00009 0.00692 0.02837
In15 -0.00003 0.00012 0.00037
In16 -0.00008 -0.00021 -0.00017

In4 moved by -0.00051 -0.00050 -0.01498; energy -245368.080004
Si1 -0.00004 0.00042 0.00028
Si2 0.00006 -0.00023 0.00014
Si3 -0.00003 -0.00030 0.00003
Si4 0.00002 -0.00009 0.00027
Si5 -0.00006 0.00019 0.00009
Si6 0.00007 0.00010 -0.00025
Si7 0.00008 0.00075 -0.00050
Si8 -0.00005 -0.00037 0.00002
Si9 0.00000 -0.00054 -0.00137
Si10 -0.00014 -0.00018 -0.00021
Si11 0.00009 0.00001 -0.00028
Si12 -0.00002 0.00132 -0.00272
Si13 -0.00005 0.00012 -0.00010
Si14 0.00004 -0.00012 0.00028
Si15 -0.00001 0.00010 -0.00019
Si16 0.00002 0.00013 -0.00005
Si17 -0.00008 0.00009 0.00015
Si18 0.00005 -0.00022 -0.00008
Si19 0.00003 0.00011 0.00048
Si20 -0.00001 -0.00026 0.00011
Si21 0.00012 0.00018 0.00058
Si22 0.00001 -0.00003 -0.00091
Si23 -0.00001 -0.00057 0.00055
Si24 -0.00005 -0.00007 -0.00036
Ni1 -0.00009 0.00003 -0.00058
Ni2 0.00010 0.00004 0.00003
Ni3 -0.00006 -0.00025 -0.00007
Ni4 0.00014 -0.00006 -0.00005
Ni5 0.00001 0.00025 0.00003
Ni6 0.00000 -0.00019 0.00009
Ni7 0.00000 0.00007 0.00004
Ni8 -0.00001 -0.00051 0.00237
Ni9 0.00006 0.00018 0.00031
Ni10 -0.00029 0.00004 0.00012
Ni11 -0.00002 0.00044 0.00502
Ni12 0.00002 -0.00020 0.00065
Ni13 -0.00012 -0.00007 -0.00006
Ni14 0.00007 0.00012 0.00023
Ni15 -0.00003 -0.00010 -0.00008
Ni16 0.00032 0.00005 0.00001
Ni17 0.00001 0.00012 -0.00007
Ni18 0.00000 -0.00012 -0.00015
Ni19 0.00001 0.00030 0.00014
Ni20 -0.00013 -0.00002 0.00013
Ni21 0.00002 -0.00014 -0.00036
Ni22 -0.00010 0.00002 -0.00029
Ni23 -0.00010 0.00017 -0.00045
Ni24 0.00004 -0.00009 0.00217
In1 -0.00002 -0.00013 -0.00002
In2 0.00001 0.00020 0.00007
In3 -0.00001 -0.00107 0.00087
In4 0.00084 -0.01048 0.07862
In5 0.00017 -0.01152 -0.03637
In6 0.00005 -0.00002 0.00068
In7 -0.00012 0.00016 0.00044
In8 -0.00051 0.01410 -0.01445
In9 0.00001 -0.00018 0.00002
In10 0.00001 0.00023 0.00011
In11 -0.00052 0.01502 -0.00707
In12 0.00011 -0.00061 -0.00084
In13 0.00011 0.00012 -0.00007
In14 0.00008 -0.00664 -0.02709
In15 -0.00001 0.00039 0.00021
In16 -0.00008 -0.00018 -0.00026

In5 moved by 0.01500 0.00000 0.00000; energy -245368.080242
Si1 0.00050 0.00002 -0.00013
Si2 0.00006 -0.00017 0.00011
Si3 -0.00006 -0.00026 -0.00008
Si4 -0.00023 0.00012 -0.00007
Si5 0.00017 0.00010 0.00014
Si6 0.00004 -0.00002 -0.00005
Si7 0.00005 0.00071 -0.00056
Si8 0.00042 -0.00010 0.00005
Si9 0.00312 -0.00009 0.00015
Si10 -0.00011 -0.00014 -0.00027
Si11 0.00009 0.00000 -0.00034
Si12 0.01499 0.00032 -0.00026
Si13 -0.00005 0.00014 -0.00008
Si14 0.00004 -0.00009 0.00014
Si15 -0.00003 -0.00008 0.00003
Si16 0.00003 0.00012 0.00004
Si17 -0.00009 0.00003 0.00009
Si18 0.00005 -0.00010 -0.00011
Si19 0.00003 0.00013 -0.00009
Si20 -0.00002 -0.00026 0.00010
Si21 0.00012 0.00016 0.00062
Si22 -0.00002 0.00011 -0.00007
Si23 0.00009 -0.00003 -0.00015
Si24 -0.00004 -0.00011 -0.00031
Ni1 -0.00003 0.00000 0.00001
Ni2 0.00013 -0.00002 0.00004
Ni3 0.00013 0.00000 0.00003
Ni4 -0.00072 0.00004 -0.00008
Ni5 -0.00002 0.00024 0.00009
Ni6 -0.00013 -0.00014 0.00000
Ni7 0.00001 0.00011 0.00009
Ni8 -0.00516 -0.00006 -0.00003
Ni9 0.00006 0.00017 0.00028
Ni10 -0.00031 0.00005 0.00018
Ni11 0.01995 -0.00008 -0.00071
Ni12 0.00004 -0.00024 0.00067
Ni13 -0.00012 -0.00002 -0.00007
Ni14 0.00006 0.00001 0.00001
Ni15 -0.00004 -0.00008 -0.00003
Ni16 0.00032 0.00006 -0.00004
Ni17 -0.00002 0.00019 0.00004
Ni18 -0.00002 -0.00019 -0.00013
Ni19 -0.00001 0.00001 0.00008
Ni20 -0.00012 -0.00003 0.00008
Ni21 0.00000 0.00001 -0.00006
Ni22 -0.00003 -0.00002 0.00012
Ni23 -0.00011 0.00020 -0.00049
Ni24 0.00013 -0.00021 0.00013
In1 -0.00003 -0.00006 -0.00008
In2 0.00003 0.00004 -0.00001
In3 -0.00001 -0.00011 0.00006
In4 -0.00317 0.00006 -0.00005
In5 -0.05028 0.00056 0.00066
In6 0.00007 -0.00002 0.00067
In7 -0.00014 0.00018 0.00046
In8 0.02014 -0.00062 0.00007
In9 0.00000 -0.00008 -0.00001
In10 0.00003 0.00009 0.00007
In11 0.00041 -0.00003 0.00003
In12 0.00011 -0.00059 -0.00090
In13 0.00011 0.00014 -0.00001
In14 -0.00056 -0.00008 -0.00017
In15 0.00025 0.00023 0.00028
In16 -0.00008 -0.00019 -0.00022

In5 moved by -0.01500 0.00000 0.00000; energy -245368.080243
Si1 -0.00057 0.00001 -0.00012
Si2 0.00005 -0.00018 0.00012
Si3 0.00001 -0.00026 -0.00006
Si4 0.00026 0.00011 -0.00007
Si5 -0.00027 0.00010 0.00013
Si6 0.00008 0.00000 -0.00005
Si7 0.00011 0.00070 -0.00055
Si8 -0.00049 -0.00007 0.00006
Si9 -0.00314 -0.00008 0.00015
Si10 -0.00016 -0.00015 -0.00027
Si11 0.00011 0.00001 -0.00034
Si12 -0.01500 0.00031 -0.00027
Si13 -0.00004 0.00014 -0.00009
Si14 0.00003 -0.00008 0.00015
Si15 0.00000 -0.00008 0.00004
Si16 0.00003 0.00012 0.00003
Si17 -0.00007 0.00005 0.00011
Si18 0.00004 -0.00010 -0.00011
Si19 0.00004 0.00012 -0.00009
Si20 -0.00001 -0.00027 0.00010
Si21 0.00011 0.00016 0.00061
Si22 0.00004 0.00011 -0.00007
Si23 -0.00009 -0.00003 -0.00015
Si24 -0.00005 -0.00011 -0.00031
Ni1 -0.00014 0.00000 0.00000
Ni2 0.00008 0.00000 0.00003
Ni3 -0.00024 0.00001 0.00004
Ni4 0.00099 0.00004 -0.00008
Ni5 0.00003 0.00023 0.00008
Ni6 0.00015 -0.00014 0.00003
Ni7 0.00000 0.00010 0.00011
Ni8 0.00515 -0.00008 -0.00004
Ni9 0.00004 0.00016 0.00027
Ni10 -0.00025 0.00006 0.00018
Ni11 -0.02001 -0.00009 -0.00074
Ni12 0.00000 -0.00023 0.00067
Ni13 -0.00013 -0.00002 -0.00006
Ni14 0.00008 0.00002 0.00000
Ni15 -0.00003 -0.00009 -0.00004
Ni16 0.00031 0.00006 -0.00004
Ni17 0.00002 0.00018 0.00004
Ni18 0.00001 -0.00018 -0.00013
Ni19 0.00003 -0.00001 0.00008
Ni20 -0.00012 -0.00003 0.00009
Ni21 0.00006 0.00002 -0.00005
Ni22 -0.00017 -0.00002 0.00011
Ni23 -0.00009 0.00020 -0.00050
Ni24 -0.00006 -0.00020 0.00013
In1 0.00001 -0.00007 -0.00008
In2 -0.00004 0.00005 -0.00003
In3 -0.00002 -0.00013 0.00007
In4 0.00315 0.00006 0.00001
In5 0.05032 0.00053 0.00069
In6 0.00005 -0.00002 0.00066
In7 -0.00012 0.00017 0.00045
In8 -0.02009 -0.00057 0.00002
In9 0.00002 -0.00009 -0.00003
In10 0.00000 0.00009 0.00007
In11 -0.00040 -0.00002 0.00003
In12 0.00009 -0.00059 -0.00090
In13 0.00012 0.00014 -0.00001
In14 0.00057 -0.00009 -0.00018
In15 -0.00030 0.00024 0.00029
In16 -0.00008 -0.00020 -0.00021

In5 moved by 0.00000 0.01500 0.00000; energy -245368.080153
Si1 -0.00003 -0.00001 0.00001
Si2 0.00006 -0.00025 0.00014
Si3 -0.00002 -0.00024 -0.00003
Si4 0.00002 0.00033 -0.00025
Si5 -0.00005 0.00006 -0.00037
Si6 0.00006 0.00000 -0.00001
Si7 0.00008 0.00076 -0.00059
Si8 -0.00004 -0.00100 0.00032
Si9 -0.00001 0.00580 0.00239
Si10 -0.00014 -0.00016 -0.00024
Si11 0.00009 -0.00003 -0.00032
Si12 0.00000 0.01417 -0.01109
Si13 -0.00005 0.00014 -0.00012
Si14 0.00004 -0.00007 0.00018
Si15 -0.00002 -0.00005 -0.00005
Si16 0.00003 0.00010 0.00001
Si17 -0.00008 0.00004 0.00012
Si18 0.00004 -0.00011 -0.00011
Si19 0.00004 0.00020 -0.00007
Si20 -0.00001 -0.00027 0.00013
Si21 0.00011 0.00017 0.00060
Si22 0.00001 0.00011 -0.00046
Si23 -0.00001 0.00002 -0.00029
Si24 -0.00003 -0.00011 -0.00031
Ni1 -0.00008 -0.00030 0.00062
Ni2 0.00010 -0.00003 -0.00006
Ni3 -0.00006 0.00020 -0.00071
Ni4 0.00014 0.00013 0.00141
Ni5 0.00000 0.00026 0.00011
Ni6 0.00001 -0.00013 0.00038
Ni7 0.00000 0.00012 0.00002
Ni8 0.00000 0.00125 -0.00967
Ni9 0.00006 0.00022 0.00029
Ni10 -0.00028 -0.00001 0.00015
Ni11 -0.00003 -0.00105 0.00674
Ni12 0.00002 -0.00024 0.00065
Ni13 -0.00013 -0.00003 -0.00001
Ni14 0.00007 0.00007 -0.00003
Ni15 -0.00004 -0.00009 -0.00003
Ni16 0.00032 0.00006 -0.00005
Ni17 -0.00001 0.00016 0.00004
Ni18 0.00000 -0.00019 -0.00011
Ni19 0.00001 0.00014 0.00026
Ni20 -0.00012 -0.00001 0.00009
Ni21 0.00003 0.00006 0.00000
Ni22 -0.00011 -0.00012 0.00028
Ni23 -0.00010 0.00020 -0.00048
Ni24 0.00004 -0.00024 0.00097
In1 -0.00002 -0.00015 0.00001
In2 0.00000 -0.00006 -0.00006
In3 -0.00001 -0.00061 0.00014
In4 -0.00002 0.00061 0.01146
In5 0.00002 -0.05937 0.01089
In6 0.00005 -0.00003 0.00066
In7 -0.00012 0.00022 0.00046
In8 0.00002 0.03918 -0.01333
In9 0.00000 -0.00010 0.00002
In10 0.00003 0.00012 0.00003
In11 0.00000 -0.00034 -0.00089
In12 0.00011 -0.00061 -0.00088
In13 0.00011 0.00013 -0.00001
In14 0.00001 0.00039 0.00074
In15 -0.00002 0.00073 0.00052
In16 -0.00008 -0.00018 -0.00020

In5 moved by 0.00000 -0.01500 0.00000; energy -245368.080190
Si1 -0.00003 0.00006 -0.00027
Si2 0.00006 -0.00009 0.00009
Si3 -0.00003 -0.00029 -0.00012
Si4 0.00001 -0.00011 0.00011
Si5 -0.00005 0.00014 0.00064
Si6 0.00006 -0.00003 -0.00008
Si7 0.00008 0.00065 -0.00051
Si8 -0.00003 0.00079 -0.00022
Si9 -0.00001 -0.00587 -0.00227
Si10 -0.00014 -0.00013 -0.00030
Si11 0.00011 0.00004 -0.00036
Si12 -0.00002 -0.01392 0.01087
Si13 -0.00004 0.00014 -0.00005
Si14 0.00003 -0.00011 0.00011
Si15 -0.00001 -0.00011 0.00013
Si16 0.00003 0.00013 0.00005
Si17 -0.00008 0.00004 0.00008
Si18 0.00004 -0.00009 -0.00010
Si19 0.00003 0.00006 -0.00009
Si20 -0.00001 -0.00026 0.00008
Si21 0.00012 0.00015 0.00064
Si22 0.00001 0.00011 0.00032
Si23 0.00001 -0.00009 -0.00002
Si24 -0.00006 -0.00011 -0.00030
Ni1 -0.00008 0.00030 -0.00060
Ni2 0.00010 0.00001 0.00013
Ni3 -0.00005 -0.00019 0.00080
Ni4 0.00013 -0.00005 -0.00155
Ni5 0.00001 0.00020 0.00005
Ni6 0.00001 -0.00016 -0.00034
Ni7 0.00001 0.00008 0.00018
Ni8 -0.00001 -0.00144 0.00951
Ni9 0.00005 0.00011 0.00027
Ni10 -0.00028 0.00012 0.00022
Ni11 -0.00003 0.00160 -0.00705
Ni12 0.00002 -0.00023 0.00069
Ni13 -0.00013 -0.00001 -0.00012
Ni14 0.00007 -0.00004 0.00003
Ni15 -0.00003 -0.00008 -0.00005
Ni16 0.00032 0.00005 -0.00003
Ni17 0.00001 0.00021 0.00005
Ni18 -0.00001 -0.00019 -0.00016
Ni19 0.00002 -0.00014 -0.00009
Ni20 -0.00012 -0.00004 0.00007
Ni21 0.00003 -0.00003 -0.00011
Ni22 -0.00010 0.00007 -0.00006
Ni23 -0.00010 0.00020 -0.00050
Ni24 0.00003 -0.00018 -0.00072
In1 -0.00001 0.00002 -0.00017
In2 -0.00001 0.00015 0.00003
In3 -0.00002 0.00037 0.00001
In4 0.00000 -0.00056 -0.01113
In5 0.00002 0.05976 -0.01133
In6 0.00007 -0.00002 0.00067
In7 -0.00015 0.00012 0.00045
In8 0.00003 -0.03994 0.01365
In9 0.00002 -0.00007 -0.00006
In10 0.00001 0.00006 0.00011
In11 0.00001 0.00029 0.00092
In12 0.00009 -0.00056 -0.00091
In13 0.00012 0.00015 -0.00001
In14 0.00000 -0.00060 -0.00108
In15 -0.00002 -0.00025 0.00004
In16 -0.00008 -0.00021 -0.00023

In5 moved by 0.00051 0.00050 0.01498; energy -245368.079805
Si1 -0.00002 -0.00038 0.00077
Si2 0.00006 -0.00028 0.00031
Si3 -0.00003 -0.00022 0.00008
Si4 0.00001 0.00005 0.00021
Si5 -0.00004 0.00023 -0.00029
Si6 0.00006 -0.00001 -0.00019
Si7 0.00008 0.00077 -0.00067
Si8 -0.00002 -0.00043 0.00403
Si9 0.00010 0.00246 0.00936
Si10 -0.00014 -0.00019 -0.00039
Si11 0.00010 0.00007 -0.00032
Si12 0.00049 -0.01241 0.00906
Si13 -0.00004 0.00012 -0.00009
Si14 0.00004 0.00004 0.00018
Si15 -0.00002 -0.00004 -0.00003
Si16 0.00003 0.00012 -0.00002
Si17 -0.00008 0.00005 0.00006
Si18 0.00004 -0.00004 -0.00006
Si19 0.00003 -0.00002 -0.00027
Si20 -0.00001 -0.00024 0.00010
Si21 0.00011 0.00016 0.00060
Si22 0.00001 0.00022 -0.00015
Si23 0.00001 -0.00030 -0.00070
Si24 -0.00005 -0.00011 -0.00033
Ni1 -0.00008 0.00013 0.00007
Ni2 0.00010 0.00003 -0.00013
Ni3 -0.00005 -0.00004 -0.00060
Ni4 0.00011 0.00038 -0.00093
Ni5 0.00001 0.00033 -0.00002
Ni6 0.00001 0.00000 0.00001
Ni7 0.00000 0.00005 0.00015
Ni8 -0.00019 -0.00962 0.03475
Ni9 0.00006 0.00023 0.00028
Ni10 -0.00029 -0.00001 0.00015
Ni11 0.00063 0.01065 0.02215
Ni12 0.00002 -0.00026 0.00068
Ni13 -0.00013 -0.00001 -0.00010
Ni14 0.00008 -0.00002 0.00018
Ni15 -0.00004 -0.00010 -0.00006
Ni16 0.00032 0.00005 -0.00002
Ni17 0.00000 0.00020 0.00003
Ni18 0.00000 -0.00018 -0.00003
Ni19 0.00001 0.00038 0.00021
Ni20 -0.00012 -0.00003 0.00013
Ni21 0.00002 -0.00014 -0.00026
Ni22 -0.00010 0.00003 0.00022
Ni23 -0.00010 0.00019 -0.00046
Ni24 0.00004 -0.00004 0.00099
In1 -0.00001 -0.00005 -0.00003
In2 0.00000 0.00015 -0.00005
In3 -0.00003 -0.00008 -0.00020
In4 -0.00015 0.01158 0.03648
In5 -0.00164 0.00859 -0.11659
In6 0.00006 0.00000 0.00070
In7 -0.00014 0.00016 0.00053
In8 0.00074 -0.01151 0.00118
In9 0.00002 -0.00012 0.00001
In10 0.00001 0.00010 0.00012
In11 0.00002 -0.00145 0.00125
In12 0.00010 -0.00061 -0.00087
In13 0.00012 0.00016 -0.00005
In14 -0.00002 0.00110 -0.00101
In15 0.00000 0.00033 0.00012
In16 -0.00008 -0.00019 -0.00023

In5 moved by -0.00051 -0.00050 -0.01498; energy -245368.079673
Si1 -0.00005 0.00041 -0.00100
Si2 0.00006 -0.00006 -0.00007
Si3 -0.00003 -0.00031 -0.00023
Si4 0.00002 0.00019 -0.00033
Si5 -0.00006 -0.00005 0.00055
Si6 0.00006 -0.00002 0.00009
Si7 0.00009 0.00065 -0.00044
Si8 -0.00005 0.00024 -0.00403
Si9 -0.00012 -0.00269 -0.00941
Si10 -0.00014 -0.00010 -0.00014
Si11 0.00010 -0.00006 -0.00036
Si12 -0.00055 0.01288 -0.00899
Si13 -0.00005 0.00016 -0.00009
Si14 0.00004 -0.00022 0.00011
Si15 -0.00001 -0.00012 0.00011
Si16 0.00003 0.00011 0.00008
Si17 -0.00008 0.00003 0.00014
Si18 0.00004 -0.00015 -0.00016
Si19 0.00003 0.00027 0.00010
Si20 -0.00002 -0.00028 0.00011
Si21 0.00012 0.00016 0.00064
Si22 0.00001 0.00001 0.00000
Si23 -0.00001 0.00023 0.00038
Si24 -0.00005 -0.00011 -0.00028
Ni1 -0.00009 -0.00013 -0.00003
Ni2 0.00010 -0.00004 0.00019
Ni3 -0.00006 0.00002 0.00064
Ni4 0.00016 -0.00029 0.00076
Ni5 0.00000 0.00014 0.00018
Ni6 0.00001 -0.00028 0.00002
Ni7 0.00000 0.00015 0.00005
Ni8 0.00019 0.01031 -0.03763
Ni9 0.00005 0.00009 0.00027
Ni10 -0.00028 0.00011 0.00022
Ni11 -0.00077 -0.01078 -0.02311
Ni12 0.00002 -0.00022 0.00066
Ni13 -0.00013 -0.00003 -0.00002
Ni14 0.00007 0.00004 -0.00017
Ni15 -0.00003 -0.00007 -0.00001
Ni16 0.00032 0.00007 -0.00006
Ni17 0.00000 0.00018 0.00005
Ni18 -0.00001 -0.00019 -0.00024
Ni19 0.00001 -0.00038 -0.00003
Ni20 -0.00012 -0.00002 0.00004
Ni21 0.00003 0.00017 0.00014
Ni22 -0.00011 -0.00008 0.00001
Ni23 -0.00010 0.00021 -0.00053
Ni24 0.00003 -0.00038 -0.00074
In1 -0.00001 -0.00007 -0.00013
In2 0.00000 -0.00007 0.00001
In3 -0.00001 -0.00018 0.00030
In4 0.00011 -0.01071 -0.03437
In5 0.00178 -0.00960 0.11888
In6 0.00006 -0.00005 0.00063
In7 -0.00013 0.00019 0.00038
In8 -0.00066 0.01103 -0.00198
In9 0.00000 -0.00005 -0.00004
In10 0.00002 0.00008 0.00002
In11 -0.00001 0.00143 -0.00118
In12 0.00010 -0.00056 -0.00093
In13 0.00012 0.00012 0.00003
In14 0.00003 -0.00134 0.00070
In15 -0.00004 0.00019 0.00043
In16 -0.00007 -0.00020 -0.00020

In6 moved by 0.01500 0.00000 0.00000; energy -245368.080522
Si1 -0.00001 0.00003 -0.00012
Si2 0.00008 -0.00017 0.00012
Si3 -0.00006 -0.00026 -0.00008
Si4 0.00002 0.00011 -0.00007
Si5 -0.00005 0.00011 0.00013
Si6 -0.00001 -0.00002 -0.00006
Si7 0.00035 0.00070 -0.00056
Si8 -0.00003 -0.00010 0.00007
Si9 -0.00002 -0.00006 0.00009
Si10 -0.00033 -0.00016 -0.00026
Si11 0.00059 0.00001 -0.00039
Si12 -0.00002 0.00003 0.00010
Si13 -0.00002 0.00015 -0.00009
Si14 0.00002 -0.00009 0.00015
Si15 -0.00001 -0.00008 0.00005
Si16 -0.00002 0.00012 0.00003
Si17 -0.00003 0.00004 0.00010
Si18 0.00003 -0.00010 -0.00011
Si19 0.00002 0.00013 -0.00009
Si20 -0.00001 -0.00026 0.00011
Si21 0.00017 0.00015 0.00060
Si22 0.00001 0.00012 -0.00006
Si23 -0.00001 -0.00004 -0.00015
Si24 0.00007 -0.00011 -0.00031
Ni1 -0.00012 0.00001 0.00002
Ni2 0.00015 0.00000 0.00003
Ni3 -0.00006 0.00000 0.00003
Ni4 0.00015 0.00004 -0.00007
Ni5 0.00007 0.00023 0.00010
Ni6 0.00004 -0.00015 0.00001
Ni7 -0.00098 0.00011 0.00017
Ni8 0.00001 -0.00005 -0.00010
Ni9 0.00016 0.00016 0.00028
Ni10 0.00001 0.00006 0.00019
Ni11 -0.00003 0.00019 -0.00008
Ni12 -0.00083 -0.00023 0.00064
Ni13 -0.00013 -0.00002 -0.00006
Ni14 0.00009 0.00001 -0.00001
Ni15 -0.00001 -0.00008 -0.00003
Ni16 0.00031 0.00005 -0.00004
Ni17 -0.00001 0.00019 0.00005
Ni18 0.00000 -0.00019 -0.00014
Ni19 0.00000 0.00001 0.00007
Ni20 -0.00006 -0.00002 0.00009
Ni21 0.00004 0.00002 -0.00006
Ni22 -0.00011 -0.00003 0.00011
Ni23 -0.00036 0.00020 -0.00047
Ni24 0.00004 -0.00022 0.00012
In1 0.00006 -0.00006 -0.00009
In2 -0.00004 0.00005 -0.00002
In3 -0.00002 -0.00010 0.00006
In4 0.00000 0.00007 0.00011
In5 0.00003 0.00011 -0.00002
In6 -0.01400 0.00032 0.00027
In7 0.01795 -0.00011 0.00074
In8 0.00002 -0.00021 -0.00027
In9 0.00005 -0.00009 -0.00002
In10 -0.00003 0.00009 0.00008
In11 0.00001 -0.00003 0.00001
In12 -0.00333 -0.00069 -0.00073
In13 0.00011 0.00015 -0.00003
In14 -0.00001 -0.00008 -0.00019
In15 -0.00002 0.00023 0.00030
In16 0.00009 -0.00019 -0.00024

In6 moved by -0.01500 0.00000 0.00000; energy -245368.080504
Si1 -0.00006 0.00002 -0.00013
Si2 0.00003 -0.00017 0.00012
Si3 0.00001 -0.00027 -0.00007
Si4 0.00001 0.00012 -0.00007
Si5 -0.00005 0.00009 0.00013
Si6 0.00012 -0.00001 -0.00004
Si7 -0.00018 0.00071 -0.00056
Si8 -0.00004 -0.00010 0.00006
Si9 0.00000 -0.00005 0.00011
Si10 0.00005 -0.00014 -0.00025
Si11 -0.00039 -0.00002 -0.00041
Si12 0.00000 0.00003 0.00008
Si13 -0.00007 0.00014 -0.00008
Si14 0.00005 -0.00009 0.00014
Si15 -0.00002 -0.00008 0.00003
Si16 0.00008 0.00012 0.00004
Si17 -0.00013 0.00005 0.00010
Si18 0.00006 -0.00010 -0.00010
Si19 0.00004 0.00012 -0.00008
Si20 -0.00001 -0.00026 0.00010
Si21 0.00006 0.00016 0.00063
Si22 0.00001 0.00011 -0.00008
Si23 0.00000 -0.00002 -0.00015
Si24 -0.00017 -0.00011 -0.00032
Ni1 -0.00005 -0.00001 0.00000
Ni2 0.00006 -0.00001 0.00004
Ni3 -0.00004 0.00000 0.00003
Ni4 0.00012 0.00004 -0.00007
Ni5 -0.00006 0.00023 0.00006
Ni6 -0.00002 -0.00013 0.00003
Ni7 0.00098 0.00011 0.00010
Ni8 -0.00002 -0.00004 -0.00010
Ni9 -0.00006 0.00017 0.00028
Ni10 -0.00058 0.00006 0.00018
Ni11 -0.00003 0.00017 -0.00010
Ni12 0.00088 -0.00023 0.00067
Ni13 -0.00012 -0.00001 -0.00007
Ni14 0.00005 0.00002 0.00001
Ni15 -0.00006 -0.00009 -0.00005
Ni16 0.00033 0.00006 -0.00004
Ni17 0.00001 0.00019 0.00004
Ni18 -0.00001 -0.00019 -0.00012
Ni19 0.00002 0.00000 0.00009
Ni20 -0.00018 -0.00002 0.00009
Ni21 0.00002 0.00002 -0.00005
Ni22 -0.00009 -0.00002 0.00012
Ni23 0.00016 0.00020 -0.00050
Ni24 0.00003 -0.00020 0.00013
In1 -0.00009 -0.00006 -0.00007
In2 0.00004 0.00005 -0.00002
In3 -0.00001 -0.00014 0.00008
In4 -0.00002 0.00009 0.00008
In5 0.00001 0.00013 -0.00003
In6 0.01412 0.00013 0.00060
In7 -0.01822 0.00004 0.00062
In8 0.00003 -0.00023 -0.00025
In9 -0.00003 -0.00009 -0.00002
In10 0.00006 0.00009 0.00006
In11 0.00000 -0.00002 0.00001
In12 0.00353 -0.00059 -0.00097
In13 0.00012 0.00014 0.00001
In14 0.00001 -0.00012 -0.00016
In15 -0.00003 0.00025 0.00028
In16 -0.00024 -0.00020 -0.00020

In6 moved by 0.00000 0.01500 0.00000; energy -245368.080009
Si1 -0.00003 0.00007 -0.00017
Si2 0.00005 -0.00011 0.00031
Si3 -0.00003 -0.00012 -0.00006
Si4 0.00002 0.00008 -0.00010
Si5 -0.00004 0.00015 0.00003
Si6 0.00006 -0.00004 0.00008
Si7 0.00009 0.00032 0.00001
Si8 -0.00003 -0.00014 0.00014
Si9 -0.00001 -0.00002 0.00014
Si10 -0.00013 0.00077 -0.00332
Si11 0.00006 0.00298 0.01100
Si12 0.00000 0.00002 0.00009
Si13 -0.00005 0.00022 -0.00017
Si14 0.00003 -0.00008 0.00010
Si15 -0.00001 -0.00010 0.00007
Si16 0.00003 0.00015 0.00013
Si17 -0.00007 -0.00010 0.00022
Si18 0.00004 -0.00015 -0.00011
Si19 0.00004 0.00014 -0.00014
Si20 -0.00002 -0.00016 -0.00043
Si21 0.00012 0.00025 0.00106
Si22 0.00002 0.00008 -0.00005
Si23 -0.00001 -0.00003 -0.00009
Si24 -0.00004 -0.00074 -0.00108
Ni1 -0.00009 0.00002 0.00009
Ni2 0.00010 -0.00011 -0.00107
Ni3 -0.00005 0.00003 0.00006
Ni4 0.00014 0.00000 -0.00003
Ni5 0.00000 0.00029 0.00024
Ni6 0.00002 -0.00018 -0.00008
Ni7 0.00001 0.00092 0.00155
Ni8 -0.00001 -0.00004 -0.00022
Ni9 0.00005 0.00025 -0.00070
Ni10 -0.00028 -0.00018 0.00049
Ni11 -0.00003 0.00015 -0.00007
Ni12 0.00003 -0.00036 0.00657
Ni13 -0.00013 0.00008 -0.00020
Ni14 0.00008 0.00000 0.00004
Ni15 -0.00003 -0.00038 0.00008
Ni16 0.00032 0.00020 0.00041
Ni17 -0.00001 0.00020 0.00007
Ni18 0.00000 -0.00014 -0.00018
Ni19 0.00000 0.00000 0.00019
Ni20 -0.00013 -0.00001 0.00097
Ni21 0.00003 -0.00002 0.00000
Ni22 -0.00010 0.00003 0.00010
Ni23 -0.00010 0.00002 -0.00020
Ni24 0.00004 -0.00018 0.00008
In1 0.00000 0.00000 0.00016
In2 -0.00001 0.00011 -0.00008
In3 -0.00001 -0.00010 0.00005
In4 -0.00001 0.00007 0.00009
In5 0.00002 0.00011 0.00001
In6 0.00014 -0.07485 -0.00140
In7 -0.00017 0.03503 -0.00681
In8 0.00003 -0.00025 -0.00027
In9 0.00001 -0.00003 -0.00005
In10 0.00001 0.00003 0.00015
In11 0.00000 -0.00001 0.00000
In12 0.00008 0.03550 -0.00872
In13 0.00010 0.00076 -0.00131
In14 0.00001 -0.00008 -0.00019
In15 -0.00002 0.00021 0.00030
In16 -0.00007 -0.00051 0.00223

In6 moved by 0.00000 -0.01500 0.00000; energy -245368.080105
Si1 -0.00004 -0.00002 -0.00008
Si2 0.00006 -0.00024 -0.00008
Si3 -0.00003 -0.00041 -0.00008
Si4 0.00001 0.00015 -0.00004
Si5 -0.00006 0.00004 0.00023
Si6 0.00006 0.00001 -0.00017
Si7 0.00008 0.00109 -0.00112
Si8 -0.00004 -0.00007 0.00000
Si9 0.00000 -0.00009 0.00007
Si10 -0.00014 -0.00111 0.00272
Si11 0.00014 -0.00311 -0.01156
Si12 -0.00001 0.00004 0.00009
Si13 -0.00004 0.00006 -0.00001
Si14 0.00004 -0.00010 0.00019
Si15 -0.00001 -0.00007 0.00001
Si16 0.00003 0.00009 -0.00006
Si17 -0.00009 0.00018 -0.00002
Si18 0.00005 -0.00005 -0.00011
Si19 0.00003 0.00012 -0.00004
Si20 0.00000 -0.00036 0.00065
Si21 0.00011 0.00006 0.00017
Si22 0.00000 0.00015 -0.00009
Si23 0.00001 -0.00003 -0.00021
Si24 -0.00006 0.00051 0.00049
Ni1 -0.00008 -0.00002 -0.00007
Ni2 0.00010 0.00009 0.00112
Ni3 -0.00005 -0.00003 0.00001
Ni4 0.00014 0.00008 -0.00012
Ni5 0.00001 0.00017 -0.00009
Ni6 0.00000 -0.00010 0.00011
Ni7 -0.00001 -0.00076 -0.00136
Ni8 0.00000 -0.00004 0.00003
Ni9 0.00005 0.00010 0.00128
Ni10 -0.00028 0.00028 -0.00014
Ni11 -0.00003 0.00020 -0.00011
Ni12 0.00002 -0.00012 -0.00519
Ni13 -0.00012 -0.00012 0.00007
Ni14 0.00006 0.00003 -0.00004
Ni15 -0.00004 0.00021 -0.00016
Ni16 0.00031 -0.00008 -0.00050
Ni17 0.00001 0.00018 0.00001
Ni18 -0.00001 -0.00024 -0.00008
Ni19 0.00002 0.00000 -0.00003
Ni20 -0.00012 -0.00003 -0.00081
Ni21 0.00003 0.00006 -0.00011
Ni22 -0.00010 -0.00008 0.00013
Ni23 -0.00010 0.00037 -0.00079
Ni24 0.00003 -0.00024 0.00017
In1 -0.00002 -0.00012 -0.00032
In2 0.00000 -0.00001 0.00004
In3 -0.00002 -0.00014 0.00010
In4 -0.00001 0.00010 0.00010
In5 0.00002 0.00013 -0.00005
In6 -0.00003 0.07511 0.00335
In7 -0.00009 -0.03486 0.00858
In8 0.00002 -0.00018 -0.00025
In9 0.00001 -0.00014 0.00002
In10 0.00002 0.00015 -0.00001
In11 0.00001 -0.00004 0.00003
In12 0.00012 -0.03656 0.00530
In13 0.00013 -0.00048 0.00132
In14 0.00000 -0.00012 -0.00016
In15 -0.00002 0.00027 0.00029
In16 -0.00008 0.00012 -0.00262

In6 moved by 0.00051 0.00050 0.01498; energy -245368.080145
Si1 -0.00003 -0.00001 -0.00017
Si2 0.00005 -0.00020 0.00021
Si3 -0.00002 -0.00034 0.00011
Si4 0.00002 0.00013 -0.00010
Si5 -0.00005 0.00008 0.00014
Si6 0.00006 0.00000 0.00017
Si7 0.00010 0.00159 0.00002
Si8 -0.00003 -0.00009 0.00004
Si9 -0.00001 -0.00004 0.00005
Si10 -0.00015 0.00002 0.00381
Si11 0.00006 0.01522 0.03301
Si12 -0.00001 0.00006 0.00003
Si13 -0.00006 0.00030 -0.00007
Si14 0.00004 -0.00013 0.00020
Si15 -0.00001 -0.00005 0.00002
Si16 0.00003 0.00014 0.00007
Si17 -0.00008 0.00012 -0.00011
Si18 0.00004 -0.00009 -0.00008
Si19 0.00003 0.00015 -0.00006
Si20 -0.00002 -0.00047 -0.00003
Si21 0.00011 0.00043 0.00117
Si22 0.00000 0.00011 -0.00010
Si23 0.00001 -0.00004 -0.00014
Si24 -0.00004 -0.00021 -0.00118
Ni1 -0.00009 0.00002 0.00004
Ni2 0.00009 0.00012 -0.00036
Ni3 -0.00006 0.00000 0.00009
Ni4 0.00014 0.00005 -0.00006
Ni5 0.00001 0.00035 -0.00005
Ni6 0.00001 -0.00009 0.00010
Ni7 -0.00003 -0.00009 0.00167
Ni8 0.00000 -0.00007 -0.00002
Ni9 0.00006 0.00022 0.00082
Ni10 -0.00027 -0.00025 0.00021
Ni11 -0.00003 0.00016 -0.00009
Ni12 0.00000 -0.00130 0.00139
Ni13 -0.00012 -0.00013 0.00013
Ni14 0.00007 0.00003 -0.00005
Ni15 -0.00003 -0.00013 -0.00033
Ni16 0.00032 -0.00006 0.00040
Ni17 0.00000 0.00020 0.00012
Ni18 0.00000 -0.00019 0.00002
Ni19 0.00001 0.00001 0.00006
Ni20 -0.00012 0.00011 -0.00007
Ni21 0.00003 0.00003 -0.00010
Ni22 -0.00010 -0.00004 0.00010
Ni23 -0.00012 0.00012 -0.00141
Ni24 0.00004 -0.00021 0.00014
In1 -0.00001 -0.00003 0.00004
In2 0.00000 0.00007 -0.00001
In3 -0.00002 -0.00011 0.00007
In4 -0.00001 0.00006 0.00009
In5 0.00002 0.00012 0.00001
In6 -0.00059 -0.00541 -0.06247
In7 0.00060 -0.00302 0.00061
In8 0.00002 -0.00021 -0.00024
In9 0.00001 -0.00015 0.00007
In10 0.00002 0.00008 -0.00001
In11 0.00001 0.00000 0.00001
In12 0.00011 -0.00791 0.01986
In13 0.00011 -0.00027 0.00106
In14 0.00000 -0.00011 -0.00016
In15 -0.00002 0.00025 0.00026
In16 -0.00008 0.00111 0.00105

In6 moved by -0.00051 -0.00050 -0.01498; energy -245368.080157
Si1 -0.00003 0.00006 -0.00008
Si2 0.00006 -0.00015 0.00002
Si3 -0.00003 -0.00019 -0.00025
Si4 0.00001 0.00010 -0.00004
Si5 -0.00005 0.00012 0.00012
Si6 0.00006 -0.00004 -0.00027
Si7 0.00007 -0.00018 -0.00111
Si8 -0.00004 -0.00011 0.00010
Si9 -0.00001 -0.00006 0.00015
Si10 -0.00013 -0.00030 -0.00426
Si11 0.00012 -0.01433 -0.03163
Si12 0.00000 0.00000 0.00015
Si13 -0.00004 -0.00002 -0.00010
Si14 0.00004 -0.00005 0.00009
Si15 -0.00002 -0.00011 0.00006
Si16 0.00003 0.00010 -0.00001
Si17 -0.00007 -0.00003 0.00031
Si18 0.00005 -0.00011 -0.00014
Si19 0.00003 0.00010 -0.00012
Si20 -0.00001 -0.00005 0.00024
Si21 0.00012 -0.00011 0.00006
Si22 0.00001 0.00012 -0.00004
Si23 -0.00001 -0.00003 -0.00016
Si24 -0.00005 -0.00002 0.00054
Ni1 -0.00008 -0.00002 -0.00002
Ni2 0.00011 -0.00014 0.00042
Ni3 -0.00005 0.00000 -0.00002
Ni4 0.00014 0.00002 -0.00008
Ni5 0.00000 0.00011 0.00019
Ni6 0.00001 -0.00020 -0.00007
Ni7 0.00003 0.00032 -0.00142
Ni8 -0.00001 -0.00001 -0.00017
Ni9 0.00004 0.00012 -0.00025
Ni10 -0.00029 0.00037 0.00016
Ni11 -0.00003 0.00019 -0.00009
Ni12 0.00004 0.00073 0.00014
Ni13 -0.00013 0.00009 -0.00026
Ni14 0.00007 0.00000 0.00005
Ni15 -0.00004 -0.00003 0.00025
Ni16 0.00032 0.00016 -0.00047
Ni17 0.00000 0.00017 -0.00003
Ni18 -0.00001 -0.00018 -0.00028
Ni19 0.00001 0.00000 0.00010
Ni20 -0.00012 -0.00016 0.00022
Ni21 0.00003 0.00000 -0.00001
Ni22 -0.00010 -0.00001 0.00013
Ni23 -0.00009 0.00027 0.00046
Ni24 0.00003 -0.00020 0.00011
In1 -0.00001 -0.00010 -0.00020
In2 -0.00001 0.00003 -0.00003
In3 -0.00001 -0.00013 0.00007
In4 -0.00001 0.00011 0.00011
In5 0.00001 0.00013 -0.00006
In6 0.00068 0.00436 0.06216
In7 -0.00084 0.00344 0.00004
In8 0.00003 -0.00023 -0.00028
In9 0.00001 -0.00002 -0.00011
In10 0.00002 0.00010 0.00016
In11 0.00000 -0.00005 0.00001
In12 0.00010 0.00684 -0.02207
In13 0.00012 0.00056 -0.00108
In14 0.00001 -0.00009 -0.00019
In15 -0.00002 0.00023 0.00032
In16 -0.00007 -0.00149 -0.00154

In7 moved by 0.01500 0.00000 0.00000; energy -245368.080208
Si1 -0.00004 0.00002 -0.00014
Si2 0.00034 -0.00016 0.00012
Si3 -0.00015 -0.00027 -0.00008
Si4 -0.00001 0.00012 -0.00008
Si5 -0.00005 0.00009 0.00012
Si6 0.00022 -0.00001 -0.00004
Si7 0.00079 0.00069 -0.00055
Si8 -0.00007 -0.00010 0.00006
Si9 0.00003 -0.00004 0.00012
Si10 0.00293 -0.00011 -0.00030
Si11 0.01474 -0.00024 -0.00004
Si12 -0.00004 0.00003 0.00008
Si13 -0.00008 0.00014 -0.00009
Si14 0.00004 -0.00009 0.00015
Si15 -0.00001 -0.00008 0.00004
Si16 0.00004 0.00012 0.00004
Si17 -0.00011 0.00005 0.00010
Si18 0.00005 -0.00010 -0.00011
Si19 0.00004 0.00013 -0.00008
Si20 -0.00001 -0.00027 0.00011
Si21 0.00018 0.00017 0.00063
Si22 0.00000 0.00010 -0.00009
Si23 0.00001 -0.00002 -0.00015
Si24 -0.00011 -0.00012 -0.00031
Ni1 -0.00007 -0.00001 0.00001
Ni2 0.00010 -0.00001 0.00005
Ni3 -0.00005 0.00000 0.00003
Ni4 0.00012 0.00004 -0.00006
Ni5 -0.00008 0.00023 0.00006
Ni6 -0.00001 -0.00014 0.00003
Ni7 -0.00329 0.00013 0.00006
Ni8 -0.00001 -0.00004 -0.00011
Ni9 0.00041 0.00017 0.00028
Ni10 -0.00076 0.00005 0.00019
Ni11 -0.00003 0.00016 -0.00009
Ni12 0.01496 -0.00004 0.00120
Ni13 -0.00012 -0.00002 -0.00007
Ni14 0.00006 0.00002 0.00000
Ni15 0.00002 -0.00008 -0.00005
Ni16 0.00028 0.00005 -0.00003
Ni17 0.00001 0.00018 0.00004
Ni18 -0.00002 -0.00019 -0.00012
Ni19 0.00002 0.00000 0.00010
Ni20 -0.00010 -0.00003 0.00009
Ni21 0.00003 0.00003 -0.00004
Ni22 -0.00010 -0.00003 0.00011
Ni23 0.00006 0.00019 -0.00053
Ni24 0.00003 -0.00020 0.00012
In1 -0.00008 -0.00006 -0.00006
In2 0.00004 0.00005 -0.00003
In3 -0.00001 -0.00014 0.00008
In4 -0.00001 0.00009 0.00008
In5 0.00001 0.00014 -0.00003
In6 0.01814 0.00007 0.00055
In7 -0.05267 0.00010 -0.00002
In8 0.00004 -0.00023 -0.00025
In9 -0.00002 -0.00009 -0.00001
In10 0.00005 0.00009 0.00006
In11 0.00000 -0.00001 0.00001
In12 0.00409 -0.00061 -0.00111
In13 0.00004 0.00012 0.00001
In14 0.00001 -0.00013 -0.00015
In15 -0.00003 0.00026 0.00028
In16 0.00018 -0.00019 -0.00019

In7 moved by -0.01500 0.00000 0.00000; energy -245368.080241
Si1 -0.00003 0.00003 -0.00011
Si2 -0.00023 -0.00018 0.00010
Si3 0.00010 -0.00026 -0.00008
Si4 0.00004 0.00011 -0.00007
Si5 -0.00005 0.00011 0.00014
Si6 -0.00010 -0.00001 -0.00006
Si7 -0.00062 0.00069 -0.00054
Si8 -0.00001 -0.00010 0.00007
Si9 -0.00005 -0.00006 0.00009
Si10 -0.00320 -0.00011 -0.00030
Si11 -0.01455 -0.00022 0.00005
Si12 0.00002 0.00003 0.00010
Si13 -0.00002 0.00015 -0.00008
Si14 0.00003 -0.00009 0.00014
Si15 -0.00002 -0.00008 0.00004
Si16 0.00002 0.00012 0.00003
Si17 -0.00005 0.00004 0.00010
Si18 0.00004 -0.00010 -0.00010
Si19 0.00003 0.00013 -0.00010
Si20 -0.00002 -0.00026 0.00011
Si21 0.00005 0.00015 0.00062
Si22 0.00001 0.00012 -0.00005
Si23 -0.00002 -0.00004 -0.00016
Si24 0.00002 -0.00010 -0.00029
Ni1 -0.00010 0.00001 0.00001
Ni2 0.00010 0.00000 0.00004
Ni3 -0.00006 0.00001 0.00004
Ni4 0.00015 0.00004 -0.00008
Ni5 0.00009 0.00022 0.00010
Ni6 0.00003 -0.00015 0.00001
Ni7 0.00329 0.00011 0.00006
Ni8 0.00000 -0.00004 -0.00009
Ni9 -0.00031 0.00016 0.00027
Ni10 0.00019 0.00006 0.00019
Ni11 -0.00003 0.00019 -0.00009
Ni12 -0.01491 -0.00002 0.00120
Ni13 -0.00013 -0.00002 -0.00005
Ni14 0.00008 0.00001 0.00000
Ni15 -0.00008 -0.00008 -0.00003
Ni16 0.00035 0.00006 -0.00005
Ni17 -0.00001 0.00019 0.00005
Ni18 0.00001 -0.00018 -0.00014
Ni19 0.00000 0.00000 0.00007
Ni20 -0.00015 -0.00003 0.00007
Ni21 0.00003 0.00001 -0.00006
Ni22 -0.00010 -0.00002 0.00012
Ni23 -0.00026 0.00020 -0.00051
Ni24 0.00004 -0.00022 0.00013
In1 0.00006 -0.00007 -0.00010
In2 -0.00004 0.00004 -0.00001
In3 -0.00002 -0.00010 0.00006
In4 -0.00001 0.00008 0.00011
In5 0.00003 0.00011 -0.00002
In6 -0.01803 0.00017 0.00035
In7 0.05240 -0.00004 0.00001
In8 0.00001 -0.00021 -0.00026
In9 0.00004 -0.00009 -0.00002
In10 -0.00001 0.00009 0.00007
In11 0.00001 -0.00003 0.00001
In12 -0.00389 -0.00060 -0.00094
In13 0.00020 0.00012 -0.00002
In14 -0.00001 -0.00008 -0.00020
In15 -0.00001 0.00022 0.00030
In16 -0.00034 -0.00018 -0.00025

In7 moved by 0.00000 0.01500 0.00000; energy -245368.080302
Si1 -0.00004 -0.00005 -0.00017
Si2 0.00006 -0.00026 0.00036
Si3 -0.00003 -0.00016 -0.00030
Si4 0.00002 0.00014 -0.00002
Si5 -0.00006 0.00008 0.00013
Si6 0.00006 -0.00013 -0.00033
Si7 0.00008 0.00063 -0.00033
Si8 -0.00003 -0.00003 0.00006
Si9 -0.00001 -0.00007 0.00007
Si10 -0.00014 0.00455 0.00258
Si11 0.00013 0.01124 -0.01251
Si12 -0.00001 0.00001 0.00014
Si13 -0.00005 0.00014 0.00009
Si14 0.00004 -0.00007 0.00013
Si15 -0.00001 -0.00010 0.00004
Si16 0.00003 0.00012 0.00003
Si17 -0.00008 0.00006 0.00003
Si18 0.00005 -0.00008 -0.00013
Si19 0.00003 0.00011 -0.00003
Si20 -0.00001 -0.00034 0.00037
Si21 0.00011 0.00020 0.00043
Si22 0.00000 0.00014 -0.00006
Si23 0.00001 -0.00004 -0.00019
Si24 -0.00005 -0.00003 -0.00023
Ni1 -0.00009 -0.00008 0.00001
Ni2 0.00010 0.00009 0.00085
Ni3 -0.00005 0.00000 0.00002
Ni4 0.00014 0.00006 -0.00006
Ni5 0.00002 0.00014 0.00019
Ni6 0.00000 -0.00015 0.00012
Ni7 0.00000 0.00186 -0.00666
Ni8 -0.00001 -0.00002 -0.00008
Ni9 0.00005 0.00040 -0.00007
Ni10 -0.00028 0.00009 0.00116
Ni11 -0.00002 0.00021 -0.00011
Ni12 0.00000 -0.00155 0.00557
Ni13 -0.00012 0.00003 -0.00010
Ni14 0.00006 0.00000 0.00005
Ni15 -0.00004 -0.00009 -0.00024
Ni16 0.00031 0.00002 -0.00014
Ni17 0.00001 0.00019 -0.00002
Ni18 -0.00001 -0.00021 -0.00007
Ni19 0.00002 0.00002 0.00003
Ni20 -0.00012 0.00001 0.00002
Ni21 0.00003 0.00002 -0.00006
Ni22 -0.00010 -0.00004 0.00012
Ni23 -0.00010 0.00025 -0.00047
Ni24 0.00003 -0.00021 0.00013
In1 -0.00002 -0.00017 -0.00013
In2 0.00001 0.00003 0.00000
In3 -0.00002 -0.00015 0.00010
In4 0.00000 0.00007 0.00011
In5 0.00002 0.00017 -0.00004
In6 -0.00001 0.03496 -0.00413
In7 -0.00007 -0.04696 0.01359
In8 0.00002 -0.00022 -0.00029
In9 0.00001 -0.00010 0.00001
In10 0.00002 0.00014 0.00006
In11 0.00000 -0.00005 0.00003
In12 0.00010 -0.00478 -0.00047
In13 0.00013 -0.00006 0.00070
In14 0.00000 -0.00012 -0.00015
In15 -0.00002 0.00028 0.00028
In16 -0.00008 -0.00011 0.00002

In7 moved by 0.00000 -0.01500 0.00000; energy -245368.080228
Si1 -0.00003 0.00010 -0.00008
Si2 0.00005 -0.00009 -0.00014
Si3 -0.00003 -0.00036 0.00014
Si4 0.00001 0.00009 -0.00013
Si5 -0.00004 0.00012 0.00013
Si6 0.00005 0.00010 0.00023
Si7 0.00009 0.00080 -0.00076
Si8 -0.00004 -0.00017 0.00008
Si9 -0.00001 -0.00003 0.00013
Si10 -0.00013 -0.00487 -0.00303
Si11 0.00007 -0.01137 0.01219
Si12 -0.00001 0.00006 0.00004
Si13 -0.00004 0.00015 -0.00027
Si14 0.00004 -0.00011 0.00016
Si15 -0.00002 -0.00006 0.00004
Si16 0.00003 0.00012 0.00004
Si17 -0.00008 0.00002 0.00017
Si18 0.00004 -0.00012 -0.00008
Si19 0.00004 0.00015 -0.00015
Si20 -0.00002 -0.00018 -0.00015
Si21 0.00012 0.00012 0.00082
Si22 0.00001 0.00008 -0.00008
Si23 -0.00001 -0.00003 -0.00012
Si24 -0.00004 -0.00019 -0.00037
Ni1 -0.00008 0.00008 0.00002
Ni2 0.00010 -0.00010 -0.00078
Ni3 -0.00005 0.00000 0.00005
Ni4 0.00014 0.00002 -0.00009
Ni5 -0.00001 0.00032 -0.00003
Ni6 0.00002 -0.00014 -0.00009
Ni7 0.00000 -0.00158 0.00675
Ni8 0.00000 -0.00007 -0.00011
Ni9 0.00005 -0.00004 0.00062
Ni10 -0.00028 -0.00001 -0.00080
Ni11 -0.00004 0.00014 -0.00007
Ni12 0.00005 0.00091 -0.00414
Ni13 -0.00013 -0.00008 -0.00003
Ni14 0.00008 0.00003 -0.00004
Ni15 -0.00003 -0.00008 0.00017
Ni16 0.00032 0.00010 0.00006
Ni17 -0.00001 0.00018 0.00010
Ni18 0.00000 -0.00016 -0.00019
Ni19 0.00001 -0.00002 0.00013
Ni20 -0.00013 -0.00005 0.00014
Ni21 0.00003 0.00001 -0.00004
Ni22 -0.00011 -0.00001 0.00011
Ni23 -0.00011 0.00015 -0.00054
Ni24 0.00004 -0.00020 0.00012
In1 0.00000 0.00004 -0.00003
In2 -0.00001 0.00006 -0.00005
In3 -0.00002 -0.00009 0.00005
In4 -0.00001 0.00010 0.00008
In5 0.00002 0.00007 -0.00001
In6 0.00012 -0.03493 0.00465
In7 -0.00019 0.04752 -0.01243
In8 0.00003 -0.00022 -0.00022
In9 0.00001 -0.00007 -0.00004
In10 0.00001 0.00004 0.00008
In11 0.00000 0.00000 -0.00001
In12 0.00011 0.00358 -0.00115
In13 0.00010 0.00032 -0.00071
In14 0.00001 -0.00008 -0.00020
In15 -0.00002 0.00020 0.00030
In16 -0.00007 -0.00026 -0.00045

In7 moved by 0.00051 0.00050 0.01498; energy -245368.080108
Si1 -0.00003 -0.00003 0.00013
Si2 0.00007 -0.00113 0.00063
Si3 -0.00004 -0.00002 0.00020
Si4 0.00002 0.00012 0.00010
Si5 -0.00005 0.00008 -0.00003
Si6 0.00006 0.00012 -0.00038
Si7 0.00011 0.00078 0.00262
Si8 -0.00004 -0.00007 -0.00006
Si9 0.00000 -0.00012 0.00002
Si10 -0.00003 0.00245 0.00934
Si11 0.00061 -0.01103 0.00646
Si12 -0.00001 0.00010 0.00008
Si13 -0.00005 0.00034 -0.00017
Si14 0.00003 -0.00016 0.00014
Si15 -0.00002 -0.00008 0.00002
Si16 0.00003 0.00002 0.00004
Si17 -0.00008 0.00013 0.00009
Si18 0.00005 -0.00004 -0.00010
Si19 0.00003 0.00018 -0.00013
Si20 -0.00001 -0.00050 0.00035
Si21 0.00012 0.00020 0.00059
Si22 0.00001 0.00012 -0.00009
Si23 -0.00001 -0.00004 -0.00013
Si24 -0.00004 0.00004 -0.00058
Ni1 -0.00009 0.00001 -0.00017
Ni2 0.00011 0.00009 0.00009
Ni3 -0.00005 0.00006 0.00006
Ni4 0.00014 0.00000 -0.00016
Ni5 0.00001 0.00045 0.00017
Ni6 0.00001 -0.00011 -0.00010
Ni7 -0.00012 -0.00660 0.02452
Ni8 -0.00001 -0.00007 -0.00002
Ni9 0.00005 0.00008 -0.00006
Ni10 -0.00029 0.00051 -0.00037
Ni11 -0.00003 0.00018 -0.00014
Ni12 0.00057 0.00832 0.01806
Ni13 -0.00013 -0.00006 0.00000
Ni14 0.00009 0.00003 -0.00003
Ni15 -0.00004 -0.00009 -0.00011
Ni16 0.00032 0.00007 -0.00005
Ni17 0.00000 0.00018 0.00006
Ni18 -0.00001 -0.00022 -0.00016
Ni19 0.00001 -0.00002 0.00011
Ni20 -0.00011 0.00012 -0.00008
Ni21 0.00003 0.00006 -0.00004
Ni22 -0.00011 -0.00006 0.00013
Ni23 -0.00009 0.00031 0.00013
Ni24 0.00003 -0.00021 0.00011
In1 0.00001 -0.00013 -0.00007
In2 -0.00002 0.00007 0.00007
In3 -0.00002 -0.00012 0.00005
In4 0.00000 0.00010 0.00011
In5 0.00003 0.00013 0.00005
In6 0.00071 -0.00653 0.00118
In7 -0.00196 0.01178 -0.07217
In8 0.00002 -0.00025 -0.00020
In9 0.00001 -0.00010 0.00007
In10 0.00000 0.00008 0.00007
In11 0.00000 0.00000 0.00001
In12 0.00017 0.00076 0.00923
In13 0.00011 0.00091 0.00040
In14 -0.00001 -0.00012 -0.00017
In15 -0.00002 0.00025 0.00028
In16 -0.00007 -0.00133 -0.00001

In7 moved by -0.00051 -0.00050 -0.01498; energy -245368.080076
Si1 -0.00004 0.00008 -0.00039
Si2 0.00005 0.00077 -0.00043
Si3 -0.00002 -0.00052 -0.00036
Si4 0.00001 0.00011 -0.00026
Si5 -0.00005 0.00012 0.00030
Si6 0.00006 -0.00014 0.00028
Si7 0.00006 0.00064 -0.00364
Si8 -0.00003 -0.00013 0.00019
Si9 -0.00001 0.00001 0.00019
Si10 -0.00025 -0.00260 -0.00973
Si11 -0.00038 0.01073 -0.00699
Si12 -0.00001 -0.00003 0.00009
Si13 -0.00004 -0.00005 0.00001
Si14 0.00004 -0.00002 0.00015
Si15 -0.00001 -0.00008 0.00006
Si16 0.00002 0.00022 0.00002
Si17 -0.00007 -0.00005 0.00010
Si18 0.00003 -0.00015 -0.00011
Si19 0.00004 0.00008 -0.00005
Si20 -0.00002 -0.00003 -0.00014
Si21 0.00012 0.00009 0.00066
Si22 0.00001 0.00010 -0.00005
Si23 0.00001 -0.00003 -0.00017
Si24 -0.00005 -0.00027 -0.00004
Ni1 -0.00008 -0.00001 0.00020
Ni2 0.00009 -0.00010 -0.00002
Ni3 -0.00006 -0.00006 0.00000
Ni4 0.00014 0.00008 0.00002
Ni5 0.00000 0.00002 -0.00001
Ni6 0.00000 -0.00017 0.00013
Ni7 0.00012 0.00632 -0.02225
Ni8 0.00000 -0.00001 -0.00017
Ni9 0.00005 0.00023 0.00066
Ni10 -0.00027 -0.00039 0.00078
Ni11 -0.00003 0.00018 -0.00005
Ni12 -0.00045 -0.00837 -0.01584
Ni13 -0.00012 0.00002 -0.00013
Ni14 0.00006 0.00000 0.00003
Ni15 -0.00003 -0.00008 0.00003
Ni16 0.00031 0.00005 -0.00004
Ni17 0.00000 0.00019 0.00002
Ni18 0.00000 -0.00016 -0.00010
Ni19 0.00001 0.00002 0.00005
Ni20 -0.00013 -0.00018 0.00023
Ni21 0.00003 -0.00003 -0.00007
Ni22 -0.00010 0.00001 0.00010
Ni23 -0.00011 0.00008 -0.00110
Ni24 0.00004 -0.00020 0.00014
In1 -0.00003 0.00000 -0.00010
In2 0.00001 0.00003 -0.00012
In3 -0.00001 -0.00012 0.00010
In4 -0.00001 0.00007 0.00008
In5 0.00001 0.00011 -0.00010
In6 -0.00063 0.00650 0.00039
In7 0.00163 -0.01104 0.06982
In8 0.00003 -0.00019 -0.00032
In9 0.00001 -0.00007 -0.00010
In10 0.00002 0.00009 0.00007
In11 0.00000 -0.00005 0.00001
In12 0.00002 -0.00207 -0.01142
In13 0.00012 -0.00061 -0.00035
In14 0.00001 -0.00008 -0.00018
In15 -0.00003 0.00023 0.00030
In16 -0.00008 0.00091 -0.00042

In8 moved by 0.01500 0.00000 0.00000; energy -245368.080368
Si1 -0.00012 0.00003 -0.00013
Si2 0.00008 -0.00017 0.00012
Si3 -0.00001 -0.00026 -0.00007
Si4 0.00006 0.00011 -0.00008
Si5 -0.00009 0.00010 0.00013
Si6 0.00007 -0.00001 -0.00006
Si7 0.00010 0.00070 -0.00055
Si8 0.00008 -0.00010 0.00008
Si9 -0.00002 -0.00004 0.00011
Si10 -0.00015 -0.00014 -0.00027
Si11 0.00008 0.00001 -0.00033
Si12 0.00180 0.00001 0.00017
Si13 -0.00006 0.00014 -0.00009
Si14 0.00003 -0.00009 0.00015
Si15 -0.00001 -0.00008 0.00004
Si16 0.00003 0.00012 0.00003
Si17 -0.00010 0.00005 0.00011
Si18 0.00001 -0.00010 -0.00012
Si19 0.00004 0.00013 -0.00009
Si20 -0.00002 -0.00027 0.00010
Si21 0.00011 0.00016 0.00062
Si22 0.00008 0.00011 -0.00007
Si23 -0.00032 -0.00003 -0.00014
Si24 -0.00003 -0.00011 -0.00031
Ni1 -0.00006 0.00000 0.00003
Ni2 0.00010 0.00000 0.00003
Ni3 0.00013 0.00000 0.00003
Ni4 0.00063 0.00003 -0.00008
Ni5 0.00002 0.00022 0.00008
Ni6 0.00004 -0.00014 0.00002
Ni7 -0.00001 0.00010 0.00010
Ni8 0.00007 -0.00005 -0.00015
Ni9 0.00006 0.00016 0.00027
Ni10 -0.00029 0.00005 0.00019
Ni11 -0.00100 0.00018 -0.00009
Ni12 0.00002 -0.00023 0.00067
Ni13 -0.00013 -0.00002 -0.00006
Ni14 0.00004 0.00002 0.00000
Ni15 -0.00003 -0.00008 -0.00004
Ni16 0.00033 0.00006 -0.00004
Ni17 0.00003 0.00018 0.00004
Ni18 0.00002 -0.00018 -0.00013
Ni19 0.00004 0.00000 0.00009
Ni20 -0.00012 -0.00003 0.00008
Ni21 0.00005 0.00001 -0.00005
Ni22 -0.00010 -0.00002 0.00011
Ni23 -0.00011 0.00020 -0.00049
Ni24 -0.00007 -0.00020 0.00012
In1 0.00004 -0.00007 -0.00008
In2 -0.00004 0.00005 -0.00002
In3 0.00026 -0.00014 0.00009
In4 0.01326 -0.00021 0.00049
In5 0.02014 0.00050 -0.00034
In6 0.00006 -0.00002 0.00066
In7 -0.00012 0.00017 0.00045
In8 -0.03450 -0.00029 -0.00037
In9 0.00004 -0.00008 -0.00003
In10 0.00000 0.00008 0.00008
In11 -0.00023 0.00000 -0.00002
In12 0.00010 -0.00058 -0.00089
In13 0.00011 0.00015 -0.00002
In14 0.00021 -0.00013 -0.00016
In15 -0.00056 0.00026 0.00028
In16 -0.00008 -0.00020 -0.00021

In8 moved by -0.01500 0.00000 0.00000; energy -245368.080354
Si1 0.00005 0.00002 -0.00012
Si2 0.00004 -0.00018 0.00011
Si3 -0.00005 -0.00026 -0.00008
Si4 -0.00003 0.00012 -0.00006
Si5 -0.00001 0.00010 0.00013
Si6 0.00005 -0.00002 -0.00004
Si7 0.00007 0.00071 -0.00055
Si8 -0.00015 -0.00010 0.00006
Si9 0.00001 -0.00005 0.00010
Si10 -0.00013 -0.00015 -0.00026
Si11 0.00011 0.00000 -0.00034
Si12 -0.00182 0.00004 0.00017
Si13 -0.00004 0.00014 -0.00009
Si14 0.00004 -0.00009 0.00014
Si15 -0.00002 -0.00008 0.00004
Si16 0.00003 0.00012 0.00003
Si17 -0.00006 0.00004 0.00009
Si18 0.00007 -0.00010 -0.00010
Si19 0.00003 0.00013 -0.00009
Si20 -0.00001 -0.00026 0.00011
Si21 0.00012 0.00016 0.00062
Si22 -0.00006 0.00011 -0.00007
Si23 0.00032 -0.00003 -0.00015
Si24 -0.00006 -0.00011 -0.00031
Ni1 -0.00011 0.00001 0.00001
Ni2 0.00010 -0.00001 0.00004
Ni3 -0.00024 -0.00001 0.00002
Ni4 -0.00036 0.00004 -0.00007
Ni5 -0.00001 0.00024 0.00008
Ni6 -0.00002 -0.00015 0.00002
Ni7 0.00001 0.00011 0.00010
Ni8 -0.00008 -0.00006 -0.00013
Ni9 0.00005 0.00016 0.00028
Ni10 -0.00028 0.00006 0.00018
Ni11 0.00094 0.00018 -0.00008
Ni12 0.00002 -0.00024 0.00067
Ni13 -0.00012 -0.00002 -0.00006
Ni14 0.00010 0.00001 0.00000
Ni15 -0.00004 -0.00008 -0.00004
Ni16 0.00031 0.00006 -0.00004
Ni17 -0.00003 0.00019 0.00004
Ni18 -0.00003 -0.00019 -0.00013
Ni19 -0.00002 0.00001 0.00009
Ni20 -0.00013 -0.00002 0.00008
Ni21 0.00001 0.00002 -0.00005
Ni22 -0.00011 -0.00003 0.00012
Ni23 -0.00009 0.00020 -0.00049
Ni24 0.00014 -0.00022 0.00012
In1 -0.00006 -0.00006 -0.00008
In2 0.00003 0.00004 -0.00002
In3 -0.00030 -0.00013 0.00007
In4 -0.01327 -0.00011 0.00037
In5 -0.02010 0.00053 -0.00036
In6 0.00006 -0.00003 0.00067
In7 -0.00014 0.00018 0.00046
In8 0.03455 -0.00044 -0.00021
In9 -0.00002 -0.00009 -0.00001
In10 0.00003 0.00009 0.00006
In11 0.00024 -0.00003 -0.00002
In12 0.00010 -0.00059 -0.00090
In13 0.00012 0.00013 -0.00001
In14 -0.00020 -0.00009 -0.00016
In15 0.00051 0.00025 0.00028
In16 -0.00007 -0.00019 -0.00022

In8 moved by 0.00000 0.01500 0.00000; energy -245368.080214
Si1 -0.00003 -0.00021 0.00023
Si2 0.00006 -0.00009 0.00004
Si3 -0.00003 -0.00031 -0.00014
Si4 0.00001 0.00020 -0.00028
Si5 -0.00005 0.00004 0.00033
Si6 0.00007 -0.00005 -0.00023
Si7 0.00009 0.00069 -0.00054
Si8 -0.00003 0.00062 0.00070
Si9 -0.00001 0.00017 -0.00147
Si10 -0.00014 -0.00011 -0.00027
Si11 0.00010 -0.00001 -0.00030
Si12 -0.00002 0.00283 0.00808
Si13 -0.00003 0.00011 -0.00008
Si14 0.00002 -0.00012 0.00019
Si15 -0.00001 -0.00008 0.00006
Si16 0.00002 0.00014 0.00006
Si17 -0.00007 0.00001 0.00007
Si18 0.00004 -0.00011 -0.00007
Si19 0.00003 0.00027 -0.00013
Si20 -0.00001 -0.00023 0.00006
Si21 0.00012 0.00015 0.00061
Si22 0.00001 0.00005 0.00021
Si23 0.00001 -0.00023 -0.00034
Si24 -0.00006 -0.00011 -0.00029
Ni1 -0.00008 0.00034 -0.00033
Ni2 0.00010 -0.00002 0.00017
Ni3 -0.00005 -0.00019 -0.00044
Ni4 0.00013 0.00001 -0.00043
Ni5 0.00001 0.00019 0.00019
Ni6 0.00000 -0.00013 0.00004
Ni7 0.00000 0.00007 0.00015
Ni8 -0.00001 -0.00033 0.00086
Ni9 0.00005 0.00015 0.00028
Ni10 -0.00028 0.00009 0.00025
Ni11 -0.00003 -0.00006 0.00216
Ni12 0.00002 -0.00022 0.00066
Ni13 -0.00012 0.00000 -0.00012
Ni14 0.00007 0.00001 0.00006
Ni15 -0.00004 -0.00007 -0.00005
Ni16 0.00032 0.00003 0.00000
Ni17 0.00000 0.00022 0.00006
Ni18 -0.00001 -0.00021 -0.00010
Ni19 0.00002 0.00014 0.00019
Ni20 -0.00012 -0.00004 0.00011
Ni21 0.00003 -0.00015 -0.00008
Ni22 -0.00010 0.00006 0.00005
Ni23 -0.00010 0.00021 -0.00049
Ni24 0.00003 -0.00014 -0.00040
In1 -0.00001 0.00008 -0.00019
In2 -0.00001 -0.00001 0.00017
In3 -0.00002 0.00036 0.00014
In4 -0.00005 0.01506 -0.01429
In5 0.00000 0.03988 -0.01311
In6 0.00007 -0.00006 0.00068
In7 -0.00014 0.00017 0.00043
In8 0.00009 -0.05783 0.01719
In9 0.00001 -0.00007 -0.00001
In10 0.00001 0.00005 0.00007
In11 0.00001 -0.00061 0.00032
In12 0.00010 -0.00054 -0.00091
In13 0.00012 0.00016 -0.00003
In14 -0.00001 -0.00040 -0.00029
In15 -0.00002 0.00039 0.00075
In16 -0.00007 -0.00022 -0.00022

In8 moved by 0.00000 -0.01500 0.00000; energy -245368.080163
Si1 -0.00004 0.00024 -0.00048
Si2 0.00006 -0.00026 0.00019
Si3 -0.00002 -0.00022 -0.00001
Si4 0.00002 0.00003 0.00012
Si5 -0.00005 0.00015 -0.00007
Si6 0.00005 0.00003 0.00013
Si7 0.00008 0.00072 -0.00056
Si8 -0.00004 -0.00081 -0.00057
Si9 -0.00001 -0.00026 0.00164
Si10 -0.00014 -0.00018 -0.00026
Si11 0.00009 0.00002 -0.00038
Si12 0.00000 -0.00264 -0.00810
Si13 -0.00006 0.00017 -0.00009
Si14 0.00005 -0.00006 0.00010
Si15 -0.00002 -0.00008 0.00003
Si16 0.00004 0.00010 0.00001
Si17 -0.00008 0.00007 0.00013
Si18 0.00004 -0.00009 -0.00014
Si19 0.00004 -0.00002 -0.00003
Si20 -0.00001 -0.00030 0.00015
Si21 0.00011 0.00017 0.00063
Si22 0.00001 0.00018 -0.00036
Si23 -0.00001 0.00017 0.00003
Si24 -0.00003 -0.00011 -0.00032
Ni1 -0.00009 -0.00033 0.00037
Ni2 0.00010 0.00001 -0.00011
Ni3 -0.00005 0.00019 0.00051
Ni4 0.00014 0.00005 0.00028
Ni5 0.00000 0.00027 -0.00002
Ni6 0.00001 -0.00015 -0.00001
Ni7 0.00000 0.00013 0.00005
Ni8 0.00000 0.00027 -0.00104
Ni9 0.00005 0.00018 0.00027
Ni10 -0.00028 0.00001 0.00011
Ni11 -0.00003 0.00039 -0.00236
Ni12 0.00003 -0.00025 0.00068
Ni13 -0.00013 -0.00004 0.00000
Ni14 0.00007 0.00001 -0.00007
Ni15 -0.00003 -0.00010 -0.00002
Ni16 0.00032 0.00008 -0.00008
Ni17 0.00000 0.00015 0.00003
Ni18 0.00000 -0.00017 -0.00017
Ni19 0.00000 -0.00013 -0.00002
Ni20 -0.00012 -0.00001 0.00006
Ni21 0.00002 0.00019 -0.00003
Ni22 -0.00011 -0.00012 0.00018
Ni23 -0.00010 0.00019 -0.00049
Ni24 0.00004 -0.00027 0.00064
In1 -0.00001 -0.00022 0.00003
In2 0.00000 0.00010 -0.00021
In3 -0.00001 -0.00063 0.00002
In4 0.00004 -0.01490 0.01499
In5 0.00004 -0.03924 0.01209
In6 0.00005 0.00002 0.00066
In7 -0.00012 0.00017 0.00049
In8 -0.00004 0.05690 -0.01710
In9 0.00001 -0.00010 -0.00002
In10 0.00002 0.00013 0.00007
In11 -0.00001 0.00054 -0.00025
In12 0.00010 -0.00063 -0.00088
In13 0.00011 0.00012 0.00000
In14 0.00001 0.00018 -0.00004
In15 -0.00002 0.00013 -0.00017
In16 -0.00008 -0.00017 -0.00020

In8 moved by 0.00051 0.00050 0.01498; energy -245368.080147
Si1 -0.00004 0.00006 -0.00021
Si2 0.00006 -0.00012 0.00003
Si3 -0.00002 -0.00026 -0.00009
Si4 0.00002 0.00003 0.00001
Si5 -0.00006 0.00005 0.00047
Si6 0.00006 -0.00012 -0.00008
Si7 0.00008 0.00066 -0.00055
Si8 -0.00003 0.00111 0.00063
Si9 -0.00001 0.00028 0.00411
Si10 -0.00014 -0.00013 -0.00030
Si11 0.00010 0.00003 -0.00035
Si12 0.00005 0.01131 0.02173
Si13 -0.00005 0.00014 -0.00009
Si14 0.00004 0.00009 0.00019
Si15 -0.00001 -0.00004 -0.00001
Si16 0.00003 0.00014 -0.00002
Si17 -0.00008 -0.00001 0.00009
Si18 0.00004 -0.00007 -0.00002
Si19 0.00004 0.00015 -0.00010
Si20 -0.00001 -0.00025 0.00010
Si21 0.00011 0.00016 0.00060
Si22 0.00001 0.00004 0.00027
Si23 -0.00001 -0.00019 -0.00065
Si24 -0.00004 -0.00011 -0.00033
Ni1 -0.00009 0.00023 -0.00046
Ni2 0.00009 0.00000 0.00009
Ni3 -0.00004 -0.00051 0.00030
Ni4 0.00015 -0.00030 0.00043
Ni5 0.00001 0.00022 0.00022
Ni6 0.00001 0.00012 0.00011
Ni7 0.00000 0.00008 0.00014
Ni8 -0.00001 -0.00055 0.00221
Ni9 0.00006 0.00014 0.00032
Ni10 -0.00028 0.00009 0.00021
Ni11 -0.00006 -0.00189 0.00161
Ni12 0.00002 -0.00024 0.00068
Ni13 -0.00013 -0.00002 -0.00007
Ni14 0.00007 -0.00001 0.00012
Ni15 -0.00003 -0.00010 -0.00006
Ni16 0.00032 0.00006 -0.00002
Ni17 0.00001 0.00028 0.00005
Ni18 -0.00001 -0.00019 -0.00002
Ni19 0.00001 0.00018 -0.00013
Ni20 -0.00012 0.00000 0.00007
Ni21 0.00003 -0.00002 -0.00029
Ni22 -0.00010 -0.00012 0.00016
Ni23 -0.00010 0.00016 -0.00048
Ni24 0.00003 -0.00001 0.00010
In1 -0.00001 -0.00005 -0.00015
In2 0.00000 0.00006 0.00014
In3 0.00000 0.00013 -0.00006
In4 0.00053 -0.01592 0.01433
In5 0.00071 -0.01204 0.00172
In6 0.00005 -0.00003 0.00069
In7 -0.00013 0.00014 0.00052
In8 -0.00123 0.01543 -0.05578
In9 0.00002 -0.00014 0.00006
In10 0.00001 0.00011 0.00006
In11 -0.00001 0.00177 0.00766
In12 0.00010 -0.00055 -0.00090
In13 0.00012 0.00013 -0.00005
In14 0.00001 -0.00013 -0.00012
In15 -0.00004 0.00070 0.00137
In16 -0.00009 -0.00018 -0.00024

In8 moved by -0.00051 -0.00050 -0.01498; energy -245368.080253
Si1 -0.00003 -0.00003 -0.00004
Si2 0.00006 -0.00022 0.00020
Si3 -0.00003 -0.00027 -0.00007
Si4 0.00001 0.00020 -0.00016
Si5 -0.00004 0.00016 -0.00020
Si6 0.00006 0.00009 -0.00002
Si7 0.00009 0.00075 -0.00055
Si8 -0.00004 -0.00130 -0.00051
Si9 0.00000 -0.00040 -0.00397
Si10 -0.00014 -0.00016 -0.00024
Si11 0.00010 -0.00003 -0.00033
Si12 -0.00006 -0.01200 -0.02314
Si13 -0.00004 0.00014 -0.00009
Si14 0.00003 -0.00027 0.00010
Si15 -0.00001 -0.00012 0.00009
Si16 0.00003 0.00010 0.00008
Si17 -0.00007 0.00009 0.00010
Si18 0.00005 -0.00013 -0.00020
Si19 0.00003 0.00010 -0.00009
Si20 -0.00002 -0.00028 0.00010
Si21 0.00012 0.00015 0.00064
Si22 0.00001 0.00019 -0.00042
Si23 0.00000 0.00011 0.00034
Si24 -0.00006 -0.00012 -0.00029
Ni1 -0.00008 -0.00023 0.00049
Ni2 0.00011 -0.00002 -0.00002
Ni3 -0.00006 0.00051 -0.00025
Ni4 0.00012 0.00038 -0.00060
Ni5 0.00000 0.00024 -0.00006
Ni6 0.00001 -0.00040 -0.00007
Ni7 0.00000 0.00012 0.00006
Ni8 0.00000 0.00048 -0.00250
Ni9 0.00005 0.00019 0.00024
Ni10 -0.00028 0.00002 0.00016
Ni11 0.00000 0.00240 -0.00204
Ni12 0.00002 -0.00024 0.00067
Ni13 -0.00012 -0.00002 -0.00006
Ni14 0.00008 0.00003 -0.00012
Ni15 -0.00004 -0.00007 -0.00002
Ni16 0.00032 0.00006 -0.00006
Ni17 0.00000 0.00009 0.00003
Ni18 -0.00001 -0.00018 -0.00024
Ni19 0.00001 -0.00018 0.00030
Ni20 -0.00012 -0.00005 0.00010
Ni21 0.00003 0.00005 0.00019
Ni22 -0.00010 0.00007 0.00007
Ni23 -0.00010 0.00023 -0.00051
Ni24 0.00004 -0.00040 0.00017
In1 -0.00001 -0.00008 -0.00001
In2 -0.00001 0.00002 -0.00018
In3 -0.00003 -0.00038 0.00019
In4 -0.00050 0.01564 -0.01401
In5 -0.00071 0.01228 -0.00150
In6 0.00007 -0.00001 0.00064
In7 -0.00014 0.00021 0.00039
In8 0.00127 -0.01495 0.05645
In9 0.00000 -0.00003 -0.00009
In10 0.00002 0.00007 0.00008
In11 0.00001 -0.00171 -0.00720
In12 0.00010 -0.00062 -0.00090
In13 0.00011 0.00015 0.00002
In14 0.00000 -0.00005 -0.00019
In15 0.00000 -0.00020 -0.00079
In16 -0.00007 -0.00021 -0.00018

In9 moved by 0.01500 0.00000 0.00000; energy -245368.080168
Si1 -0.00002 0.00002 -0.00012
Si2 0.00004 -0.00017 0.00012
Si3 -0.00002 -0.00027 -0.00007
Si4 0.00000 0.00012 -0.00007
Si5 -0.00004 0.00011 0.00013
Si6 0.00006 -0.00001 -0.00004
Si7 0.00009 0.00070 -0.00055
Si8 -0.00003 -0.00010 0.00007
Si9 -0.00001 -0.00005 0.00009
Si10 -0.00013 -0.00015 -0.00026
Si11 0.00009 0.00001 -0.00034
Si12 0.00000 0.00003 0.00009
Si13 0.00003 0.00014 -0.00010
Si14 0.00054 -0.00009 0.00014
Si15 0.00223 -0.00010 0.00010
Si16 0.00076 0.00012 0.00005
Si17 -0.00285 -0.00002 -0.00005
Si18 0.01790 0.00015 -0.00051
Si19 0.00054 0.00012 -0.00009
Si20 -0.00014 -0.00026 0.00010
Si21 0.00010 0.00015 0.00061
Si22 -0.00016 0.00012 -0.00007
Si23 0.00014 -0.00003 -0.00016
Si24 0.00003 -0.00011 -0.00030
Ni1 -0.00009 0.00000 0.00001
Ni2 0.00011 -0.00001 0.00002
Ni3 -0.00006 0.00000 0.00003
Ni4 0.00013 0.00004 -0.00008
Ni5 0.00000 0.00024 0.00008
Ni6 0.00002 -0.00015 0.00001
Ni7 -0.00001 0.00011 0.00010
Ni8 -0.00001 -0.00005 -0.00009
Ni9 0.00005 0.00016 0.00028
Ni10 -0.00028 0.00005 0.00018
Ni11 -0.00002 0.00018 -0.00009
Ni12 0.00004 -0.00024 0.00067
Ni13 0.00008 -0.00001 0.00001
Ni14 -0.00568 0.00000 0.00005
Ni15 0.00003 -0.00008 -0.00003
Ni16 0.00097 0.00006 -0.00004
Ni17 0.02007 -0.00014 -0.00059
Ni18 0.00032 -0.00017 -0.00022
Ni19 -0.00003 0.00000 0.00010
Ni20 -0.00006 -0.00003 0.00007
Ni21 0.00030 0.00001 -0.00006
Ni22 -0.00100 -0.00002 0.00012
Ni23 -0.00002 0.00021 -0.00049
Ni24 -0.00013 -0.00020 0.00012
In1 -0.00002 -0.00006 -0.00009
In2 0.00000 0.00003 -0.00002
In3 0.00004 -0.00012 0.00006
In4 -0.00003 0.00008 0.00010
In5 0.00001 0.00011 -0.00001
In6 0.00010 -0.00002 0.00067
In7 -0.00017 0.00017 0.00046
In8 0.00005 -0.00022 -0.00025
In9 -0.06023 0.00048 0.00079
In10 0.02632 -0.00034 0.00036
In11 0.00001 -0.00003 0.00001
In12 0.00007 -0.00059 -0.00089
In13 0.00000 0.00015 -0.00002
In14 0.00003 -0.00010 -0.00017
In15 -0.00006 0.00024 0.00029
In16 0.00001 -0.00021 -0.00021

In9 moved by -0.01500 0.00000 0.00000; energy -245368.080163
Si1 -0.00005 0.00003 -0.00013
Si2 0.00007 -0.00018 0.00012
Si3 -0.00004 -0.00026 -0.00008
Si4 0.00003 0.00011 -0.00008
Si5 -0.00006 0.00009 0.00013
Si6 0.00006 -0.00002 -0.00006
Si7 0.00008 0.00071 -0.00056
Si8 -0.00004 -0.00010 0.00007
Si9 -0.00001 -0.00005 0.00011
Si10 -0.00015 -0.00014 -0.00027
Si11 0.00011 0.00000 -0.00034
Si12 -0.00001 0.00003 0.00008
Si13 -0.00012 0.00014 -0.00012
Si14 -0.00047 -0.00008 0.00015
Si15 -0.00225 -0.00010 0.00012
Si16 -0.00070 0.00011 0.00005
Si17 0.00269 -0.00001 -0.00005
Si18 -0.01782 0.00017 -0.00051
Si19 -0.00048 0.00012 -0.00008
Si20 0.00011 -0.00026 0.00010
Si21 0.00013 0.00017 0.00062
Si22 0.00018 0.00011 -0.00007
Si23 -0.00014 -0.00003 -0.00015
Si24 -0.00013 -0.00011 -0.00032
Ni1 -0.00008 0.00000 0.00001
Ni2 0.00010 0.00000 0.00005
Ni3 -0.00005 0.00000 0.00003
Ni4 0.00015 0.00003 -0.00007
Ni5 0.00001 0.00023 0.00008
Ni6 0.00000 -0.00014 0.00003
Ni7 0.00002 0.00010 0.00010
Ni8 0.00000 -0.00004 -0.00010
Ni9 0.00005 0.00016 0.00028
Ni10 -0.00029 0.00006 0.00019
Ni11 -0.00004 0.00017 -0.00009
Ni12 0.00000 -0.00024 0.00068
Ni13 -0.00033 -0.00002 -0.00002
Ni14 0.00583 -0.00001 0.00006
Ni15 -0.00010 -0.00009 -0.00004
Ni16 -0.00033 0.00006 -0.00002
Ni17 -0.02006 -0.00014 -0.00064
Ni18 -0.00033 -0.00016 -0.00017
Ni19 0.00005 0.00000 0.00007
Ni20 -0.00018 -0.00002 0.00010
Ni21 -0.00024 0.00003 -0.00006
Ni22 0.00079 -0.00002 0.00010
Ni23 -0.00019 0.00019 -0.00050
Ni24 0.00020 -0.00021 0.00012
In1 0.00000 -0.00007 -0.00007
In2 -0.00001 0.00006 -0.00002
In3 -0.00007 -0.00013 0.00008
In4 0.00002 0.00009 0.00010
In5 0.00003 0.00013 -0.00003
In6 0.00002 -0.00003 0.00067
In7 -0.00010 0.00018 0.00045
In8 0.00000 -0.00022 -0.00026
In9 0.06025 0.00045 0.00083
In10 -0.02629 -0.00033 0.00032
In11 0.00000 -0.00002 0.00001
In12 0.00013 -0.00059 -0.00090
In13 0.00023 0.00013 0.00000
In14 -0.00002 -0.00010 -0.00018
In15 0.00001 0.00024 0.00030
In16 -0.00017 -0.00019 -0.00021

In9 moved by 0.00000 0.01500 0.00000; energy -245368.079989
Si1 -0.00003 0.00005 -0.00014
Si2 0.00006 -0.00019 0.00016
Si3 -0.00003 -0.00025 -0.00005
Si4 0.00002 0.00008 -0.00008
Si5 -0.00005 0.00010 0.00016
Si6 0.00006 -0.00001 -0.00003
Si7 0.00008 0.00073 -0.00052
Si8 -0.00003 -0.00012 0.00008
Si9 -0.00001 -0.00002 0.00015
Si10 -0.00014 -0.00016 -0.00025
Si11 0.00010 0.00001 -0.00029
Si12 -0.00002 0.00002 0.00011
Si13 -0.00004 0.00147 0.00130
Si14 0.00004 -0.00153 -0.00008
Si15 -0.00001 0.00627 0.00154
Si16 0.00002 -0.00007 -0.00118
Si17 -0.00008 0.00553 0.01824
Si18 0.00004 0.01367 -0.01328
Si19 0.00003 0.00042 0.00017
Si20 -0.00001 -0.00054 0.00016
Si21 0.00012 0.00001 0.00066
Si22 0.00000 0.00038 -0.00022
Si23 0.00000 -0.00012 -0.00037
Si24 -0.00004 -0.00008 -0.00035
Ni1 -0.00009 -0.00002 0.00006
Ni2 0.00010 0.00005 0.00000
Ni3 -0.00005 0.00001 0.00005
Ni4 0.00013 0.00003 -0.00008
Ni5 0.00000 0.00021 0.00009
Ni6 0.00002 -0.00014 0.00000
Ni7 0.00000 0.00005 0.00007
Ni8 0.00000 -0.00001 -0.00014
Ni9 0.00005 0.00015 0.00022
Ni10 -0.00028 0.00005 0.00018
Ni11 -0.00003 0.00017 -0.00010
Ni12 0.00003 -0.00021 0.00065
Ni13 -0.00013 -0.00019 -0.00252
Ni14 0.00007 0.00121 -0.00533
Ni15 -0.00004 -0.00023 -0.00061
Ni16 0.00032 0.00006 -0.00085
Ni17 0.00000 0.00136 0.00639
Ni18 0.00000 0.00176 -0.00142
Ni19 0.00001 -0.00020 0.00041
Ni20 -0.00012 0.00011 -0.00013
Ni21 0.00003 0.00028 -0.00044
Ni22 -0.00010 -0.00005 0.00180
Ni23 -0.00011 0.00024 -0.00041
Ni24 0.00003 -0.00026 0.00027
In1 0.00000 -0.00010 -0.00009
In2 -0.00001 0.00009 -0.00005
In3 -0.00001 -0.00027 0.00017
In4 -0.00002 0.00004 0.00020
In5 0.00002 0.00011 -0.00006
In6 0.00006 0.00003 0.00060
In7 -0.00013 0.00015 0.00045
In8 0.00003 -0.00020 -0.00031
In9 0.00000 -0.08452 0.00701
In10 0.00002 0.05510 -0.01088
In11 0.00000 0.00007 0.00004
In12 0.00010 -0.00064 -0.00096
In13 0.00012 0.00015 0.00001
In14 0.00001 -0.00019 -0.00029
In15 -0.00002 0.00023 0.00033
In16 -0.00009 -0.00010 -0.00018

In9 moved by 0.00000 -0.01500 0.00000; energy -245368.079977
Si1 -0.00003 0.00000 -0.00011
Si2 0.00006 -0.00015 0.00007
Si3 -0.00003 -0.00028 -0.00010
Si4 0.00001 0.00014 -0.00007
Si5 -0.00006 0.00010 0.00010
Si6 0.00006 -0.00001 -0.00006
Si7 0.00009 0.00068 -0.00059
Si8 -0.00004 -0.00008 0.00006
Si9 0.00000 -0.00008 0.00005
Si10 -0.00014 -0.00013 -0.00028
Si11 0.00010 0.00000 -0.00039
Si12 0.00000 0.00004 0.00006
Si13 -0.00006 -0.00121 -0.00150
Si14 0.00004 0.00134 0.00036
Si15 -0.00002 -0.00638 -0.00150
Si16 0.00003 0.00029 0.00126
Si17 -0.00007 -0.00560 -0.01763
Si18 0.00005 -0.01382 0.01269
Si19 0.00004 -0.00016 -0.00033
Si20 -0.00001 0.00002 0.00004
Si21 0.00012 0.00031 0.00058
Si22 0.00001 -0.00016 0.00008
Si23 0.00000 0.00005 0.00007
Si24 -0.00005 -0.00014 -0.00027
Ni1 -0.00008 0.00002 -0.00004
Ni2 0.00010 -0.00006 0.00007
Ni3 -0.00006 -0.00001 0.00001
Ni4 0.00014 0.00005 -0.00007
Ni5 0.00001 0.00025 0.00007
Ni6 0.00000 -0.00015 0.00004
Ni7 0.00001 0.00015 0.00013
Ni8 -0.00001 -0.00007 -0.00006
Ni9 0.00005 0.00017 0.00034
Ni10 -0.00028 0.00006 0.00019
Ni11 -0.00003 0.00019 -0.00009
Ni12 0.00001 -0.00026 0.00070
Ni13 -0.00012 0.00017 0.00245
Ni14 0.00007 -0.00131 0.00550
Ni15 -0.00003 0.00005 0.00055
Ni16 0.00032 0.00006 0.00079
Ni17 0.00000 -0.00085 -0.00665
Ni18 -0.00001 -0.00206 0.00138
Ni19 0.00001 0.00020 -0.00026
Ni20 -0.00013 -0.00017 0.00030
Ni21 0.00003 -0.00024 0.00034
Ni22 -0.00011 0.00000 -0.00156
Ni23 -0.00010 0.00016 -0.00057
Ni24 0.00004 -0.00014 -0.00002
In1 -0.00002 -0.00003 -0.00006
In2 0.00001 0.00000 0.00001
In3 -0.00002 0.00003 -0.00002
In4 0.00000 0.00013 0.00000
In5 0.00002 0.00013 0.00001
In6 0.00006 -0.00007 0.00073
In7 -0.00013 0.00019 0.00047
In8 0.00002 -0.00024 -0.00020
In9 0.00001 0.08481 -0.00802
In10 0.00000 -0.05541 0.01188
In11 0.00000 -0.00011 -0.00002
In12 0.00010 -0.00053 -0.00083
In13 0.00011 0.00014 -0.00005
In14 0.00000 -0.00001 -0.00006
In15 -0.00002 0.00025 0.00026
In16 -0.00007 -0.00029 -0.00024

In9 moved by 0.00051 0.00050 0.01498; energy -245368.079534
Si1 -0.00004 0.00002 -0.00006
Si2 0.00006 -0.00011 0.00006
Si3 -0.00003 -0.00031 -0.00007
Si4 0.00002 0.00015 -0.00009
Si5 -0.00006 0.00010 0.00015
Si6 0.00007 0.00005 -0.00006
Si7 0.00008 0.00066 -0.00051
Si8 -0.00004 -0.00011 0.00009
Si9 -0.00001 -0.00006 0.00010
Si10 -0.00014 -0.00012 -0.00027
Si11 0.00009 -0.00001 -0.00042
Si12 -0.00001 0.00002 0.00003
Si13 -0.00004 0.00080 0.00161
Si14 0.00005 0.00000 0.00319
Si15 0.00006 0.00158 0.00855
Si16 0.00005 0.00064 0.00575
Si17 -0.00021 0.02163 0.03992
Si18 0.00064 -0.01361 0.01020
Si19 0.00004 -0.00028 0.00032
Si20 -0.00001 -0.00054 0.00007
Si21 0.00011 0.00010 0.00070
Si22 0.00001 -0.00005 -0.00030
Si23 0.00000 -0.00008 -0.00057
Si24 -0.00003 -0.00037 -0.00018
Ni1 -0.00009 0.00003 -0.00010
Ni2 0.00010 -0.00004 0.00005
Ni3 -0.00006 0.00002 -0.00003
Ni4 0.00013 0.00000 -0.00009
Ni5 0.00000 0.00023 0.00010
Ni6 0.00001 -0.00015 0.00004
Ni7 0.00000 0.00019 -0.00001
Ni8 0.00000 -0.00004 -0.00015
Ni9 0.00006 0.00018 0.00028
Ni10 -0.00029 0.00000 0.00019
Ni11 -0.00003 0.00018 -0.00004
Ni12 0.00003 -0.00020 0.00072
Ni13 -0.00012 -0.00092 0.00289
Ni14 -0.00013 -0.00816 0.03908
Ni15 -0.00004 -0.00058 0.00020
Ni16 0.00034 0.00009 0.00028
Ni17 0.00065 0.01193 0.02173
Ni18 0.00000 -0.00856 0.01585
Ni19 0.00001 0.00007 0.00072
Ni20 -0.00012 0.00033 -0.00025
Ni21 0.00004 0.00022 -0.00011
Ni22 -0.00012 0.00047 -0.00059
Ni23 -0.00010 0.00040 -0.00045
Ni24 0.00003 0.00003 0.00007
In1 -0.00001 -0.00004 -0.00011
In2 0.00000 0.00001 0.00002
In3 -0.00001 -0.00016 0.00005
In4 0.00000 0.00008 0.00007
In5 0.00003 0.00016 0.00000
In6 0.00006 -0.00005 0.00076
In7 -0.00013 0.00020 0.00054
In8 0.00002 -0.00021 -0.00019
In9 -0.00198 0.00393 -0.14935
In10 0.00095 -0.00935 0.00083
In11 0.00000 -0.00009 -0.00014
In12 0.00011 -0.00060 -0.00093
In13 0.00010 0.00011 -0.00003
In14 -0.00001 -0.00006 -0.00026
In15 -0.00002 0.00042 0.00040
In16 -0.00006 -0.00016 -0.00029

In9 moved by -0.00051 -0.00050 -0.01498; energy -245368.079458
Si1 -0.00003 0.00003 -0.00019
Si2 0.00005 -0.00023 0.00017
Si3 -0.00003 -0.00022 -0.00008
Si4 0.00001 0.00008 -0.00006
Si5 -0.00004 0.00010 0.00011
Si6 0.00005 -0.00007 -0.00003
Si7 0.00009 0.00075 -0.00059
Si8 -0.00004 -0.00009 0.00004
Si9 -0.00001 -0.00004 0.00010
Si10 -0.00014 -0.00017 -0.00026
Si11 0.00011 0.00002 -0.00026
Si12 -0.00001 0.00004 0.00015
Si13 -0.00005 -0.00054 -0.00182
Si14 0.00002 -0.00015 -0.00300
Si15 -0.00009 -0.00183 -0.00861
Si16 0.00001 -0.00041 -0.00561
Si17 0.00003 -0.02029 -0.03755
Si18 -0.00060 0.01387 -0.01063
Si19 0.00002 0.00051 -0.00049
Si20 -0.00002 0.00002 0.00012
Si21 0.00012 0.00021 0.00053
Si22 0.00001 0.00029 0.00017
Si23 0.00000 0.00001 0.00026
Si24 -0.00006 0.00014 -0.00046
Ni1 -0.00008 -0.00003 0.00012
Ni2 0.00010 0.00003 0.00003
Ni3 -0.00005 -0.00002 0.00010
Ni4 0.00014 0.00007 -0.00006
Ni5 0.00001 0.00024 0.00006
Ni6 0.00001 -0.00013 -0.00001
Ni7 0.00000 0.00002 0.00021
Ni8 -0.00001 -0.00004 -0.00004
Ni9 0.00004 0.00015 0.00027
Ni10 -0.00027 0.00011 0.00018
Ni11 -0.00003 0.00018 -0.00014
Ni12 0.00001 -0.00028 0.00062
Ni13 -0.00012 0.00090 -0.00289
Ni14 0.00029 0.00889 -0.04221
Ni15 -0.00003 0.00041 -0.00026
Ni16 0.00029 0.00003 -0.00031
Ni17 -0.00074 -0.01213 -0.02242
Ni18 -0.00002 0.00760 -0.01493
Ni19 0.00001 -0.00007 -0.00057
Ni20 -0.00012 -0.00038 0.00043
Ni21 0.00002 -0.00020 -0.00003
Ni22 -0.00008 -0.00051 0.00078
Ni23 -0.00010 0.00000 -0.00052
Ni24 0.00004 -0.00044 0.00017
In1 -0.00001 -0.00009 -0.00005
In2 -0.00001 0.00008 -0.00006
In3 -0.00002 -0.00009 0.00010
In4 -0.00002 0.00010 0.00013
In5 0.00001 0.00008 -0.00005
In6 0.00006 0.00001 0.00057
In7 -0.00014 0.00015 0.00038
In8 0.00003 -0.00023 -0.00033
In9 0.00212 -0.00539 0.15042
In10 -0.00088 0.00963 -0.00098
In11 0.00001 0.00004 0.00016
In12 0.00009 -0.00057 -0.00086
In13 0.00013 0.00018 -0.00001
In14 0.00001 -0.00014 -0.00010
In15 -0.00002 0.00006 0.00018
In16 -0.00009 -0.00024 -0.00013

In10 moved by 0.01500 0.00000 0.00000; energy -245368.080170
Si1 -0.00004 0.00003 -0.00013
Si2 0.00007 -0.00017 0.00012
Si3 -0.00004 -0.00026 -0.00008
Si4 0.00002 0.00011 -0.00008
Si5 -0.00004 0.00010 0.00013
Si6 0.00007 -0.00002 -0.00006
Si7 0.00007 0.00070 -0.00057
Si8 -0.00003 -0.00011 0.00007
Si9 -0.00001 -0.00005 0.00011
Si10 -0.00014 -0.00014 -0.00027
Si11 0.00011 -0.00001 -0.00034
Si12 -0.00002 0.00003 0.00009
Si13 0.00041 0.00013 -0.00010
Si14 0.00013 -0.00009 0.00018
Si15 0.00070 -0.00008 0.00003
Si16 0.00235 0.00015 -0.00004
Si17 0.01781 -0.00024 0.00051
Si18 -0.00268 -0.00005 0.00004
Si19 -0.00004 0.00013 -0.00009
Si20 0.00054 -0.00025 0.00010
Si21 -0.00004 0.00016 0.00062
Si22 0.00000 0.00011 -0.00007
Si23 0.00003 -0.00003 -0.00014
Si24 0.00009 -0.00011 -0.00032
Ni1 -0.00007 0.00000 0.00001
Ni2 0.00010 -0.00001 0.00005
Ni3 -0.00005 0.00000 0.00004
Ni4 0.00014 0.00004 -0.00007
Ni5 0.00001 0.00023 0.00008
Ni6 0.00000 -0.00014 0.00003
Ni7 0.00001 0.00010 0.00009
Ni8 -0.00001 -0.00003 -0.00011
Ni9 0.00005 0.00016 0.00028
Ni10 -0.00029 0.00005 0.00019
Ni11 -0.00003 0.00017 -0.00009
Ni12 0.00000 -0.00024 0.00068
Ni13 -0.00596 0.00000 -0.00012
Ni14 0.00026 0.00002 -0.00004
Ni15 0.00014 -0.00009 -0.00004
Ni16 -0.00054 0.00005 -0.00003
Ni17 0.00030 0.00016 0.00008
Ni18 0.01987 0.00015 0.00056
Ni19 0.00006 0.00000 0.00007
Ni20 -0.00013 -0.00002 0.00009
Ni21 0.00008 0.00003 -0.00005
Ni22 0.00055 -0.00002 0.00009
Ni23 -0.00034 0.00019 -0.00050
Ni24 0.00009 -0.00020 0.00012
In1 0.00000 -0.00007 -0.00007
In2 -0.00001 0.00006 -0.00002
In3 -0.00006 -0.00013 0.00008
In4 0.00001 0.00009 0.00010
In5 0.00004 0.00013 -0.00003
In6 0.00002 -0.00003 0.00067
In7 -0.00010 0.00018 0.00045
In8 0.00001 -0.00022 -0.00026
In9 0.02631 0.00033 -0.00027
In10 -0.05994 -0.00046 -0.00080
In11 -0.00002 -0.00002 0.00001
In12 0.00014 -0.00058 -0.00090
In13 0.00021 0.00013 0.00000
In14 -0.00001 -0.00010 -0.00018
In15 0.00003 0.00024 0.00030
In16 -0.00014 -0.00019 -0.00021

In10 moved by -0.01500 0.00000 0.00000; energy -245368.080166
Si1 -0.00002 0.00002 -0.00012
Si2 0.00004 -0.00017 0.00011
Si3 -0.00001 -0.00027 -0.00007
Si4 0.00001 0.00012 -0.00007
Si5 -0.00006 0.00010 0.00013
Si6 0.00005 -0.00001 -0.00004
Si7 0.00010 0.00071 -0.00054
Si8 -0.00004 -0.00010 0.00007
Si9 0.00000 -0.00005 0.00009
Si10 -0.00013 -0.00015 -0.00027
Si11 0.00009 0.00001 -0.00034
Si12 0.00000 0.00003 0.00009
Si13 -0.00050 0.00014 -0.00008
Si14 -0.00005 -0.00009 0.00015
Si15 -0.00073 -0.00007 0.00002
Si16 -0.00229 0.00013 -0.00003
Si17 -0.01796 -0.00021 0.00050
Si18 0.00276 -0.00004 0.00004
Si19 0.00010 0.00013 -0.00009
Si20 -0.00057 -0.00026 0.00010
Si21 0.00028 0.00015 0.00061
Si22 0.00002 0.00012 -0.00007
Si23 -0.00003 -0.00003 -0.00016
Si24 -0.00019 -0.00011 -0.00029
Ni1 -0.00010 0.00000 0.00001
Ni2 0.00010 -0.00001 0.00003
Ni3 -0.00005 0.00001 0.00003
Ni4 0.00013 0.00004 -0.00007
Ni5 0.00000 0.00024 0.00008
Ni6 0.00002 -0.00015 0.00001
Ni7 -0.00001 0.00011 0.00010
Ni8 0.00000 -0.00005 -0.00009
Ni9 0.00005 0.00016 0.00028
Ni10 -0.00027 0.00006 0.00018
Ni11 -0.00003 0.00018 -0.00009
Ni12 0.00005 -0.00024 0.00066
Ni13 0.00571 0.00000 -0.00011
Ni14 -0.00011 0.00000 -0.00006
Ni15 -0.00021 -0.00008 -0.00002
Ni16 0.00117 0.00006 -0.00004
Ni17 -0.00030 0.00017 0.00012
Ni18 -0.01988 0.00013 0.00048
Ni19 -0.00004 0.00001 0.00009
Ni20 -0.00011 -0.00003 0.00007
Ni21 -0.00002 0.00001 -0.00006
Ni22 -0.00076 -0.00002 0.00011
Ni23 0.00014 0.00020 -0.00048
Ni24 -0.00002 -0.00021 0.00013
In1 -0.00002 -0.00006 -0.00009
In2 0.00001 0.00003 -0.00002
In3 0.00003 -0.00011 0.00007
In4 -0.00003 0.00008 0.00010
In5 0.00000 0.00011 -0.00001
In6 0.00010 -0.00002 0.00067
In7 -0.00016 0.00017 0.00046
In8 0.00004 -0.00021 -0.00025
In9 -0.02629 0.00034 -0.00031
In10 0.05997 -0.00047 -0.00072
In11 0.00002 -0.00003 0.00001
In12 0.00006 -0.00059 -0.00089
In13 0.00003 0.00016 -0.00003
In14 0.00001 -0.00010 -0.00017
In15 -0.00007 0.00025 0.00029
In16 -0.00001 -0.00021 -0.00021

In10 moved by 0.00000 0.01500 0.00000; energy -245368.079973
Si1 -0.00003 0.00000 -0.00011
Si2 0.00006 -0.00016 0.00007
Si3 -0.00003 -0.00028 -0.00010
Si4 0.00001 0.00013 -0.00007
Si5 -0.00005 0.00012 0.00012
Si6 0.00006 -0.00001 -0.00007
Si7 0.00009 0.00068 -0.00056
Si8 -0.00004 -0.00010 0.00005
Si9 0.00000 -0.00007 0.00006
Si10 -0.00014 -0.00012 -0.00029
Si11 0.00009 0.00005 -0.00034
Si12 0.00000 0.00006 0.00006
Si13 -0.00005 -0.00124 -0.00043
Si14 0.00004 0.00134 0.00140
Si15 -0.00002 -0.00032 -0.00120
Si16 0.00003 0.00643 0.00154
Si17 -0.00008 0.01369 -0.01268
Si18 0.00004 0.00559 0.01778
Si19 0.00004 -0.00029 0.00013
Si20 -0.00001 0.00000 0.00046
Si21 0.00012 0.00044 0.00043
Si22 0.00001 0.00004 -0.00007
Si23 -0.00001 0.00001 -0.00016
Si24 -0.00006 -0.00023 -0.00054
Ni1 -0.00008 0.00003 -0.00003
Ni2 0.00010 -0.00005 0.00006
Ni3 -0.00006 0.00000 0.00003
Ni4 0.00014 0.00004 -0.00007
Ni5 0.00001 0.00025 0.00009
Ni6 0.00000 -0.00015 0.00002
Ni7 0.00000 0.00012 0.00010
Ni8 -0.00001 -0.00007 -0.00009
Ni9 0.00005 0.00017 0.00032
Ni10 -0.00029 0.00004 0.00019
Ni11 -0.00003 0.00019 -0.00005
Ni12 0.00002 -0.00025 0.00068
Ni13 -0.00011 0.00123 -0.00550
Ni14 0.00007 -0.00028 -0.00240
Ni15 -0.00003 0.00025 -0.00048
Ni16 0.00032 -0.00006 0.00166
Ni17 0.00000 0.00216 -0.00159
Ni18 0.00000 0.00082 0.00645
Ni19 0.00001 0.00021 -0.00011
Ni20 -0.00013 -0.00012 0.00050
Ni21 0.00003 -0.00011 -0.00066
Ni22 -0.00011 -0.00005 -0.00079
Ni23 -0.00010 0.00004 -0.00028
Ni24 0.00004 -0.00023 0.00020
In1 -0.00002 -0.00004 -0.00007
In2 0.00000 0.00001 0.00001
In3 -0.00002 -0.00015 0.00010
In4 0.00000 0.00012 -0.00004
In5 0.00002 0.00015 -0.00001
In6 0.00006 -0.00008 0.00066
In7 -0.00013 0.00022 0.00045
In8 0.00002 -0.00026 -0.00023
In9 0.00002 0.05541 -0.01179
In10 0.00000 -0.08488 0.00817
In11 0.00000 -0.00005 -0.00002
In12 0.00010 -0.00053 -0.00086
In13 0.00011 -0.00002 -0.00004
In14 0.00000 -0.00004 -0.00015
In15 -0.00002 0.00034 0.00027
In16 -0.00007 -0.00014 -0.00018

In10 moved by 0.00000 -0.01500 0.00000; energy -245368.079992
Si1 -0.00003 0.00004 -0.00015
Si2 0.00006 -0.00019 0.00017
Si3 -0.00003 -0.00025 -0.00004
Si4 0.00002 0.00010 -0.00008
Si5 -0.00005 0.00008 0.00013
Si6 0.00006 -0.00002 -0.00003
Si7 0.00008 0.00073 -0.00054
Si8 -0.00003 -0.00010 0.00009
Si9 -0.00001 -0.00003 0.00014
Si10 -0.00014 -0.00017 -0.00024
Si11 0.00011 -0.00004 -0.00033
Si12 -0.00001 0.00000 0.00011
Si13 -0.00004 0.00153 0.00027
Si14 0.00003 -0.00150 -0.00109
Si15 -0.00001 0.00017 0.00126
Si16 0.00003 -0.00624 -0.00144
Si17 -0.00007 -0.01366 0.01326
Si18 0.00005 -0.00563 -0.01840
Si19 0.00003 0.00054 -0.00029
Si20 -0.00001 -0.00052 -0.00026
Si21 0.00012 -0.00013 0.00080
Si22 0.00001 0.00018 -0.00008
Si23 0.00000 -0.00007 -0.00015
Si24 -0.00004 0.00001 -0.00008
Ni1 -0.00009 -0.00003 0.00005
Ni2 0.00010 0.00004 0.00001
Ni3 -0.00005 0.00000 0.00004
Ni4 0.00013 0.00004 -0.00007
Ni5 0.00000 0.00022 0.00007
Ni6 0.00001 -0.00014 0.00001
Ni7 0.00000 0.00008 0.00010
Ni8 0.00000 -0.00001 -0.00010
Ni9 0.00005 0.00015 0.00023
Ni10 -0.00028 0.00007 0.00018
Ni11 -0.00003 0.00017 -0.00013
Ni12 0.00003 -0.00023 0.00066
Ni13 -0.00014 -0.00114 0.00520
Ni14 0.00007 0.00029 0.00235
Ni15 -0.00003 -0.00041 0.00041
Ni16 0.00032 0.00017 -0.00175
Ni17 0.00000 -0.00187 0.00145
Ni18 -0.00001 -0.00133 -0.00637
Ni19 0.00001 -0.00021 0.00027
Ni20 -0.00012 0.00007 -0.00032
Ni21 0.00003 0.00015 0.00055
Ni22 -0.00010 0.00000 0.00099
Ni23 -0.00010 0.00035 -0.00070
Ni24 0.00004 -0.00018 0.00005
In1 0.00000 -0.00009 -0.00009
In2 -0.00001 0.00008 -0.00005
In3 -0.00001 -0.00009 0.00005
In4 -0.00002 0.00005 0.00023
In5 0.00002 0.00010 -0.00004
In6 0.00006 0.00004 0.00067
In7 -0.00014 0.00012 0.00046
In8 0.00003 -0.00018 -0.00028
In9 0.00000 -0.05510 0.01090
In10 0.00003 0.08458 -0.00705
In11 0.00000 0.00000 0.00005
In12 0.00010 -0.00064 -0.00093
In13 0.00012 0.00031 0.00000
In14 0.00001 -0.00016 -0.00020
In15 -0.00002 0.00014 0.00031
In16 -0.00009 -0.00025 -0.00025

In10 moved by 0.00051 0.00050 0.01498; energy -245368.079490
Si1 -0.00003 0.00004 -0.00018
Si2 0.00006 -0.00019 0.00020
Si3 -0.00003 -0.00026 -0.00005
Si4 0.00001 0.00009 -0.00008
Si5 -0.00005 0.00014 0.00012
Si6 0.00006 -0.00002 -0.00005
Si7 0.00009 0.00070 -0.00056
Si8 -0.00004 -0.00014 0.00008
Si9 -0.00001 -0.00002 0.00010
Si10 -0.00014 -0.00015 -0.00031
Si11 0.00011 0.00006 -0.00037
Si12 -0.00002 -0.00001 0.00004
Si13 -0.00003 0.00032 0.00324
Si14 0.00004 0.00043 0.00180
Si15 0.00001 0.00047 0.00563
Si16 0.00011 0.00173 0.00871
Si17 0.00057 -0.01381 0.01068
Si18 -0.00005 0.02041 0.03794
Si19 0.00003 -0.00003 -0.00008
Si20 0.00000 -0.00086 0.00039
Si21 0.00011 0.00020 0.00043
Si22 0.00000 0.00010 0.00000
Si23 0.00001 -0.00031 -0.00006
Si24 -0.00005 -0.00025 -0.00054
Ni1 -0.00009 -0.00003 0.00014
Ni2 0.00011 0.00004 -0.00005
Ni3 -0.00005 -0.00003 0.00004
Ni4 0.00013 0.00007 -0.00006
Ni5 0.00001 0.00023 0.00012
Ni6 0.00001 -0.00013 0.00000
Ni7 0.00000 0.00005 0.00019
Ni8 -0.00001 0.00000 -0.00008
Ni9 0.00005 0.00013 0.00022
Ni10 -0.00028 0.00006 0.00020
Ni11 -0.00003 0.00020 -0.00001
Ni12 0.00002 -0.00022 0.00074
Ni13 -0.00034 -0.00873 0.04187
Ni14 0.00007 -0.00084 0.00280
Ni15 -0.00003 0.00003 -0.00023
Ni16 0.00029 0.00058 -0.00075
Ni17 0.00000 -0.00772 0.01513
Ni18 0.00073 0.01198 0.02233
Ni19 0.00001 0.00020 -0.00024
Ni20 -0.00012 0.00018 0.00068
Ni21 0.00002 -0.00048 0.00004
Ni22 -0.00007 -0.00003 0.00034
Ni23 -0.00011 0.00031 -0.00055
Ni24 0.00004 0.00007 0.00017
In1 -0.00001 -0.00008 -0.00007
In2 -0.00001 0.00005 -0.00005
In3 -0.00002 -0.00006 0.00010
In4 -0.00001 0.00013 0.00005
In5 0.00002 0.00009 0.00003
In6 0.00007 0.00005 0.00058
In7 -0.00014 0.00016 0.00045
In8 0.00003 -0.00022 -0.00027
In9 0.00091 -0.00967 0.00103
In10 -0.00211 0.00549 -0.15090
In11 0.00000 -0.00008 0.00010
In12 0.00010 -0.00058 -0.00109
In13 0.00013 0.00008 0.00002
In14 0.00001 -0.00003 -0.00024
In15 -0.00003 0.00016 0.00025
In16 -0.00008 -0.00005 -0.00012

In10 moved by -0.00051 -0.00050 -0.01498; energy -245368.079495
Si1 -0.00004 0.00001 -0.00007
Si2 0.00006 -0.00016 0.00003
Si3 -0.00002 -0.00027 -0.00010
Si4 0.00002 0.00014 -0.00006
Si5 -0.00005 0.00006 0.00014
Si6 0.00006 -0.00001 -0.00004
Si7 0.00008 0.00072 -0.00055
Si8 -0.00004 -0.00006 0.00006
Si9 -0.00001 -0.00009 0.00011
Si10 -0.00013 -0.00014 -0.00023
Si11 0.00009 -0.00005 -0.00030
Si12 0.00000 0.00007 0.00014
Si13 -0.00006 -0.00006 -0.00333
Si14 0.00003 -0.00059 -0.00148
Si15 -0.00004 -0.00062 -0.00563
Si16 -0.00005 -0.00141 -0.00852
Si17 -0.00068 0.01344 -0.01026
Si18 0.00015 -0.02187 -0.04033
Si19 0.00004 0.00028 -0.00008
Si20 -0.00003 0.00037 -0.00018
Si21 0.00012 0.00010 0.00081
Si22 0.00001 0.00012 -0.00014
Si23 -0.00001 0.00026 -0.00023
Si24 -0.00005 0.00003 -0.00008
Ni1 -0.00008 0.00003 -0.00012
Ni2 0.00010 -0.00005 0.00012
Ni3 -0.00006 0.00003 0.00003
Ni4 0.00014 0.00001 -0.00009
Ni5 0.00001 0.00024 0.00005
Ni6 0.00001 -0.00015 0.00004
Ni7 0.00000 0.00016 0.00001
Ni8 0.00000 -0.00009 -0.00011
Ni9 0.00006 0.00020 0.00033
Ni10 -0.00028 0.00005 0.00017
Ni11 -0.00003 0.00015 -0.00016
Ni12 0.00003 -0.00025 0.00060
Ni13 0.00008 0.00799 -0.03886
Ni14 0.00007 0.00084 -0.00293
Ni15 -0.00004 -0.00018 0.00018
Ni16 0.00034 -0.00047 0.00070
Ni17 0.00000 0.00868 -0.01624
Ni18 -0.00065 -0.01179 -0.02183
Ni19 0.00001 -0.00020 0.00040
Ni20 -0.00012 -0.00023 -0.00051
Ni21 0.00003 0.00052 -0.00016
Ni22 -0.00014 -0.00003 -0.00017
Ni23 -0.00009 0.00008 -0.00043
Ni24 0.00003 -0.00048 0.00007
In1 -0.00001 -0.00005 -0.00009
In2 0.00000 0.00004 0.00001
In3 -0.00001 -0.00018 0.00006
In4 0.00000 0.00004 0.00014
In5 0.00002 0.00015 -0.00008
In6 0.00005 -0.00010 0.00075
In7 -0.00013 0.00018 0.00046
In8 0.00002 -0.00022 -0.00025
In9 -0.00092 0.00938 -0.00078
In10 0.00202 -0.00402 0.14996
In11 0.00000 0.00004 -0.00008
In12 0.00010 -0.00059 -0.00070
In13 0.00010 0.00021 -0.00006
In14 0.00000 -0.00018 -0.00011
In15 -0.00002 0.00032 0.00032
In16 -0.00007 -0.00035 -0.00030

In11 moved by 0.01500 0.00000 0.00000; energy -245368.080391
Si1 -0.00007 0.00002 -0.00012
Si2 0.00007 -0.00017 0.00012
Si3 -0.00003 -0.00026 -0.00008
Si4 0.00005 0.00011 -0.00007
Si5 -0.00007 0.00010 0.00013
Si6 0.00008 -0.00002 -0.00004
Si7 0.00009 0.00071 -0.00055
Si8 -0.00013 -0.00010 0.00007
Si9 -0.00003 -0.00006 0.00012
Si10 -0.00014 -0.00014 -0.00026
Si11 0.00010 0.00000 -0.00034
Si12 -0.00037 0.00003 0.00009
Si13 -0.00003 0.00014 -0.00008
Si14 0.00000 -0.00009 0.00014
Si15 0.00002 -0.00008 0.00004
Si16 0.00003 0.00012 0.00003
Si17 -0.00006 0.00004 0.00010
Si18 0.00003 -0.00010 -0.00010
Si19 -0.00006 0.00012 -0.00009
Si20 -0.00001 -0.00026 0.00011
Si21 0.00012 0.00016 0.00062
Si22 -0.00002 0.00012 -0.00008
Si23 -0.00036 -0.00002 -0.00016
Si24 -0.00005 -0.00011 -0.00031
Ni1 -0.00006 0.00000 0.00001
Ni2 0.00009 -0.00001 0.00003
Ni3 -0.00008 0.00000 0.00004
Ni4 0.00009 0.00004 -0.00008
Ni5 0.00000 0.00023 0.00008
Ni6 0.00000 -0.00014 0.00002
Ni7 0.00001 0.00010 0.00010
Ni8 0.00002 -0.00004 -0.00010
Ni9 0.00004 0.00017 0.00028
Ni10 -0.00027 0.00005 0.00018
Ni11 0.00040 0.00018 -0.00011
Ni12 0.00002 -0.00024 0.00066
Ni13 -0.00013 -0.00002 -0.00006
Ni14 0.00010 0.00001 0.00000
Ni15 -0.00004 -0.00008 -0.00004
Ni16 0.00033 0.00006 -0.00004
Ni17 -0.00001 0.00019 0.00004
Ni18 -0.00001 -0.00019 -0.00013
Ni19 0.00004 0.00001 0.00010
Ni20 -0.00012 -0.00003 0.00008
Ni21 0.00000 0.00002 -0.00005
Ni22 -0.00015 -0.00003 0.00013
Ni23 -0.00010 0.00020 -0.00050
Ni24 0.00046 -0.00021 0.00014
In1 -0.00003 -0.00006 -0.00008
In2 0.00000 0.00004 -0.00002
In3 0.00038 -0.00014 0.00006
In4 0.01514 0.00038 -0.00022
In5 0.00042 0.00012 -0.00001
In6 0.00007 -0.00003 0.00067
In7 -0.00014 0.00017 0.00046
In8 -0.00021 -0.00023 -0.00021
In9 0.00002 -0.00009 -0.00002
In10 -0.00001 0.00009 0.00007
In11 -0.03042 0.00001 -0.00004
In12 0.00010 -0.00058 -0.00089
In13 0.00011 0.00014 -0.00002
In14 0.01516 -0.00044 0.00018
In15 -0.00025 0.00027 0.00025
In16 -0.00008 -0.00019 -0.00022

In11 moved by -0.01500 0.00000 0.00000; energy -245368.080392
Si1 0.00000 0.00003 -0.00013
Si2 0.00004 -0.00018 0.00012
Si3 -0.00003 -0.00026 -0.00007
Si4 -0.00002 0.00011 -0.00007
Si5 -0.00003 0.00010 0.00013
Si6 0.00004 -0.00001 -0.00005
Si7 0.00008 0.00071 -0.00055
Si8 0.00006 -0.00009 0.00008
Si9 0.00002 -0.00005 0.00011
Si10 -0.00014 -0.00015 -0.00027
Si11 0.00009 0.00000 -0.00033
Si12 0.00036 0.00002 0.00008
Si13 -0.00006 0.00014 -0.00009
Si14 0.00007 -0.00009 0.00015
Si15 -0.00005 -0.00008 0.00004
Si16 0.00003 0.00012 0.00004
Si17 -0.00010 0.00004 0.00010
Si18 0.00006 -0.00010 -0.00011
Si19 0.00013 0.00012 -0.00009
Si20 -0.00002 -0.00026 0.00010
Si21 0.00012 0.00016 0.00062
Si22 0.00004 0.00011 -0.00008
Si23 0.00036 -0.00002 -0.00014
Si24 -0.00005 -0.00011 -0.00031
Ni1 -0.00011 0.00000 0.00002
Ni2 0.00011 0.00000 0.00004
Ni3 -0.00003 0.00000 0.00003
Ni4 0.00019 0.00004 -0.00008
Ni5 0.00001 0.00023 0.00008
Ni6 0.00002 -0.00014 0.00001
Ni7 -0.00001 0.00011 0.00010
Ni8 -0.00003 -0.00005 -0.00011
Ni9 0.00006 0.00016 0.00028
Ni10 -0.00029 0.00006 0.00018
Ni11 -0.00046 0.00018 -0.00010
Ni12 0.00002 -0.00024 0.00068
Ni13 -0.00012 -0.00002 -0.00007
Ni14 0.00005 0.00002 0.00000
Ni15 -0.00002 -0.00009 -0.00004
Ni16 0.00031 0.00006 -0.00004
Ni17 0.00002 0.00018 0.00004
Ni18 0.00000 -0.00019 -0.00013
Ni19 -0.00002 0.00000 0.00009
Ni20 -0.00012 -0.00002 0.00009
Ni21 0.00006 0.00002 -0.00005
Ni22 -0.00005 -0.00002 0.00011
Ni23 -0.00010 0.00020 -0.00049
Ni24 -0.00039 -0.00021 0.00013
In1 0.00001 -0.00007 -0.00007
In2 -0.00001 0.00005 -0.00002
In3 -0.00041 -0.00012 0.00006
In4 -0.01515 0.00043 -0.00027
In5 -0.00038 0.00014 -0.00002
In6 0.00005 -0.00002 0.00066
In7 -0.00013 0.00017 0.00046
In8 0.00026 -0.00024 -0.00022
In9 0.00000 -0.00009 -0.00001
In10 0.00004 0.00009 0.00007
In11 0.03043 -0.00005 0.00007
In12 0.00010 -0.00059 -0.00091
In13 0.00012 0.00014 -0.00001
In14 -0.01516 -0.00041 0.00016
In15 0.00021 0.00024 0.00024
In16 -0.00008 -0.00020 -0.00021

In11 moved by 0.00000 0.01500 0.00000; energy -245368.080273
Si1 -0.00003 0.00000 -0.00009
Si2 0.00006 -0.00019 0.00009
Si3 -0.00002 -0.00025 -0.00007
Si4 0.00001 0.00017 -0.00009
Si5 -0.00005 0.00007 -0.00003
Si6 0.00005 -0.00003 0.00004
Si7 0.00009 0.00069 -0.00052
Si8 -0.00004 -0.00029 0.00028
Si9 -0.00001 -0.00020 -0.00026
Si10 -0.00014 -0.00016 -0.00022
Si11 0.00009 -0.00002 -0.00032
Si12 0.00001 0.00048 0.00146
Si13 -0.00005 0.00017 -0.00012
Si14 0.00004 -0.00012 0.00020
Si15 -0.00002 -0.00002 0.00004
Si16 0.00003 0.00010 0.00009
Si17 -0.00008 0.00004 0.00011
Si18 0.00005 -0.00012 -0.00029
Si19 0.00003 -0.00005 0.00009
Si20 -0.00001 -0.00033 0.00014
Si21 0.00011 0.00017 0.00068
Si22 0.00002 -0.00005 -0.00047
Si23 0.00000 0.00045 0.00121
Si24 -0.00005 -0.00013 -0.00028
Ni1 -0.00009 -0.00006 0.00009
Ni2 0.00010 -0.00001 0.00012
Ni3 -0.00005 0.00014 0.00014
Ni4 0.00014 0.00007 -0.00013
Ni5 0.00001 0.00027 -0.00001
Ni6 0.00001 -0.00028 -0.00011
Ni7 0.00000 0.00015 -0.00001
Ni8 -0.00001 -0.00010 -0.00112
Ni9 0.00006 0.00017 0.00031
Ni10 -0.00029 0.00005 0.00012
Ni11 -0.00004 -0.00028 0.00014
Ni12 0.00003 -0.00026 0.00064
Ni13 -0.00013 -0.00004 0.00002
Ni14 0.00007 -0.00003 0.00003
Ni15 -0.00003 -0.00007 0.00000
Ni16 0.00031 0.00005 -0.00008
Ni17 0.00000 0.00005 -0.00006
Ni18 0.00000 -0.00017 -0.00020
Ni19 0.00000 -0.00006 -0.00085
Ni20 -0.00012 0.00001 -0.00006
Ni21 0.00003 0.00014 0.00007
Ni22 -0.00010 0.00002 0.00007
Ni23 -0.00011 0.00019 -0.00051
Ni24 0.00003 -0.00066 0.00031
In1 -0.00001 -0.00007 -0.00011
In2 0.00000 0.00013 -0.00013
In3 -0.00002 -0.00043 -0.00136
In4 -0.00003 0.02436 -0.01618
In5 0.00001 -0.00018 -0.00145
In6 0.00005 -0.00001 0.00069
In7 -0.00012 0.00015 0.00048
In8 0.00003 -0.00078 0.00148
In9 0.00001 0.00001 -0.00009
In10 0.00002 0.00007 0.00001
In11 0.00001 -0.04570 0.03087
In12 0.00010 -0.00062 -0.00091
In13 0.00012 0.00010 0.00002
In14 -0.00001 0.02388 -0.01575
In15 -0.00002 -0.00035 0.00209
In16 -0.00009 -0.00016 -0.00024

In11 moved by 0.00000 -0.01500 0.00000; energy -245368.080280
Si1 -0.00003 0.00004 -0.00015
Si2 0.00006 -0.00015 0.00014
Si3 -0.00003 -0.00027 -0.00008
Si4 0.00002 0.00005 -0.00005
Si5 -0.00005 0.00013 0.00029
Si6 0.00007 0.00000 -0.00013
Si7 0.00008 0.00072 -0.00059
Si8 -0.00004 0.00010 -0.00013
Si9 -0.00001 0.00009 0.00049
Si10 -0.00013 -0.00013 -0.00031
Si11 0.00011 0.00002 -0.00036
Si12 -0.00002 -0.00043 -0.00128
Si13 -0.00005 0.00012 -0.00005
Si14 0.00004 -0.00005 0.00008
Si15 -0.00001 -0.00014 0.00004
Si16 0.00003 0.00013 -0.00002
Si17 -0.00008 0.00005 0.00009
Si18 0.00004 -0.00007 0.00007
Si19 0.00004 0.00029 -0.00028
Si20 -0.00002 -0.00020 0.00006
Si21 0.00012 0.00014 0.00055
Si22 0.00000 0.00028 0.00031
Si23 -0.00001 -0.00049 -0.00151
Si24 -0.00004 -0.00009 -0.00033
Ni1 -0.00008 0.00006 -0.00007
Ni2 0.00010 0.00000 -0.00004
Ni3 -0.00005 -0.00013 -0.00007
Ni4 0.00013 0.00000 -0.00003
Ni5 0.00000 0.00019 0.00017
Ni6 0.00001 -0.00001 0.00014
Ni7 0.00000 0.00006 0.00021
Ni8 0.00000 0.00002 0.00090
Ni9 0.00005 0.00016 0.00025
Ni10 -0.00027 0.00005 0.00025
Ni11 -0.00002 0.00062 -0.00032
Ni12 0.00002 -0.00021 0.00070
Ni13 -0.00013 0.00000 -0.00015
Ni14 0.00007 0.00006 -0.00002
Ni15 -0.00004 -0.00010 -0.00007
Ni16 0.00033 0.00006 0.00000
Ni17 0.00000 0.00033 0.00015
Ni18 -0.00001 -0.00020 -0.00006
Ni19 0.00002 0.00006 0.00104
Ni20 -0.00013 -0.00006 0.00023
Ni21 0.00003 -0.00012 -0.00018
Ni22 -0.00011 -0.00007 0.00017
Ni23 -0.00010 0.00020 -0.00048
Ni24 0.00004 0.00025 -0.00006
In1 -0.00001 -0.00005 -0.00005
In2 -0.00001 -0.00004 0.00009
In3 -0.00001 0.00018 0.00150
In4 0.00001 -0.02399 0.01575
In5 0.00002 0.00044 0.00142
In6 0.00007 -0.00004 0.00064
In7 -0.00014 0.00020 0.00044
In8 0.00002 0.00037 -0.00203
In9 0.00001 -0.00018 0.00005
In10 0.00001 0.00011 0.00013
In11 -0.00001 0.04565 -0.03084
In12 0.00010 -0.00055 -0.00089
In13 0.00011 0.00018 -0.00004
In14 0.00001 -0.02428 0.01603
In15 -0.00003 0.00080 -0.00148
In16 -0.00007 -0.00023 -0.00019

In11 moved by 0.00051 0.00050 0.01498; energy -245368.080421
Si1 -0.00004 -0.00009 -0.00022
Si2 0.00006 -0.00022 0.00021
Si3 -0.00003 -0.00023 -0.00007
Si4 0.00002 0.00001 0.00000
Si5 -0.00005 0.00013 -0.00012
Si6 0.00006 0.00007 0.00010
Si7 0.00008 0.00073 -0.00056
Si8 -0.00004 -0.00019 0.00088
Si9 -0.00001 0.00012 -0.00015
Si10 -0.00014 -0.00016 -0.00026
Si11 0.00010 0.00001 -0.00032
Si12 -0.00002 -0.00006 0.00092
Si13 -0.00005 0.00010 -0.00002
Si14 0.00003 -0.00022 0.00008
Si15 -0.00001 -0.00016 0.00011
Si16 0.00003 0.00014 0.00002
Si17 -0.00007 0.00011 0.00023
Si18 0.00004 -0.00006 -0.00031
Si19 0.00003 0.00005 0.00070
Si20 -0.00001 -0.00024 0.00012
Si21 0.00012 0.00014 0.00062
Si22 0.00001 0.00029 -0.00034
Si23 -0.00001 -0.00016 0.00065
Si24 -0.00005 -0.00009 -0.00027
Ni1 -0.00008 -0.00013 0.00022
Ni2 0.00010 0.00000 0.00000
Ni3 -0.00006 0.00009 -0.00012
Ni4 0.00014 0.00001 -0.00063
Ni5 0.00001 0.00026 -0.00010
Ni6 0.00001 -0.00023 -0.00007
Ni7 0.00000 0.00008 0.00007
Ni8 0.00000 -0.00074 -0.00182
Ni9 0.00005 0.00021 0.00027
Ni10 -0.00028 0.00003 0.00014
Ni11 -0.00002 -0.00007 -0.00029
Ni12 0.00002 -0.00025 0.00065
Ni13 -0.00012 -0.00001 -0.00006
Ni14 0.00008 -0.00011 0.00018
Ni15 -0.00003 -0.00005 -0.00006
Ni16 0.00032 0.00003 -0.00007
Ni17 0.00000 0.00008 -0.00005
Ni18 0.00000 -0.00015 -0.00028
Ni19 0.00001 -0.00074 -0.00161
Ni20 -0.00012 -0.00003 0.00004
Ni21 0.00002 0.00013 -0.00019
Ni22 -0.00010 -0.00007 -0.00044
Ni23 -0.00010 0.00019 -0.00050
Ni24 0.00005 -0.00044 -0.00009
In1 -0.00001 -0.00012 0.00005
In2 0.00000 0.00010 -0.00020
In3 0.00000 -0.00101 0.00127
In4 0.00051 -0.01258 0.00710
In5 0.00004 -0.00078 0.00114
In6 0.00006 -0.00003 0.00067
In7 -0.00013 0.00020 0.00045
In8 0.00002 -0.00002 0.00699
In9 0.00002 -0.00006 -0.00017
In10 0.00001 0.00005 0.00016
In11 -0.00108 0.02927 -0.02826
In12 0.00010 -0.00059 -0.00092
In13 0.00011 0.00015 0.00001
In14 0.00055 -0.01307 0.00680
In15 -0.00003 0.00056 0.00795
In16 -0.00007 -0.00020 -0.00020

In11 moved by -0.00051 -0.00050 -0.01498; energy -245368.080405
Si1 -0.00003 0.00014 -0.00003
Si2 0.00006 -0.00012 0.00003
Si3 -0.00003 -0.00029 -0.00008
Si4 0.00001 0.00022 -0.00015
Si5 -0.00005 0.00006 0.00037
Si6 0.00006 -0.00009 -0.00019
Si7 0.00008 0.00068 -0.00054
Si8 -0.00003 -0.00001 -0.00076
Si9 -0.00001 -0.00023 0.00036
Si10 -0.00014 -0.00013 -0.00028
Si11 0.00010 0.00000 -0.00036
Si12 0.00000 0.00013 -0.00072
Si13 -0.00005 0.00018 -0.00015
Si14 0.00004 0.00004 0.00021
Si15 -0.00001 0.00000 -0.00003
Si16 0.00003 0.00010 0.00004
Si17 -0.00008 -0.00003 -0.00003
Si18 0.00005 -0.00013 0.00010
Si19 0.00004 0.00020 -0.00086
Si20 -0.00001 -0.00029 0.00008
Si21 0.00012 0.00017 0.00062
Si22 0.00001 -0.00005 0.00020
Si23 0.00001 0.00009 -0.00097
Si24 -0.00004 -0.00013 -0.00034
Ni1 -0.00009 0.00013 -0.00020
Ni2 0.00010 -0.00001 0.00007
Ni3 -0.00005 -0.00008 0.00019
Ni4 0.00013 0.00006 0.00049
Ni5 0.00000 0.00020 0.00026
Ni6 0.00001 -0.00005 0.00010
Ni7 0.00000 0.00012 0.00014
Ni8 -0.00001 0.00067 0.00161
Ni9 0.00005 0.00012 0.00029
Ni10 -0.00028 0.00008 0.00022
Ni11 -0.00004 0.00042 0.00013
Ni12 0.00002 -0.00023 0.00069
Ni13 -0.00013 -0.00003 -0.00007
Ni14 0.00007 0.00014 -0.00018
Ni15 -0.00003 -0.00012 -0.00001
Ni16 0.00032 0.00008 0.00000
Ni17 0.00000 0.00029 0.00013
Ni18 -0.00001 -0.00022 0.00002
Ni19 0.00001 0.00072 0.00178
Ni20 -0.00012 -0.00002 0.00012
Ni21 0.00003 -0.00010 0.00008
Ni22 -0.00011 0.00002 0.00066
Ni23 -0.00010 0.00020 -0.00049
Ni24 0.00002 0.00003 0.00033
In1 -0.00001 -0.00001 -0.00021
In2 0.00000 -0.00001 0.00015
In3 -0.00003 0.00075 -0.00106
In4 -0.00056 0.01305 -0.00683
In5 0.00000 0.00104 -0.00125
In6 0.00006 -0.00001 0.00066
In7 -0.00013 0.00015 0.00046
In8 0.00003 -0.00056 -0.00795
In9 0.00001 -0.00012 0.00014
In10 0.00002 0.00012 -0.00002
In11 0.00109 -0.02931 0.02829
In12 0.00010 -0.00058 -0.00088
In13 0.00012 0.00013 -0.00003
In14 -0.00051 0.01257 -0.00722
In15 -0.00002 0.00006 -0.00693
In16 -0.00008 -0.00019 -0.00023

In12 moved by 0.01500 0.00000 0.00000; energy -245368.080503
Si1 -0.00003 0.00003 -0.00013
Si2 0.00003 -0.00018 0.00012
Si3 -0.00004 -0.00026 -0.00008
Si4 0.00002 0.00011 -0.00007
Si5 -0.00003 0.00011 0.00013
Si6 0.00007 -0.00001 -0.00003
Si7 0.00004 0.00071 -0.00055
Si8 -0.00005 -0.00010 0.00007
Si9 0.00000 -0.00005 0.00011
Si10 -0.00017 -0.00014 -0.00027
Si11 0.00056 0.00001 -0.00037
Si12 -0.00002 0.00002 0.00009
Si13 -0.00003 0.00014 -0.00010
Si14 0.00004 -0.00008 0.00015
Si15 -0.00003 -0.00009 0.00004
Si16 0.00003 0.00012 0.00003
Si17 -0.00010 0.00004 0.00008
Si18 0.00006 -0.00009 -0.00010
Si19 0.00004 0.00012 -0.00008
Si20 0.00006 -0.00026 0.00010
Si21 -0.00010 0.00016 0.00061
Si22 0.00001 0.00011 -0.00006
Si23 0.00001 -0.00003 -0.00015
Si24 -0.00011 -0.00011 -0.00031
Ni1 -0.00008 0.00000 0.00002
Ni2 0.00010 -0.00001 0.00003
Ni3 -0.00005 0.00000 0.00003
Ni4 0.00013 0.00004 -0.00007
Ni5 0.00003 0.00023 0.00008
Ni6 0.00001 -0.00014 0.00002
Ni7 -0.00006 0.00011 0.00010
Ni8 -0.00001 -0.00004 -0.00011
Ni9 0.00024 0.00016 0.00027
Ni10 -0.00040 0.00005 0.00019
Ni11 -0.00002 0.00017 -0.00009
Ni12 -0.00024 -0.00025 0.00068
Ni13 -0.00012 -0.00002 -0.00006
Ni14 0.00005 0.00002 0.00000
Ni15 -0.00022 -0.00008 -0.00003
Ni16 0.00033 0.00005 -0.00003
Ni17 0.00001 0.00019 0.00004
Ni18 -0.00006 -0.00020 -0.00013
Ni19 0.00001 0.00001 0.00008
Ni20 -0.00039 -0.00004 0.00009
Ni21 0.00002 0.00001 -0.00006
Ni22 -0.00009 -0.00002 0.00010
Ni23 -0.00072 0.00020 -0.00049
Ni24 0.00003 -0.00020 0.00013
In1 -0.00001 -0.00007 -0.00008
In2 -0.00003 0.00004 -0.00003
In3 -0.00002 -0.00012 0.00007
In4 -0.00002 0.00008 0.00009
In5 0.00003 0.00013 -0.00002
In6 -0.00337 -0.00001 0.00067
In7 0.00386 0.00017 0.00046
In8 0.00003 -0.00022 -0.00026
In9 -0.00002 -0.00008 -0.00001
In10 0.00005 0.00009 0.00007
In11 0.00000 -0.00003 0.00001
In12 -0.01414 -0.00082 -0.00052
In13 -0.00274 0.00015 0.00002
In14 0.00001 -0.00010 -0.00017
In15 -0.00002 0.00025 0.00030
In16 0.01762 0.00002 -0.00062

In12 moved by -0.01500 0.00000 0.00000; energy -245368.080518
Si1 -0.00004 0.00002 -0.00012
Si2 0.00009 -0.00017 0.00012
Si3 -0.00002 -0.00027 -0.00007
Si4 0.00001 0.00011 -0.00007
Si5 -0.00007 0.00009 0.00013
Si6 0.00005 -0.00002 -0.00006
Si7 0.00013 0.00071 -0.00056
Si8 -0.00003 -0.00010 0.00007
Si9 -0.00001 -0.00005 0.00009
Si10 -0.00011 -0.00014 -0.00027
Si11 -0.00036 0.00001 -0.00034
Si12 0.00000 0.00004 0.00009
Si13 -0.00006 0.00015 -0.00008
Si14 0.00003 -0.00010 0.00014
Si15 0.00000 -0.00007 0.00004
Si16 0.00003 0.00011 0.00004
Si17 -0.00006 0.00004 0.00012
Si18 0.00003 -0.00011 -0.00011
Si19 0.00003 0.00014 -0.00009
Si20 -0.00009 -0.00027 0.00011
Si21 0.00033 0.00016 0.00064
Si22 0.00001 0.00011 -0.00008
Si23 -0.00001 -0.00003 -0.00016
Si24 0.00001 -0.00012 -0.00028
Ni1 -0.00009 0.00000 0.00001
Ni2 0.00010 0.00000 0.00003
Ni3 -0.00005 0.00001 0.00004
Ni4 0.00014 0.00003 -0.00007
Ni5 -0.00002 0.00023 0.00008
Ni6 0.00001 -0.00015 0.00002
Ni7 0.00006 0.00009 0.00010
Ni8 0.00000 -0.00004 -0.00009
Ni9 -0.00014 0.00016 0.00028
Ni10 -0.00016 0.00006 0.00018
Ni11 -0.00004 0.00018 -0.00009
Ni12 0.00029 -0.00023 0.00066
Ni13 -0.00014 -0.00002 -0.00007
Ni14 0.00009 0.00001 0.00001
Ni15 0.00016 -0.00008 -0.00004
Ni16 0.00030 0.00006 -0.00005
Ni17 -0.00001 0.00018 0.00004
Ni18 0.00004 -0.00018 -0.00014
Ni19 0.00001 0.00000 0.00008
Ni20 0.00015 -0.00002 0.00006
Ni21 0.00003 0.00002 -0.00005
Ni22 -0.00011 -0.00003 0.00012
Ni23 0.00052 0.00018 -0.00050
Ni24 0.00004 -0.00021 0.00012
In1 -0.00001 -0.00006 -0.00007
In2 0.00002 0.00005 -0.00002
In3 -0.00001 -0.00012 0.00008
In4 0.00000 0.00008 0.00010
In5 0.00001 0.00011 -0.00002
In6 0.00349 0.00004 0.00042
In7 -0.00412 0.00018 0.00057
In8 0.00002 -0.00022 -0.00026
In9 0.00004 -0.00009 -0.00002
In10 -0.00002 0.00009 0.00007
In11 0.00001 -0.00002 0.00001
In12 0.01434 -0.00099 -0.00019
In13 0.00298 0.00016 0.00002
In14 0.00000 -0.00010 -0.00018
In15 -0.00002 0.00024 0.00029
In16 -0.01778 0.00015 -0.00082

In12 moved by 0.00000 0.01500 0.00000; energy -245368.080378
Si1 -0.00003 0.00003 -0.00005
Si2 0.00006 0.00002 -0.00004
Si3 -0.00002 -0.00031 -0.00013
Si4 0.00001 0.00009 -0.00009
Si5 -0.00005 0.00006 0.00016
Si6 0.00006 -0.00004 -0.00008
Si7 0.00008 0.00065 -0.00086
Si8 -0.00004 -0.00009 -0.00002
Si9 0.00000 -0.00007 0.00010
Si10 -0.00014 0.00001 0.00100
Si11 0.00011 -0.00089 0.00033
Si12 -0.00001 0.00002 0.00007
Si13 -0.00004 0.00022 -0.00021
Si14 0.00004 -0.00008 0.00014
Si15 -0.00002 -0.00007 0.00002
Si16 0.00003 0.00013 0.00004
Si17 -0.00009 0.00013 0.00009
Si18 0.00005 -0.00008 -0.00014
Si19 0.00004 0.00011 -0.00005
Si20 0.00000 -0.00074 -0.00006
Si21 0.00012 0.00024 0.00018
Si22 0.00000 0.00013 -0.00007
Si23 0.00001 -0.00002 -0.00022
Si24 -0.00006 0.00154 0.00042
Ni1 -0.00008 0.00006 -0.00009
Ni2 0.00010 0.00010 0.00032
Ni3 -0.00005 -0.00004 0.00006
Ni4 0.00013 0.00009 -0.00013
Ni5 0.00001 0.00023 0.00016
Ni6 0.00001 -0.00014 0.00015
Ni7 -0.00001 -0.00123 0.00032
Ni8 0.00000 -0.00006 0.00004
Ni9 0.00006 -0.00002 0.00054
Ni10 -0.00028 -0.00002 0.00041
Ni11 -0.00003 0.00019 -0.00010
Ni12 0.00003 -0.00090 -0.00208
Ni13 -0.00012 -0.00013 -0.00037
Ni14 0.00006 0.00003 0.00005
Ni15 -0.00003 0.00032 -0.00014
Ni16 0.00031 -0.00023 0.00036
Ni17 0.00001 0.00015 0.00006
Ni18 -0.00001 -0.00019 0.00005
Ni19 0.00002 -0.00001 -0.00004
Ni20 -0.00012 0.00065 0.00011
Ni21 0.00003 0.00003 -0.00008
Ni22 -0.00010 -0.00005 0.00017
Ni23 -0.00010 -0.00042 -0.00021
Ni24 0.00003 -0.00023 0.00018
In1 -0.00002 -0.00015 -0.00018
In2 0.00000 0.00013 0.00000
In3 -0.00001 -0.00013 0.00008
In4 -0.00001 0.00012 0.00012
In5 0.00002 0.00010 -0.00005
In6 0.00002 0.03589 -0.00708
In7 -0.00014 -0.00402 0.00195
In8 0.00003 -0.00018 -0.00022
In9 0.00001 -0.00014 -0.00003
In10 0.00002 0.00015 0.00007
In11 0.00001 -0.00006 0.00001
In12 0.00017 -0.04023 0.01891
In13 0.00012 0.00206 0.00550
In14 0.00000 -0.00012 -0.00019
In15 -0.00003 0.00026 0.00029
In16 -0.00012 0.00714 -0.01944

In12 moved by 0.00000 -0.01500 0.00000; energy -245368.080259
Si1 -0.00004 0.00001 -0.00020
Si2 0.00006 -0.00036 0.00027
Si3 -0.00003 -0.00022 -0.00001
Si4 0.00002 0.00014 -0.00006
Si5 -0.00005 0.00014 0.00010
Si6 0.00006 0.00002 -0.00001
Si7 0.00009 0.00076 -0.00025
Si8 -0.00003 -0.00011 0.00015
Si9 -0.00002 -0.00004 0.00010
Si10 -0.00013 -0.00030 -0.00152
Si11 0.00009 0.00092 -0.00105
Si12 0.00000 0.00005 0.00010
Si13 -0.00005 0.00006 0.00003
Si14 0.00003 -0.00010 0.00015
Si15 -0.00001 -0.00009 0.00006
Si16 0.00003 0.00010 0.00002
Si17 -0.00007 -0.00005 0.00010
Si18 0.00004 -0.00012 -0.00008
Si19 0.00003 0.00015 -0.00013
Si20 -0.00002 0.00021 0.00025
Si21 0.00011 0.00008 0.00105
Si22 0.00002 0.00009 -0.00007
Si23 -0.00001 -0.00005 -0.00008
Si24 -0.00004 -0.00178 -0.00098
Ni1 -0.00009 -0.00005 0.00011
Ni2 0.00010 -0.00011 -0.00024
Ni3 -0.00006 0.00004 0.00001
Ni4 0.00014 -0.00001 -0.00002
Ni5 0.00000 0.00023 -0.00001
Ni6 0.00001 -0.00015 -0.00011
Ni7 0.00001 0.00143 -0.00016
Ni8 -0.00001 -0.00003 -0.00023
Ni9 0.00005 0.00035 0.00003
Ni10 -0.00028 0.00013 -0.00005
Ni11 -0.00003 0.00016 -0.00008
Ni12 0.00001 0.00046 0.00341
Ni13 -0.00013 0.00009 0.00026
Ni14 0.00008 0.00000 -0.00004
Ni15 -0.00003 -0.00048 0.00007
Ni16 0.00032 0.00035 -0.00044
Ni17 -0.00001 0.00023 0.00002
Ni18 0.00000 -0.00019 -0.00032
Ni19 0.00001 0.00001 0.00020
Ni20 -0.00012 -0.00070 0.00007
Ni21 0.00003 0.00000 -0.00004
Ni22 -0.00010 0.00000 0.00006
Ni23 -0.00010 0.00082 -0.00077
Ni24 0.00004 -0.00019 0.00007
In1 -0.00001 0.00002 0.00002
In2 -0.00001 -0.00003 -0.00004
In3 -0.00002 -0.00011 0.00006
In4 0.00000 0.00005 0.00007
In5 0.00002 0.00014 0.00000
In6 0.00011 -0.03617 0.01009
In7 -0.00013 0.00433 -0.00115
In8 0.00002 -0.00026 -0.00029
In9 0.00001 -0.00003 0.00000
In10 0.00001 0.00003 0.00007
In11 0.00000 0.00001 0.00001
In12 0.00002 0.03942 -0.02186
In13 0.00012 -0.00176 -0.00568
In14 0.00000 -0.00008 -0.00016
In15 -0.00002 0.00022 0.00030
In16 -0.00003 -0.00769 0.01880

In12 moved by 0.00051 0.00050 0.01498; energy -245368.080039
Si1 -0.00003 0.00011 -0.00016
Si2 0.00006 0.00011 0.00001
Si3 -0.00003 -0.00025 0.00011
Si4 0.00001 0.00010 -0.00011
Si5 -0.00004 0.00006 0.00015
Si6 0.00007 0.00007 -0.00004
Si7 0.00008 0.00033 0.00036
Si8 -0.00004 -0.00020 0.00009
Si9 -0.00001 -0.00001 0.00004
Si10 -0.00014 0.00055 0.00146
Si11 0.00014 -0.00258 0.00013
Si12 -0.00002 0.00004 0.00011
Si13 -0.00004 0.00024 -0.00016
Si14 0.00002 -0.00005 0.00016
Si15 -0.00001 -0.00003 0.00006
Si16 0.00003 0.00005 0.00000
Si17 -0.00007 -0.00014 0.00014
Si18 0.00004 -0.00024 0.00006
Si19 0.00003 0.00011 -0.00005
Si20 -0.00001 -0.00033 0.00001
Si21 0.00010 0.00048 0.00205
Si22 0.00001 0.00009 -0.00008
Si23 0.00001 -0.00006 -0.00012
Si24 -0.00005 -0.00101 0.00149
Ni1 -0.00008 -0.00002 -0.00005
Ni2 0.00010 0.00014 0.00024
Ni3 -0.00005 0.00001 0.00004
Ni4 0.00014 0.00002 -0.00002
Ni5 0.00001 0.00026 0.00045
Ni6 0.00000 -0.00024 0.00019
Ni7 0.00000 0.00077 -0.00364
Ni8 -0.00001 0.00000 -0.00018
Ni9 0.00007 -0.00007 -0.00101
Ni10 -0.00029 -0.00020 0.00036
Ni11 -0.00002 0.00017 -0.00005
Ni12 0.00001 -0.00117 -0.00049
Ni13 -0.00013 -0.00002 0.00021
Ni14 0.00007 0.00000 -0.00010
Ni15 -0.00004 -0.00006 -0.00023
Ni16 0.00031 0.00002 -0.00020
Ni17 0.00000 0.00017 0.00004
Ni18 0.00000 -0.00010 -0.00024
Ni19 0.00002 0.00002 0.00012
Ni20 -0.00013 -0.00012 -0.00275
Ni21 0.00003 0.00001 -0.00009
Ni22 -0.00010 0.00002 0.00007
Ni23 -0.00013 -0.00013 -0.00487
Ni24 0.00004 -0.00022 0.00009
In1 -0.00001 -0.00008 -0.00040
In2 -0.00001 0.00002 -0.00015
In3 -0.00001 -0.00011 0.00007
In4 -0.00003 0.00006 0.00004
In5 0.00002 0.00013 0.00000
In6 0.00004 -0.00589 0.02176
In7 -0.00008 0.00041 0.01100
In8 0.00003 -0.00023 -0.00026
In9 0.00002 -0.00016 -0.00006
In10 0.00001 0.00013 -0.00012
In11 0.00001 -0.00003 -0.00001
In12 -0.00050 0.01833 -0.06515
In13 0.00002 0.00821 0.01453
In14 0.00001 -0.00005 -0.00013
In15 -0.00004 0.00021 0.00031
In16 0.00058 -0.01765 0.02498

In12 moved by -0.00051 -0.00050 -0.01498; energy -245368.080232
Si1 -0.00004 -0.00006 -0.00009
Si2 0.00006 -0.00047 0.00022
Si3 -0.00002 -0.00027 -0.00024
Si4 0.00002 0.00012 -0.00004
Si5 -0.00006 0.00014 0.00011
Si6 0.00005 -0.00010 -0.00006
Si7 0.00009 0.00109 -0.00144
Si8 -0.00003 0.00000 0.00005
Si9 -0.00001 -0.00010 0.00016
Si10 -0.00013 -0.00084 -0.00202
Si11 0.00005 0.00258 -0.00076
Si12 0.00001 0.00003 0.00006
Si13 -0.00006 0.00005 -0.00001
Si14 0.00005 -0.00013 0.00012
Si15 -0.00002 -0.00013 0.00002
Si16 0.00003 0.00018 0.00007
Si17 -0.00009 0.00022 0.00007
Si18 0.00005 0.00004 -0.00027
Si19 0.00004 0.00015 -0.00013
Si20 -0.00002 -0.00017 0.00017
Si21 0.00013 -0.00016 -0.00085
Si22 0.00001 0.00014 -0.00006
Si23 -0.00001 0.00000 -0.00019
Si24 -0.00005 0.00074 -0.00218
Ni1 -0.00009 0.00002 0.00007
Ni2 0.00010 -0.00016 -0.00016
Ni3 -0.00005 0.00000 0.00002
Ni4 0.00014 0.00005 -0.00013
Ni5 0.00000 0.00021 -0.00029
Ni6 0.00002 -0.00004 -0.00016
Ni7 0.00000 -0.00051 0.00377
Ni8 0.00000 -0.00008 -0.00001
Ni9 0.00003 0.00039 0.00155
Ni10 -0.00027 0.00032 0.00002
Ni11 -0.00004 0.00018 -0.00013
Ni12 0.00003 0.00072 0.00187
Ni13 -0.00012 -0.00002 -0.00034
Ni14 0.00008 0.00003 0.00010
Ni15 -0.00003 -0.00010 0.00016
Ni16 0.00032 0.00007 0.00014
Ni17 0.00000 0.00020 0.00006
Ni18 -0.00001 -0.00027 -0.00003
Ni19 0.00000 -0.00002 0.00005
Ni20 -0.00012 0.00007 0.00291
Ni21 0.00003 0.00003 -0.00002
Ni22 -0.00011 -0.00007 0.00016
Ni23 -0.00008 0.00052 0.00402
Ni24 0.00003 -0.00019 0.00016
In1 -0.00001 -0.00006 0.00024
In2 0.00000 0.00008 0.00011
In3 -0.00003 -0.00013 0.00007
In4 0.00001 0.00011 0.00016
In5 0.00002 0.00011 -0.00005
In6 0.00006 0.00572 -0.02008
In7 -0.00017 0.00000 -0.00973
In8 0.00002 -0.00021 -0.00026
In9 0.00000 -0.00002 0.00001
In10 0.00002 0.00006 0.00026
In11 -0.00001 -0.00002 0.00004
In12 0.00077 -0.01972 0.06424
In13 0.00022 -0.00841 -0.01550
In14 0.00000 -0.00015 -0.00022
In15 -0.00001 0.00028 0.00027
In16 -0.00081 0.01796 -0.02607

In13 moved by 0.01500 0.00000 0.00000; energy -245368.080266
Si1 -0.00003 0.00002 -0.00013
Si2 0.00004 -0.00017 0.00012
Si3 -0.00001 -0.00026 -0.00008
Si4 0.00001 0.00012 -0.00007
Si5 -0.00005 0.00010 0.00013
Si6 0.00002 -0.00002 -0.00004
Si7 0.00004 0.00071 -0.00056
Si8 -0.00004 -0.00010 0.00007
Si9 -0.00001 -0.00005 0.00010
Si10 -0.00008 -0.00014 -0.00027
Si11 0.00008 0.00000 -0.00035
Si12 0.00000 0.00004 0.00009
Si13 0.00032 0.00014 -0.00008
Si14 0.00003 -0.00009 0.00014
Si15 -0.00003 -0.00008 0.00004
Si16 -0.00014 0.00012 0.00004
Si17 0.00009 0.00004 0.00012
Si18 0.00010 -0.00011 -0.00011
Si19 0.00001 0.00013 -0.00009
Si20 0.00083 -0.00026 0.00011
Si21 0.00277 0.00012 0.00067
Si22 0.00003 0.00012 -0.00007
Si23 -0.00001 -0.00002 -0.00015
Si24 0.01526 0.00015 -0.00066
Ni1 -0.00008 0.00000 0.00001
Ni2 0.00009 0.00000 0.00003
Ni3 -0.00006 0.00000 0.00003
Ni4 0.00014 0.00004 -0.00007
Ni5 0.00003 0.00023 0.00008
Ni6 0.00002 -0.00014 0.00002
Ni7 0.00003 0.00010 0.00012
Ni8 0.00000 -0.00004 -0.00010
Ni9 0.00005 0.00017 0.00028
Ni10 -0.00028 0.00005 0.00019
Ni11 -0.00003 0.00018 -0.00010
Ni12 0.00017 -0.00024 0.00067
Ni13 -0.00009 -0.00002 -0.00006
Ni14 0.00009 0.00001 0.00000
Ni15 0.00030 -0.00009 -0.00004
Ni16 -0.00048 0.00006 -0.00006
Ni17 -0.00005 0.00019 0.00005
Ni18 -0.00014 -0.00018 -0.00015
Ni19 0.00002 0.00000 0.00009
Ni20 -0.00396 -0.00003 0.00010
Ni21 0.00003 0.00002 -0.00005
Ni22 -0.00012 -0.00003 0.00012
Ni23 0.01237 0.00002 -0.00090
Ni24 0.00004 -0.00021 0.00012
In1 0.00003 -0.00006 -0.00008
In2 -0.00004 0.00004 -0.00002
In3 -0.00002 -0.00013 0.00007
In4 -0.00001 0.00008 0.00010
In5 0.00002 0.00011 -0.00002
In6 0.00006 -0.00004 0.00066
In7 -0.00021 0.00019 0.00044
In8 0.00002 -0.00022 -0.00025
In9 -0.00011 -0.00008 -0.00003
In10 0.00010 0.00009 0.00008
In11 0.00000 -0.00002 0.00001
In12 -0.00276 -0.00061 -0.00096
In13 -0.04744 0.00046 0.00046
In14 0.00000 -0.00010 -0.00017
In15 -0.00002 0.00024 0.00028
In16 0.02304 -0.00053 0.00008

In13 moved by -0.01500 0.00000 0.00000; energy -245368.080254
Si1 -0.00004 0.00003 -0.00013
Si2 0.00007 -0.00017 0.00011
Si3 -0.00005 -0.00026 -0.00008
Si4 0.00002 0.00011 -0.00007
Si5 -0.00005 0.00010 0.00013
Si6 0.00010 -0.00001 -0.00005
Si7 0.00012 0.00071 -0.00057
Si8 -0.00004 -0.00010 0.00007
Si9 0.00000 -0.00005 0.00010
Si10 -0.00019 -0.00014 -0.00027
Si11 0.00012 0.00000 -0.00036
Si12 -0.00002 0.00003 0.00009
Si13 -0.00042 0.00014 -0.00008
Si14 0.00005 -0.00009 0.00016
Si15 0.00001 -0.00008 0.00004
Si16 0.00020 0.00012 0.00004
Si17 -0.00024 0.00004 0.00008
Si18 -0.00002 -0.00009 -0.00010
Si19 0.00006 0.00013 -0.00009
Si20 -0.00086 -0.00025 0.00010
Si21 -0.00254 0.00013 0.00067
Si22 -0.00001 0.00011 -0.00007
Si23 0.00001 -0.00004 -0.00015
Si24 -0.01535 0.00017 -0.00065
Ni1 -0.00009 0.00000 0.00001
Ni2 0.00011 -0.00001 0.00003
Ni3 -0.00005 0.00000 0.00004
Ni4 0.00013 0.00003 -0.00007
Ni5 -0.00002 0.00023 0.00008
Ni6 0.00000 -0.00015 0.00002
Ni7 -0.00002 0.00010 0.00011
Ni8 -0.00001 -0.00004 -0.00010
Ni9 0.00006 0.00016 0.00029
Ni10 -0.00028 0.00005 0.00019
Ni11 -0.00003 0.00018 -0.00008
Ni12 -0.00013 -0.00024 0.00068
Ni13 -0.00016 -0.00002 -0.00008
Ni14 0.00005 0.00002 0.00000
Ni15 -0.00037 -0.00008 -0.00004
Ni16 0.00111 0.00006 -0.00004
Ni17 0.00005 0.00019 0.00003
Ni18 0.00013 -0.00019 -0.00012
Ni19 0.00000 0.00000 0.00007
Ni20 0.00371 -0.00005 0.00012
Ni21 0.00003 0.00002 -0.00006
Ni22 -0.00009 -0.00002 0.00011
Ni23 -0.01258 0.00002 -0.00096
Ni24 0.00003 -0.00021 0.00013
In1 -0.00005 -0.00007 -0.00008
In2 0.00003 0.00005 -0.00002
In3 -0.00001 -0.00011 0.00007
In4 -0.00001 0.00008 0.00010
In5 0.00002 0.00013 -0.00002
In6 0.00006 -0.00001 0.00067
In7 -0.00005 0.00017 0.00044
In8 0.00003 -0.00022 -0.00026
In9 0.00013 -0.00009 0.00000
In10 -0.00007 0.00009 0.00006
In11 0.00000 -0.00003 0.00001
In12 0.00296 -0.00061 -0.00096
In13 0.04767 0.00037 0.00056
In14 0.00000 -0.00011 -0.00017
In15 -0.00002 0.00024 0.00030
In16 -0.02319 -0.00047 0.00001

In13 moved by 0.00000 0.01500 0.00000; energy -245368.080130
Si1 -0.00003 0.00003 -0.00007
Si2 0.00006 -0.00007 0.00025
Si3 -0.00002 -0.00031 -0.00002
Si4 0.00002 0.00008 -0.00004
Si5 -0.00005 0.00013 0.00012
Si6 0.00005 -0.00002 -0.00015
Si7 0.00008 0.00055 -0.00005
Si8 -0.00003 -0.00010 0.00012
Si9 -0.00001 -0.00004 0.00011
Si10 -0.00014 -0.00026 -0.00067
Si11 0.00009 0.00074 0.00011
Si12 -0.00001 0.00002 0.00011
Si13 -0.00004 -0.00007 0.00008
Si14 0.00004 -0.00015 0.00012
Si15 -0.00001 -0.00011 0.00014
Si16 0.00002 0.00038 -0.00034
Si17 -0.00007 -0.00004 -0.00019
Si18 0.00004 -0.00009 -0.00012
Si19 0.00004 0.00019 -0.00010
Si20 -0.00002 -0.00045 -0.00070
Si21 0.00012 0.00520 0.00175
Si22 0.00001 0.00009 -0.00009
Si23 0.00000 -0.00007 -0.00013
Si24 -0.00004 0.01137 -0.01521
Ni1 -0.00009 0.00000 0.00006
Ni2 0.00010 -0.00002 -0.00016
Ni3 -0.00005 0.00003 0.00000
Ni4 0.00013 0.00003 -0.00010
Ni5 0.00000 0.00016 0.00013
Ni6 0.00001 -0.00015 -0.00009
Ni7 0.00000 -0.00007 0.00001
Ni8 -0.00001 -0.00002 -0.00019
Ni9 0.00005 0.00044 0.00019
Ni10 -0.00028 -0.00002 -0.00004
Ni11 -0.00003 0.00018 -0.00008
Ni12 0.00003 -0.00016 0.00037
Ni13 -0.00013 0.00006 0.00058
Ni14 0.00008 -0.00002 -0.00005
Ni15 -0.00004 0.00000 -0.00022
Ni16 0.00032 0.00021 0.00185
Ni17 -0.00001 0.00013 0.00017
Ni18 0.00000 -0.00034 0.00022
Ni19 0.00002 0.00001 0.00011
Ni20 -0.00011 0.00123 -0.00427
Ni21 0.00003 0.00000 -0.00006
Ni22 -0.00010 0.00003 0.00010
Ni23 -0.00010 -0.00017 0.00496
Ni24 0.00004 -0.00014 0.00008
In1 0.00000 -0.00007 -0.00009
In2 -0.00001 0.00004 0.00000
In3 -0.00001 -0.00009 0.00007
In4 -0.00001 0.00008 0.00012
In5 0.00002 0.00011 0.00000
In6 0.00007 0.00058 0.00021
In7 -0.00014 -0.00002 0.00121
In8 0.00003 -0.00020 -0.00027
In9 0.00002 -0.00008 -0.00005
In10 0.00000 -0.00008 0.00002
In11 0.00000 -0.00007 0.00003
In12 0.00010 0.00130 0.00748
In13 0.00014 -0.06603 0.01118
In14 0.00001 -0.00012 -0.00017
In15 -0.00003 0.00027 0.00028
In16 -0.00010 0.04599 -0.00861

In13 moved by 0.00000 -0.01500 0.00000; energy -245368.080117
Si1 -0.00003 0.00002 -0.00018
Si2 0.00006 -0.00028 -0.00002
Si3 -0.00004 -0.00022 -0.00013
Si4 0.00001 0.00015 -0.00011
Si5 -0.00005 0.00007 0.00013
Si6 0.00007 0.00000 0.00005
Si7 0.00008 0.00087 -0.00106
Si8 -0.00004 -0.00010 0.00002
Si9 -0.00001 -0.00006 0.00009
Si10 -0.00013 -0.00003 0.00014
Si11 0.00010 -0.00073 -0.00078
Si12 -0.00001 0.00005 0.00007
Si13 -0.00005 0.00037 -0.00024
Si14 0.00004 -0.00003 0.00017
Si15 -0.00001 -0.00006 -0.00006
Si16 0.00003 -0.00014 0.00041
Si17 -0.00009 0.00013 0.00040
Si18 0.00005 -0.00011 -0.00010
Si19 0.00003 0.00007 -0.00007
Si20 -0.00001 -0.00009 0.00091
Si21 0.00012 -0.00486 -0.00058
Si22 0.00001 0.00013 -0.00005
Si23 0.00000 0.00001 -0.00018
Si24 -0.00005 -0.01146 0.01431
Ni1 -0.00008 0.00001 -0.00003
Ni2 0.00010 0.00001 0.00024
Ni3 -0.00006 -0.00002 0.00006
Ni4 0.00014 0.00005 -0.00004
Ni5 0.00001 0.00030 0.00003
Ni6 0.00001 -0.00013 0.00012
Ni7 0.00000 0.00027 0.00021
Ni8 0.00000 -0.00007 -0.00001
Ni9 0.00006 -0.00012 0.00038
Ni10 -0.00028 0.00013 0.00041
Ni11 -0.00003 0.00018 -0.00010
Ni12 0.00002 -0.00032 0.00098
Ni13 -0.00012 -0.00010 -0.00073
Ni14 0.00006 0.00005 0.00006
Ni15 -0.00003 -0.00018 0.00015
Ni16 0.00032 -0.00008 -0.00194
Ni17 0.00001 0.00024 -0.00008
Ni18 -0.00001 -0.00003 -0.00049
Ni19 0.00001 -0.00001 0.00006
Ni20 -0.00013 -0.00134 0.00453
Ni21 0.00003 0.00004 -0.00004
Ni22 -0.00010 -0.00008 0.00013
Ni23 -0.00010 0.00072 -0.00613
Ni24 0.00003 -0.00027 0.00017
In1 -0.00002 -0.00005 -0.00007
In2 0.00000 0.00004 -0.00003
In3 -0.00002 -0.00015 0.00007
In4 -0.00001 0.00009 0.00007
In5 0.00002 0.00013 -0.00004
In6 0.00005 -0.00066 0.00108
In7 -0.00013 0.00035 -0.00032
In8 0.00002 -0.00024 -0.00024
In9 0.00000 -0.00009 0.00001
In10 0.00003 0.00025 0.00014
In11 0.00000 0.00002 0.00000
In12 0.00010 -0.00251 -0.00903
In13 0.00009 0.06642 -0.01177
In14 0.00000 -0.00009 -0.00018
In15 -0.00001 0.00021 0.00030
In16 -0.00005 -0.04667 0.00894

In13 moved by 0.00051 0.00050 0.01498; energy -245368.080106
Si1 -0.00004 0.00001 -0.00012
Si2 0.00006 -0.00008 0.00004
Si3 -0.00003 -0.00038 -0.00005
Si4 0.00002 0.00014 -0.00012
Si5 -0.00006 0.00008 0.00020
Si6 0.00006 0.00001 -0.00013
Si7 0.00008 0.00072 -0.00053
Si8 -0.00004 -0.00009 0.00009
Si9 -0.00001 -0.00006 0.00009
Si10 -0.00013 -0.00018 0.00008
Si11 0.00008 0.00006 0.00016
Si12 0.00000 0.00002 0.00010
Si13 -0.00005 -0.00078 0.00058
Si14 0.00004 -0.00011 0.00029
Si15 -0.00002 -0.00007 0.00015
Si16 0.00003 0.00029 0.00038
Si17 -0.00009 0.00021 -0.00018
Si18 0.00005 -0.00015 -0.00031
Si19 0.00003 0.00013 -0.00024
Si20 0.00001 -0.00027 0.00296
Si21 0.00021 0.00157 0.00856
Si22 0.00001 0.00010 -0.00018
Si23 -0.00001 0.00005 -0.00011
Si24 0.00046 -0.01195 0.01051
Ni1 -0.00009 -0.00005 0.00000
Ni2 0.00010 -0.00011 0.00021
Ni3 -0.00006 0.00001 0.00003
Ni4 0.00014 0.00005 -0.00012
Ni5 0.00001 0.00022 -0.00012
Ni6 0.00002 -0.00008 -0.00001
Ni7 0.00000 0.00015 -0.00019
Ni8 0.00000 -0.00004 -0.00007
Ni9 0.00006 0.00034 0.00054
Ni10 -0.00028 0.00012 -0.00001
Ni11 -0.00003 0.00014 -0.00008
Ni12 0.00003 -0.00006 0.00005
Ni13 -0.00012 0.00000 -0.00011
Ni14 0.00007 0.00002 -0.00007
Ni15 -0.00002 -0.00005 -0.00031
Ni16 0.00029 0.00050 -0.00086
Ni17 0.00000 0.00025 0.00003
Ni18 -0.00001 0.00005 -0.00014
Ni19 0.00001 -0.00003 0.00011
Ni20 -0.00026 -0.00520 0.02584
Ni21 0.00004 0.00008 0.00001
Ni22 -0.00011 -0.00009 0.00011
Ni23 0.00031 0.00799 0.01270
Ni24 0.00004 -0.00022 0.00012
In1 -0.00002 -0.00004 -0.00007
In2 0.00001 0.00004 0.00006
In3 -0.00003 -0.00010 0.00017
In4 0.00001 0.00010 0.00015
In5 0.00002 0.00012 -0.00006
In6 0.00004 -0.00133 0.00175
In7 -0.00012 0.00086 0.00079
In8 0.00002 -0.00023 -0.00029
In9 0.00000 -0.00005 -0.00003
In10 0.00003 0.00006 0.00011
In11 0.00000 0.00001 0.00003
In12 0.00000 0.00531 0.01471
In13 -0.00151 0.00888 -0.07592
In14 0.00000 -0.00013 -0.00023
In15 -0.00001 0.00022 0.00031
In16 0.00077 -0.00697 -0.00136

In13 moved by -0.00051 -0.00050 -0.01498; energy -245368.079969
Si1 -0.00003 0.00004 -0.00013
Si2 0.00006 -0.00027 0.00019
Si3 -0.00003 -0.00015 -0.00010
Si4 0.00001 0.00008 -0.00003
Si5 -0.00004 0.00012 0.00006
Si6 0.00006 -0.00004 0.00003
Si7 0.00009 0.00069 -0.00057
Si8 -0.00003 -0.00011 0.00004
Si9 0.00000 -0.00004 0.00012
Si10 -0.00014 -0.00011 -0.00062
Si11 0.00012 -0.00006 -0.00080
Si12 -0.00002 0.00004 0.00008
Si13 -0.00005 0.00106 -0.00076
Si14 0.00003 -0.00007 0.00000
Si15 -0.00001 -0.00009 -0.00007
Si16 0.00003 -0.00005 -0.00030
Si17 -0.00007 -0.00013 0.00040
Si18 0.00004 -0.00005 0.00009
Si19 0.00003 0.00012 0.00006
Si20 -0.00004 -0.00022 -0.00285
Si21 0.00002 -0.00131 -0.00751
Si22 0.00001 0.00013 0.00004
Si23 0.00000 -0.00011 -0.00020
Si24 -0.00060 0.01212 -0.01126
Ni1 -0.00008 0.00004 0.00002
Ni2 0.00010 0.00010 -0.00014
Ni3 -0.00005 -0.00001 0.00004
Ni4 0.00013 0.00003 -0.00003
Ni5 0.00000 0.00025 0.00028
Ni6 0.00000 -0.00021 0.00005
Ni7 0.00000 0.00006 0.00038
Ni8 -0.00001 -0.00005 -0.00012
Ni9 0.00005 -0.00001 0.00002
Ni10 -0.00028 -0.00001 0.00038
Ni11 -0.00003 0.00021 -0.00010
Ni12 0.00002 -0.00043 0.00131
Ni13 -0.00013 -0.00004 -0.00001
Ni14 0.00007 0.00002 0.00007
Ni15 -0.00005 -0.00012 0.00023
Ni16 0.00034 -0.00039 0.00077
Ni17 0.00000 0.00012 0.00006
Ni18 0.00000 -0.00043 -0.00013
Ni19 0.00002 0.00003 0.00005
Ni20 0.00003 0.00563 -0.02792
Ni21 0.00002 -0.00005 -0.00011
Ni22 -0.00009 0.00004 0.00012
Ni23 -0.00057 -0.00797 -0.01426
Ni24 0.00003 -0.00019 0.00013
In1 0.00000 -0.00009 -0.00009
In2 -0.00001 0.00005 -0.00010
In3 -0.00001 -0.00014 -0.00003
In4 -0.00002 0.00007 0.00004
In5 0.00002 0.00012 0.00002
In6 0.00008 0.00125 -0.00045
In7 -0.00015 -0.00054 0.00004
In8 0.00003 -0.00021 -0.00022
In9 0.00002 -0.00012 -0.00002
In10 0.00000 0.00011 0.00004
In11 0.00001 -0.00005 -0.00001
In12 0.00020 -0.00600 -0.01548
In13 0.00182 -0.00961 0.07862
In14 0.00000 -0.00008 -0.00012
In15 -0.00003 0.00026 0.00027
In16 -0.00089 0.00671 0.00051

In14 moved by 0.01500 0.00000 0.00000; energy -245368.080446
Si1 -0.00003 0.00003 -0.00014
Si2 0.00007 -0.00016 0.00012
Si3 -0.00003 -0.00027 -0.00008
Si4 -0.00004 0.00012 -0.00007
Si5 -0.00002 0.00009 0.00014
Si6 0.00005 -0.00002 -0.00005
Si7 0.00008 0.00069 -0.00056
Si8 0.00005 -0.00010 0.00007
Si9 0.00004 -0.00005 0.00010
Si10 -0.00013 -0.00014 -0.00028
Si11 0.00009 0.00000 -0.00034
Si12 0.00032 0.00003 0.00009
Si13 -0.00005 0.00014 -0.00009
Si14 0.00012 -0.00009 0.00015
Si15 -0.00008 -0.00008 0.00005
Si16 0.00003 0.00012 0.00003
Si17 -0.00008 0.00004 0.00011
Si18 0.00008 -0.00010 -0.00012
Si19 0.00028 0.00013 -0.00009
Si20 0.00000 -0.00026 0.00011
Si21 0.00011 0.00015 0.00062
Si22 -0.00027 0.00012 -0.00007
Si23 0.00049 -0.00004 -0.00017
Si24 -0.00005 -0.00011 -0.00032
Ni1 -0.00003 0.00000 0.00001
Ni2 0.00009 0.00000 0.00003
Ni3 0.00001 0.00000 0.00003
Ni4 0.00016 0.00003 -0.00007
Ni5 0.00001 0.00023 0.00008
Ni6 0.00005 -0.00014 0.00002
Ni7 0.00000 0.00010 0.00012
Ni8 -0.00013 -0.00004 -0.00009
Ni9 0.00005 0.00017 0.00028
Ni10 -0.00029 0.00005 0.00019
Ni11 -0.00026 0.00018 -0.00008
Ni12 0.00003 -0.00024 0.00067
Ni13 -0.00015 -0.00001 -0.00006
Ni14 0.00009 0.00001 0.00000
Ni15 -0.00002 -0.00008 -0.00003
Ni16 0.00031 0.00006 -0.00005
Ni17 -0.00005 0.00018 0.00005
Ni18 -0.00003 -0.00018 -0.00014
Ni19 0.00037 0.00001 0.00008
Ni20 -0.00012 -0.00003 0.00008
Ni21 0.00004 0.00002 -0.00006
Ni22 -0.00012 -0.00003 0.00011
Ni23 -0.00011 0.00020 -0.00049
Ni24 -0.00034 -0.00020 0.00012
In1 0.00000 -0.00006 -0.00008
In2 -0.00002 0.00004 -0.00002
In3 -0.00317 -0.00014 -0.00003
In4 -0.00251 0.00010 0.00019
In5 -0.00055 0.00012 -0.00002
In6 0.00005 -0.00002 0.00066
In7 -0.00013 0.00017 0.00045
In8 0.00023 -0.00022 -0.00025
In9 0.00003 -0.00009 -0.00003
In10 0.00001 0.00009 0.00008
In11 0.01516 0.00027 -0.00030
In12 0.00011 -0.00059 -0.00089
In13 0.00012 0.00014 -0.00001
In14 -0.02315 -0.00010 -0.00024
In15 0.01332 -0.00004 0.00067
In16 -0.00007 -0.00020 -0.00020

In14 moved by -0.01500 0.00000 0.00000; energy -245368.080442
Si1 -0.00004 0.00002 -0.00012
Si2 0.00005 -0.00019 0.00011
Si3 -0.00002 -0.00026 -0.00007
Si4 0.00007 0.00011 -0.00008
Si5 -0.00008 0.00010 0.00012
Si6 0.00007 0.00000 -0.00005
Si7 0.00009 0.00072 -0.00055
Si8 -0.00013 -0.00010 0.00006
Si9 -0.00005 -0.00005 0.00009
Si10 -0.00015 -0.00015 -0.00025
Si11 0.00011 0.00001 -0.00034
Si12 -0.00033 0.00004 0.00009
Si13 -0.00004 0.00015 -0.00009
Si14 -0.00005 -0.00009 0.00014
Si15 0.00005 -0.00008 0.00004
Si16 0.00003 0.00012 0.00003
Si17 -0.00008 0.00004 0.00009
Si18 0.00001 -0.00009 -0.00010
Si19 -0.00021 0.00013 -0.00008
Si20 -0.00003 -0.00027 0.00010
Si21 0.00013 0.00016 0.00062
Si22 0.00029 0.00011 -0.00006
Si23 -0.00049 -0.00005 -0.00014
Si24 -0.00004 -0.00011 -0.00030
Ni1 -0.00013 0.00000 0.00001
Ni2 0.00011 -0.00001 0.00004
Ni3 -0.00011 0.00000 0.00004
Ni4 0.00012 0.00004 -0.00008
Ni5 0.00001 0.00023 0.00008
Ni6 -0.00003 -0.00014 0.00002
Ni7 0.00001 0.00010 0.00008
Ni8 0.00012 -0.00005 -0.00008
Ni9 0.00005 0.00016 0.00028
Ni10 -0.00027 0.00006 0.00018
Ni11 0.00020 0.00018 -0.00010
Ni12 0.00002 -0.00024 0.00067
Ni13 -0.00010 -0.00003 -0.00006
Ni14 0.00006 0.00002 0.00001
Ni15 -0.00005 -0.00009 -0.00004
Ni16 0.00033 0.00006 -0.00003
Ni17 0.00005 0.00019 0.00004
Ni18 0.00002 -0.00019 -0.00013
Ni19 -0.00035 0.00001 0.00005
Ni20 -0.00012 -0.00002 0.00008
Ni21 0.00002 0.00002 -0.00006
Ni22 -0.00009 -0.00002 0.00011
Ni23 -0.00010 0.00020 -0.00049
Ni24 0.00041 -0.00021 0.00012
In1 -0.00002 -0.00008 -0.00008
In2 0.00002 0.00005 -0.00002
In3 0.00314 -0.00012 -0.00006
In4 0.00249 0.00009 0.00017
In5 0.00059 0.00010 -0.00002
In6 0.00007 -0.00002 0.00067
In7 -0.00014 0.00018 0.00046
In8 -0.00018 -0.00021 -0.00025
In9 -0.00001 -0.00009 -0.00001
In10 0.00002 0.00009 0.00007
In11 -0.01516 0.00031 -0.00033
In12 0.00010 -0.00059 -0.00090
In13 0.00011 0.00014 -0.00001
In14 0.02316 -0.00018 -0.00012
In15 -0.01337 -0.00001 0.00061
In16 -0.00008 -0.00019 -0.00023

In14 moved by 0.00000 0.01500 0.00000; energy -245368.080340
Si1 -0.00002 -0.00005 -0.00014
Si2 0.00006 -0.00013 0.00015
Si3 -0.00004 -0.00032 0.00000
Si4 0.00001 0.00008 -0.00003
Si5 -0.00004 0.00011 0.00015
Si6 0.00007 0.00009 -0.00008
Si7 0.00008 0.00068 -0.00055
Si8 -0.00004 -0.00018 0.00044
Si9 0.00000 0.00003 -0.00004
Si10 -0.00013 -0.00013 -0.00026
Si11 0.00010 0.00000 -0.00035
Si12 -0.00003 0.00039 -0.00010
Si13 -0.00004 0.00020 -0.00006
Si14 0.00003 0.00015 -0.00008
Si15 -0.00001 -0.00012 0.00018
Si16 0.00002 0.00010 -0.00004
Si17 -0.00007 0.00004 0.00016
Si18 0.00004 -0.00013 0.00004
Si19 0.00004 0.00006 -0.00057
Si20 -0.00002 -0.00029 0.00004
Si21 0.00013 0.00018 0.00060
Si22 0.00000 0.00025 0.00104
Si23 0.00000 -0.00020 -0.00075
Si24 -0.00006 -0.00009 -0.00035
Ni1 -0.00008 0.00013 -0.00018
Ni2 0.00011 -0.00003 0.00000
Ni3 -0.00005 -0.00012 -0.00022
Ni4 0.00013 0.00012 -0.00025
Ni5 0.00000 0.00023 0.00001
Ni6 0.00001 -0.00013 0.00014
Ni7 0.00001 0.00008 0.00012
Ni8 -0.00001 -0.00038 0.00023
Ni9 0.00005 0.00014 0.00028
Ni10 -0.00028 0.00007 0.00018
Ni11 -0.00003 0.00047 0.00048
Ni12 0.00002 -0.00020 0.00067
Ni13 -0.00012 -0.00003 -0.00003
Ni14 0.00007 0.00005 -0.00035
Ni15 -0.00004 -0.00010 -0.00001
Ni16 0.00033 0.00008 -0.00001
Ni17 0.00000 0.00023 0.00009
Ni18 -0.00001 -0.00020 -0.00017
Ni19 0.00003 0.00015 0.00021
Ni20 -0.00012 -0.00002 0.00017
Ni21 0.00003 0.00025 0.00003
Ni22 -0.00011 -0.00024 0.00041
Ni23 -0.00010 0.00017 -0.00046
Ni24 0.00004 -0.00099 -0.00186
In1 -0.00001 -0.00003 -0.00005
In2 -0.00001 0.00000 0.00001
In3 -0.00001 0.00037 0.01123
In4 -0.00001 -0.00045 0.00687
In5 0.00003 0.00062 0.00117
In6 0.00007 0.00000 0.00065
In7 -0.00016 0.00015 0.00044
In8 0.00001 -0.00050 -0.00030
In9 0.00001 -0.00017 0.00003
In10 0.00001 0.00015 0.00015
In11 -0.00001 0.02416 -0.01395
In12 0.00010 -0.00061 -0.00085
In13 0.00012 0.00013 -0.00004
In14 0.00003 -0.03929 0.01186
In15 -0.00004 0.01519 -0.01584
In16 -0.00006 -0.00018 -0.00023

In14 moved by 0.00000 -0.01500 0.00000; energy -245368.080308
Si1 -0.00004 0.00009 -0.00012
Si2 0.00006 -0.00022 0.00008
Si3 -0.00002 -0.00021 -0.00015
Si4 0.00002 0.00014 -0.00012
Si5 -0.00006 0.00008 0.00010
Si6 0.00005 -0.00011 -0.00001
Si7 0.00009 0.00073 -0.00055
Si8 -0.00004 -0.00001 -0.00031
Si9 -0.00001 -0.00013 0.00024
Si10 -0.00014 -0.00016 -0.00027
Si11 0.00010 0.00001 -0.00033
Si12 0.00001 -0.00031 0.00029
Si13 -0.00006 0.00009 -0.00010
Si14 0.00005 -0.00031 0.00037
Si15 -0.00002 -0.00004 -0.00009
Si16 0.00004 0.00014 0.00011
Si17 -0.00008 0.00005 0.00003
Si18 0.00004 -0.00006 -0.00026
Si19 0.00003 0.00019 0.00042
Si20 -0.00001 -0.00023 0.00016
Si21 0.00011 0.00014 0.00063
Si22 0.00002 -0.00002 -0.00117
Si23 0.00000 0.00011 0.00048
Si24 -0.00004 -0.00013 -0.00026
Ni1 -0.00009 -0.00013 0.00022
Ni2 0.00009 0.00002 0.00007
Ni3 -0.00005 0.00013 0.00028
Ni4 0.00014 -0.00005 0.00011
Ni5 0.00001 0.00023 0.00016
Ni6 0.00001 -0.00015 -0.00010
Ni7 -0.00001 0.00012 0.00008
Ni8 0.00000 0.00030 -0.00044
Ni9 0.00006 0.00018 0.00028
Ni10 -0.00028 0.00003 0.00019
Ni11 -0.00003 -0.00011 -0.00066
Ni12 0.00003 -0.00027 0.00067
Ni13 -0.00013 -0.00001 -0.00010
Ni14 0.00007 -0.00003 0.00036
Ni15 -0.00003 -0.00007 -0.00006
Ni16 0.00031 0.00003 -0.00007
Ni17 0.00001 0.00014 0.00000
Ni18 0.00000 -0.00018 -0.00010
Ni19 -0.00001 -0.00015 -0.00005
Ni20 -0.00012 -0.00003 0.00000
Ni21 0.00003 -0.00022 -0.00014
Ni22 -0.00010 0.00020 -0.00019
Ni23 -0.00010 0.00023 -0.00052
Ni24 0.00003 0.00057 0.00207
In1 -0.00001 -0.00010 -0.00011
In2 0.00000 0.00009 -0.00005
In3 -0.00002 -0.00077 -0.01098
In4 -0.00001 0.00075 -0.00672
In5 0.00001 -0.00036 -0.00124
In6 0.00004 -0.00004 0.00068
In7 -0.00011 0.00019 0.00048
In8 0.00004 0.00007 -0.00023
In9 0.00001 0.00000 -0.00006
In10 0.00001 0.00003 0.00000
In11 0.00001 -0.02400 0.01333
In12 0.00010 -0.00056 -0.00094
In13 0.00011 0.00015 0.00001
In14 -0.00003 0.03899 -0.01210
In15 -0.00001 -0.01479 0.01690
In16 -0.00009 -0.00021 -0.00020

In14 moved by 0.00051 0.00050 0.01498; energy -245368.080008
Si1 -0.00004 0.00013 -0.00027
Si2 0.00006 -0.00018 0.00011
Si3 -0.00003 -0.00024 -0.00001
Si4 0.00002 -0.00010 0.00016
Si5 -0.00006 0.00024 0.00011
Si6 0.00006 -0.00007 -0.00014
Si7 0.00009 0.00072 -0.00054
Si8 -0.00003 -0.00013 -0.00050
Si9 -0.00001 0.00011 0.00092
Si10 -0.00014 -0.00017 -0.00026
Si11 0.00009 -0.00002 -0.00027
Si12 0.00001 0.00056 -0.00063
Si13 -0.00005 0.00016 -0.00013
Si14 0.00004 -0.00042 -0.00026
Si15 -0.00002 0.00009 -0.00032
Si16 0.00003 0.00018 -0.00007
Si17 -0.00008 -0.00008 0.00028
Si18 0.00005 -0.00020 -0.00006
Si19 0.00004 0.00036 -0.00003
Si20 -0.00001 -0.00028 0.00005
Si21 0.00012 0.00018 0.00056
Si22 0.00000 0.00064 0.00139
Si23 0.00002 -0.00132 0.00265
Si24 -0.00005 -0.00009 -0.00030
Ni1 -0.00008 -0.00013 -0.00024
Ni2 0.00010 0.00004 0.00006
Ni3 -0.00005 0.00015 0.00036
Ni4 0.00013 -0.00001 0.00032
Ni5 0.00000 0.00015 0.00012
Ni6 0.00000 -0.00006 0.00012
Ni7 0.00000 0.00009 0.00004
Ni8 0.00000 -0.00034 -0.00011
Ni9 0.00006 0.00018 0.00030
Ni10 -0.00029 0.00006 0.00016
Ni11 -0.00004 0.00005 -0.00215
Ni12 0.00002 -0.00021 0.00064
Ni13 -0.00012 -0.00007 -0.00008
Ni14 0.00007 -0.00002 0.00060
Ni15 -0.00003 -0.00008 -0.00008
Ni16 0.00032 0.00006 0.00005
Ni17 0.00001 0.00024 -0.00005
Ni18 -0.00001 -0.00020 -0.00005
Ni19 0.00002 0.00046 -0.00239
Ni20 -0.00013 -0.00001 0.00014
Ni21 0.00003 0.00025 0.00006
Ni22 -0.00010 0.00008 0.00007
Ni23 -0.00010 0.00017 -0.00047
Ni24 0.00002 -0.00046 -0.00498
In1 -0.00002 -0.00026 -0.00010
In2 0.00001 0.00020 -0.00004
In3 -0.00016 0.01152 0.03634
In4 -0.00007 0.00658 0.02701
In5 0.00000 0.00107 -0.00084
In6 0.00005 -0.00004 0.00068
In7 -0.00011 0.00019 0.00046
In8 0.00003 -0.00037 -0.00021
In9 0.00001 -0.00020 -0.00009
In10 0.00001 0.00012 0.00001
In11 0.00051 -0.01500 0.00713
In12 0.00011 -0.00060 -0.00085
In13 0.00012 0.00014 -0.00007
In14 -0.00083 0.01051 -0.07860
In15 0.00050 -0.01413 0.01453
In16 -0.00008 -0.00022 -0.00025

In14 moved by -0.00051 -0.00050 -0.01498; energy -245368.080060
Si1 -0.00003 -0.00008 0.00002
Si2 0.00005 -0.00016 0.00012
Si3 -0.00003 -0.00028 -0.00014
Si4 0.00001 0.00032 -0.00031
Si5 -0.00004 -0.00003 0.00015
Si6 0.00006 0.00005 0.00005
Si7 0.00008 0.00069 -0.00056
Si8 -0.00004 -0.00006 0.00064
Si9 -0.00001 -0.00022 -0.00069
Si10 -0.00014 -0.00012 -0.00028
Si11 0.00011 0.00002 -0.00042
Si12 -0.00003 -0.00050 0.00080
Si13 -0.00004 0.00013 -0.00004
Si14 0.00003 0.00023 0.00055
Si15 -0.00001 -0.00025 0.00039
Si16 0.00003 0.00006 0.00014
Si17 -0.00008 0.00016 -0.00008
Si18 0.00004 0.00000 -0.00016
Si19 0.00003 -0.00010 -0.00012
Si20 -0.00002 -0.00024 0.00015
Si21 0.00011 0.00013 0.00068
Si22 0.00002 -0.00040 -0.00155
Si23 -0.00002 0.00125 -0.00287
Si24 -0.00005 -0.00013 -0.00031
Ni1 -0.00008 0.00013 0.00027
Ni2 0.00010 -0.00006 0.00001
Ni3 -0.00006 -0.00014 -0.00029
Ni4 0.00014 0.00008 -0.00049
Ni5 0.00001 0.00031 0.00005
Ni6 0.00002 -0.00022 -0.00009
Ni7 0.00000 0.00011 0.00017
Ni8 -0.00001 0.00025 -0.00010
Ni9 0.00005 0.00014 0.00026
Ni10 -0.00028 0.00005 0.00020
Ni11 -0.00002 0.00032 0.00197
Ni12 0.00003 -0.00026 0.00070
Ni13 -0.00013 0.00003 -0.00005
Ni14 0.00007 0.00005 -0.00058
Ni15 -0.00003 -0.00009 0.00000
Ni16 0.00032 0.00006 -0.00013
Ni17 -0.00001 0.00013 0.00014
Ni18 0.00000 -0.00017 -0.00022
Ni19 0.00000 -0.00044 0.00257
Ni20 -0.00012 -0.00004 0.00003
Ni21 0.00003 -0.00024 -0.00019
Ni22 -0.00010 -0.00012 0.00017
Ni23 -0.00011 0.00023 -0.00051
Ni24 0.00005 0.00007 0.00525
In1 0.00000 0.00012 -0.00006
In2 -0.00002 -0.00011 -0.00001
In3 0.00012 -0.01110 -0.03435
In4 0.00007 -0.00689 -0.02845
In5 0.00004 -0.00079 0.00085
In6 0.00007 0.00000 0.00065
In7 -0.00015 0.00015 0.00046
In8 0.00002 -0.00010 -0.00030
In9 0.00001 0.00002 0.00006
In10 0.00001 0.00006 0.00014
In11 -0.00055 0.01515 -0.00704
In12 0.00009 -0.00058 -0.00094
In13 0.00011 0.00013 0.00004
In14 0.00084 -0.01076 0.07761
In15 -0.00050 0.01421 -0.01380
In16 -0.00007 -0.00017 -0.00018

In15 moved by 0.01500 0.00000 0.00000; energy -245368.080353
Si1 -0.00003 0.00002 -0.00012
Si2 0.00005 -0.00017 0.00012
Si3 -0.00003 -0.00026 -0.00007
Si4 0.00002 0.00012 -0.00007
Si5 -0.00007 0.00010 0.00013
Si6 0.00005 -0.00001 -0.00004
Si7 0.00007 0.00071 -0.00055
Si8 -0.00002 -0.00010 0.00007
Si9 0.00006 -0.00006 0.00010
Si10 -0.00014 -0.00015 -0.00027
Si11 0.00011 0.00000 -0.00033
Si12 -0.00033 0.00003 0.00009
Si13 -0.00003 0.00015 -0.00008
Si14 -0.00005 -0.00009 0.00014
Si15 0.00003 -0.00008 0.00004
Si16 0.00004 0.00012 0.00003
Si17 -0.00005 0.00005 0.00010
Si18 0.00001 -0.00010 -0.00011
Si19 0.00015 0.00013 -0.00009
Si20 0.00000 -0.00027 0.00011
Si21 0.00011 0.00016 0.00062
Si22 -0.00001 0.00010 -0.00008
Si23 0.00181 -0.00003 -0.00022
Si24 -0.00006 -0.00011 -0.00030
Ni1 -0.00011 0.00000 0.00001
Ni2 0.00010 -0.00001 0.00003
Ni3 -0.00004 0.00000 0.00003
Ni4 0.00015 0.00004 -0.00008
Ni5 0.00003 0.00023 0.00007
Ni6 0.00004 -0.00014 0.00002
Ni7 0.00001 0.00010 0.00010
Ni8 0.00003 -0.00005 -0.00010
Ni9 0.00006 0.00016 0.00028
Ni10 -0.00028 0.00006 0.00018
Ni11 -0.00013 0.00019 -0.00009
Ni12 0.00002 -0.00024 0.00067
Ni13 -0.00013 -0.00001 -0.00007
Ni14 0.00011 0.00001 0.00000
Ni15 -0.00003 -0.00009 -0.00004
Ni16 0.00031 0.00005 -0.00004
Ni17 0.00002 0.00019 0.00004
Ni18 0.00001 -0.00019 -0.00013
Ni19 0.00007 0.00001 0.00013
Ni20 -0.00013 -0.00003 0.00008
Ni21 0.00020 0.00001 -0.00005
Ni22 0.00040 -0.00002 0.00011
Ni23 -0.00011 0.00020 -0.00050
Ni24 -0.00092 -0.00021 0.00012
In1 -0.00003 -0.00007 -0.00007
In2 0.00002 0.00005 -0.00003
In3 0.02004 -0.00049 0.00038
In4 0.00019 0.00008 0.00007
In5 0.00029 0.00014 -0.00002
In6 0.00006 -0.00002 0.00066
In7 -0.00014 0.00017 0.00046
In8 -0.00051 -0.00023 -0.00025
In9 -0.00003 -0.00009 -0.00001
In10 0.00007 0.00009 0.00007
In11 -0.00023 -0.00003 0.00005
In12 0.00010 -0.00059 -0.00091
In13 0.00012 0.00013 0.00000
In14 0.01335 0.00013 -0.00046
In15 -0.03458 0.00038 0.00029
In16 -0.00007 -0.00019 -0.00022

In15 moved by -0.01500 0.00000 0.00000; energy -245368.080367
Si1 -0.00004 0.00002 -0.00013
Si2 0.00007 -0.00017 0.00012
Si3 -0.00002 -0.00026 -0.00008
Si4 0.00001 0.00011 -0.00007
Si5 -0.00003 0.00010 0.00013
Si6 0.00007 -0.00001 -0.00005
Si7 0.00009 0.00070 -0.00055
Si8 -0.00005 -0.00010 0.00007
Si9 -0.00007 -0.00005 0.00010
Si10 -0.00014 -0.00014 -0.00026
Si11 0.00009 0.00001 -0.00034
Si12 0.00031 0.00003 0.00008
Si13 -0.00007 0.00014 -0.00009
Si14 0.00012 -0.00009 0.00015
Si15 -0.00006 -0.00008 0.00004
Si16 0.00002 0.00012 0.00003
Si17 -0.00010 0.00004 0.00010
Si18 0.00008 -0.00010 -0.00011
Si19 -0.00008 0.00013 -0.00009
Si20 -0.00003 -0.00026 0.00010
Si21 0.00013 0.00015 0.00062
Si22 0.00002 0.00011 -0.00007
Si23 -0.00181 -0.00002 -0.00024
Si24 -0.00003 -0.00011 -0.00031
Ni1 -0.00006 0.00000 0.00001
Ni2 0.00010 0.00000 0.00004
Ni3 -0.00007 0.00000 0.00003
Ni4 0.00013 0.00003 -0.00007
Ni5 -0.00002 0.00023 0.00009
Ni6 -0.00002 -0.00014 0.00001
Ni7 0.00000 0.00010 0.00010
Ni8 -0.00004 -0.00004 -0.00010
Ni9 0.00005 0.00016 0.00027
Ni10 -0.00029 0.00005 0.00018
Ni11 0.00007 0.00017 -0.00008
Ni12 0.00003 -0.00023 0.00067
Ni13 -0.00012 -0.00002 -0.00006
Ni14 0.00003 0.00002 0.00000
Ni15 -0.00003 -0.00008 -0.00003
Ni16 0.00032 0.00006 -0.00005
Ni17 -0.00002 0.00018 0.00004
Ni18 -0.00002 -0.00018 -0.00013
Ni19 -0.00005 0.00001 0.00013
Ni20 -0.00012 -0.00003 0.00008
Ni21 -0.00014 0.00002 -0.00005
Ni22 -0.00061 -0.00003 0.00012
Ni23 -0.00010 0.00020 -0.00049
Ni24 0.00099 -0.00021 0.00012
In1 0.00001 -0.00006 -0.00008
In2 -0.00003 0.00004 -0.00001
In3 -0.02008 -0.00054 0.00042
In4 -0.00020 0.00010 0.00010
In5 -0.00026 0.00014 -0.00004
In6 0.00006 -0.00002 0.00067
In7 -0.00012 0.00017 0.00045
In8 0.00056 -0.00023 -0.00025
In9 0.00005 -0.00009 -0.00002
In10 -0.00003 0.00009 0.00007
In11 0.00023 -0.00004 0.00004
In12 0.00010 -0.00058 -0.00089
In13 0.00011 0.00015 -0.00002
In14 -0.01334 0.00016 -0.00055
In15 0.03453 0.00038 0.00037
In16 -0.00008 -0.00020 -0.00021

In15 moved by 0.00000 0.01500 0.00000; energy -245368.080190
Si1 -0.00004 -0.00001 -0.00009
Si2 0.00006 -0.00021 0.00013
Si3 -0.00002 -0.00024 -0.00004
Si4 0.00002 0.00012 -0.00006
Si5 -0.00005 0.00009 0.00018
Si6 0.00006 -0.00003 -0.00007
Si7 0.00008 0.00075 -0.00062
Si8 -0.00004 0.00005 0.00002
Si9 -0.00001 -0.00012 0.00039
Si10 -0.00014 -0.00016 -0.00026
Si11 0.00009 -0.00001 -0.00033
Si12 0.00000 -0.00018 -0.00006
Si13 -0.00005 0.00017 -0.00016
Si14 0.00004 -0.00028 0.00052
Si15 -0.00001 -0.00003 -0.00016
Si16 0.00003 0.00009 -0.00002
Si17 -0.00008 0.00001 -0.00003
Si18 0.00003 -0.00016 0.00009
Si19 0.00004 0.00081 0.00056
Si20 -0.00001 -0.00023 0.00010
Si21 0.00012 0.00014 0.00064
Si22 0.00000 0.00033 -0.00160
Si23 0.00001 0.00264 0.00813
Si24 -0.00004 -0.00012 -0.00026
Ni1 -0.00009 0.00000 0.00009
Ni2 0.00010 0.00000 -0.00002
Ni3 -0.00005 -0.00016 0.00001
Ni4 0.00014 0.00012 -0.00015
Ni5 0.00000 0.00020 0.00008
Ni6 0.00001 -0.00010 0.00005
Ni7 0.00000 0.00010 0.00012
Ni8 0.00000 0.00008 0.00000
Ni9 0.00005 0.00019 0.00029
Ni10 -0.00028 0.00003 0.00022
Ni11 -0.00003 0.00024 -0.00061
Ni12 0.00003 -0.00023 0.00067
Ni13 -0.00013 -0.00005 0.00004
Ni14 0.00007 0.00032 -0.00033
Ni15 -0.00004 -0.00010 -0.00001
Ni16 0.00032 0.00010 0.00001
Ni17 0.00000 0.00022 0.00004
Ni18 0.00000 -0.00021 -0.00008
Ni19 0.00001 -0.00031 0.00100
Ni20 -0.00013 -0.00002 0.00013
Ni21 0.00003 -0.00018 -0.00053
Ni22 -0.00011 -0.00001 -0.00027
Ni23 -0.00010 0.00019 -0.00052
Ni24 0.00003 -0.00043 0.00241
In1 -0.00002 -0.00011 -0.00008
In2 0.00000 0.00006 -0.00003
In3 0.00000 0.03916 -0.01201
In4 -0.00001 -0.00020 -0.00004
In5 0.00001 0.00063 0.00003
In6 0.00005 -0.00005 0.00068
In7 -0.00012 0.00021 0.00046
In8 0.00003 -0.00011 0.00019
In9 0.00001 -0.00010 0.00016
In10 0.00001 0.00019 -0.00002
In11 0.00002 -0.00059 0.00025
In12 0.00010 -0.00057 -0.00093
In13 0.00012 0.00017 -0.00004
In14 -0.00001 0.01490 -0.01512
In15 -0.00003 -0.05681 0.01706
In16 -0.00009 -0.00024 -0.00021

In15 moved by 0.00000 -0.01500 0.00000; energy -245368.080187
Si1 -0.00003 0.00006 -0.00017
Si2 0.00005 -0.00014 0.00011
Si3 -0.00003 -0.00029 -0.00011
Si4 0.00001 0.00011 -0.00009
Si5 -0.00005 0.00011 0.00008
Si6 0.00006 0.00001 -0.00002
Si7 0.00008 0.00066 -0.00049
Si8 -0.00003 -0.00025 0.00011
Si9 0.00000 0.00002 -0.00019
Si10 -0.00014 -0.00013 -0.00027
Si11 0.00011 0.00002 -0.00035
Si12 -0.00002 0.00024 0.00025
Si13 -0.00004 0.00012 0.00000
Si14 0.00003 0.00011 -0.00023
Si15 -0.00002 -0.00014 0.00025
Si16 0.00002 0.00014 0.00008
Si17 -0.00007 0.00007 0.00023
Si18 0.00006 -0.00004 -0.00030
Si19 0.00003 -0.00057 -0.00072
Si20 -0.00002 -0.00030 0.00010
Si21 0.00012 0.00017 0.00059
Si22 0.00001 -0.00012 0.00148
Si23 -0.00001 -0.00283 -0.00824
Si24 -0.00005 -0.00010 -0.00035
Ni1 -0.00008 0.00000 -0.00006
Ni2 0.00011 -0.00002 0.00009
Ni3 -0.00006 0.00016 0.00007
Ni4 0.00014 -0.00004 0.00000
Ni5 0.00001 0.00027 0.00008
Ni6 0.00001 -0.00019 -0.00001
Ni7 0.00000 0.00010 0.00008
Ni8 -0.00001 -0.00018 -0.00020
Ni9 0.00005 0.00013 0.00027
Ni10 -0.00028 0.00008 0.00015
Ni11 -0.00003 0.00012 0.00043
Ni12 0.00001 -0.00024 0.00068
Ni13 -0.00012 0.00001 -0.00017
Ni14 0.00008 -0.00029 0.00032
Ni15 -0.00003 -0.00007 -0.00006
Ni16 0.00032 0.00002 -0.00010
Ni17 0.00000 0.00015 0.00004
Ni18 -0.00001 -0.00016 -0.00019
Ni19 0.00001 0.00028 -0.00086
Ni20 -0.00012 -0.00003 0.00004
Ni21 0.00003 0.00023 0.00042
Ni22 -0.00010 -0.00004 0.00050
Ni23 -0.00010 0.00020 -0.00047
Ni24 0.00004 0.00004 -0.00215
In1 -0.00001 -0.00001 -0.00008
In2 -0.00001 0.00003 -0.00001
In3 -0.00003 -0.03981 0.01311
In4 0.00000 0.00039 0.00022
In5 0.00003 -0.00036 -0.00008
In6 0.00007 0.00001 0.00066
In7 -0.00015 0.00013 0.00045
In8 0.00002 -0.00037 -0.00070
In9 0.00001 -0.00008 -0.00020
In10 0.00002 -0.00001 0.00016
In11 -0.00001 0.00056 -0.00028
In12 0.00010 -0.00061 -0.00086
In13 0.00011 0.00011 0.00001
In14 0.00001 -0.01509 0.01426
In15 -0.00001 0.05778 -0.01708
In16 -0.00007 -0.00014 -0.00022

In15 moved by 0.00051 0.00050 0.01498; energy -245368.080239
Si1 -0.00003 0.00021 -0.00006
Si2 0.00006 -0.00017 0.00011
Si3 -0.00003 -0.00027 -0.00011
Si4 0.00001 0.00016 -0.00014
Si5 -0.00005 0.00014 0.00023
Si6 0.00006 -0.00004 -0.00008
Si7 0.00008 0.00071 -0.00056
Si8 -0.00003 -0.00008 0.00006
Si9 -0.00001 -0.00013 0.00045
Si10 -0.00014 -0.00014 -0.00029
Si11 0.00010 0.00002 -0.00034
Si12 -0.00001 -0.00012 -0.00041
Si13 -0.00004 0.00018 -0.00015
Si14 0.00003 -0.00002 0.00002
Si15 -0.00001 -0.00019 0.00013
Si16 0.00003 0.00012 0.00004
Si17 -0.00008 -0.00002 0.00009
Si18 0.00004 -0.00015 0.00019
Si19 0.00004 0.00129 0.00051
Si20 -0.00002 -0.00031 0.00007
Si21 0.00012 0.00018 0.00058
Si22 0.00001 0.00047 0.00400
Si23 0.00005 0.01203 0.02319
Si24 -0.00005 -0.00009 -0.00031
Ni1 -0.00009 -0.00003 0.00013
Ni2 0.00010 0.00000 0.00002
Ni3 -0.00005 -0.00004 -0.00021
Ni4 0.00014 -0.00005 -0.00004
Ni5 0.00000 0.00024 0.00022
Ni6 0.00001 -0.00005 0.00001
Ni7 0.00000 0.00012 0.00011
Ni8 -0.00001 0.00012 -0.00032
Ni9 0.00005 0.00014 0.00026
Ni10 -0.00028 0.00005 0.00021
Ni11 -0.00004 0.00038 -0.00013
Ni12 0.00002 -0.00026 0.00069
Ni13 -0.00013 0.00000 -0.00003
Ni14 0.00007 0.00024 -0.00046
Ni15 -0.00003 -0.00011 0.00001
Ni16 0.00032 0.00010 -0.00003
Ni17 0.00000 0.00047 0.00016
Ni18 0.00000 -0.00020 -0.00003
Ni19 0.00001 -0.00051 0.00249
Ni20 -0.00012 -0.00006 0.00014
Ni21 0.00004 -0.00050 0.00024
Ni22 -0.00009 -0.00036 0.00062
Ni23 -0.00010 0.00022 -0.00047
Ni24 0.00001 -0.00240 0.00203
In1 -0.00001 -0.00003 -0.00011
In2 0.00000 -0.00003 0.00008
In3 0.00070 -0.01223 0.00158
In4 0.00000 0.00000 0.00015
In5 0.00003 0.00038 -0.00017
In6 0.00007 -0.00002 0.00063
In7 -0.00014 0.00017 0.00045
In8 0.00001 0.00024 0.00082
In9 0.00000 -0.00005 0.00010
In10 0.00002 0.00008 0.00003
In11 0.00000 0.00169 0.00718
In12 0.00010 -0.00059 -0.00088
In13 0.00011 0.00013 0.00001
In14 0.00046 -0.01573 0.01398
In15 -0.00123 0.01490 -0.05652
In16 -0.00007 -0.00021 -0.00020

In15 moved by -0.00051 -0.00050 -0.01498; energy -245368.080160
Si1 -0.00004 -0.00016 -0.00020
Si2 0.00006 -0.00017 0.00013
Si3 -0.00002 -0.00026 -0.00004
Si4 0.00002 0.00007 -0.00001
Si5 -0.00005 0.00005 0.00003
Si6 0.00006 0.00002 -0.00001
Si7 0.00009 0.00070 -0.00055
Si8 -0.00004 -0.00012 0.00009
Si9 -0.00001 0.00002 -0.00024
Si10 -0.00014 -0.00015 -0.00024
Si11 0.00010 -0.00001 -0.00034
Si12 0.00000 0.00020 0.00060
Si13 -0.00005 0.00010 -0.00002
Si14 0.00004 -0.00015 0.00026
Si15 -0.00002 0.00002 -0.00004
Si16 0.00003 0.00012 0.00002
Si17 -0.00008 0.00010 0.00011
Si18 0.00004 -0.00005 -0.00041
Si19 0.00003 -0.00105 -0.00067
Si20 -0.00001 -0.00021 0.00014
Si21 0.00011 0.00013 0.00065
Si22 0.00001 -0.00023 -0.00407
Si23 -0.00006 -0.01134 -0.02191
Si24 -0.00005 -0.00013 -0.00030
Ni1 -0.00008 0.00003 -0.00011
Ni2 0.00010 -0.00001 0.00005
Ni3 -0.00005 0.00005 0.00027
Ni4 0.00014 0.00012 -0.00011
Ni5 0.00001 0.00022 -0.00006
Ni6 0.00001 -0.00023 0.00003
Ni7 0.00000 0.00009 0.00008
Ni8 0.00000 -0.00021 0.00012
Ni9 0.00005 0.00019 0.00030
Ni10 -0.00028 0.00006 0.00016
Ni11 -0.00002 -0.00002 -0.00007
Ni12 0.00002 -0.00022 0.00065
Ni13 -0.00012 -0.00003 -0.00010
Ni14 0.00008 -0.00021 0.00046
Ni15 -0.00003 -0.00006 -0.00008
Ni16 0.00032 0.00002 -0.00005
Ni17 0.00000 -0.00010 -0.00007
Ni18 -0.00001 -0.00017 -0.00024
Ni19 0.00001 0.00050 -0.00223
Ni20 -0.00012 0.00001 0.00003
Ni21 0.00002 0.00053 -0.00033
Ni22 -0.00011 0.00031 -0.00036
Ni23 -0.00010 0.00018 -0.00051
Ni24 0.00007 0.00184 -0.00154
In1 -0.00001 -0.00010 -0.00004
In2 0.00000 0.00012 -0.00012
In3 -0.00069 0.01199 -0.00170
In4 -0.00001 0.00014 0.00000
In5 0.00001 -0.00013 0.00014
In6 0.00005 -0.00003 0.00070
In7 -0.00012 0.00018 0.00047
In8 0.00004 -0.00068 -0.00134
In9 0.00002 -0.00012 -0.00013
In10 0.00001 0.00010 0.00011
In11 0.00001 -0.00185 -0.00759
In12 0.00010 -0.00058 -0.00092
In13 0.00012 0.00015 -0.00004
In14 -0.00050 0.01597 -0.01445
In15 0.00119 -0.01535 0.05591
In16 -0.00008 -0.00018 -0.00023

In16 moved by 0.01500 0.00000 0.00000; energy -245368.080292
Si1 -0.00003 0.00002 -0.00013
Si2 0.00005 -0.00018 0.00011
Si3 -0.00005 -0.00026 -0.00008
Si4 0.00003 0.00011 -0.00007
Si5 -0.00007 0.00010 0.00012
Si6 0.00007 -0.00001 -0.00006
Si7 0.00006 0.00071 -0.00056
Si8 -0.00004 -0.00010 0.00006
Si9 -0.00001 -0.00005 0.00010
Si10 -0.00012 -0.00015 -0.00028
Si11 0.00056 0.00000 -0.00034
Si12 -0.00001 0.00003 0.00009
Si13 -0.00003 0.00015 -0.00009
Si14 0.00003 -0.00009 0.00015
Si15 0.00000 -0.00008 0.00004
Si16 0.00000 0.00012 0.00003
Si17 -0.00010 0.00003 0.00009
Si18 -0.00001 -0.00009 -0.00010
Si19 0.00003 0.00013 -0.00008
Si20 0.00010 -0.00027 0.00012
Si21 0.00022 0.00017 0.00061
Si22 0.00002 0.00011 -0.00007
Si23 -0.00001 -0.00004 -0.00015
Si24 0.00096 -0.00011 -0.00018
Ni1 -0.00006 0.00000 0.00001
Ni2 0.00008 0.00000 0.00004
Ni3 -0.00005 0.00001 0.00003
Ni4 0.00012 0.00003 -0.00007
Ni5 -0.00001 0.00023 0.00009
Ni6 -0.00001 -0.00015 0.00002
Ni7 0.00039 0.00011 0.00012
Ni8 0.00000 -0.00004 -0.00010
Ni9 0.00001 0.00016 0.00028
Ni10 -0.00025 0.00006 0.00019
Ni11 -0.00003 0.00018 -0.00008
Ni12 0.00019 -0.00024 0.00069
Ni13 -0.00008 -0.00002 -0.00007
Ni14 0.00008 0.00002 -0.00001
Ni15 0.00014 -0.00007 -0.00004
Ni16 0.00087 0.00005 -0.00004
Ni17 0.00003 0.00018 0.00003
Ni18 0.00013 -0.00018 -0.00013
Ni19 0.00000 0.00000 0.00007
Ni20 -0.00025 -0.00004 0.00005
Ni21 0.00004 0.00002 -0.00005
Ni22 -0.00010 -0.00003 0.00011
Ni23 -0.00084 0.00019 -0.00051
Ni24 0.00003 -0.00021 0.00012
In1 -0.00004 -0.00007 -0.00008
In2 0.00003 0.00005 -0.00002
In3 -0.00002 -0.00011 0.00007
In4 0.00000 0.00009 0.00010
In5 0.00002 0.00012 -0.00002
In6 0.00023 0.00000 0.00067
In7 0.00013 0.00018 0.00044
In8 0.00002 -0.00021 -0.00027
In9 0.00010 -0.00010 -0.00001
In10 -0.00005 0.00010 0.00006
In11 0.00000 -0.00003 0.00002
In12 0.01780 -0.00092 -0.00030
In13 0.02323 0.00046 -0.00027
In14 0.00000 -0.00009 -0.00018
In15 -0.00002 0.00023 0.00030
In16 -0.04350 -0.00021 -0.00063

In16 moved by -0.01500 0.00000 0.00000; energy -245368.080292
Si1 -0.00003 0.00002 -0.00013
Si2 0.00006 -0.00017 0.00013
Si3 0.00000 -0.00026 -0.00007
Si4 0.00000 0.00012 -0.00008
Si5 -0.00004 0.00010 0.00013
Si6 0.00004 -0.00001 -0.00004
Si7 0.00011 0.00070 -0.00055
Si8 -0.00003 -0.00010 0.00008
Si9 -0.00001 -0.00005 0.00011
Si10 -0.00016 -0.00015 -0.00026
Si11 -0.00036 0.00001 -0.00035
Si12 -0.00001 0.00003 0.00009
Si13 -0.00007 0.00014 -0.00008
Si14 0.00004 -0.00009 0.00014
Si15 -0.00003 -0.00008 0.00004
Si16 0.00006 0.00012 0.00004
Si17 -0.00006 0.00005 0.00011
Si18 0.00010 -0.00011 -0.00010
Si19 0.00004 0.00013 -0.00009
Si20 -0.00012 -0.00025 0.00012
Si21 0.00001 0.00017 0.00063
Si22 -0.00001 0.00011 -0.00007
Si23 0.00001 -0.00002 -0.00016
Si24 -0.00105 -0.00010 -0.00020
Ni1 -0.00010 0.00000 0.00002
Ni2 0.00012 -0.00001 0.00002
Ni3 -0.00006 0.00000 0.00003
Ni4 0.00015 0.00004 -0.00008
Ni5 0.00002 0.00023 0.00007
Ni6 0.00003 -0.00014 0.00001
Ni7 -0.00038 0.00011 0.00010
Ni8 -0.00001 -0.00004 -0.00010
Ni9 0.00009 0.00017 0.00028
Ni10 -0.00032 0.00005 0.00019
Ni11 -0.00003 0.00017 -0.00010
Ni12 -0.00015 -0.00024 0.00068
Ni13 -0.00017 -0.00001 -0.00006
Ni14 0.00007 0.00001 0.00001
Ni15 -0.00021 -0.00009 -0.00006
Ni16 -0.00023 0.00007 -0.00004
Ni17 -0.00003 0.00019 0.00004
Ni18 -0.00014 -0.00019 -0.00014
Ni19 0.00002 0.00000 0.00009
Ni20 0.00001 -0.00004 0.00002
Ni21 0.00002 0.00001 -0.00006
Ni22 -0.00010 -0.00002 0.00011
Ni23 0.00064 0.00020 -0.00046
Ni24 0.00004 -0.00021 0.00013
In1 0.00002 -0.00006 -0.00008
In2 -0.00004 0.00004 -0.00002
In3 -0.00001 -0.00013 0.00007
In4 -0.00001 0.00008 0.00010
In5 0.00002 0.00012 -0.00002
In6 -0.00010 -0.00001 0.00069
In7 -0.00039 0.00018 0.00044
In8 0.00003 -0.00022 -0.00025
In9 -0.00008 -0.00008 -0.00003
In10 0.00008 0.00008 0.00007
In11 0.00000 -0.00001 0.00001
In12 -0.01760 -0.00081 -0.00049
In13 -0.02300 0.00054 -0.00036
In14 0.00000 -0.00012 -0.00017
In15 -0.00003 0.00025 0.00028
In16 0.04335 -0.00041 -0.00039

In16 moved by 0.00000 0.01500 0.00000; energy -245368.080121
Si1 -0.00004 0.00001 -0.00017
Si2 0.00006 -0.00018 0.00004
Si3 -0.00004 -0.00025 0.00002
Si4 0.00001 0.00015 -0.00007
Si5 -0.00005 0.00008 0.00013
Si6 0.00007 -0.00004 -0.00008
Si7 0.00008 0.00065 -0.00093
Si8 -0.00004 -0.00011 0.00006
Si9 -0.00001 -0.00007 0.00009
Si10 -0.00013 -0.00014 -0.00018
Si11 0.00010 -0.00041 -0.00053
Si12 -0.00001 0.00004 0.00007
Si13 -0.00005 0.00030 0.00019
Si14 0.00003 -0.00008 0.00012
Si15 -0.00001 -0.00004 -0.00009
Si16 0.00003 0.00007 -0.00002
Si17 -0.00008 -0.00005 0.00018
Si18 0.00005 -0.00015 -0.00018
Si19 0.00003 0.00014 -0.00007
Si20 -0.00001 -0.00002 0.00136
Si21 0.00011 0.00035 -0.00067
Si22 0.00001 0.00013 -0.00003
Si23 -0.00001 -0.00001 -0.00014
Si24 -0.00005 0.00556 0.01592
Ni1 -0.00008 0.00000 -0.00003
Ni2 0.00011 -0.00009 0.00006
Ni3 -0.00005 -0.00002 0.00006
Ni4 0.00014 0.00005 -0.00008
Ni5 0.00001 0.00028 -0.00002
Ni6 0.00001 -0.00012 0.00005
Ni7 -0.00001 0.00035 0.00014
Ni8 0.00000 -0.00007 -0.00003
Ni9 0.00006 -0.00003 0.00034
Ni10 -0.00028 0.00020 0.00037
Ni11 -0.00003 0.00019 -0.00010
Ni12 0.00002 -0.00018 0.00143
Ni13 -0.00013 -0.00016 -0.00031
Ni14 0.00007 0.00004 0.00005
Ni15 -0.00002 0.00010 -0.00056
Ni16 0.00031 0.00004 -0.00122
Ni17 0.00001 0.00025 -0.00003
Ni18 -0.00001 -0.00011 -0.00031
Ni19 0.00000 -0.00001 0.00007
Ni20 -0.00013 -0.00004 -0.00044
Ni21 0.00003 0.00006 -0.00005
Ni22 -0.00010 -0.00008 0.00015
Ni23 -0.00010 0.00052 -0.00109
Ni24 0.00004 -0.00026 0.00014
In1 -0.00002 -0.00003 -0.00005
In2 0.00000 0.00003 0.00000
In3 -0.00002 -0.00012 0.00005
In4 -0.00001 0.00009 0.00008
In5 0.00002 0.00013 -0.00002
In6 0.00006 -0.00034 0.00199
In7 -0.00014 0.00024 -0.00067
In8 0.00002 -0.00025 -0.00024
In9 0.00000 0.00001 0.00002
In10 0.00003 0.00014 0.00023
In11 0.00000 0.00001 0.00001
In12 0.00004 0.00690 -0.01882
In13 0.00009 0.04669 -0.00887
In14 0.00000 -0.00008 -0.00020
In15 -0.00002 0.00019 0.00028
In16 0.00001 -0.06047 0.01256

In16 moved by 0.00000 -0.01500 0.00000; energy -245368.080217
Si1 -0.00003 0.00004 -0.00008
Si2 0.00005 -0.00017 0.00019
Si3 -0.00001 -0.00027 -0.00017
Si4 0.00002 0.00008 -0.00008
Si5 -0.00005 0.00012 0.00013
Si6 0.00004 0.00001 -0.00002
Si7 0.00008 0.00076 -0.00017
Si8 -0.00004 -0.00009 0.00008
Si9 -0.00001 -0.00004 0.00011
Si10 -0.00015 -0.00015 -0.00036
Si11 0.00009 0.00043 -0.00014
Si12 -0.00001 0.00002 0.00011
Si13 -0.00004 0.00000 -0.00036
Si14 0.00004 -0.00010 0.00016
Si15 -0.00002 -0.00012 0.00017
Si16 0.00002 0.00017 0.00006
Si17 -0.00007 0.00012 0.00003
Si18 0.00004 -0.00005 -0.00004
Si19 0.00004 0.00011 -0.00011
Si20 -0.00002 -0.00050 -0.00116
Si21 0.00012 -0.00003 0.00190
Si22 0.00000 0.00010 -0.00011
Si23 0.00000 -0.00005 -0.00016
Si24 -0.00004 -0.00562 -0.01681
Ni1 -0.00009 0.00000 0.00005
Ni2 0.00009 0.00008 0.00000
Ni3 -0.00005 0.00003 0.00001
Ni4 0.00013 0.00003 -0.00007
Ni5 0.00000 0.00018 0.00018
Ni6 0.00001 -0.00017 -0.00002
Ni7 0.00001 -0.00014 0.00006
Ni8 -0.00001 -0.00002 -0.00017
Ni9 0.00005 0.00036 0.00022
Ni10 -0.00028 -0.00009 0.00000
Ni11 -0.00003 0.00017 -0.00008
Ni12 0.00003 -0.00029 -0.00009
Ni13 -0.00012 0.00012 0.00018
Ni14 0.00007 -0.00002 -0.00005
Ni15 -0.00005 -0.00027 0.00050
Ni16 0.00032 0.00008 0.00113
Ni17 -0.00001 0.00013 0.00011
Ni18 0.00000 -0.00026 0.00004
Ni19 0.00002 0.00001 0.00009
Ni20 -0.00012 0.00000 0.00064
Ni21 0.00003 -0.00003 -0.00006
Ni22 -0.00010 0.00003 0.00008
Ni23 -0.00010 -0.00012 0.00001
Ni24 0.00003 -0.00015 0.00011
In1 -0.00001 -0.00010 -0.00010
In2 -0.00001 0.00006 -0.00004
In3 -0.00001 -0.00012 0.00009
In4 -0.00001 0.00008 0.00011
In5 0.00001 0.00011 -0.00003
In6 0.00006 0.00030 -0.00064
In7 -0.00013 0.00009 0.00157
In8 0.00003 -0.00019 -0.00027
In9 0.00002 -0.00018 -0.00005
In10 0.00001 0.00003 -0.00007
In11 0.00000 -0.00006 0.00002
In12 0.00016 -0.00793 0.01732
In13 0.00014 -0.04597 0.00791
In14 0.00000 -0.00012 -0.00015
In15 -0.00003 0.00029 0.00031
In16 -0.00016 0.05926 -0.01201

In16 moved by 0.00051 0.00050 0.01498; energy -245368.080094
Si1 -0.00003 0.00002 -0.00009
Si2 0.00004 -0.00003 0.00019
Si3 -0.00002 -0.00013 -0.00022
Si4 0.00002 0.00010 -0.00009
Si5 -0.00005 0.00013 0.00014
Si6 0.00005 -0.00012 -0.00022
Si7 0.00008 0.00058 -0.00037
Si8 -0.00004 -0.00007 0.00009
Si9 0.00000 -0.00007 0.00010
Si10 -0.00014 0.00017 -0.00065
Si11 0.00011 0.00018 -0.00094
Si12 -0.00001 0.00002 0.00015
Si13 -0.00005 -0.00001 -0.00024
Si14 0.00004 -0.00011 0.00007
Si15 -0.00001 -0.00010 0.00007
Si16 0.00002 0.00012 0.00013
Si17 -0.00008 0.00006 0.00031
Si18 0.00004 -0.00009 -0.00018
Si19 0.00004 0.00013 -0.00015
Si20 -0.00001 0.00061 0.00097
Si21 0.00013 0.00048 0.00491
Si22 0.00001 0.00012 -0.00010
Si23 0.00001 -0.00001 -0.00017
Si24 -0.00003 0.01601 0.03204
Ni1 -0.00008 -0.00002 0.00003
Ni2 0.00009 -0.00006 0.00001
Ni3 -0.00005 0.00001 0.00001
Ni4 0.00014 0.00003 -0.00009
Ni5 0.00000 0.00024 0.00017
Ni6 0.00001 -0.00013 0.00004
Ni7 0.00003 0.00072 -0.00005
Ni8 -0.00001 -0.00002 -0.00017
Ni9 0.00005 0.00022 -0.00004
Ni10 -0.00028 -0.00025 0.00069
Ni11 -0.00003 0.00018 -0.00008
Ni12 0.00004 -0.00061 0.00213
Ni13 -0.00012 0.00034 -0.00028
Ni14 0.00007 0.00002 0.00013
Ni15 -0.00003 -0.00050 0.00059
Ni16 0.00033 -0.00030 0.00049
Ni17 0.00000 0.00021 0.00013
Ni18 0.00001 -0.00012 -0.00016
Ni19 0.00001 -0.00004 0.00011
Ni20 -0.00013 -0.00109 0.00275
Ni21 0.00003 0.00001 0.00004
Ni22 -0.00010 -0.00001 0.00013
Ni23 -0.00014 -0.00337 0.00487
Ni24 0.00003 -0.00019 0.00011
In1 -0.00002 -0.00013 0.00002
In2 0.00000 0.00010 0.00003
In3 -0.00002 -0.00012 0.00012
In4 -0.00001 0.00011 0.00014
In5 0.00001 0.00014 -0.00004
In6 0.00004 0.00241 0.00194
In7 -0.00010 0.00039 0.00062
In8 0.00003 -0.00023 -0.00029
In9 0.00001 -0.00005 -0.00010
In10 0.00001 0.00012 0.00017
In11 0.00000 -0.00005 0.00003
In12 0.00084 -0.01980 0.02497
In13 0.00092 -0.00714 -0.00076
In14 0.00002 -0.00011 -0.00021
In15 -0.00003 0.00024 0.00031
In16 -0.00169 0.01087 -0.07424

In16 moved by -0.00051 -0.00050 -0.01498; energy -245368.080024
Si1 -0.00004 0.00003 -0.00016
Si2 0.00007 -0.00032 0.00003
Si3 -0.00004 -0.00040 0.00008
Si4 0.00001 0.00013 -0.00006
Si5 -0.00005 0.00007 0.00012
Si6 0.00007 0.00009 0.00012
Si7 0.00009 0.00083 -0.00074
Si8 -0.00003 -0.00013 0.00005
Si9 -0.00001 -0.00004 0.00010
Si10 -0.00014 -0.00047 0.00013
Si11 0.00009 -0.00019 0.00030
Si12 -0.00001 0.00004 0.00002
Si13 -0.00004 0.00028 0.00008
Si14 0.00003 -0.00007 0.00022
Si15 -0.00002 -0.00006 0.00001
Si16 0.00003 0.00012 -0.00006
Si17 -0.00008 0.00003 -0.00010
Si18 0.00005 -0.00011 -0.00004
Si19 0.00003 0.00012 -0.00002
Si20 -0.00002 -0.00110 -0.00078
Si21 0.00010 -0.00017 -0.00375
Si22 0.00001 0.00011 -0.00004
Si23 -0.00001 -0.00006 -0.00013
Si24 -0.00005 -0.01728 -0.03460
Ni1 -0.00009 0.00002 -0.00001
Ni2 0.00011 0.00005 0.00007
Ni3 -0.00005 -0.00001 0.00006
Ni4 0.00014 0.00004 -0.00006
Ni5 0.00001 0.00022 -0.00002
Ni6 0.00001 -0.00016 -0.00001
Ni7 -0.00003 -0.00050 0.00025
Ni8 0.00000 -0.00007 -0.00003
Ni9 0.00005 0.00011 0.00061
Ni10 -0.00029 0.00037 -0.00033
Ni11 -0.00003 0.00018 -0.00009
Ni12 0.00001 0.00013 -0.00077
Ni13 -0.00013 -0.00037 0.00015
Ni14 0.00008 0.00001 -0.00012
Ni15 -0.00004 0.00033 -0.00068
Ni16 0.00030 0.00041 -0.00060
Ni17 0.00000 0.00016 -0.00004
Ni18 -0.00002 -0.00025 -0.00011
Ni19 0.00001 0.00004 0.00006
Ni20 -0.00012 0.00104 -0.00267
Ni21 0.00003 0.00002 -0.00015
Ni22 -0.00010 -0.00003 0.00010
Ni23 -0.00007 0.00403 -0.00639
Ni24 0.00004 -0.00022 0.00014
In1 -0.00001 0.00001 -0.00017
In2 -0.00001 -0.00001 -0.00006
In3 -0.00002 -0.00011 0.00003
In4 0.00000 0.00006 0.00005
In5 0.00003 0.00011 -0.00001
In6 0.00008 -0.00241 -0.00057
In7 -0.00017 -0.00008 0.00029
In8 0.00002 -0.00021 -0.00023
In9 0.00001 -0.00012 0.00006
In10 0.00002 0.00005 -0.00003
In11 0.00000 0.00000 0.00000
In12 -0.00056 0.01790 -0.02616
In13 -0.00072 0.00731 0.00108
In14 -0.00001 -0.00009 -0.00014
In15 -0.00002 0.00024 0.00027
In16 0.00149 -0.00966 0.07545
```

The force constants are Φ(iα, jβ) = −ΔF(jβ)/Δu(iα), with the forces at rest taken off. In the first cell the force on Si1 changes by -0.20264 eV/Å along its shift, so its spring that way is 0.20264/0.015 = 13.509 eV/Å² from this one sense. The two senses are averaged, and symmetry supplies the other atoms.

An exact Φ is symmetric, and each row sums to zero over the atoms, since moving the whole crystal costs nothing. The raw one is asymmetric by 9.4e-05 eV/Å² in root mean square and 0.0017 at most, and its sums miss zero by up to 0.0007. Both faults were taken out. That repair, weighted by the masses and applied to a mode's eigenvector, measures the mode's noise, which is taken as no less than the root-mean-square asymmetry divided by the mode's mean mass, weighted by the squared displacements. For the lowest mode its size is 8.77e-06 eV/Å²/amu, which is worth 521.47 × √8.77e-06 = 1.5 cm⁻¹. A mode whose frequency is under its own noise can't be told from zero.

Each site's own block of Φ gives the springs that hold it when all other atoms stand still, and the frequencies at which it would rattle alone:

| Site | Atoms | Principal springs (eV/Å²) | Lone frequencies (cm⁻¹) |
| --- | --- | --- | --- |
| Si1 | 1 | 3.97 7.97 13.51 | 196 278 362 |
| Si2 | 1 | 3.84 8.00 13.46 | 193 278 361 |
| Si3 | 1 | 7.33 10.06 11.55 | 266 312 334 |
| Si4 | 1 | 7.40 10.07 11.64 | 268 312 336 |
| Si5 | 1 | 6.91 9.35 12.12 | 259 301 343 |
| Si6 | 1 | 6.85 9.31 12.07 | 258 300 342 |
| Si7 | 1 | 4.20 7.75 13.63 | 202 274 363 |
| Si8 | 1 | 4.45 7.82 13.50 | 208 275 362 |
| Si9 | 1 | 8.24 9.62 11.95 | 283 305 340 |
| Si10 | 1 | 8.22 9.18 11.83 | 282 298 338 |
| Si11 | 1 | 6.88 8.04 10.60 | 258 279 320 |
| Si12 | 1 | 6.34 8.14 10.81 | 248 281 324 |
| Si13 | 1 | 3.93 8.00 13.46 | 195 278 361 |
| Si14 | 1 | 3.96 7.98 13.51 | 196 278 362 |
| Si15 | 1 | 7.39 10.07 11.65 | 268 312 336 |
| Si16 | 1 | 7.37 10.07 11.62 | 267 312 335 |
| Si17 | 1 | 6.89 9.34 12.08 | 258 301 342 |
| Si18 | 1 | 6.90 9.35 12.13 | 259 301 343 |
| Si19 | 1 | 4.45 7.81 13.50 | 207 275 362 |
| Si20 | 1 | 4.19 7.85 13.52 | 202 276 362 |
| Si21 | 1 | 8.26 9.38 11.86 | 283 301 339 |
| Si22 | 1 | 8.25 9.62 11.96 | 283 305 340 |
| Si23 | 1 | 6.35 8.13 10.80 | 248 281 323 |
| Si24 | 1 | 7.17 8.33 11.18 | 263 284 329 |
| Ni1 | 1 | 8.87 9.39 12.13 | 203 209 237 |
| Ni2 | 1 | 8.79 9.18 12.01 | 202 206 236 |
| Ni3 | 1 | 7.29 9.00 19.45 | 184 204 300 |
| Ni4 | 1 | 3.92 9.70 19.92 | 135 212 304 |
| Ni5 | 1 | 4.37 8.88 10.57 | 142 203 221 |
| Ni6 | 1 | 4.37 8.96 10.63 | 142 204 222 |
| Ni7 | 1 | 8.83 9.06 11.82 | 202 205 234 |
| Ni8 | 1 | 8.98 9.04 12.36 | 204 205 239 |
| Ni9 | 1 | 7.31 8.92 19.55 | 184 203 301 |
| Ni10 | 1 | 4.05 9.68 20.06 | 137 212 305 |
| Ni11 | 1 | 4.12 10.32 10.90 | 138 219 225 |
| Ni12 | 1 | 3.88 9.87 10.73 | 134 214 223 |
| Ni13 | 1 | 8.88 9.28 12.05 | 203 207 236 |
| Ni14 | 1 | 8.88 9.39 12.15 | 203 209 237 |
| Ni15 | 1 | 7.40 9.10 19.48 | 185 205 300 |
| Ni16 | 1 | 3.92 9.64 19.95 | 135 211 304 |
| Ni17 | 1 | 4.36 8.95 10.62 | 142 204 222 |
| Ni18 | 1 | 4.38 8.95 10.61 | 142 204 222 |
| Ni19 | 1 | 8.97 9.04 12.37 | 204 205 239 |
| Ni20 | 1 | 9.15 9.24 12.04 | 206 207 236 |
| Ni21 | 1 | 7.28 9.01 19.44 | 184 204 300 |
| Ni22 | 1 | 3.92 9.71 19.92 | 135 212 304 |
| Ni23 | 1 | 3.87 9.77 10.88 | 134 213 225 |
| Ni24 | 1 | 4.13 10.33 10.91 | 138 219 225 |
| In1 | 1 | 4.02 5.59 10.08 | 98 115 155 |
| In2 | 1 | 4.02 5.57 10.10 | 98 115 155 |
| In3 | 1 | 3.35 3.83 8.01 | 89 95 138 |
| In4 | 1 | 1.54 2.39 5.47 | 60 75 114 |
| In5 | 1 | 3.35 3.84 8.02 | 89 95 138 |
| In6 | 1 | 0.94 4.12 5.03 | 47 99 109 |
| In7 | 1 | 2.77 3.50 5.14 | 81 91 110 |
| In8 | 1 | 2.30 2.66 4.95 | 74 79 108 |
| In9 | 1 | 4.02 5.59 10.08 | 98 115 154 |
| In10 | 1 | 4.00 5.59 10.11 | 97 115 155 |
| In11 | 1 | 0.37 2.03 4.63 | 30 69 105 |
| In12 | 1 | 0.95 1.90 5.11 | 47 67 110 |
| In13 | 1 | 3.17 3.94 5.65 | 87 97 116 |
| In14 | 1 | 1.54 2.39 5.46 | 60 75 114 |
| In15 | 1 | 2.30 2.67 4.94 | 74 79 108 |
| In16 | 1 | 2.89 3.54 5.47 | 83 92 114 |

### The modes

Dividing Φ by the square roots of the two masses gives the dynamical matrix, whose eigenvalues are the squared frequencies. Three are the crystal's rigid translations, which leaves 189 optical modes. The matrix was first split by the point group's representations, so that each mode has a label however close two frequencies lie. By symmetry the optical modes are 189A, allowed in both Raman and infrared spectra.

For the highest mode the eigenvalue is 0.5736 eV/Å²/amu, and 521.47 × √0.5736 = 394.9 cm⁻¹. The number of atoms that take part is the inverse of the sum of the squares of their shares of the kinetic energy.

| Mode | cm⁻¹ | THz | Symmetry | Allowed in | Atoms taking part | Kinetic energy and motion |
| --- | --- | --- | --- | --- | --- | --- |
| 1 | 9.2 | 0.28 | A | Raman and infrared | 43.5 | In 42%, Ni 39%, Si 19% |
| 2 | 9.6 | 0.29 | A | Raman and infrared | 47.3 | Ni 48%, In 29%, Si 23% |
| 3 | 14.6 | 0.44 | A | Raman and infrared | 7.6 | In 88% |
| 4 | 16.6 | 0.50 | A | Raman and infrared | 14.6 | In 79% |
| 5 | 19.7 | 0.59 | A | Raman and infrared | 3.9 | In 82% |
| 6 | 20.8 | 0.62 | A | Raman and infrared | 9.7 | In 75%, Ni 17% |
| 7 | 21.0 | 0.63 | A | Raman and infrared | 37.1 | In 45%, Ni 37%, Si 18% |
| 8 | 24.1 | 0.72 | A | Raman and infrared | 15.0 | In 78%, Ni 15% |
| 9 | 26.3 | 0.79 | A | Raman and infrared | 16.3 | In 71%, Ni 20% |
| 10 | 27.1 | 0.81 | A | Raman and infrared | 42.2 | Ni 46%, In 32%, Si 22% |
| 11 | 31.0 | 0.93 | A | Raman and infrared | 19.9 | In 60%, Ni 28% |
| 12 | 31.9 | 0.96 | A | Raman and infrared | 26.8 | In 41%, Ni 40%, Si 19% |
| 13 | 35.6 | 1.07 | A | Raman and infrared | 18.0 | In 70%, Ni 20% |
| 14 | 37.7 | 1.13 | A | Raman and infrared | 17.9 | In 64%, Ni 25% |
| 15 | 42.6 | 1.28 | A | Raman and infrared | 14.7 | In 81% |
| 16 | 43.2 | 1.30 | A | Raman and infrared | 18.7 | In 62%, Ni 27% |
| 17 | 47.9 | 1.44 | A | Raman and infrared | 18.0 | In 67%, Ni 23% |
| 18 | 49.3 | 1.48 | A | Raman and infrared | 20.3 | In 63%, Ni 26% |
| 19 | 51.8 | 1.55 | A | Raman and infrared | 25.4 | In 50%, Ni 34%, Si 16% |
| 20 | 52.7 | 1.58 | A | Raman and infrared | 22.7 | In 61%, Ni 26% |
| 21 | 53.4 | 1.60 | A | Raman and infrared | 18.3 | In 57%, Ni 30% |
| 22 | 58.5 | 1.76 | A | Raman and infrared | 11.0 | In 80% |
| 23 | 59.7 | 1.79 | A | Raman and infrared | 25.7 | In 60%, Ni 28% |
| 24 | 61.9 | 1.86 | A | Raman and infrared | 21.6 | In 54%, Ni 33% |
| 25 | 63.5 | 1.90 | A | Raman and infrared | 15.3 | In 71%, Ni 20% |
| 26 | 65.3 | 1.96 | A | Raman and infrared | 19.5 | In 53%, Ni 34% |
| 27 | 67.0 | 2.01 | A | Raman and infrared | 12.1 | In 71%, Ni 22% |
| 28 | 70.6 | 2.12 | A | Raman and infrared | 16.5 | In 61%, Ni 30% |
| 29 | 70.8 | 2.12 | A | Raman and infrared | 10.7 | In 75%, Ni 18% |
| 30 | 75.0 | 2.25 | A | Raman and infrared | 19.8 | In 45%, Ni 40% |
| 31 | 77.6 | 2.33 | A | Raman and infrared | 31.4 | In 46%, Ni 40% |
| 32 | 78.6 | 2.36 | A | Raman and infrared | 24.6 | In 43%, Ni 43% |
| 33 | 80.3 | 2.41 | A | Raman and infrared | 24.0 | Ni 43%, In 43% |
| 34 | 82.8 | 2.48 | A | Raman and infrared | 19.3 | In 47%, Ni 42% |
| 35 | 83.1 | 2.49 | A | Raman and infrared | 14.9 | In 59%, Ni 33% |
| 36 | 83.2 | 2.50 | A | Raman and infrared | 22.6 | In 47%, Ni 45% |
| 37 | 85.2 | 2.56 | A | Raman and infrared | 19.8 | Ni 55%, In 34% |
| 38 | 86.2 | 2.58 | A | Raman and infrared | 13.2 | Ni 48%, In 41% |
| 39 | 86.3 | 2.59 | A | Raman and infrared | 23.2 | In 52%, Ni 38% |
| 40 | 88.8 | 2.66 | A | Raman and infrared | 16.8 | In 53%, Ni 37% |
| 41 | 89.0 | 2.67 | A | Raman and infrared | 16.7 | In 45%, Ni 45% |
| 42 | 90.9 | 2.73 | A | Raman and infrared | 11.1 | In 82% |
| 43 | 92.1 | 2.76 | A | Raman and infrared | 10.2 | Ni 51%, In 38% |
| 44 | 93.3 | 2.80 | A | Raman and infrared | 11.2 | In 62%, Ni 31% |
| 45 | 96.0 | 2.88 | A | Raman and infrared | 8.7 | In 72%, Ni 19% |
| 46 | 97.4 | 2.92 | A | Raman and infrared | 16.7 | In 53%, Ni 34% |
| 47 | 99.1 | 2.97 | A | Raman and infrared | 10.4 | Ni 60%, In 29% |
| 48 | 99.2 | 2.97 | A | Raman and infrared | 10.1 | Ni 57%, In 31% |
| 49 | 103.6 | 3.11 | A | Raman and infrared | 30.6 | Ni 44%, In 41%, Si 15% |
| 50 | 105.1 | 3.15 | A | Raman and infrared | 21.4 | Ni 57%, Si 25%, In 18% |
| 51 | 106.0 | 3.18 | A | Raman and infrared | 18.2 | Ni 43%, In 40%, Si 17% |
| 52 | 108.4 | 3.25 | A | Raman and infrared | 3.8 | In 56%, Ni 38% |
| 53 | 108.7 | 3.26 | A | Raman and infrared | 20.3 | In 59%, Ni 32% |
| 54 | 110.2 | 3.30 | A | Raman and infrared | 30.5 | Ni 63%, Si 28% |
| 55 | 110.4 | 3.31 | A | Raman and infrared | 7.7 | In 57%, Ni 37% |
| 56 | 110.8 | 3.32 | A | Raman and infrared | 3.8 | In 77%, Ni 20% |
| 57 | 111.2 | 3.33 | A | Raman and infrared | 8.4 | In 60%, Ni 35% |
| 58 | 111.2 | 3.33 | A | Raman and infrared | 32.7 | Ni 59%, Si 28% |
| 59 | 119.9 | 3.60 | A | Raman and infrared | 6.3 | Ni 72%, In 23% |
| 60 | 120.3 | 3.61 | A | Raman and infrared | 5.1 | Ni 72%, In 23% |
| 61 | 120.4 | 3.61 | A | Raman and infrared | 10.5 | In 77%, Ni 19% |
| 62 | 122.0 | 3.66 | A | Raman and infrared | 4.5 | Ni 88% |
| 63 | 122.9 | 3.68 | A | Raman and infrared | 5.4 | Ni 79%, In 15% |
| 64 | 123.4 | 3.70 | A | Raman and infrared | 23.6 | In 57%, Ni 36% |
| 65 | 124.4 | 3.73 | A | Raman and infrared | 7.5 | In 78%, Ni 16% |
| 66 | 124.9 | 3.74 | A | Raman and infrared | 11.9 | In 64%, Ni 30% |
| 67 | 124.9 | 3.74 | A | Raman and infrared | 10.6 | In 62%, Ni 31% |
| 68 | 125.2 | 3.75 | A | Raman and infrared | 6.6 | Ni 47%, In 46% |
| 69 | 125.3 | 3.76 | A | Raman and infrared | 6.5 | Ni 50%, In 44% |
| 70 | 127.9 | 3.83 | A | Raman and infrared | 21.0 | Ni 52%, In 37% |
| 71 | 128.6 | 3.86 | A | Raman and infrared | 13.0 | Ni 80% |
| 72 | 129.8 | 3.89 | A | Raman and infrared | 19.6 | Ni 54%, In 37% |
| 73 | 132.2 | 3.96 | A | Raman and infrared | 10.6 | Ni 76%, In 16% |
| 74 | 133.5 | 4.00 | A | Raman and infrared | 15.3 | Ni 49%, In 45% |
| 75 | 136.7 | 4.10 | A | Raman and infrared | 21.6 | Ni 60%, In 31% |
| 76 | 137.8 | 4.13 | A | Raman and infrared | 19.0 | Ni 66%, In 25% |
| 77 | 139.9 | 4.19 | A | Raman and infrared | 15.1 | In 62%, Ni 34% |
| 78 | 141.9 | 4.25 | A | Raman and infrared | 12.3 | In 78%, Ni 18% |
| 79 | 146.8 | 4.40 | A | Raman and infrared | 24.7 | Ni 46%, In 44% |
| 80 | 148.2 | 4.44 | A | Raman and infrared | 14.2 | In 58%, Ni 32% |
| 81 | 148.8 | 4.46 | A | Raman and infrared | 22.3 | In 60%, Ni 34% |
| 82 | 150.5 | 4.51 | A | Raman and infrared | 13.7 | Ni 48%, In 38% |
| 83 | 152.1 | 4.56 | A | Raman and infrared | 14.7 | Ni 47%, In 41% |
| 84 | 153.6 | 4.60 | A | Raman and infrared | 17.9 | In 43%, Ni 41%, Si 16% |
| 85 | 154.2 | 4.62 | A | Raman and infrared | 19.3 | Ni 50%, In 33%, Si 17% |
| 86 | 158.2 | 4.74 | A | Raman and infrared | 15.5 | In 45%, Ni 42% |
| 87 | 159.5 | 4.78 | A | Raman and infrared | 17.2 | In 45%, Ni 43% |
| 88 | 162.0 | 4.86 | A | Raman and infrared | 13.5 | Ni 47%, In 44% |
| 89 | 162.4 | 4.87 | A | Raman and infrared | 12.6 | In 52%, Ni 40% |
| 90 | 179.6 | 5.38 | A | Raman and infrared | 13.1 | Si 42%, Ni 40%, In 18% |
| 91 | 181.4 | 5.44 | A | Raman and infrared | 14.0 | Si 42%, Ni 41%, In 17% |
| 92 | 190.8 | 5.72 | A | Raman and infrared | 12.9 | Ni 40%, Si 39%, In 21% |
| 93 | 191.4 | 5.74 | A | Raman and infrared | 13.9 | Ni 40%, Si 40%, In 20% |
| 94 | 195.4 | 5.86 | A | Raman and infrared | 6.7 | Ni 77%, Si 23% |
| 95 | 195.6 | 5.87 | A | Raman and infrared | 7.2 | Ni 77%, Si 23% |
| 96 | 199.2 | 5.97 | A | Raman and infrared | 8.9 | Ni 76%, Si 23% |
| 97 | 199.4 | 5.98 | A | Raman and infrared | 10.1 | Ni 76%, Si 23% |
| 98 | 202.3 | 6.06 | A | Raman and infrared | 9.0 | Ni 76%, Si 24% |
| 99 | 202.3 | 6.07 | A | Raman and infrared | 8.2 | Ni 76%, Si 24% |
| 100 | 203.5 | 6.10 | A | Raman and infrared | 10.1 | Ni 75%, Si 25% |
| 101 | 203.7 | 6.11 | A | Raman and infrared | 9.0 | Ni 74%, Si 25% |
| 102 | 211.8 | 6.35 | A | Raman and infrared | 4.5 | Ni 60%, Si 39%; stretches Ni–Si |
| 103 | 213.7 | 6.41 | A | Raman and infrared | 4.4 | Ni 64%, Si 35% |
| 104 | 214.6 | 6.43 | A | Raman and infrared | 4.8 | Ni 76%, Si 23% |
| 105 | 214.8 | 6.44 | A | Raman and infrared | 4.9 | Ni 77%, Si 22% |
| 106 | 216.0 | 6.48 | A | Raman and infrared | 6.8 | Ni 75%, Si 25% |
| 107 | 217.5 | 6.52 | A | Raman and infrared | 10.7 | Ni 56%, Si 44% |
| 108 | 217.6 | 6.52 | A | Raman and infrared | 14.9 | Ni 59%, Si 41% |
| 109 | 217.7 | 6.53 | A | Raman and infrared | 10.8 | Ni 67%, Si 33% |
| 110 | 231.8 | 6.95 | A | Raman and infrared | 22.0 | Si 52%, Ni 47%; stretches Ni–Si |
| 111 | 232.2 | 6.96 | A | Raman and infrared | 23.1 | Si 51%, Ni 49%; stretches Ni–Si |
| 112 | 233.7 | 7.01 | A | Raman and infrared | 5.8 | Ni 62%, Si 38% |
| 113 | 234.6 | 7.03 | A | Raman and infrared | 11.6 | Si 52%, Ni 48%; stretches Ni–Si |
| 114 | 236.3 | 7.08 | A | Raman and infrared | 11.6 | Ni 58%, Si 42% |
| 115 | 238.1 | 7.14 | A | Raman and infrared | 7.0 | Ni 73%, Si 26% |
| 116 | 240.2 | 7.20 | A | Raman and infrared | 10.2 | Ni 74%, Si 24% |
| 117 | 240.7 | 7.22 | A | Raman and infrared | 11.1 | Ni 75%, Si 23% |
| 118 | 244.4 | 7.33 | A | Raman and infrared | 4.3 | Si 77%, Ni 20% |
| 119 | 244.6 | 7.33 | A | Raman and infrared | 4.1 | Si 78%, Ni 20% |
| 120 | 250.5 | 7.51 | A | Raman and infrared | 8.2 | Si 67%, Ni 31% |
| 121 | 252.3 | 7.56 | A | Raman and infrared | 14.3 | Si 61%, Ni 37% |
| 122 | 253.6 | 7.60 | A | Raman and infrared | 8.8 | Si 71%, Ni 24% |
| 123 | 254.3 | 7.62 | A | Raman and infrared | 8.9 | Si 68%, Ni 25% |
| 124 | 254.6 | 7.63 | A | Raman and infrared | 11.8 | Si 67%, Ni 26% |
| 125 | 257.0 | 7.70 | A | Raman and infrared | 13.8 | Si 66%, Ni 32% |
| 126 | 258.6 | 7.75 | A | Raman and infrared | 17.2 | Si 58%, Ni 41% |
| 127 | 260.9 | 7.82 | A | Raman and infrared | 4.6 | Si 70%, Ni 28% |
| 128 | 266.9 | 8.00 | A | Raman and infrared | 4.7 | Si 72%, Ni 28%; stretches Ni–Si |
| 129 | 267.0 | 8.00 | A | Raman and infrared | 7.0 | Si 66%, Ni 31% |
| 130 | 267.4 | 8.02 | A | Raman and infrared | 7.2 | Si 65%, Ni 32% |
| 131 | 267.6 | 8.02 | A | Raman and infrared | 6.0 | Si 72%, Ni 28%; stretches Ni–Si |
| 132 | 269.0 | 8.06 | A | Raman and infrared | 4.6 | Si 71%, Ni 28%; stretches Ni–Si |
| 133 | 269.4 | 8.08 | A | Raman and infrared | 6.1 | Si 71%, Ni 29%; stretches Ni–Si |
| 134 | 272.4 | 8.17 | A | Raman and infrared | 3.5 | Si 73%, Ni 27%; stretches Ni–Si |
| 135 | 276.2 | 8.28 | A | Raman and infrared | 6.3 | Si 73%, Ni 27%; stretches Ni–Si |
| 136 | 276.4 | 8.29 | A | Raman and infrared | 6.3 | Si 73%, Ni 27%; stretches Ni–Si |
| 137 | 276.5 | 8.29 | A | Raman and infrared | 3.4 | Si 73%, Ni 27%; stretches Ni–Si |
| 138 | 286.4 | 8.59 | A | Raman and infrared | 9.3 | Si 64%, Ni 35%; stretches Ni–Si |
| 139 | 286.9 | 8.60 | A | Raman and infrared | 8.9 | Si 62%, Ni 37%; stretches Ni–Si |
| 140 | 287.1 | 8.61 | A | Raman and infrared | 12.8 | Si 57%, Ni 42%; stretches Ni–Si |
| 141 | 287.5 | 8.62 | A | Raman and infrared | 8.8 | Si 59%, Ni 39%; stretches Ni–Si |
| 142 | 291.9 | 8.75 | A | Raman and infrared | 6.6 | Si 94%; stretches Ni–Si |
| 143 | 292.2 | 8.76 | A | Raman and infrared | 8.2 | Si 95%; stretches Ni–Si |
| 144 | 293.2 | 8.79 | A | Raman and infrared | 7.5 | Si 94%; stretches Ni–Si |
| 145 | 293.5 | 8.80 | A | Raman and infrared | 8.7 | Si 94%; stretches Ni–Si |
| 146 | 324.3 | 9.72 | A | Raman and infrared | 3.5 | Si 78%, Ni 21%; stretches Ni–Si |
| 147 | 327.0 | 9.80 | A | Raman and infrared | 3.5 | Si 77%, Ni 23%; stretches Ni–Si |
| 148 | 328.0 | 9.83 | A | Raman and infrared | 7.0 | Si 76%, Ni 24%; stretches Ni–Si |
| 149 | 328.3 | 9.84 | A | Raman and infrared | 7.1 | Si 76%, Ni 24%; stretches Ni–Si |
| 150 | 335.7 | 10.06 | A | Raman and infrared | 6.7 | Si 85%; stretches Ni–Si |
| 151 | 335.9 | 10.07 | A | Raman and infrared | 5.0 | Si 85%; stretches Ni–Si |
| 152 | 336.3 | 10.08 | A | Raman and infrared | 4.9 | Si 84%, Ni 15%; stretches Ni–Si |
| 153 | 336.6 | 10.09 | A | Raman and infrared | 3.6 | Si 85%; stretches Ni–Si |
| 154 | 345.0 | 10.34 | A | Raman and infrared | 3.2 | Si 79%, Ni 21%; stretches Ni–Si |
| 155 | 346.8 | 10.40 | A | Raman and infrared | 6.6 | Si 77%, Ni 23%; stretches Ni–Si |
| 156 | 346.8 | 10.40 | A | Raman and infrared | 6.6 | Si 77%, Ni 23%; stretches Ni–Si |
| 157 | 348.1 | 10.44 | A | Raman and infrared | 3.3 | Si 79%, Ni 21%; stretches Ni–Si |
| 158 | 350.6 | 10.51 | A | Raman and infrared | 4.6 | Si 81%, Ni 19%; stretches Ni–Si |
| 159 | 351.1 | 10.53 | A | Raman and infrared | 5.4 | Si 81%, Ni 19%; stretches Ni–Si |
| 160 | 353.4 | 10.59 | A | Raman and infrared | 4.4 | Si 83%, Ni 17%; stretches Ni–Si |
| 161 | 353.6 | 10.60 | A | Raman and infrared | 5.1 | Si 83%, Ni 17%; stretches Ni–Si |
| 162 | 361.0 | 10.82 | A | Raman and infrared | 2.2 | Si 74%, Ni 25%; stretches Ni–Si |
| 163 | 363.5 | 10.90 | A | Raman and infrared | 4.4 | Si 74%, Ni 25%; stretches Ni–Si |
| 164 | 363.8 | 10.91 | A | Raman and infrared | 4.5 | Si 74%, Ni 26%; stretches Ni–Si |
| 165 | 367.0 | 11.00 | A | Raman and infrared | 2.5 | Si 75%, Ni 25%; stretches Ni–Si |
| 166 | 369.8 | 11.09 | A | Raman and infrared | 4.7 | Si 79%, Ni 21%; stretches Ni–Si |
| 167 | 370.2 | 11.10 | A | Raman and infrared | 5.4 | Si 79%, Ni 21%; stretches Ni–Si |
| 168 | 372.1 | 11.15 | A | Raman and infrared | 4.4 | Si 80%, Ni 20%; stretches Ni–Si |
| 169 | 372.4 | 11.16 | A | Raman and infrared | 4.7 | Si 80%, Ni 20%; stretches Ni–Si |
| 170 | 376.5 | 11.29 | A | Raman and infrared | 2.0 | Si 81%, Ni 19%; stretches Ni–Si |
| 171 | 377.5 | 11.32 | A | Raman and infrared | 3.1 | Si 78%, Ni 22%; stretches Ni–Si |
| 172 | 377.7 | 11.32 | A | Raman and infrared | 4.9 | Si 78%, Ni 22%; stretches Ni–Si |
| 173 | 378.0 | 11.33 | A | Raman and infrared | 5.6 | Si 78%, Ni 22%; stretches Ni–Si |
| 174 | 378.8 | 11.36 | A | Raman and infrared | 5.5 | Si 83%, Ni 17%; stretches Ni–Si |
| 175 | 379.1 | 11.37 | A | Raman and infrared | 7.3 | Si 85%, Ni 15%; stretches Ni–Si |
| 176 | 382.2 | 11.46 | A | Raman and infrared | 5.4 | Si 75%, Ni 24%; stretches Ni–Si |
| 177 | 382.3 | 11.46 | A | Raman and infrared | 5.7 | Si 76%, Ni 23%; stretches Ni–Si |
| 178 | 383.5 | 11.50 | A | Raman and infrared | 4.9 | Si 95%; stretches Ni–Si |
| 179 | 383.5 | 11.50 | A | Raman and infrared | 4.7 | Si 95%; stretches Ni–Si |
| 180 | 383.6 | 11.50 | A | Raman and infrared | 2.5 | Si 95%; stretches Ni–Si |
| 181 | 383.9 | 11.51 | A | Raman and infrared | 2.3 | Si 95%; stretches Ni–Si |
| 182 | 391.4 | 11.73 | A | Raman and infrared | 6.2 | Si 75%, Ni 25%; stretches Ni–Si |
| 183 | 391.5 | 11.74 | A | Raman and infrared | 3.9 | Si 75%, Ni 25%; stretches Ni–Si |
| 184 | 391.7 | 11.74 | A | Raman and infrared | 7.2 | Si 75%, Ni 25%; stretches Ni–Si |
| 185 | 392.2 | 11.76 | A | Raman and infrared | 3.2 | Si 76%, Ni 24%; stretches Ni–Si |
| 186 | 394.5 | 11.83 | A | Raman and infrared | 5.7 | Ni 89% |
| 187 | 394.5 | 11.83 | A | Raman and infrared | 6.4 | Ni 88%; stretches Ni–Si |
| 188 | 394.9 | 11.84 | A | Raman and infrared | 8.9 | Ni 84%, Si 16%; stretches Ni–Si |
| 189 | 394.9 | 11.84 | A | Raman and infrared | 8.5 | Ni 84%, Si 15%; stretches Ni–Si |

The eigenvectors of the lowest and highest modes follow, weighted by mass and of unit length, with one partner of any degenerate set:

| Atom | 9 cm⁻¹ (A) | 10 cm⁻¹ (A) | 15 cm⁻¹ (A) | 395 cm⁻¹ (A) | 395 cm⁻¹ (A) |
| --- | --- | --- | --- | --- | --- |
| Si1 | -0.091 -0.001 0.000 | -0.001 0.099 -0.010 | 0.000 -0.013 0.009 | -0.001 0.006 0.021 | 0.000 0.014 0.050 |
| Si2 | -0.089 -0.001 0.000 | -0.001 0.099 -0.007 | -0.001 0.057 0.002 | 0.000 -0.008 -0.027 | -0.001 -0.013 -0.041 |
| Si3 | -0.092 -0.001 0.000 | -0.001 0.101 -0.007 | -0.001 0.046 0.005 | 0.000 -0.022 0.070 | 0.000 -0.032 0.103 |
| Si4 | -0.093 -0.001 0.000 | -0.001 0.101 -0.010 | 0.000 -0.002 0.007 | 0.000 0.028 -0.062 | 0.000 0.063 -0.145 |
| Si5 | -0.093 -0.001 0.000 | -0.001 0.102 -0.009 | 0.000 0.003 0.007 | 0.000 -0.078 -0.011 | 0.000 -0.170 -0.022 |
| Si6 | -0.092 -0.001 0.000 | -0.001 0.102 -0.007 | -0.001 0.042 0.005 | 0.000 0.082 0.013 | 0.000 0.131 0.024 |
| Si7 | -0.087 -0.001 0.000 | -0.001 0.100 -0.007 | -0.001 0.057 0.006 | 0.000 -0.005 -0.026 | -0.002 -0.006 -0.038 |
| Si8 | -0.090 -0.001 0.000 | -0.001 0.099 -0.012 | 0.000 -0.014 0.003 | 0.000 0.003 0.019 | 0.001 0.006 0.046 |
| Si9 | -0.088 -0.001 0.000 | -0.001 0.094 -0.012 | 0.000 -0.027 0.004 | 0.000 0.025 -0.042 | 0.000 0.056 -0.102 |
| Si10 | -0.082 -0.001 0.000 | -0.001 0.093 -0.007 | -0.001 0.065 0.006 | 0.000 -0.029 0.045 | 0.000 -0.043 0.065 |
| Si11 | -0.080 -0.001 0.000 | -0.001 0.093 -0.001 | -0.001 0.066 0.002 | 0.000 0.031 -0.001 | 0.000 0.045 -0.002 |
| Si12 | -0.088 -0.001 0.000 | -0.001 0.094 -0.007 | 0.000 -0.031 0.006 | 0.000 -0.025 0.004 | 0.000 -0.060 0.007 |
| Si13 | 0.087 0.001 0.000 | 0.001 -0.098 0.005 | 0.000 0.052 -0.005 | 0.000 -0.014 -0.050 | 0.000 0.006 0.018 |
| Si14 | 0.090 0.001 0.000 | 0.001 -0.097 0.009 | 0.000 -0.016 0.003 | 0.000 0.012 0.042 | 0.000 -0.009 -0.031 |
| Si15 | 0.092 0.001 0.000 | 0.001 -0.098 0.009 | 0.000 -0.006 0.001 | 0.000 0.052 -0.119 | 0.000 -0.037 0.086 |
| Si16 | 0.090 0.001 0.000 | 0.001 -0.099 0.006 | 0.000 0.042 -0.003 | 0.000 -0.052 0.135 | 0.000 0.020 -0.050 |
| Si17 | 0.091 0.001 0.000 | 0.001 -0.101 0.006 | 0.000 0.038 -0.002 | 0.000 0.158 0.023 | 0.000 -0.066 -0.012 |
| Si18 | 0.092 0.001 0.000 | 0.001 -0.100 0.009 | 0.000 -0.001 0.000 | 0.000 -0.148 -0.021 | 0.000 0.098 0.012 |
| Si19 | 0.089 0.001 0.000 | 0.001 -0.096 0.011 | 0.001 -0.018 -0.003 | 0.000 0.005 0.038 | -0.001 -0.004 -0.028 |
| Si20 | 0.085 0.001 0.000 | 0.001 -0.098 0.005 | 0.000 0.053 -0.002 | 0.001 -0.009 -0.049 | 0.001 0.003 0.017 |
| Si21 | 0.082 0.001 0.000 | 0.001 -0.092 0.006 | 0.000 0.061 -0.002 | 0.000 -0.066 0.093 | 0.000 0.023 -0.032 |
| Si22 | 0.086 0.001 0.000 | 0.001 -0.091 0.011 | 0.001 -0.030 -0.001 | 0.000 0.048 -0.082 | 0.000 -0.034 0.063 |
| Si23 | 0.086 0.001 0.000 | 0.001 -0.091 0.006 | 0.001 -0.034 0.001 | 0.000 -0.049 0.007 | 0.000 0.037 -0.004 |
| Si24 | 0.081 0.001 0.000 | 0.001 -0.092 -0.002 | 0.000 0.063 -0.006 | 0.000 0.076 -0.004 | 0.000 -0.023 0.001 |
| Ni1 | -0.134 -0.001 0.000 | -0.001 0.146 -0.014 | -0.001 0.000 0.012 | 0.000 -0.008 0.031 | 0.000 -0.018 0.071 |
| Ni2 | -0.133 -0.001 0.000 | -0.001 0.147 -0.010 | -0.001 0.065 0.004 | 0.000 0.006 -0.037 | 0.000 0.007 -0.056 |
| Ni3 | -0.131 -0.001 0.000 | -0.001 0.143 -0.015 | 0.000 -0.020 0.010 | 0.000 -0.188 0.017 | 0.000 -0.447 0.040 |
| Ni4 | -0.131 -0.001 0.000 | -0.001 0.143 -0.015 | 0.000 -0.020 0.010 | 0.000 0.181 -0.020 | 0.000 0.432 -0.047 |
| Ni5 | -0.133 -0.001 0.000 | -0.001 0.148 -0.012 | -0.001 0.061 0.009 | 0.000 -0.039 -0.003 | 0.000 -0.062 -0.005 |
| Ni6 | -0.135 -0.001 0.000 | -0.001 0.147 -0.015 | -0.001 0.004 0.010 | 0.000 0.037 0.002 | 0.000 0.080 0.005 |
| Ni7 | -0.117 -0.001 0.000 | -0.001 0.138 -0.008 | -0.001 0.093 0.007 | 0.000 0.013 -0.027 | 0.000 0.020 -0.040 |
| Ni8 | -0.128 -0.001 0.000 | -0.001 0.138 -0.015 | 0.000 -0.036 0.011 | 0.000 -0.013 0.021 | 0.000 -0.028 0.051 |
| Ni9 | -0.128 -0.001 0.000 | -0.001 0.143 -0.009 | -0.001 0.081 0.008 | 0.000 0.240 -0.013 | 0.001 0.344 -0.019 |
| Ni10 | -0.128 -0.001 0.000 | -0.001 0.143 -0.011 | -0.001 0.082 0.007 | 0.000 -0.234 0.029 | 0.000 -0.334 0.040 |
| Ni11 | -0.127 -0.001 0.000 | -0.001 0.137 -0.027 | 0.000 -0.039 -0.006 | 0.000 0.012 -0.002 | 0.000 0.030 -0.003 |
| Ni12 | -0.118 -0.001 0.000 | -0.001 0.137 -0.021 | -0.001 0.094 0.016 | 0.000 -0.014 0.002 | 0.000 -0.020 0.003 |
| Ni13 | 0.131 0.001 0.000 | 0.001 -0.145 0.008 | 0.000 0.059 -0.007 | 0.000 0.015 -0.067 | 0.000 -0.004 0.026 |
| Ni14 | 0.133 0.001 0.000 | 0.001 -0.143 0.013 | 0.001 -0.006 0.003 | 0.000 -0.014 0.059 | 0.000 0.011 -0.042 |
| Ni15 | 0.125 0.001 0.000 | 0.001 -0.141 0.007 | 0.000 0.075 -0.004 | 0.000 0.435 -0.034 | 0.000 -0.151 0.012 |
| Ni16 | 0.126 0.001 0.000 | 0.001 -0.141 0.009 | 0.000 0.076 -0.004 | 0.000 -0.420 0.048 | 0.000 0.145 -0.016 |
| Ni17 | 0.133 0.001 0.000 | 0.001 -0.144 0.013 | 0.001 -0.002 0.000 | 0.000 0.069 0.004 | 0.000 -0.046 -0.003 |
| Ni18 | 0.131 0.001 0.000 | 0.001 -0.145 0.011 | 0.000 0.056 -0.002 | 0.000 -0.074 -0.005 | 0.000 0.031 0.002 |
| Ni19 | 0.125 0.001 0.000 | 0.001 -0.134 0.014 | 0.001 -0.040 0.003 | 0.000 -0.024 0.041 | 0.000 0.017 -0.031 |
| Ni20 | 0.118 0.001 0.000 | 0.001 -0.135 0.009 | 0.000 0.088 -0.002 | 0.000 0.029 -0.050 | 0.000 -0.010 0.017 |
| Ni21 | 0.129 0.001 0.000 | 0.001 -0.139 0.014 | 0.001 -0.025 0.001 | 0.000 -0.363 0.033 | 0.000 0.272 -0.024 |
| Ni22 | 0.129 0.001 0.000 | 0.001 -0.139 0.014 | 0.001 -0.025 0.001 | 0.000 0.351 -0.039 | 0.000 -0.263 0.029 |
| Ni23 | 0.118 0.001 0.000 | 0.001 -0.134 0.008 | 0.000 0.090 -0.002 | 0.000 -0.034 0.005 | 0.000 0.010 -0.001 |
| Ni24 | 0.125 0.001 0.000 | 0.001 -0.133 0.026 | 0.001 -0.043 -0.013 | 0.000 0.024 -0.003 | 0.000 -0.019 0.001 |
| In1 | -0.190 -0.002 0.000 | -0.001 0.208 -0.017 | -0.001 0.051 0.006 | 0.000 -0.002 0.011 | 0.000 -0.002 0.020 |
| In2 | -0.190 -0.002 0.000 | -0.001 0.209 -0.018 | -0.001 0.045 0.019 | 0.000 0.001 -0.011 | 0.000 0.003 -0.020 |
| In3 | 0.166 0.002 0.000 | 0.001 -0.121 0.034 | 0.001 -0.163 -0.011 | 0.000 0.002 -0.004 | 0.000 -0.002 0.003 |
| In4 | -0.072 0.001 0.000 | -0.001 0.034 -0.013 | 0.001 -0.329 0.038 | 0.000 0.000 0.001 | 0.000 0.001 0.000 |
| In5 | -0.169 -0.001 0.000 | -0.001 0.129 -0.036 | 0.000 -0.161 -0.003 | 0.000 0.001 -0.002 | 0.000 0.003 -0.005 |
| In6 | -0.264 -0.002 0.001 | -0.003 0.065 0.033 | -0.001 0.226 -0.018 | 0.000 0.000 -0.002 | 0.000 0.000 -0.002 |
| In7 | -0.173 -0.002 0.000 | -0.002 0.104 -0.016 | -0.001 0.205 0.018 | 0.000 -0.001 0.002 | 0.000 -0.002 0.002 |
| In8 | -0.139 -0.001 0.000 | -0.001 0.120 0.012 | 0.001 -0.197 0.035 | 0.000 0.000 0.001 | 0.000 -0.001 0.002 |
| In9 | 0.188 0.002 0.000 | 0.002 -0.205 0.016 | 0.001 0.036 0.005 | 0.000 0.002 -0.021 | 0.000 -0.002 0.011 |
| In10 | 0.187 0.002 0.000 | 0.002 -0.204 0.016 | 0.000 0.042 -0.008 | 0.000 -0.003 0.021 | 0.000 0.001 -0.011 |
| In11 | -0.002 0.000 -0.001 | -0.001 0.008 0.001 | 0.002 -0.513 -0.201 | 0.000 0.000 0.000 | 0.000 0.000 0.000 |
| In12 | 0.162 -0.002 -0.001 | 0.003 0.019 0.020 | -0.002 0.250 0.010 | 0.000 -0.001 0.000 | 0.000 0.000 0.000 |
| In13 | 0.160 0.000 0.000 | 0.002 -0.132 0.030 | -0.001 0.171 0.008 | 0.000 -0.002 0.004 | 0.000 0.000 -0.001 |
| In14 | 0.068 0.001 0.000 | 0.000 -0.022 0.011 | 0.002 -0.328 0.034 | 0.000 0.001 0.000 | 0.000 -0.001 0.000 |
| In15 | 0.136 0.002 0.000 | 0.001 -0.111 -0.015 | 0.002 -0.201 0.026 | 0.000 -0.001 0.002 | 0.000 0.000 -0.001 |
| In16 | 0.153 0.000 0.001 | 0.002 -0.141 -0.032 | -0.001 0.165 -0.029 | 0.000 0.000 -0.003 | 0.000 0.000 0.001 |

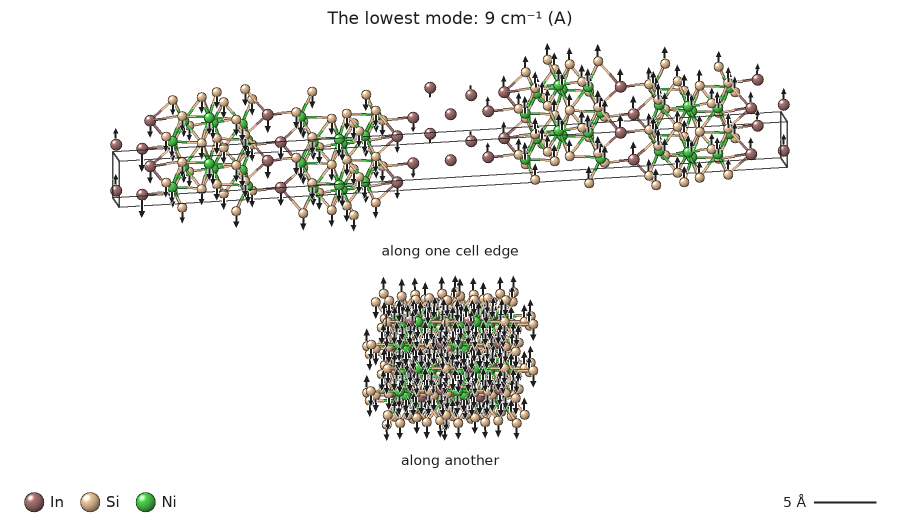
The lowest mode of polymorph S3 of In2Ni3Si3, at 9 cm⁻¹ (A). Its kinetic energy and motion: In 42%, Ni 39%, Si 19%. The arrows give the atoms' displacements, much enlarged and seen along two edges of the cell. Those under 15% of the largest are left out.

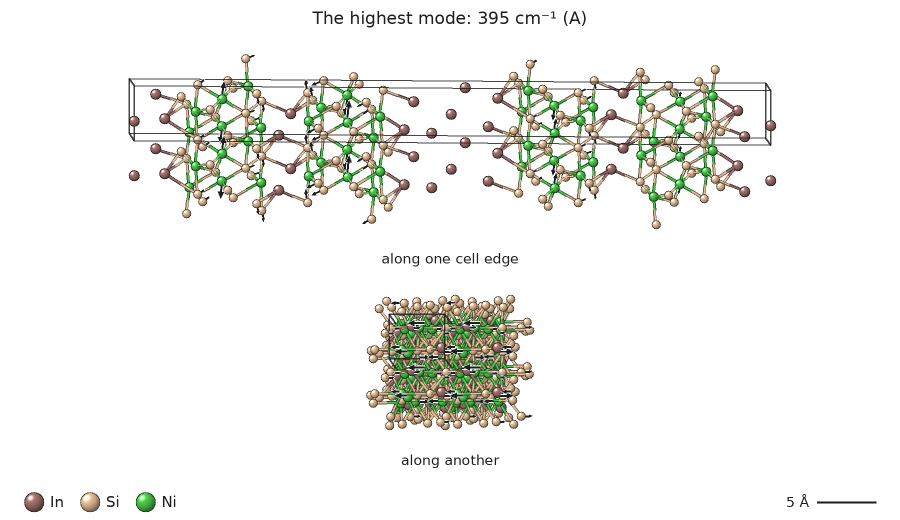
The highest mode of polymorph S3 of In2Ni3Si3, at 395 cm⁻¹ (A). Its kinetic energy and motion: Ni 84%, Si 15%; stretches Ni–Si. The arrows give the atoms' displacements, much enlarged and seen along two edges of the cell. Those under 15% of the largest are left out.

### Convergence and error bars

To test the settings, a mode was frozen in, by 0.03 Å for the atom that moves most, in both senses. The table has its normal coordinate Q in Å √amu, and the returned forces projected on it, in eV/(Å √amu). The frequency is 521.47 times the root of (F₋ − F₊)/2Q.

| Mode | k-mesh | Cutoff (eV) | Q | F₊ | F₋ | cm⁻¹ |
| --- | --- | --- | --- | --- | --- | --- |
| 9 cm⁻¹ (A) | 9×8×1 | 500 | 1.21920 | -0.000376 | 0.000386 | 9.22 |
| 9 cm⁻¹ (A) | 14×11×1 | 500 | 1.21920 | -0.000290 | 0.000374 | 8.61 |
| 9 cm⁻¹ (A) | 9×8×1 | 650 | 1.21920 | -0.000375 | 0.000386 | 9.22 |
| 395 cm⁻¹ (A) | 9×8×1 | 500 | 0.51194 | -0.294949 | 0.294427 | 395.64 |
| 395 cm⁻¹ (A) | 14×11×1 | 500 | 0.51194 | -0.294284 | 0.295834 | 395.89 |
| 395 cm⁻¹ (A) | 9×8×1 | 650 | 0.51194 | -0.294804 | 0.294231 | 395.53 |

So the mode at 9 cm⁻¹ (A) moves by 0.61 for the finer mesh, 0.00 for the higher cutoff, 0.01 for freezing the mode in place of single atoms and 0.13 for the noise in the force constants, which add in quadrature to ±0.7 cm⁻¹.

So the mode at 395 cm⁻¹ (A) moves by 0.25 for the finer mesh, 0.11 for the higher cutoff, 0.70 for freezing the mode in place of single atoms and 0.01 for the noise in the force constants, which add in quadrature to ±0.8 cm⁻¹.

The error bars are numerical, and rounded up. They leave out the functional's own error, which is usually the larger, and all effects of temperature.

### Against the learned potential

The search for structures calculated the same modes in its learned interatomic potential, which is neither PET-MAD nor PET-OMat, and returned the frequencies in the last column.

| Place | DFT (cm⁻¹) | Potential (cm⁻¹) |
| --- | --- | --- |
| 1 | 9 | 7 |
| 2 | 10 | 9 |
| 3 | 15 | 15 |
| 4 | 17 | 16 |
| 5 | 20 | 18 |
| 6 | 21 | 20 |
| 7 | 21 | 23 |
| 8 | 24 | 26 |
| 9 | 26 | 27 |
| 10 | 27 | 29 |
| 11 | 31 | 30 |
| 12 | 32 | 33 |
| 13 | 36 | 37 |
| 14 | 38 | 37 |
| 15 | 43 | 40 |
| 16 | 43 | 42 |
| 17 | 48 | 47 |
| 18 | 49 | 47 |
| 19 | 52 | 51 |
| 20 | 53 | 52 |
| 21 | 53 | 52 |
| 22 | 59 | 59 |
| 23 | 60 | 60 |
| 24 | 62 | 60 |
| 25 | 64 | 63 |
| 26 | 65 | 64 |
| 27 | 67 | 66 |
| 28 | 71 | 69 |
| 29 | 71 | 70 |
| 30 | 75 | 73 |
| 31 | 78 | 77 |
| 32 | 79 | 77 |
| 33 | 80 | 79 |
| 34 | 83 | 81 |
| 35 | 83 | 82 |
| 36 | 83 | 82 |
| 37 | 85 | 83 |
| 38 | 86 | 86 |
| 39 | 86 | 87 |
| 40 | 89 | 89 |
| 41 | 89 | 90 |
| 42 | 91 | 91 |
| 43 | 92 | 92 |
| 44 | 93 | 93 |
| 45 | 96 | 94 |
| 46 | 97 | 99 |
| 47 | 99 | 99 |
| 48 | 99 | 100 |
| 49 | 104 | 103 |
| 50 | 105 | 105 |
| 51 | 106 | 106 |
| 52 | 108 | 109 |
| 53 | 109 | 111 |
| 54 | 110 | 112 |
| 55 | 110 | 112 |
| 56 | 111 | 114 |
| 57 | 111 | 114 |
| 58 | 111 | 114 |
| 59 | 120 | 118 |
| 60 | 120 | 121 |
| 61 | 120 | 121 |
| 62 | 122 | 121 |
| 63 | 123 | 122 |
| 64 | 123 | 123 |
| 65 | 124 | 126 |
| 66 | 125 | 127 |
| 67 | 125 | 130 |
| 68 | 125 | 130 |
| 69 | 125 | 130 |
| 70 | 128 | 132 |
| 71 | 129 | 132 |
| 72 | 130 | 134 |
| 73 | 132 | 134 |
| 74 | 134 | 136 |
| 75 | 137 | 137 |
| 76 | 138 | 138 |
| 77 | 140 | 140 |
| 78 | 142 | 141 |
| 79 | 147 | 146 |
| 80 | 148 | 147 |
| 81 | 149 | 149 |
| 82 | 150 | 150 |
| 83 | 152 | 152 |
| 84 | 154 | 153 |
| 85 | 154 | 155 |
| 86 | 158 | 157 |
| 87 | 159 | 159 |
| 88 | 162 | 160 |
| 89 | 162 | 162 |
| 90 | 180 | 181 |
| 91 | 181 | 182 |
| 92 | 191 | 191 |
| 93 | 191 | 191 |
| 94 | 195 | 192 |
| 95 | 196 | 192 |
| 96 | 199 | 194 |
| 97 | 199 | 195 |
| 98 | 202 | 197 |
| 99 | 202 | 197 |
| 100 | 203 | 199 |
| 101 | 204 | 199 |
| 102 | 212 | 210 |
| 103 | 214 | 210 |
| 104 | 215 | 211 |
| 105 | 215 | 211 |
| 106 | 216 | 216 |
| 107 | 217 | 217 |
| 108 | 218 | 219 |
| 109 | 218 | 219 |
| 110 | 232 | 229 |
| 111 | 232 | 229 |
| 112 | 234 | 233 |
| 113 | 235 | 233 |
| 114 | 236 | 238 |
| 115 | 238 | 239 |
| 116 | 240 | 241 |
| 117 | 241 | 242 |
| 118 | 244 | 246 |
| 119 | 245 | 246 |
| 120 | 250 | 247 |
| 121 | 252 | 248 |
| 122 | 254 | 250 |
| 123 | 254 | 252 |
| 124 | 255 | 253 |
| 125 | 257 | 253 |
| 126 | 259 | 256 |
| 127 | 261 | 257 |
| 128 | 267 | 260 |
| 129 | 267 | 260 |
| 130 | 267 | 261 |
| 131 | 268 | 261 |
| 132 | 269 | 264 |
| 133 | 269 | 264 |
| 134 | 272 | 264 |
| 135 | 276 | 266 |
| 136 | 276 | 266 |
| 137 | 276 | 267 |
| 138 | 286 | 284 |
| 139 | 287 | 284 |
| 140 | 287 | 285 |
| 141 | 288 | 285 |
| 142 | 292 | 293 |
| 143 | 292 | 293 |
| 144 | 293 | 293 |
| 145 | 294 | 293 |
| 146 | 324 | 320 |
| 147 | 327 | 322 |
| 148 | 328 | 323 |
| 149 | 328 | 323 |
| 150 | 336 | 330 |
| 151 | 336 | 330 |
| 152 | 336 | 330 |
| 153 | 337 | 331 |
| 154 | 345 | 338 |
| 155 | 347 | 338 |
| 156 | 347 | 338 |
| 157 | 348 | 339 |
| 158 | 351 | 344 |
| 159 | 351 | 344 |
| 160 | 353 | 346 |
| 161 | 354 | 346 |
| 162 | 361 | 358 |
| 163 | 364 | 359 |
| 164 | 364 | 359 |
| 165 | 367 | 362 |
| 166 | 370 | 364 |
| 167 | 370 | 364 |
| 168 | 372 | 367 |
| 169 | 372 | 367 |
| 170 | 376 | 372 |
| 171 | 377 | 373 |
| 172 | 378 | 373 |
| 173 | 378 | 373 |
| 174 | 379 | 374 |
| 175 | 379 | 374 |
| 176 | 382 | 378 |
| 177 | 382 | 378 |
| 178 | 384 | 388 |
| 179 | 384 | 388 |
| 180 | 384 | 389 |
| 181 | 384 | 390 |
| 182 | 391 | 394 |
| 183 | 392 | 394 |
| 184 | 392 | 395 |
| 185 | 392 | 395 |
| 186 | 394 | 399 |
| 187 | 394 | 399 |
| 188 | 395 | 400 |
| 189 | 395 | 401 |

Paired in order of frequency, the learned potential's 189 optical modes differ from DFT's by 4 cm⁻¹ in root mean square, and by 10 at most. Above 100 cm⁻¹ the potential is 0.8% lower at the median. Its lowest is 7 cm⁻¹ and its highest 401. Each method is on its own relaxed cell.

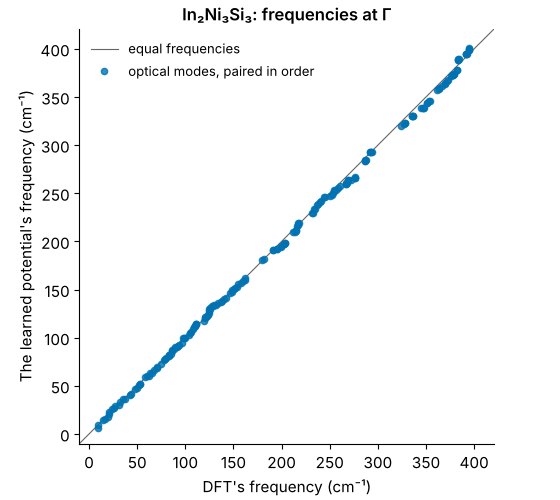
The optical frequencies at Γ of polymorph S3 of In2Ni3Si3, in the learned potential against DFT, paired in order of frequency and not by symmetry. An imaginary frequency is drawn as negative.


```
Our DFT code, r²SCAN+rVV10, a relaxation of the cell and the atoms: 64 atoms (P1 at rest), 9×8×1 k-points, 500 eV, 33 s on one NVIDIA H100 GPU
Our DFT code, r²SCAN+rVV10, the forces and stress at rest: 64 atoms (P1 at rest), 9×8×1 k-points, 500 eV, 12 s on one NVIDIA H100 GPU
Our DFT code, r²SCAN+rVV10, the forces of a displaced cell: 64 atoms (P1 at rest), 9×8×1 k-points, 500 eV, 10 s (median of 384 runs) on one NVIDIA H100 GPU
Our DFT code, r²SCAN+rVV10, the forces of a frozen mode: 64 atoms (P1 at rest), 9×8×1 k-points, 500 eV, 10 s (median of 4 runs) on one NVIDIA H100 GPU
Our DFT code, r²SCAN+rVV10, the forces of a frozen mode: 64 atoms (P1 at rest), 14×11×1 k-points, 500 eV, 18 s (median of 4 runs) on one NVIDIA H100 GPU
Our DFT code, r²SCAN+rVV10, the forces of a frozen mode: 64 atoms (P1 at rest), 9×8×1 k-points, 650 eV, 13 s (median of 4 runs) on one NVIDIA H100 GPU
```

### Limits

Only Γ was calculated, so these modes say nothing of distortions that enlarge the cell. They are harmonic, at 0 K.

## Isotope shifts of the vibrations: polymorph S3 of In2Ni3Si3

The modes are from r²SCAN+rVV10, in our DFT code. The log of the vibrations tells of the occupations.

Changing an isotope changes the masses and leaves the force constants alone, so the shifts show which atoms each line belongs to. The dynamical matrix was built again from the force constants that were calculated for the vibrations at Γ, with each of the elements below in turn given another mass, and modes were paired by the overlap of their eigenvectors. A star marks a pair whose squared overlap is under 0.7, where the new mass mixes neighbouring modes and the shift means little. The masses are physical constants.

| Element | Usual mass (amu) | Substituted mass (amu) |
| --- | --- | --- |
| Si | 28.085 | 29.974 |
| Ni | 58.693 | 61.928 |

| cm⁻¹ | Symmetry | Si's share (%), and shift with ³⁰Si (cm⁻¹) | Ni's share (%), and shift with ⁶²Ni (cm⁻¹) |
| --- | --- | --- | --- |
| 9.2 | A | 19, -0.06 | 39, -0.10 |
| 9.6 | A | 23, -0.07 | 48, -0.12 |
| 14.6 | A | 4, -0.02 | 8, -0.03 |
| 16.6 | A | 7, -0.04 | 14, -0.06 |
| 19.7 | A | 6, -0.04 | 12, -0.07 |
| 20.8 | A | 8, -0.06 | 17, -0.09 |
| 21.0 | A | 18, -0.12 | 37, -0.21 |
| 24.1 | A | 7, -0.05 | 15, -0.10 |
| 26.3 | A | 9, -0.08 | 20, -0.14 |
| 27.1 | A | 22, -0.20 | 46, -0.34 |
| 31.0 | A | 13, -0.13 | 28, -0.23 |
| 31.9 | A | 19, -0.20 | 40, -0.34 |
| 35.6 | A | 10, -0.12 | 20, -0.20 |
| 37.7 | A | 11, -0.14 | 25, -0.26 |
| 42.6 | A | 6, -0.08 | 13, -0.15 |
| 43.2 | A | 12, -0.17 | 27, -0.31 |
| 47.9 | A | 10, -0.16 | 23, -0.30 |
| 49.3 | A | 11, -0.19 | 26, -0.35 |
| 51.8 | A | 16, -0.27 | 34, -0.48 |
| 52.7 | A | 12, -0.22 | 26, -0.38 |
| 53.4 | A | 13, -0.23 | 30, -0.44 |
| 58.5 | A | 5, -0.11 | 14, -0.23 |
| 59.7 | A | 12, -0.23 | 28, -0.45 |
| 61.9 | A | 13, -0.27 | 33, -0.55 |
| 63.5 | A | 9, -0.19 | 20, -0.36 |
| 65.3 | A | 13, -0.28 | 34, -0.61 |
| 67.0 | A | 7, -0.16 | 22, -0.39 |
| 70.6 | A | 9, -0.21 | 30, -0.57 |
| 70.8 | A | 7, -0.17 | 18, -0.36 |
| 75.0 | A | 15, -0.37 | 40, -0.83 |
| 77.6 | A | 14, -0.36 | 40, -0.89 |
| 78.6 | A | 14, -0.36 | 43, -0.92 |
| 80.3 | A | 14, -0.38 | 43, -0.93 |
| 82.8 | A | 11, -0.34 | 42, -1.00 |
| 83.1 | A | 8, -0.22 | 33, -0.77 |
| 83.2 | A | 8, -0.21 | 45, -1.02 |
| 85.2 | A | 11, -0.31 | 55, -1.27 |
| 86.2 | A | 10, -0.30 | 48, -1.17 |
| 86.3 | A | 10, -0.28 | 38, -0.77 |
| 88.8 | A | 11, -0.31 | 37, -0.82 |
| 89.0 | A | 10, -0.29 | 45, -1.09 |
| 90.9 | A | 4, -0.13 | 14, -0.34 |
| 92.1 | A | 11, -0.35 | 51, -1.32 |
| 93.3 | A | 6, -0.20 | 31, -0.72 |
| 96.0 | A | 9, -0.31 | 19, -0.56 |
| 97.4 | A | 13, -0.43 | 34, -0.87 |
| 99.1 | A | 11, -0.38 | 60, -1.57 |
| 99.2 | A | 12, -0.39 | 57, -1.51 |
| 103.6 | A | 15, -0.59 | 44, -1.34 |
| 105.1 | A | 25, -0.84 | 57, -1.55 |
| 106.0 | A | 17, -0.57 | 43, -1.19 |
| 108.4 | A | 7, -0.24 | 38, -1.06 |
| 108.7 | A | 10, -0.36 | 32, -0.96 |
| 110.2 | A | 28, -1.01 | 63, -1.86 |
| 110.4 | A | 6, -0.21 | 37, -1.08 |
| 110.8 | A | 3, -0.11 | 20, -0.57 |
| 111.2 | A | 5, -0.18 | 35, -1.01 |
| 111.2 | A | 28, -1.07 | 59, -1.71 |
| 119.9 | A | 5, -0.19 | 72, -2.44 |
| 120.3 | A | 5, -0.20 | 72, -2.44 |
| 120.4 | A | 4, -0.18 | 19, -0.69 |
| 122.0 | A | 7, -0.28 | 88, -2.86 |
| 122.9 | A | 6, -0.24 | 79, -2.71 |
| 123.4 | A | 6, -0.26 | 36, -1.36 |
| 124.4 | A | 6, -0.25 | 16, -0.60 |
| 124.9 | A | 7, -0.32* | 30, -0.46* |
| 124.9 | A | 7, -0.25* | 31, -1.16* |
| 125.2 | A | 6, -0.25 | 47, -2.07* |
| 125.3 | A | 6, -0.25 | 50, -1.35 |
| 127.9 | A | 11, -0.48 | 52, -1.61* |
| 128.6 | A | 9, -0.39 | 80, -2.92* |
| 129.8 | A | 9, -0.41 | 54, -1.65 |
| 132.2 | A | 8, -0.35 | 76, -2.74 |
| 133.5 | A | 6, -0.26 | 49, -1.60 |
| 136.7 | A | 9, -0.40 | 60, -2.32 |
| 137.8 | A | 9, -0.44 | 66, -2.32 |
| 139.9 | A | 5, -0.22 | 34, -1.10 |
| 141.9 | A | 4, -0.22 | 18, -0.81 |
| 146.8 | A | 10, -0.49 | 46, -1.74 |
| 148.2 | A | 10, -0.59 | 32, -1.63 |
| 148.8 | A | 7, -0.34 | 34, -1.36 |
| 150.5 | A | 13, -0.65 | 48, -1.79 |
| 152.1 | A | 13, -0.64 | 47, -1.84 |
| 153.6 | A | 16, -0.80 | 41, -1.74 |
| 154.2 | A | 17, -0.85 | 50, -1.85 |
| 158.2 | A | 13, -0.69 | 42, -1.98 |
| 159.5 | A | 12, -0.65 | 43, -2.01 |
| 162.0 | A | 9, -0.48 | 47, -1.71 |
| 162.4 | A | 8, -0.41 | 40, -1.30 |
| 179.6 | A | 42, -2.57 | 40, -1.99 |
| 181.4 | A | 42, -2.65 | 41, -2.05 |
| 190.8 | A | 39, -2.66 | 40, -2.17 |
| 191.4 | A | 40, -2.71 | 40, -2.17 |
| 195.4 | A | 23, -1.51 | 77, -4.02 |
| 195.6 | A | 23, -1.52 | 77, -4.02 |
| 199.2 | A | 23, -1.59 | 76, -4.07 |
| 199.4 | A | 23, -1.60 | 76, -4.07 |
| 202.3 | A | 24, -1.65 | 76, -4.12 |
| 202.3 | A | 24, -1.63 | 76, -4.14 |
| 203.5 | A | 25, -1.72 | 75, -4.08 |
| 203.7 | A | 25, -1.73 | 74, -4.07 |
| 211.8 | A | 39, -2.74 | 60, -3.55 |
| 213.7 | A | 35, -2.64 | 64, -3.92 |
| 214.6 | A | 23, -2.02 | 76, -4.50 |
| 214.8 | A | 22, -2.02 | 77, -4.59 |
| 216.0 | A | 25, -1.66 | 75, -4.07 |
| 217.5 | A | 44, -2.56 | 56, -2.97 |
| 217.6 | A | 41, -2.51 | 59, -3.01* |
| 217.7 | A | 33, -1.94 | 67, -3.74* |
| 231.8 | A | 52, -3.90 | 47, -3.13* |
| 232.2 | A | 51, -3.92 | 49, -3.22* |
| 233.7 | A | 38, -3.27 | 62, -3.78* |
| 234.6 | A | 52, -3.94 | 48, -3.14 |
| 236.3 | A | 42, -2.75 | 58, -3.30 |
| 238.1 | A | 26, -2.20 | 73, -4.42 |
| 240.2 | A | 24, -2.00 | 74, -4.68 |
| 240.7 | A | 23, -1.67* | 75, -4.76 |
| 244.4 | A | 77, -5.98* | 20, -1.35 |
| 244.6 | A | 78, -5.96* | 20, -1.26 |
| 250.5 | A | 67, -5.62 | 31, -2.32 |
| 252.3 | A | 61, -5.08 | 37, -2.66 |
| 253.6 | A | 71, -5.72 | 24, -1.50 |
| 254.3 | A | 68, -5.36 | 25, -1.63 |
| 254.6 | A | 67, -5.25 | 26, -1.69 |
| 257.0 | A | 66, -5.66 | 32, -2.42 |
| 258.6 | A | 58, -5.04 | 41, -2.90 |
| 260.9 | A | 70, -5.76 | 28, -1.79 |
| 266.9 | A | 72, -6.13 | 28, -1.92 |
| 267.0 | A | 66, -5.77 | 31, -2.23 |
| 267.4 | A | 65, -5.69 | 32, -2.28 |
| 267.6 | A | 72, -6.14 | 28, -1.93 |
| 269.0 | A | 71, -6.09 | 28, -1.99 |
| 269.4 | A | 71, -6.09 | 29, -2.00 |
| 272.4 | A | 73, -6.35 | 27, -1.90 |
| 276.2 | A | 73, -6.43 | 27, -1.93 |
| 276.4 | A | 73, -6.44 | 27, -1.94 |
| 276.5 | A | 73, -6.43 | 27, -1.94 |
| 286.4 | A | 64, -5.89 | 35, -2.59 |
| 286.9 | A | 62, -5.83 | 37, -2.72* |
| 287.1 | A | 57, -5.13 | 42, -3.04* |
| 287.5 | A | 59, -5.34 | 39, -2.73 |
| 291.9 | A | 94, -8.59 | 6, -0.40 |
| 292.2 | A | 95, -8.69 | 5, -0.36 |
| 293.2 | A | 94, -8.71 | 6, -0.40 |
| 293.5 | A | 94, -8.65 | 6, -0.42 |
| 324.3 | A | 78, -8.22 | 21, -1.85 |
| 327.0 | A | 77, -8.22 | 23, -1.99 |
| 328.0 | A | 76, -8.21 | 24, -2.14 |
| 328.3 | A | 76, -8.20 | 24, -2.16 |
| 335.7 | A | 85, -8.81 | 15, -1.15 |
| 335.9 | A | 85, -8.77 | 15, -1.12 |
| 336.3 | A | 84, -8.71 | 15, -1.16 |
| 336.6 | A | 85, -8.80 | 14, -1.12 |
| 345.0 | A | 79, -8.65 | 21, -1.86 |
| 346.8 | A | 77, -8.51 | 23, -2.02 |
| 346.8 | A | 77, -8.51 | 23, -2.02 |
| 348.1 | A | 79, -8.78 | 21, -1.85 |
| 350.6 | A | 81, -9.06 | 19, -1.69 |
| 351.1 | A | 81, -9.06 | 19, -1.70 |
| 353.4 | A | 83, -9.33 | 17, -1.53 |
| 353.6 | A | 83, -9.35 | 17, -1.52 |
| 361.0 | A | 74, -8.56 | 25, -2.42 |
| 363.5 | A | 74, -8.61 | 25, -2.46 |
| 363.8 | A | 74, -8.60 | 26, -2.48 |
| 367.0 | A | 75, -8.75 | 25, -2.44 |
| 369.8 | A | 79, -9.29 | 21, -2.03 |
| 370.2 | A | 79, -9.28 | 21, -2.04 |
| 372.1 | A | 80, -9.51 | 20, -1.92 |
| 372.4 | A | 80, -9.52 | 20, -1.92 |
| 376.5 | A | 81, -9.73 | 19, -2.12 |
| 377.5 | A | 78, -9.61 | 22, -2.64 |
| 377.7 | A | 78, -9.56 | 22, -2.51 |
| 378.0 | A | 78, -9.55 | 22, -2.49 |
| 378.8 | A | 83, -10.01 | 17, -1.76 |
| 379.1 | A | 85, -10.16 | 15, -1.48 |
| 382.2 | A | 75, -9.44 | 24, -2.80 |
| 382.3 | A | 76, -9.48 | 23, -2.70 |
| 383.5 | A | 95, -11.63 | 5, -0.47 |
| 383.5 | A | 95, -11.63 | 5, -0.47 |
| 383.6 | A | 95, -11.62 | 5, -0.47 |
| 383.9 | A | 95, -11.67 | 5, -0.47 |
| 391.4 | A | 75, -9.39 | 25, -2.51 |
| 391.5 | A | 75, -9.40 | 25, -2.51 |
| 391.7 | A | 75, -9.39 | 25, -2.52 |
| 392.2 | A | 76, -9.45 | 24, -2.48 |
| 394.5 | A | 11, -1.09 | 89, -8.83 |
| 394.5 | A | 12, -1.19 | 88, -8.62 |
| 394.9 | A | 16, -1.42* | 84, -7.83* |
| 394.9 | A | 15, -1.32* | 84, -7.94* |

For a small change of mass, or a mode that the element dominates, and unless the mode mixes with a near one of its own symmetry, a shift is close to ω[√(1 − s(1 − m/m′)) − 1], where m and m′ are the two masses and s is the element's share of the kinetic energy. That is exact for a diatomic molecule, and for any mode to first order in the change of mass. For the mode at 384 cm⁻¹ (A) with ³⁰Si that is 383.9 × [√(1 − 0.952 × 0.0630) − 1] = -11.70 cm⁻¹, against -11.67 from the whole matrix. The shifts are harmonic, and leave out the change of volume and the disorder of a mixture of isotopes.

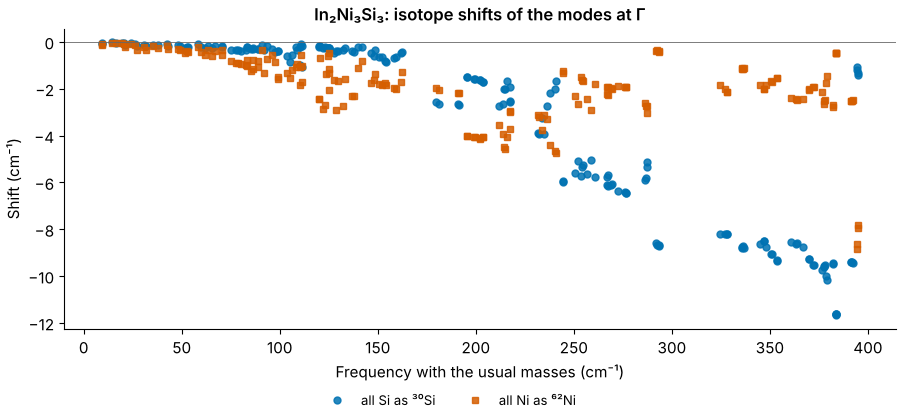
How far each real mode at Γ of polymorph S3 of In2Ni3Si3 moves when all atoms of one element are given another isotope's mass.
